# Simulated properties of RbYbAu3, polymorph S27

The nominal charges in RbYbAu3 are Rb +1, Yb +2 and Au -1. A structure search gave the polymorphs and their orderings their names. “The learned potential” is the interatomic potential of that search. Our DFT code, like VASP, is a plane-wave DFT code. These logs supplement a report on the compound, whose other calculations supply the inputs that aren't derived here.

S27, an ordered state, as calculated in r²SCAN+rVV10 with no U, in fractional coordinates:
P1; a 4.698, b 4.698, c 61.891, α 90.7, β 90.2, γ 120.0
Rb 0.129 0.226 0.873
Rb 0.634 0.690 0.803
Rb 0.293 0.977 0.490
Rb 0.320 0.022 0.668
Rb 0.975 0.351 0.737
Rb 0.220 0.346 0.417
Rb 0.161 0.268 0.053
Rb 0.191 0.305 0.236
Yb 0.149 0.254 0.989
Yb 0.139 0.241 0.935
Yb 0.310 0.007 0.606
Yb 0.302 0.993 0.552
Yb 0.211 0.330 0.355
Yb 0.202 0.317 0.300
Yb 0.181 0.293 0.172
Yb 0.173 0.281 0.117
Au 0.477 0.914 0.962
Au 0.811 0.581 0.962
Au 0.820 0.592 0.012
Au 0.486 0.926 0.012
Au 0.802 0.569 0.911
Au 0.468 0.903 0.911
Au 0.639 0.667 0.579
Au 0.972 0.334 0.579
Au 0.980 0.346 0.630
Au 0.647 0.679 0.630
Au 0.965 0.321 0.528
Au 0.631 0.654 0.528
Au 0.540 0.990 0.328
Au 0.874 0.657 0.328
Au 0.882 0.669 0.378
Au 0.548 0.002 0.378
Au 0.865 0.646 0.277
Au 0.532 0.979 0.277
Au 0.510 0.954 0.145
Au 0.844 0.621 0.145
Au 0.852 0.631 0.195
Au 0.518 0.965 0.195
Au 0.835 0.610 0.094
Au 0.502 0.943 0.094
Rb has 0 to 12 Au at 3.59–3.72 Å; Yb has 12 Au at 3.06–3.21 Å; Au–Au contacts of 2.71–3.14 Å.
By those neighbours, the Rb polyhedra share edges and faces with one another and form isolated groups and sheets; the Yb polyhedra share edges and faces with one another and form sheets. All the bonds between cations and anions together form isolated groups and sheets.

A calculation below may use another cell or other axes, or relax the structure again.

## Vibrations at the zone centre, in DFT: polymorph S27 of RbYbAu3

### The relaxed cell

Frequencies are curvatures of the energy at its minimum, and a low one moves a lot with a small error in the structure. So the cell and the atoms were relaxed again with the settings that give the forces: r²SCAN+rVV10 in our DFT code, with projector-augmented waves up to 500 eV and a mesh of 9×9×1 k-points through Γ. All the runs here are without spin polarisation or spin–orbit coupling, so what follows holds for the unpolarised crystal only. Our DFT code's steps follow, between which the energy can also shift slightly as the basis follows the cell. The aim was forces under 0.004 eV/Å and stresses under 0.01 GPa.

| Step | Energy above the lowest (meV/atom) | Largest force component (eV/Å) | Pressure (GPa) |
| --- | --- | --- | --- |
| 1 | 1.010 | 0.1043 | 0.576 |
| 2 | 0.361 | 0.0254 | 0.007 |
| 3 | 0.313 | 0.0041 | -0.001 |
| 4 | 0.295 | 0.0056 | -0.001 |
| 5 | 0.287 | 0.0057 | 0.000 |
| 6 | 0.283 | 0.0020 | 0.000 |
| 7 | 0.279 | 0.0022 | 0.000 |
| 8 | 0.274 | 0.0040 | 0.001 |
| 9 | 0.270 | 0.0024 | -0.002 |
| 10 | 0.267 | 0.0021 | 0.005 |
| 11 | 0.265 | 0.0032 | -0.008 |
| 12 | 0.258 | 0.0042 | 0.000 |
| 13 | 0.244 | 0.0047 | 0.004 |
| 14 | 0.236 | 0.0040 | 0.008 |
| 15 | 0.231 | 0.0027 | 0.002 |
| 16 | 0.227 | 0.0042 | 0.002 |
| 17 | 0.222 | 0.0078 | -0.010 |
| 18 | 0.215 | 0.0109 | 0.000 |
| 19 | 0.208 | 0.0053 | -0.006 |
| 20 | 0.199 | 0.0040 | 0.005 |
| 21 | 0.187 | 0.0041 | -0.004 |
| 22 | 0.174 | 0.0057 | 0.006 |
| 23 | 0.168 | 0.0025 | -0.002 |
| 24 | 0.163 | 0.0050 | 0.002 |
| 25 | 0.162 | 0.0034 | -0.007 |
| 26 | 0.161 | 0.0035 | 0.004 |
| 27 | 0.161 | 0.0024 | -0.002 |
| 28 | 0.160 | 0.0024 | 0.001 |
| 29 | 0.158 | 0.0013 | -0.001 |
| 30 | 0.155 | 0.0016 | 0.001 |
| 31 | 0.006 | 0.0016 | 0.005 |
| 32 | 0.008 | 0.0023 | -0.003 |
| 33 | 0.009 | 0.0021 | 0.002 |
| 34 | 0.009 | 0.0010 | 0.000 |
| 35 | 0.008 | 0.0014 | 0.003 |
| 36 | 0.007 | 0.0025 | 0.001 |
| 37 | 0.005 | 0.0024 | 0.003 |
| 38 | 0.000 | 0.0024 | 0.003 |

The volume went from 29.580 to 30.147 Å³ per atom. The total energy at rest is -11312.7481 eV per atom, which compares only with runs of the same build and settings. The space group is P1 and the point group 1. The primitive cell that it returned, averaged over that symmetry, has these vectors, as rows in Å. They fix the Cartesian axes x, y and z of every tensor below:

```
 4.7113  -0.0006   0.0056
-2.3549   4.0804   0.0293
-0.1420  -0.4502  62.7281
```

| Atom | Fractional coordinates in the primitive cell |
| --- | --- |
| Rb1 | 0.11216 0.30854 0.87562 |
| Rb2 | 0.77612 0.62866 0.80462 |
| Rb3 | 0.44895 0.95856 0.49017 |
| Rb4 | 0.45030 -0.04393 0.66629 |
| Rb5 | 1.11487 0.29691 0.73730 |
| Rb6 | 0.11670 0.30251 0.41446 |
| Rb7 | 0.11351 0.30653 0.05424 |
| Rb8 | 0.11524 0.30472 0.23557 |
| Yb1 | 0.11304 0.30714 0.99101 |
| Yb2 | 0.11258 0.30768 0.93656 |
| Yb3 | 0.45012 -0.04307 0.60542 |
| Yb4 | 0.44967 0.95762 0.55130 |
| Yb5 | 0.11607 0.30344 0.35327 |
| Yb6 | 0.11562 0.30410 0.29879 |
| Yb7 | 0.11455 0.30528 0.17232 |
| Yb8 | 0.11406 0.30584 0.11750 |
| Au1 | 0.44613 0.97408 0.96341 |
| Au2 | 0.77948 0.64075 0.96342 |
| Au3 | 0.77991 0.64023 0.01370 |
| Au4 | 0.44656 0.97357 0.01369 |
| Au5 | 0.77905 0.64125 0.91328 |
| Au6 | 0.44570 0.97459 0.91334 |
| Au7 | 0.78323 0.62394 0.57837 |
| Au8 | 1.11658 0.29060 0.57837 |
| Au9 | 1.11699 0.29000 0.62856 |
| Au10 | 0.78364 0.62334 0.62850 |
| Au11 | 1.11614 0.29122 0.52815 |
| Au12 | 0.78279 0.62456 0.52818 |
| Au13 | 0.44917 0.97044 0.32638 |
| Au14 | 0.78252 0.63710 0.32639 |
| Au15 | 0.78295 0.63650 0.37654 |
| Au16 | 0.44961 -0.03017 0.37658 |
| Au17 | 0.78209 0.63769 0.27609 |
| Au18 | 0.44875 0.97102 0.27609 |
| Au19 | 0.44763 0.97223 0.14491 |
| Au20 | 0.78098 0.63889 0.14491 |
| Au21 | 0.78143 0.63836 0.19518 |
| Au22 | 0.44809 0.97170 0.19518 |
| Au23 | 0.78054 0.63942 0.09463 |
| Au24 | 0.44719 0.97275 0.09463 |

On the 9×9×1 k-mesh, r²SCAN+rVV10 gives this structure no gap. The levels are filled as a metal's, with a Gaussian smearing of 0.1 eV, and the frequencies can depend on both that width and the mesh. The response to an electric field wasn't calculated, as that is done here only for gaps above 0.3 eV.

### Displaced cells and force constants

Each atom that symmetry doesn't relate to an earlier one was moved by 0.015 Å, in as many directions as its site's symmetry needs, and in both senses unless symmetry turns one into the other. That takes 240 cells, where there would be 240 without symmetry. Our DFT code returned these energies in eV (at zero smearing) and forces along x, y and z in eV/Å, with the shifts in Å:

```
at rest; energy -452509.923919
Rb1 0.00023 -0.00130 0.00094
Rb2 0.00024 0.00069 0.00016
Rb3 0.00080 -0.00046 0.00075
Rb4 0.00043 0.00098 0.00109
Rb5 -0.00017 -0.00045 0.00012
Rb6 -0.00053 0.00045 -0.00147
Rb7 0.00021 -0.00013 -0.00006
Rb8 -0.00055 -0.00010 0.00014
Yb1 0.00000 -0.00005 0.00085
Yb2 0.00001 0.00005 -0.00140
Yb3 -0.00013 0.00012 0.00022
Yb4 -0.00006 -0.00005 -0.00086
Yb5 0.00011 -0.00008 0.00239
Yb6 0.00000 -0.00001 -0.00176
Yb7 0.00005 -0.00008 -0.00174
Yb8 -0.00002 0.00009 0.00174
Au1 0.00018 -0.00015 0.00017
Au2 -0.00017 0.00009 0.00008
Au3 -0.00015 0.00012 0.00002
Au4 0.00007 -0.00003 -0.00008
Au5 -0.00019 0.00046 -0.00088
Au6 0.00005 0.00029 -0.00082
Au7 0.00013 -0.00009 0.00068
Au8 -0.00024 0.00017 0.00024
Au9 -0.00043 -0.00011 -0.00085
Au10 -0.00018 -0.00028 -0.00038
Au11 -0.00050 0.00026 -0.00061
Au12 -0.00024 0.00008 -0.00065
Au13 0.00022 -0.00014 -0.00018
Au14 -0.00013 0.00008 -0.00016
Au15 0.00011 -0.00008 0.00120
Au16 0.00036 -0.00025 0.00095
Au17 0.00009 -0.00009 -0.00009
Au18 0.00030 -0.00024 0.00014
Au19 0.00018 -0.00011 -0.00015
Au20 -0.00016 0.00010 -0.00004
Au21 -0.00005 0.00021 0.00015
Au22 0.00017 0.00007 0.00001
Au23 -0.00013 0.00005 0.00005
Au24 0.00009 -0.00009 0.00003

Rb1 moved by 0.01500 0.00000 0.00002; energy -452509.923845
Rb1 -0.01014 -0.00129 0.00075
Rb2 0.00042 0.00069 0.00018
Rb3 0.00080 -0.00046 0.00075
Rb4 0.00043 0.00098 0.00111
Rb5 -0.00017 -0.00045 0.00014
Rb6 -0.00053 0.00045 -0.00148
Rb7 0.00022 -0.00013 -0.00006
Rb8 -0.00055 -0.00010 0.00013
Yb1 0.00012 -0.00005 0.00085
Yb2 -0.00074 0.00005 -0.00141
Yb3 -0.00013 0.00012 0.00022
Yb4 -0.00006 -0.00005 -0.00086
Yb5 0.00010 -0.00008 0.00239
Yb6 0.00000 -0.00001 -0.00176
Yb7 0.00005 -0.00008 -0.00174
Yb8 -0.00002 0.00009 0.00174
Au1 0.00014 -0.00014 0.00017
Au2 -0.00021 0.00009 0.00008
Au3 -0.00015 0.00012 0.00003
Au4 0.00007 -0.00003 -0.00007
Au5 0.00527 0.00053 -0.00079
Au6 0.00547 0.00021 -0.00073
Au7 0.00013 -0.00009 0.00068
Au8 -0.00024 0.00017 0.00024
Au9 -0.00043 -0.00011 -0.00086
Au10 -0.00019 -0.00028 -0.00039
Au11 -0.00050 0.00026 -0.00062
Au12 -0.00024 0.00008 -0.00065
Au13 0.00022 -0.00014 -0.00015
Au14 -0.00013 0.00008 -0.00013
Au15 0.00011 -0.00008 0.00121
Au16 0.00036 -0.00025 0.00096
Au17 0.00009 -0.00009 -0.00008
Au18 0.00030 -0.00024 0.00015
Au19 0.00018 -0.00011 -0.00015
Au20 -0.00016 0.00010 -0.00004
Au21 -0.00005 0.00021 0.00016
Au22 0.00017 0.00007 0.00003
Au23 -0.00013 0.00005 0.00005
Au24 0.00009 -0.00009 0.00003

Rb1 moved by -0.01500 0.00000 -0.00002; energy -452509.923838
Rb1 0.01060 -0.00131 0.00080
Rb2 0.00005 0.00070 0.00017
Rb3 0.00080 -0.00046 0.00075
Rb4 0.00043 0.00098 0.00110
Rb5 -0.00017 -0.00045 0.00013
Rb6 -0.00053 0.00045 -0.00148
Rb7 0.00021 -0.00013 -0.00008
Rb8 -0.00055 -0.00010 0.00013
Yb1 -0.00012 -0.00005 0.00085
Yb2 0.00075 0.00005 -0.00141
Yb3 -0.00013 0.00012 0.00023
Yb4 -0.00006 -0.00005 -0.00086
Yb5 0.00011 -0.00008 0.00239
Yb6 0.00000 -0.00001 -0.00176
Yb7 0.00005 -0.00008 -0.00174
Yb8 -0.00002 0.00009 0.00174
Au1 0.00022 -0.00014 0.00016
Au2 -0.00013 0.00009 0.00007
Au3 -0.00015 0.00012 0.00004
Au4 0.00006 -0.00003 -0.00006
Au5 -0.00566 0.00053 -0.00080
Au6 -0.00536 0.00022 -0.00075
Au7 0.00013 -0.00009 0.00067
Au8 -0.00024 0.00017 0.00023
Au9 -0.00043 -0.00011 -0.00086
Au10 -0.00018 -0.00028 -0.00039
Au11 -0.00050 0.00026 -0.00062
Au12 -0.00024 0.00008 -0.00066
Au13 0.00022 -0.00014 -0.00016
Au14 -0.00013 0.00008 -0.00015
Au15 0.00011 -0.00008 0.00121
Au16 0.00036 -0.00025 0.00097
Au17 0.00009 -0.00009 -0.00009
Au18 0.00030 -0.00024 0.00015
Au19 0.00018 -0.00011 -0.00014
Au20 -0.00016 0.00010 -0.00003
Au21 -0.00005 0.00021 0.00016
Au22 0.00017 0.00007 0.00002
Au23 -0.00013 0.00005 0.00007
Au24 0.00009 -0.00009 0.00004

Rb1 moved by -0.00750 0.01299 0.00009; energy -452509.923823
Rb1 0.00542 -0.01026 0.00069
Rb2 0.00014 0.00083 0.00016
Rb3 0.00080 -0.00046 0.00076
Rb4 0.00043 0.00098 0.00111
Rb5 -0.00017 -0.00045 0.00014
Rb6 -0.00053 0.00045 -0.00148
Rb7 0.00021 -0.00013 -0.00007
Rb8 -0.00055 -0.00010 0.00014
Yb1 -0.00006 0.00006 0.00086
Yb2 0.00038 -0.00059 -0.00142
Yb3 -0.00013 0.00012 0.00023
Yb4 -0.00006 -0.00005 -0.00086
Yb5 0.00011 -0.00008 0.00239
Yb6 0.00000 -0.00001 -0.00176
Yb7 0.00005 -0.00008 -0.00174
Yb8 -0.00002 0.00009 0.00174
Au1 0.00020 -0.00018 0.00018
Au2 -0.00015 0.00005 0.00009
Au3 -0.00015 0.00012 0.00004
Au4 0.00007 -0.00003 -0.00006
Au5 -0.00299 0.00514 -0.00075
Au6 -0.00259 0.00502 -0.00070
Au7 0.00013 -0.00009 0.00067
Au8 -0.00024 0.00017 0.00023
Au9 -0.00043 -0.00011 -0.00086
Au10 -0.00018 -0.00028 -0.00039
Au11 -0.00050 0.00026 -0.00063
Au12 -0.00024 0.00008 -0.00066
Au13 0.00022 -0.00014 -0.00015
Au14 -0.00013 0.00008 -0.00013
Au15 0.00011 -0.00008 0.00122
Au16 0.00036 -0.00025 0.00097
Au17 0.00009 -0.00009 -0.00009
Au18 0.00030 -0.00024 0.00014
Au19 0.00018 -0.00011 -0.00015
Au20 -0.00016 0.00010 -0.00003
Au21 -0.00005 0.00021 0.00015
Au22 0.00017 0.00007 0.00002
Au23 -0.00013 0.00005 0.00006
Au24 0.00009 -0.00009 0.00004

Rb1 moved by 0.00750 -0.01299 -0.00009; energy -452509.923860
Rb1 -0.00496 0.00767 0.00084
Rb2 0.00033 0.00055 0.00018
Rb3 0.00080 -0.00046 0.00073
Rb4 0.00043 0.00098 0.00110
Rb5 -0.00017 -0.00045 0.00013
Rb6 -0.00053 0.00045 -0.00150
Rb7 0.00022 -0.00014 -0.00005
Rb8 -0.00055 -0.00010 0.00014
Yb1 0.00006 -0.00015 0.00085
Yb2 -0.00036 0.00069 -0.00141
Yb3 -0.00013 0.00012 0.00022
Yb4 -0.00006 -0.00005 -0.00086
Yb5 0.00010 -0.00008 0.00239
Yb6 0.00000 -0.00001 -0.00176
Yb7 0.00005 -0.00008 -0.00174
Yb8 -0.00002 0.00009 0.00174
Au1 0.00016 -0.00011 0.00016
Au2 -0.00019 0.00013 0.00007
Au3 -0.00015 0.00012 0.00002
Au4 0.00007 -0.00003 -0.00008
Au5 0.00248 -0.00430 -0.00084
Au6 0.00282 -0.00438 -0.00078
Au7 0.00013 -0.00009 0.00068
Au8 -0.00024 0.00017 0.00024
Au9 -0.00043 -0.00011 -0.00085
Au10 -0.00019 -0.00028 -0.00038
Au11 -0.00050 0.00026 -0.00060
Au12 -0.00024 0.00008 -0.00064
Au13 0.00022 -0.00014 -0.00015
Au14 -0.00013 0.00008 -0.00014
Au15 0.00011 -0.00008 0.00122
Au16 0.00036 -0.00025 0.00098
Au17 0.00009 -0.00009 -0.00009
Au18 0.00030 -0.00024 0.00014
Au19 0.00018 -0.00011 -0.00016
Au20 -0.00016 0.00010 -0.00005
Au21 -0.00005 0.00021 0.00015
Au22 0.00017 0.00007 0.00001
Au23 -0.00013 0.00005 0.00004
Au24 0.00009 -0.00009 0.00002

Rb1 moved by -0.00003 -0.00011 0.01500; energy -452509.923804
Rb1 0.00027 -0.00107 -0.03033
Rb2 0.00024 0.00066 0.00218
Rb3 0.00080 -0.00046 0.00075
Rb4 0.00043 0.00098 0.00110
Rb5 -0.00017 -0.00045 0.00016
Rb6 -0.00053 0.00045 -0.00149
Rb7 0.00021 -0.00013 0.00006
Rb8 -0.00055 -0.00010 0.00014
Yb1 0.00000 -0.00004 0.00059
Yb2 -0.00001 -0.00004 0.00898
Yb3 -0.00013 0.00012 0.00021
Yb4 -0.00006 -0.00005 -0.00084
Yb5 0.00011 -0.00008 0.00239
Yb6 0.00000 -0.00001 -0.00175
Yb7 0.00005 -0.00008 -0.00174
Yb8 -0.00002 0.00009 0.00175
Au1 0.00018 -0.00015 0.00022
Au2 -0.00017 0.00009 0.00012
Au3 -0.00015 0.00012 -0.00009
Au4 0.00007 -0.00003 -0.00019
Au5 -0.00021 0.00040 0.00868
Au6 0.00004 0.00023 0.00865
Au7 0.00013 -0.00009 0.00071
Au8 -0.00024 0.00017 0.00027
Au9 -0.00043 -0.00011 -0.00084
Au10 -0.00018 -0.00028 -0.00038
Au11 -0.00050 0.00026 -0.00060
Au12 -0.00024 0.00008 -0.00064
Au13 0.00022 -0.00014 -0.00016
Au14 -0.00013 0.00008 -0.00014
Au15 0.00011 -0.00008 0.00121
Au16 0.00036 -0.00025 0.00096
Au17 0.00009 -0.00009 -0.00008
Au18 0.00030 -0.00024 0.00015
Au19 0.00018 -0.00011 -0.00016
Au20 -0.00016 0.00010 -0.00005
Au21 -0.00005 0.00021 0.00015
Au22 0.00017 0.00007 0.00001
Au23 -0.00013 0.00005 0.00003
Au24 0.00009 -0.00009 0.00001

Rb1 moved by 0.00003 0.00011 -0.01500; energy -452509.923570
Rb1 0.00019 -0.00152 0.03151
Rb2 0.00023 0.00072 -0.00189
Rb3 0.00080 -0.00046 0.00072
Rb4 0.00043 0.00098 0.00109
Rb5 -0.00017 -0.00045 0.00009
Rb6 -0.00053 0.00045 -0.00148
Rb7 0.00021 -0.00013 -0.00018
Rb8 -0.00055 -0.00010 0.00015
Yb1 0.00000 -0.00005 0.00111
Yb2 0.00002 0.00013 -0.01154
Yb3 -0.00013 0.00012 0.00023
Yb4 -0.00006 -0.00005 -0.00088
Yb5 0.00011 -0.00008 0.00240
Yb6 0.00000 -0.00001 -0.00177
Yb7 0.00005 -0.00008 -0.00174
Yb8 -0.00002 0.00009 0.00173
Au1 0.00018 -0.00015 0.00011
Au2 -0.00017 0.00009 0.00003
Au3 -0.00015 0.00012 0.00015
Au4 0.00007 -0.00003 0.00005
Au5 -0.00018 0.00051 -0.01019
Au6 0.00007 0.00034 -0.01005
Au7 0.00013 -0.00009 0.00066
Au8 -0.00024 0.00017 0.00022
Au9 -0.00043 -0.00011 -0.00086
Au10 -0.00018 -0.00028 -0.00039
Au11 -0.00050 0.00026 -0.00061
Au12 -0.00024 0.00008 -0.00064
Au13 0.00022 -0.00014 -0.00016
Au14 -0.00013 0.00008 -0.00015
Au15 0.00011 -0.00008 0.00122
Au16 0.00036 -0.00025 0.00097
Au17 0.00009 -0.00009 -0.00011
Au18 0.00030 -0.00024 0.00013
Au19 0.00018 -0.00011 -0.00016
Au20 -0.00016 0.00010 -0.00005
Au21 -0.00005 0.00021 0.00015
Au22 0.00017 0.00007 0.00001
Au23 -0.00013 0.00005 0.00006
Au24 0.00009 -0.00009 0.00004

Rb2 moved by 0.01500 0.00000 0.00002; energy -452509.923919
Rb1 0.00042 -0.00130 0.00097
Rb2 -0.00023 0.00069 0.00016
Rb3 0.00080 -0.00046 0.00074
Rb4 0.00043 0.00098 0.00110
Rb5 0.00012 -0.00045 0.00014
Rb6 -0.00053 0.00045 -0.00150
Rb7 0.00021 -0.00013 -0.00007
Rb8 -0.00055 -0.00010 0.00014
Yb1 0.00000 -0.00005 0.00085
Yb2 0.00001 0.00005 -0.00140
Yb3 -0.00013 0.00012 0.00022
Yb4 -0.00006 -0.00005 -0.00086
Yb5 0.00011 -0.00008 0.00239
Yb6 0.00000 -0.00001 -0.00176
Yb7 0.00005 -0.00008 -0.00174
Yb8 -0.00002 0.00009 0.00174
Au1 0.00018 -0.00015 0.00017
Au2 -0.00017 0.00009 0.00007
Au3 -0.00015 0.00012 0.00003
Au4 0.00007 -0.00003 -0.00007
Au5 -0.00019 0.00046 -0.00089
Au6 0.00004 0.00029 -0.00084
Au7 0.00013 -0.00009 0.00067
Au8 -0.00024 0.00017 0.00023
Au9 -0.00043 -0.00011 -0.00086
Au10 -0.00018 -0.00028 -0.00039
Au11 -0.00050 0.00026 -0.00061
Au12 -0.00024 0.00008 -0.00064
Au13 0.00022 -0.00014 -0.00016
Au14 -0.00013 0.00008 -0.00014
Au15 0.00011 -0.00008 0.00122
Au16 0.00036 -0.00025 0.00097
Au17 0.00008 -0.00009 -0.00009
Au18 0.00030 -0.00024 0.00014
Au19 0.00018 -0.00011 -0.00015
Au20 -0.00016 0.00010 -0.00004
Au21 -0.00005 0.00021 0.00015
Au22 0.00017 0.00007 0.00001
Au23 -0.00013 0.00005 0.00006
Au24 0.00009 -0.00009 0.00003

Rb2 moved by -0.01500 0.00000 -0.00002; energy -452509.923912
Rb1 0.00004 -0.00129 0.00094
Rb2 0.00071 0.00070 0.00017
Rb3 0.00080 -0.00046 0.00075
Rb4 0.00043 0.00098 0.00109
Rb5 -0.00047 -0.00047 0.00011
Rb6 -0.00053 0.00045 -0.00149
Rb7 0.00021 -0.00013 -0.00006
Rb8 -0.00055 -0.00010 0.00015
Yb1 0.00000 -0.00005 0.00085
Yb2 0.00000 0.00005 -0.00140
Yb3 -0.00013 0.00012 0.00023
Yb4 -0.00006 -0.00005 -0.00086
Yb5 0.00011 -0.00008 0.00239
Yb6 0.00000 -0.00001 -0.00176
Yb7 0.00005 -0.00008 -0.00174
Yb8 -0.00002 0.00009 0.00174
Au1 0.00018 -0.00015 0.00017
Au2 -0.00017 0.00009 0.00007
Au3 -0.00015 0.00012 0.00002
Au4 0.00007 -0.00003 -0.00008
Au5 -0.00020 0.00046 -0.00088
Au6 0.00007 0.00029 -0.00083
Au7 0.00013 -0.00009 0.00068
Au8 -0.00024 0.00017 0.00024
Au9 -0.00043 -0.00011 -0.00085
Au10 -0.00019 -0.00028 -0.00038
Au11 -0.00050 0.00026 -0.00061
Au12 -0.00024 0.00008 -0.00065
Au13 0.00022 -0.00014 -0.00016
Au14 -0.00013 0.00008 -0.00014
Au15 0.00011 -0.00008 0.00121
Au16 0.00036 -0.00025 0.00096
Au17 0.00009 -0.00009 -0.00009
Au18 0.00030 -0.00024 0.00014
Au19 0.00018 -0.00011 -0.00016
Au20 -0.00016 0.00010 -0.00005
Au21 -0.00005 0.00021 0.00014
Au22 0.00017 0.00007 0.00000
Au23 -0.00013 0.00005 0.00005
Au24 0.00009 -0.00009 0.00002

Rb2 moved by -0.00750 0.01299 0.00009; energy -452509.923922
Rb1 0.00013 -0.00115 0.00094
Rb2 0.00047 0.00030 0.00018
Rb3 0.00080 -0.00046 0.00074
Rb4 0.00043 0.00098 0.00110
Rb5 -0.00031 -0.00020 0.00012
Rb6 -0.00053 0.00045 -0.00148
Rb7 0.00021 -0.00013 -0.00007
Rb8 -0.00055 -0.00010 0.00015
Yb1 0.00000 -0.00005 0.00085
Yb2 0.00000 0.00005 -0.00140
Yb3 -0.00013 0.00012 0.00022
Yb4 -0.00006 -0.00005 -0.00086
Yb5 0.00011 -0.00008 0.00239
Yb6 0.00000 -0.00001 -0.00176
Yb7 0.00005 -0.00008 -0.00174
Yb8 -0.00002 0.00009 0.00174
Au1 0.00018 -0.00015 0.00018
Au2 -0.00017 0.00009 0.00009
Au3 -0.00015 0.00012 0.00003
Au4 0.00007 -0.00003 -0.00007
Au5 -0.00020 0.00046 -0.00088
Au6 0.00006 0.00027 -0.00083
Au7 0.00013 -0.00009 0.00068
Au8 -0.00024 0.00017 0.00024
Au9 -0.00043 -0.00011 -0.00086
Au10 -0.00019 -0.00028 -0.00039
Au11 -0.00050 0.00026 -0.00061
Au12 -0.00024 0.00008 -0.00064
Au13 0.00022 -0.00014 -0.00017
Au14 -0.00013 0.00008 -0.00015
Au15 0.00011 -0.00008 0.00121
Au16 0.00036 -0.00025 0.00096
Au17 0.00009 -0.00009 -0.00010
Au18 0.00030 -0.00024 0.00014
Au19 0.00018 -0.00011 -0.00016
Au20 -0.00016 0.00010 -0.00005
Au21 -0.00005 0.00021 0.00015
Au22 0.00017 0.00007 0.00001
Au23 -0.00013 0.00005 0.00005
Au24 0.00009 -0.00009 0.00003

Rb2 moved by 0.00750 -0.01299 -0.00009; energy -452509.923908
Rb1 0.00033 -0.00144 0.00096
Rb2 0.00000 0.00107 0.00015
Rb3 0.00080 -0.00046 0.00074
Rb4 0.00043 0.00098 0.00108
Rb5 -0.00003 -0.00070 0.00011
Rb6 -0.00053 0.00045 -0.00149
Rb7 0.00021 -0.00013 -0.00006
Rb8 -0.00055 -0.00010 0.00016
Yb1 0.00000 -0.00005 0.00086
Yb2 0.00001 0.00005 -0.00140
Yb3 -0.00013 0.00012 0.00023
Yb4 -0.00006 -0.00005 -0.00086
Yb5 0.00011 -0.00008 0.00239
Yb6 0.00000 -0.00001 -0.00176
Yb7 0.00005 -0.00008 -0.00174
Yb8 -0.00002 0.00009 0.00174
Au1 0.00018 -0.00015 0.00016
Au2 -0.00017 0.00009 0.00007
Au3 -0.00015 0.00012 0.00002
Au4 0.00007 -0.00003 -0.00008
Au5 -0.00019 0.00045 -0.00088
Au6 0.00005 0.00030 -0.00083
Au7 0.00013 -0.00009 0.00068
Au8 -0.00024 0.00017 0.00024
Au9 -0.00043 -0.00011 -0.00084
Au10 -0.00018 -0.00028 -0.00038
Au11 -0.00050 0.00026 -0.00061
Au12 -0.00024 0.00008 -0.00065
Au13 0.00022 -0.00014 -0.00018
Au14 -0.00013 0.00008 -0.00016
Au15 0.00011 -0.00008 0.00121
Au16 0.00036 -0.00025 0.00096
Au17 0.00009 -0.00009 -0.00010
Au18 0.00030 -0.00024 0.00013
Au19 0.00018 -0.00011 -0.00016
Au20 -0.00016 0.00010 -0.00005
Au21 -0.00005 0.00021 0.00014
Au22 0.00017 0.00007 0.00000
Au23 -0.00013 0.00005 0.00005
Au24 0.00009 -0.00009 0.00002

Rb2 moved by -0.00003 -0.00011 0.01500; energy -452509.923837
Rb1 0.00023 -0.00132 0.00300
Rb2 0.00023 0.00074 -0.00535
Rb3 0.00080 -0.00046 0.00073
Rb4 0.00043 0.00098 0.00116
Rb5 -0.00017 -0.00048 0.00344
Rb6 -0.00053 0.00045 -0.00148
Rb7 0.00021 -0.00013 -0.00007
Rb8 -0.00055 -0.00010 0.00015
Yb1 0.00000 -0.00005 0.00088
Yb2 0.00001 0.00005 -0.00151
Yb3 -0.00013 0.00012 0.00024
Yb4 -0.00006 -0.00005 -0.00086
Yb5 0.00011 -0.00008 0.00239
Yb6 0.00000 -0.00001 -0.00176
Yb7 0.00005 -0.00008 -0.00174
Yb8 -0.00002 0.00009 0.00174
Au1 0.00018 -0.00015 0.00023
Au2 -0.00017 0.00009 0.00014
Au3 -0.00015 0.00012 0.00004
Au4 0.00007 -0.00003 -0.00006
Au5 -0.00019 0.00046 -0.00084
Au6 0.00005 0.00029 -0.00072
Au7 0.00013 -0.00009 0.00066
Au8 -0.00024 0.00017 0.00022
Au9 -0.00043 -0.00011 -0.00090
Au10 -0.00018 -0.00028 -0.00043
Au11 -0.00050 0.00026 -0.00061
Au12 -0.00024 0.00008 -0.00064
Au13 0.00022 -0.00014 -0.00016
Au14 -0.00013 0.00008 -0.00014
Au15 0.00011 -0.00008 0.00122
Au16 0.00036 -0.00025 0.00097
Au17 0.00009 -0.00009 -0.00010
Au18 0.00030 -0.00024 0.00014
Au19 0.00018 -0.00011 -0.00016
Au20 -0.00016 0.00010 -0.00004
Au21 -0.00005 0.00021 0.00014
Au22 0.00017 0.00007 0.00001
Au23 -0.00013 0.00005 0.00006
Au24 0.00009 -0.00009 0.00003

Rb2 moved by 0.00003 0.00011 -0.01500; energy -452509.923920
Rb1 0.00023 -0.00127 -0.00106
Rb2 0.00024 0.00064 0.00571
Rb3 0.00080 -0.00046 0.00074
Rb4 0.00043 0.00098 0.00107
Rb5 -0.00018 -0.00043 -0.00325
Rb6 -0.00053 0.00045 -0.00149
Rb7 0.00021 -0.00013 -0.00005
Rb8 -0.00055 -0.00010 0.00013
Yb1 0.00000 -0.00005 0.00083
Yb2 0.00001 0.00005 -0.00129
Yb3 -0.00013 0.00012 0.00020
Yb4 -0.00006 -0.00005 -0.00086
Yb5 0.00011 -0.00008 0.00239
Yb6 0.00000 -0.00001 -0.00176
Yb7 0.00005 -0.00008 -0.00174
Yb8 -0.00002 0.00009 0.00174
Au1 0.00018 -0.00015 0.00010
Au2 -0.00017 0.00009 0.00001
Au3 -0.00015 0.00012 0.00002
Au4 0.00007 -0.00003 -0.00008
Au5 -0.00019 0.00046 -0.00094
Au6 0.00005 0.00029 -0.00095
Au7 0.00013 -0.00009 0.00071
Au8 -0.00024 0.00017 0.00027
Au9 -0.00043 -0.00011 -0.00083
Au10 -0.00018 -0.00028 -0.00036
Au11 -0.00050 0.00026 -0.00060
Au12 -0.00024 0.00008 -0.00064
Au13 0.00022 -0.00014 -0.00016
Au14 -0.00013 0.00008 -0.00014
Au15 0.00011 -0.00008 0.00122
Au16 0.00036 -0.00025 0.00097
Au17 0.00009 -0.00009 -0.00008
Au18 0.00030 -0.00024 0.00015
Au19 0.00018 -0.00011 -0.00016
Au20 -0.00016 0.00010 -0.00004
Au21 -0.00005 0.00021 0.00015
Au22 0.00017 0.00007 0.00002
Au23 -0.00013 0.00005 0.00005
Au24 0.00009 -0.00009 0.00002

Rb3 moved by 0.01500 0.00000 0.00002; energy -452509.923858
Rb1 0.00023 -0.00130 0.00095
Rb2 0.00024 0.00069 0.00016
Rb3 -0.00895 -0.00046 0.00061
Rb4 0.00045 0.00098 0.00109
Rb5 -0.00017 -0.00045 0.00012
Rb6 -0.00043 0.00045 -0.00149
Rb7 0.00021 -0.00013 -0.00005
Rb8 -0.00055 -0.00010 0.00014
Yb1 0.00000 -0.00005 0.00085
Yb2 0.00001 0.00005 -0.00140
Yb3 -0.00001 0.00012 0.00022
Yb4 -0.00073 -0.00005 -0.00087
Yb5 0.00011 -0.00008 0.00239
Yb6 0.00000 -0.00001 -0.00176
Yb7 0.00005 -0.00008 -0.00174
Yb8 -0.00002 0.00009 0.00174
Au1 0.00018 -0.00015 0.00017
Au2 -0.00017 0.00009 0.00007
Au3 -0.00015 0.00012 0.00001
Au4 0.00007 -0.00003 -0.00009
Au5 -0.00019 0.00046 -0.00088
Au6 0.00005 0.00029 -0.00083
Au7 0.00008 -0.00008 0.00068
Au8 -0.00029 0.00017 0.00024
Au9 -0.00042 -0.00011 -0.00085
Au10 -0.00017 -0.00028 -0.00038
Au11 0.00465 0.00031 -0.00054
Au12 0.00487 0.00002 -0.00057
Au13 0.00022 -0.00014 -0.00016
Au14 -0.00013 0.00008 -0.00014
Au15 0.00010 -0.00008 0.00121
Au16 0.00036 -0.00025 0.00096
Au17 0.00009 -0.00009 -0.00008
Au18 0.00030 -0.00024 0.00016
Au19 0.00018 -0.00011 -0.00015
Au20 -0.00016 0.00010 -0.00004
Au21 -0.00005 0.00021 0.00015
Au22 0.00017 0.00007 0.00001
Au23 -0.00013 0.00005 0.00005
Au24 0.00009 -0.00009 0.00002

Rb3 moved by -0.01500 0.00000 -0.00002; energy -452509.923834
Rb1 0.00023 -0.00130 0.00096
Rb2 0.00024 0.00069 0.00017
Rb3 0.01055 -0.00046 0.00054
Rb4 0.00042 0.00098 0.00110
Rb5 -0.00017 -0.00045 0.00013
Rb6 -0.00062 0.00045 -0.00149
Rb7 0.00021 -0.00013 -0.00007
Rb8 -0.00055 -0.00010 0.00015
Yb1 0.00000 -0.00005 0.00085
Yb2 0.00001 0.00005 -0.00140
Yb3 -0.00025 0.00012 0.00022
Yb4 0.00062 -0.00005 -0.00087
Yb5 0.00010 -0.00008 0.00239
Yb6 0.00000 -0.00001 -0.00176
Yb7 0.00005 -0.00008 -0.00174
Yb8 -0.00002 0.00009 0.00174
Au1 0.00018 -0.00015 0.00016
Au2 -0.00017 0.00009 0.00007
Au3 -0.00015 0.00012 0.00002
Au4 0.00007 -0.00003 -0.00008
Au5 -0.00019 0.00046 -0.00088
Au6 0.00005 0.00029 -0.00083
Au7 0.00017 -0.00008 0.00067
Au8 -0.00019 0.00017 0.00023
Au9 -0.00044 -0.00011 -0.00086
Au10 -0.00020 -0.00028 -0.00039
Au11 -0.00565 0.00034 -0.00050
Au12 -0.00536 0.00000 -0.00054
Au13 0.00022 -0.00014 -0.00016
Au14 -0.00013 0.00008 -0.00014
Au15 0.00012 -0.00008 0.00121
Au16 0.00036 -0.00025 0.00096
Au17 0.00008 -0.00009 -0.00009
Au18 0.00030 -0.00024 0.00015
Au19 0.00018 -0.00011 -0.00015
Au20 -0.00016 0.00010 -0.00003
Au21 -0.00005 0.00021 0.00014
Au22 0.00017 0.00007 0.00000
Au23 -0.00013 0.00005 0.00006
Au24 0.00009 -0.00009 0.00004

Rb3 moved by -0.00750 0.01299 0.00009; energy -452509.923834
Rb1 0.00023 -0.00130 0.00094
Rb2 0.00024 0.00069 0.00016
Rb3 0.00567 -0.00890 0.00047
Rb4 0.00043 0.00099 0.00110
Rb5 -0.00017 -0.00045 0.00013
Rb6 -0.00057 0.00054 -0.00147
Rb7 0.00021 -0.00013 -0.00007
Rb8 -0.00055 -0.00010 0.00014
Yb1 0.00000 -0.00005 0.00086
Yb2 0.00001 0.00005 -0.00140
Yb3 -0.00019 0.00022 0.00023
Yb4 0.00028 -0.00063 -0.00088
Yb5 0.00010 -0.00008 0.00239
Yb6 0.00000 -0.00001 -0.00176
Yb7 0.00005 -0.00008 -0.00174
Yb8 -0.00002 0.00009 0.00174
Au1 0.00018 -0.00015 0.00016
Au2 -0.00017 0.00009 0.00007
Au3 -0.00015 0.00012 0.00002
Au4 0.00007 -0.00003 -0.00008
Au5 -0.00019 0.00046 -0.00088
Au6 0.00005 0.00029 -0.00083
Au7 0.00015 -0.00013 0.00068
Au8 -0.00021 0.00014 0.00024
Au9 -0.00044 -0.00010 -0.00086
Au10 -0.00019 -0.00027 -0.00039
Au11 -0.00315 0.00467 -0.00047
Au12 -0.00273 0.00455 -0.00050
Au13 0.00022 -0.00014 -0.00016
Au14 -0.00013 0.00008 -0.00015
Au15 0.00011 -0.00009 0.00120
Au16 0.00036 -0.00025 0.00096
Au17 0.00009 -0.00009 -0.00009
Au18 0.00030 -0.00024 0.00015
Au19 0.00018 -0.00011 -0.00015
Au20 -0.00016 0.00010 -0.00003
Au21 -0.00005 0.00021 0.00015
Au22 0.00017 0.00007 0.00001
Au23 -0.00013 0.00005 0.00006
Au24 0.00009 -0.00009 0.00004

Rb3 moved by 0.00750 -0.01299 -0.00009; energy -452509.923858
Rb1 0.00023 -0.00130 0.00094
Rb2 0.00024 0.00069 0.00016
Rb3 -0.00407 0.00799 0.00068
Rb4 0.00044 0.00097 0.00109
Rb5 -0.00017 -0.00045 0.00012
Rb6 -0.00048 0.00036 -0.00148
Rb7 0.00021 -0.00013 -0.00007
Rb8 -0.00055 -0.00010 0.00014
Yb1 0.00000 -0.00005 0.00086
Yb2 0.00001 0.00005 -0.00140
Yb3 -0.00007 0.00001 0.00022
Yb4 -0.00039 0.00054 -0.00087
Yb5 0.00011 -0.00008 0.00239
Yb6 0.00000 -0.00001 -0.00176
Yb7 0.00005 -0.00008 -0.00174
Yb8 -0.00002 0.00009 0.00174
Au1 0.00018 -0.00015 0.00016
Au2 -0.00017 0.00009 0.00007
Au3 -0.00015 0.00012 0.00003
Au4 0.00007 -0.00003 -0.00007
Au5 -0.00019 0.00046 -0.00089
Au6 0.00005 0.00029 -0.00083
Au7 0.00010 -0.00005 0.00068
Au8 -0.00026 0.00022 0.00024
Au9 -0.00043 -0.00012 -0.00085
Au10 -0.00018 -0.00029 -0.00038
Au11 0.00203 -0.00423 -0.00058
Au12 0.00236 -0.00433 -0.00062
Au13 0.00022 -0.00014 -0.00017
Au14 -0.00013 0.00008 -0.00015
Au15 0.00011 -0.00008 0.00121
Au16 0.00036 -0.00025 0.00096
Au17 0.00009 -0.00009 -0.00010
Au18 0.00030 -0.00024 0.00014
Au19 0.00018 -0.00011 -0.00016
Au20 -0.00016 0.00010 -0.00004
Au21 -0.00005 0.00021 0.00015
Au22 0.00017 0.00007 0.00002
Au23 -0.00013 0.00005 0.00005
Au24 0.00009 -0.00009 0.00003

Rb3 moved by -0.00003 -0.00011 0.01500; energy -452509.923715
Rb1 0.00023 -0.00130 0.00095
Rb2 0.00024 0.00069 0.00015
Rb3 0.00088 -0.00027 -0.02862
Rb4 0.00043 0.00098 0.00118
Rb5 -0.00017 -0.00045 0.00012
Rb6 -0.00053 0.00045 -0.00083
Rb7 0.00021 -0.00013 -0.00007
Rb8 -0.00055 -0.00010 0.00013
Yb1 0.00000 -0.00005 0.00085
Yb2 0.00001 0.00005 -0.00139
Yb3 -0.00013 0.00012 -0.00004
Yb4 -0.00006 -0.00013 0.00932
Yb5 0.00010 -0.00008 0.00232
Yb6 0.00000 -0.00001 -0.00174
Yb7 0.00005 -0.00008 -0.00174
Yb8 -0.00002 0.00009 0.00174
Au1 0.00018 -0.00015 0.00017
Au2 -0.00017 0.00009 0.00008
Au3 -0.00015 0.00012 0.00003
Au4 0.00007 -0.00003 -0.00007
Au5 -0.00019 0.00046 -0.00088
Au6 0.00005 0.00029 -0.00083
Au7 0.00013 -0.00009 0.00062
Au8 -0.00024 0.00017 0.00018
Au9 -0.00043 -0.00011 -0.00095
Au10 -0.00018 -0.00028 -0.00048
Au11 -0.00054 0.00021 0.00849
Au12 -0.00028 0.00002 0.00841
Au13 0.00022 -0.00014 -0.00005
Au14 -0.00013 0.00008 -0.00004
Au15 0.00011 -0.00009 0.00155
Au16 0.00036 -0.00025 0.00127
Au17 0.00009 -0.00009 -0.00010
Au18 0.00030 -0.00024 0.00013
Au19 0.00018 -0.00011 -0.00015
Au20 -0.00016 0.00010 -0.00004
Au21 -0.00005 0.00021 0.00015
Au22 0.00017 0.00007 0.00002
Au23 -0.00013 0.00005 0.00005
Au24 0.00009 -0.00009 0.00003

Rb3 moved by 0.00003 0.00011 -0.01500; energy -452509.923690
Rb1 0.00023 -0.00130 0.00094
Rb2 0.00024 0.00069 0.00017
Rb3 0.00072 -0.00064 0.02937
Rb4 0.00043 0.00098 0.00100
Rb5 -0.00017 -0.00045 0.00011
Rb6 -0.00052 0.00045 -0.00217
Rb7 0.00021 -0.00013 -0.00006
Rb8 -0.00055 -0.00010 0.00016
Yb1 0.00000 -0.00005 0.00086
Yb2 0.00001 0.00005 -0.00141
Yb3 -0.00013 0.00011 0.00048
Yb4 -0.00005 0.00004 -0.01081
Yb5 0.00011 -0.00008 0.00247
Yb6 0.00000 -0.00001 -0.00178
Yb7 0.00005 -0.00008 -0.00174
Yb8 -0.00002 0.00009 0.00174
Au1 0.00018 -0.00015 0.00016
Au2 -0.00017 0.00009 0.00006
Au3 -0.00015 0.00012 0.00004
Au4 0.00007 -0.00003 -0.00006
Au5 -0.00019 0.00046 -0.00088
Au6 0.00005 0.00029 -0.00082
Au7 0.00013 -0.00009 0.00074
Au8 -0.00024 0.00017 0.00030
Au9 -0.00043 -0.00011 -0.00073
Au10 -0.00019 -0.00028 -0.00028
Au11 -0.00046 0.00031 -0.00946
Au12 -0.00021 0.00013 -0.00945
Au13 0.00022 -0.00014 -0.00028
Au14 -0.00013 0.00009 -0.00026
Au15 0.00011 -0.00008 0.00087
Au16 0.00036 -0.00025 0.00066
Au17 0.00009 -0.00009 -0.00011
Au18 0.00030 -0.00024 0.00013
Au19 0.00018 -0.00011 -0.00017
Au20 -0.00016 0.00010 -0.00005
Au21 -0.00005 0.00021 0.00015
Au22 0.00017 0.00007 0.00001
Au23 -0.00013 0.00005 0.00004
Au24 0.00009 -0.00009 0.00002

Rb4 moved by 0.01500 0.00000 0.00002; energy -452509.923849
Rb1 0.00023 -0.00130 0.00096
Rb2 0.00024 0.00069 0.00018
Rb3 0.00081 -0.00046 0.00073
Rb4 -0.00977 0.00097 0.00124
Rb5 0.00000 -0.00045 0.00014
Rb6 -0.00053 0.00045 -0.00150
Rb7 0.00021 -0.00013 -0.00006
Rb8 -0.00055 -0.00010 0.00015
Yb1 0.00000 -0.00005 0.00086
Yb2 0.00001 0.00005 -0.00140
Yb3 -0.00086 0.00012 0.00024
Yb4 0.00005 -0.00005 -0.00086
Yb5 0.00011 -0.00008 0.00239
Yb6 0.00000 -0.00001 -0.00176
Yb7 0.00005 -0.00008 -0.00174
Yb8 -0.00002 0.00009 0.00174
Au1 0.00018 -0.00015 0.00016
Au2 -0.00017 0.00009 0.00007
Au3 -0.00015 0.00012 0.00003
Au4 0.00007 -0.00003 -0.00007
Au5 -0.00019 0.00046 -0.00090
Au6 0.00005 0.00029 -0.00084
Au7 0.00009 -0.00008 0.00067
Au8 -0.00028 0.00017 0.00023
Au9 0.00494 -0.00005 -0.00093
Au10 0.00517 -0.00034 -0.00047
Au11 -0.00050 0.00026 -0.00060
Au12 -0.00024 0.00008 -0.00064
Au13 0.00022 -0.00014 -0.00013
Au14 -0.00013 0.00008 -0.00012
Au15 0.00011 -0.00008 0.00123
Au16 0.00036 -0.00025 0.00098
Au17 0.00009 -0.00009 -0.00009
Au18 0.00030 -0.00024 0.00014
Au19 0.00018 -0.00011 -0.00016
Au20 -0.00016 0.00010 -0.00004
Au21 -0.00005 0.00021 0.00015
Au22 0.00017 0.00007 0.00001
Au23 -0.00013 0.00005 0.00005
Au24 0.00009 -0.00009 0.00003

Rb4 moved by -0.01500 0.00000 -0.00002; energy -452509.923835
Rb1 0.00023 -0.00130 0.00094
Rb2 0.00024 0.00069 0.00016
Rb3 0.00079 -0.00046 0.00075
Rb4 0.01064 0.00098 0.00134
Rb5 -0.00034 -0.00046 0.00012
Rb6 -0.00053 0.00045 -0.00148
Rb7 0.00021 -0.00013 -0.00009
Rb8 -0.00055 -0.00010 0.00016
Yb1 0.00000 -0.00005 0.00085
Yb2 0.00001 0.00005 -0.00140
Yb3 0.00059 0.00012 0.00024
Yb4 -0.00016 -0.00005 -0.00086
Yb5 0.00010 -0.00008 0.00239
Yb6 0.00000 -0.00001 -0.00176
Yb7 0.00005 -0.00008 -0.00174
Yb8 -0.00002 0.00009 0.00174
Au1 0.00018 -0.00015 0.00018
Au2 -0.00017 0.00009 0.00009
Au3 -0.00015 0.00012 0.00004
Au4 0.00007 -0.00003 -0.00006
Au5 -0.00019 0.00046 -0.00088
Au6 0.00005 0.00029 -0.00082
Au7 0.00017 -0.00008 0.00068
Au8 -0.00020 0.00017 0.00024
Au9 -0.00580 -0.00002 -0.00098
Au10 -0.00554 -0.00036 -0.00051
Au11 -0.00050 0.00026 -0.00061
Au12 -0.00025 0.00008 -0.00065
Au13 0.00022 -0.00014 -0.00018
Au14 -0.00013 0.00008 -0.00017
Au15 0.00011 -0.00008 0.00121
Au16 0.00036 -0.00025 0.00096
Au17 0.00009 -0.00009 -0.00011
Au18 0.00030 -0.00024 0.00013
Au19 0.00018 -0.00011 -0.00015
Au20 -0.00016 0.00010 -0.00004
Au21 -0.00005 0.00021 0.00014
Au22 0.00017 0.00007 0.00000
Au23 -0.00013 0.00005 0.00007
Au24 0.00009 -0.00009 0.00005

Rb4 moved by -0.00750 0.01299 0.00009; energy -452509.923852
Rb1 0.00023 -0.00130 0.00094
Rb2 0.00024 0.00069 0.00016
Rb3 0.00079 -0.00045 0.00075
Rb4 0.00553 -0.00787 0.00121
Rb5 -0.00025 -0.00030 0.00011
Rb6 -0.00053 0.00045 -0.00147
Rb7 0.00021 -0.00013 -0.00008
Rb8 -0.00055 -0.00010 0.00016
Yb1 0.00000 -0.00005 0.00086
Yb2 0.00001 0.00005 -0.00140
Yb3 0.00023 -0.00051 0.00023
Yb4 -0.00011 0.00005 -0.00086
Yb5 0.00011 -0.00008 0.00239
Yb6 0.00000 -0.00001 -0.00176
Yb7 0.00005 -0.00008 -0.00174
Yb8 -0.00002 0.00009 0.00174
Au1 0.00018 -0.00015 0.00017
Au2 -0.00017 0.00009 0.00008
Au3 -0.00015 0.00012 0.00003
Au4 0.00007 -0.00003 -0.00007
Au5 -0.00019 0.00046 -0.00088
Au6 0.00005 0.00029 -0.00083
Au7 0.00015 -0.00012 0.00068
Au8 -0.00022 0.00014 0.00024
Au9 -0.00319 0.00453 -0.00091
Au10 -0.00279 0.00437 -0.00044
Au11 -0.00050 0.00026 -0.00062
Au12 -0.00025 0.00008 -0.00065
Au13 0.00022 -0.00014 -0.00018
Au14 -0.00013 0.00008 -0.00016
Au15 0.00011 -0.00008 0.00120
Au16 0.00036 -0.00025 0.00095
Au17 0.00009 -0.00009 -0.00011
Au18 0.00030 -0.00024 0.00012
Au19 0.00018 -0.00011 -0.00016
Au20 -0.00016 0.00010 -0.00005
Au21 -0.00005 0.00021 0.00013
Au22 0.00017 0.00007 0.00000
Au23 -0.00013 0.00005 0.00006
Au24 0.00009 -0.00009 0.00004

Rb4 moved by 0.00750 -0.01299 -0.00009; energy -452509.923833
Rb1 0.00023 -0.00130 0.00095
Rb2 0.00024 0.00069 0.00016
Rb3 0.00081 -0.00047 0.00074
Rb4 -0.00466 0.00983 0.00134
Rb5 -0.00010 -0.00061 0.00013
Rb6 -0.00053 0.00045 -0.00148
Rb7 0.00021 -0.00013 -0.00008
Rb8 -0.00055 -0.00010 0.00016
Yb1 0.00000 -0.00005 0.00085
Yb2 0.00001 0.00005 -0.00140
Yb3 -0.00049 0.00075 0.00024
Yb4 0.00000 -0.00014 -0.00086
Yb5 0.00011 -0.00008 0.00239
Yb6 0.00000 -0.00001 -0.00176
Yb7 0.00005 -0.00008 -0.00174
Yb8 -0.00002 0.00009 0.00174
Au1 0.00018 -0.00015 0.00018
Au2 -0.00017 0.00009 0.00008
Au3 -0.00015 0.00012 0.00003
Au4 0.00007 -0.00003 -0.00006
Au5 -0.00019 0.00046 -0.00088
Au6 0.00005 0.00029 -0.00083
Au7 0.00011 -0.00005 0.00068
Au8 -0.00026 0.00021 0.00024
Au9 0.00220 -0.00482 -0.00099
Au10 0.00254 -0.00486 -0.00052
Au11 -0.00050 0.00026 -0.00061
Au12 -0.00024 0.00007 -0.00064
Au13 0.00022 -0.00014 -0.00016
Au14 -0.00013 0.00008 -0.00014
Au15 0.00011 -0.00008 0.00121
Au16 0.00036 -0.00025 0.00096
Au17 0.00009 -0.00009 -0.00011
Au18 0.00030 -0.00024 0.00013
Au19 0.00018 -0.00011 -0.00016
Au20 -0.00016 0.00010 -0.00005
Au21 -0.00005 0.00021 0.00013
Au22 0.00017 0.00007 -0.00001
Au23 -0.00013 0.00005 0.00006
Au24 0.00009 -0.00009 0.00003

Rb4 moved by -0.00003 -0.00011 0.01500; energy -452509.923622
Rb1 0.00023 -0.00130 0.00096
Rb2 0.00024 0.00069 0.00021
Rb3 0.00080 -0.00046 0.00083
Rb4 0.00044 0.00120 -0.02934
Rb5 -0.00017 -0.00048 0.00217
Rb6 -0.00053 0.00045 -0.00146
Rb7 0.00021 -0.00013 -0.00007
Rb8 -0.00055 -0.00010 0.00014
Yb1 0.00000 -0.00005 0.00087
Yb2 0.00001 0.00005 -0.00141
Yb3 -0.00015 0.00003 0.01045
Yb4 -0.00005 -0.00004 -0.00118
Yb5 0.00011 -0.00008 0.00239
Yb6 0.00000 -0.00001 -0.00178
Yb7 0.00005 -0.00008 -0.00173
Yb8 -0.00002 0.00009 0.00174
Au1 0.00018 -0.00015 0.00021
Au2 -0.00017 0.00009 0.00011
Au3 -0.00015 0.00012 0.00004
Au4 0.00007 -0.00003 -0.00006
Au5 -0.00019 0.00046 -0.00090
Au6 0.00005 0.00029 -0.00085
Au7 0.00013 -0.00009 0.00071
Au8 -0.00024 0.00017 0.00026
Au9 -0.00043 -0.00017 0.00838
Au10 -0.00019 -0.00033 0.00877
Au11 -0.00050 0.00026 -0.00073
Au12 -0.00024 0.00008 -0.00076
Au13 0.00022 -0.00014 -0.00016
Au14 -0.00013 0.00008 -0.00014
Au15 0.00011 -0.00008 0.00123
Au16 0.00036 -0.00025 0.00098
Au17 0.00009 -0.00009 -0.00010
Au18 0.00030 -0.00024 0.00013
Au19 0.00018 -0.00011 -0.00016
Au20 -0.00016 0.00010 -0.00005
Au21 -0.00005 0.00021 0.00016
Au22 0.00017 0.00007 0.00002
Au23 -0.00013 0.00005 0.00005
Au24 0.00009 -0.00009 0.00002

Rb4 moved by 0.00003 0.00011 -0.01500; energy -452509.923755
Rb1 0.00023 -0.00130 0.00093
Rb2 0.00024 0.00069 0.00011
Rb3 0.00080 -0.00046 0.00063
Rb4 0.00042 0.00076 0.03225
Rb5 -0.00018 -0.00043 -0.00189
Rb6 -0.00053 0.00045 -0.00149
Rb7 0.00021 -0.00013 -0.00005
Rb8 -0.00055 -0.00010 0.00017
Yb1 0.00000 -0.00005 0.00084
Yb2 0.00001 0.00005 -0.00138
Yb3 -0.00012 0.00020 -0.01024
Yb4 -0.00006 -0.00005 -0.00053
Yb5 0.00011 -0.00008 0.00239
Yb6 0.00000 -0.00001 -0.00176
Yb7 0.00005 -0.00008 -0.00174
Yb8 -0.00002 0.00009 0.00174
Au1 0.00018 -0.00015 0.00014
Au2 -0.00017 0.00009 0.00004
Au3 -0.00015 0.00012 0.00001
Au4 0.00007 -0.00003 -0.00009
Au5 -0.00019 0.00046 -0.00089
Au6 0.00005 0.00029 -0.00084
Au7 0.00013 -0.00009 0.00066
Au8 -0.00024 0.00017 0.00023
Au9 -0.00043 -0.00005 -0.01035
Au10 -0.00018 -0.00022 -0.00980
Au11 -0.00050 0.00026 -0.00050
Au12 -0.00024 0.00007 -0.00054
Au13 0.00022 -0.00014 -0.00017
Au14 -0.00013 0.00008 -0.00015
Au15 0.00011 -0.00008 0.00121
Au16 0.00036 -0.00025 0.00096
Au17 0.00009 -0.00009 -0.00011
Au18 0.00030 -0.00024 0.00013
Au19 0.00018 -0.00011 -0.00017
Au20 -0.00016 0.00010 -0.00005
Au21 -0.00005 0.00021 0.00013
Au22 0.00017 0.00007 -0.00001
Au23 -0.00013 0.00005 0.00004
Au24 0.00009 -0.00009 0.00002

Rb5 moved by 0.01500 0.00000 0.00002; energy -452509.923913
Rb1 0.00023 -0.00130 0.00093
Rb2 0.00053 0.00070 0.00016
Rb3 0.00080 -0.00046 0.00075
Rb4 0.00060 0.00098 0.00110
Rb5 -0.00063 -0.00047 0.00010
Rb6 -0.00053 0.00045 -0.00148
Rb7 0.00021 -0.00013 -0.00006
Rb8 -0.00055 -0.00010 0.00017
Yb1 0.00000 -0.00005 0.00085
Yb2 0.00001 0.00005 -0.00140
Yb3 -0.00013 0.00012 0.00023
Yb4 -0.00006 -0.00005 -0.00086
Yb5 0.00011 -0.00008 0.00239
Yb6 0.00000 -0.00001 -0.00176
Yb7 0.00005 -0.00008 -0.00174
Yb8 -0.00002 0.00009 0.00174
Au1 0.00018 -0.00015 0.00018
Au2 -0.00017 0.00009 0.00008
Au3 -0.00015 0.00012 0.00002
Au4 0.00007 -0.00003 -0.00007
Au5 -0.00019 0.00046 -0.00087
Au6 0.00005 0.00029 -0.00081
Au7 0.00013 -0.00009 0.00068
Au8 -0.00024 0.00017 0.00024
Au9 -0.00043 -0.00011 -0.00085
Au10 -0.00020 -0.00028 -0.00038
Au11 -0.00050 0.00026 -0.00061
Au12 -0.00024 0.00008 -0.00065
Au13 0.00022 -0.00014 -0.00016
Au14 -0.00013 0.00008 -0.00015
Au15 0.00011 -0.00008 0.00121
Au16 0.00036 -0.00025 0.00096
Au17 0.00009 -0.00009 -0.00011
Au18 0.00030 -0.00024 0.00013
Au19 0.00018 -0.00011 -0.00017
Au20 -0.00016 0.00010 -0.00005
Au21 -0.00005 0.00021 0.00013
Au22 0.00017 0.00007 -0.00001
Au23 -0.00013 0.00005 0.00005
Au24 0.00009 -0.00009 0.00002

Rb5 moved by -0.01500 0.00000 -0.00002; energy -452509.923918
Rb1 0.00023 -0.00130 0.00095
Rb2 -0.00006 0.00068 0.00016
Rb3 0.00080 -0.00046 0.00076
Rb4 0.00027 0.00097 0.00109
Rb5 0.00028 -0.00044 0.00014
Rb6 -0.00053 0.00045 -0.00148
Rb7 0.00021 -0.00013 -0.00008
Rb8 -0.00055 -0.00010 0.00015
Yb1 0.00000 -0.00005 0.00085
Yb2 0.00001 0.00005 -0.00140
Yb3 -0.00013 0.00012 0.00022
Yb4 -0.00006 -0.00005 -0.00086
Yb5 0.00011 -0.00008 0.00239
Yb6 0.00000 -0.00001 -0.00176
Yb7 0.00005 -0.00008 -0.00174
Yb8 -0.00002 0.00009 0.00174
Au1 0.00018 -0.00015 0.00018
Au2 -0.00017 0.00009 0.00009
Au3 -0.00015 0.00012 0.00004
Au4 0.00007 -0.00003 -0.00006
Au5 -0.00019 0.00046 -0.00088
Au6 0.00005 0.00029 -0.00083
Au7 0.00013 -0.00009 0.00067
Au8 -0.00024 0.00017 0.00023
Au9 -0.00044 -0.00011 -0.00086
Au10 -0.00017 -0.00028 -0.00039
Au11 -0.00050 0.00026 -0.00062
Au12 -0.00024 0.00008 -0.00066
Au13 0.00022 -0.00014 -0.00015
Au14 -0.00013 0.00008 -0.00014
Au15 0.00011 -0.00008 0.00121
Au16 0.00036 -0.00025 0.00096
Au17 0.00009 -0.00009 -0.00009
Au18 0.00030 -0.00024 0.00014
Au19 0.00018 -0.00011 -0.00015
Au20 -0.00016 0.00010 -0.00003
Au21 -0.00005 0.00021 0.00014
Au22 0.00017 0.00007 0.00001
Au23 -0.00013 0.00005 0.00006
Au24 0.00009 -0.00009 0.00004

Rb5 moved by -0.00750 0.01299 0.00009; energy -452509.923911
Rb1 0.00023 -0.00130 0.00093
Rb2 0.00010 0.00094 0.00016
Rb3 0.00080 -0.00046 0.00076
Rb4 0.00036 0.00113 0.00109
Rb5 0.00004 -0.00085 0.00013
Rb6 -0.00053 0.00045 -0.00148
Rb7 0.00021 -0.00013 -0.00005
Rb8 -0.00055 -0.00010 0.00015
Yb1 0.00000 -0.00005 0.00085
Yb2 0.00001 0.00005 -0.00140
Yb3 -0.00013 0.00012 0.00022
Yb4 -0.00006 -0.00005 -0.00086
Yb5 0.00011 -0.00008 0.00239
Yb6 0.00000 -0.00001 -0.00176
Yb7 0.00005 -0.00008 -0.00174
Yb8 -0.00002 0.00009 0.00174
Au1 0.00018 -0.00015 0.00017
Au2 -0.00017 0.00009 0.00008
Au3 -0.00015 0.00012 0.00001
Au4 0.00007 -0.00003 -0.00009
Au5 -0.00019 0.00046 -0.00087
Au6 0.00005 0.00029 -0.00082
Au7 0.00013 -0.00009 0.00069
Au8 -0.00024 0.00017 0.00025
Au9 -0.00044 -0.00010 -0.00086
Au10 -0.00018 -0.00029 -0.00039
Au11 -0.00050 0.00026 -0.00061
Au12 -0.00024 0.00008 -0.00065
Au13 0.00022 -0.00014 -0.00017
Au14 -0.00013 0.00008 -0.00015
Au15 0.00011 -0.00008 0.00120
Au16 0.00036 -0.00025 0.00095
Au17 0.00009 -0.00009 -0.00010
Au18 0.00030 -0.00024 0.00014
Au19 0.00018 -0.00011 -0.00016
Au20 -0.00016 0.00010 -0.00004
Au21 -0.00005 0.00021 0.00014
Au22 0.00017 0.00007 0.00000
Au23 -0.00013 0.00005 0.00005
Au24 0.00009 -0.00009 0.00002

Rb5 moved by 0.00750 -0.01299 -0.00009; energy -452509.923920
Rb1 0.00023 -0.00130 0.00095
Rb2 0.00037 0.00044 0.00017
Rb3 0.00080 -0.00046 0.00073
Rb4 0.00051 0.00082 0.00111
Rb5 -0.00039 -0.00006 0.00012
Rb6 -0.00053 0.00045 -0.00150
Rb7 0.00021 -0.00013 -0.00005
Rb8 -0.00055 -0.00010 0.00016
Yb1 0.00000 -0.00005 0.00086
Yb2 0.00001 0.00005 -0.00140
Yb3 -0.00013 0.00012 0.00023
Yb4 -0.00006 -0.00005 -0.00086
Yb5 0.00011 -0.00008 0.00239
Yb6 0.00000 -0.00001 -0.00176
Yb7 0.00005 -0.00008 -0.00174
Yb8 -0.00002 0.00009 0.00174
Au1 0.00018 -0.00015 0.00017
Au2 -0.00017 0.00009 0.00007
Au3 -0.00015 0.00012 0.00002
Au4 0.00007 -0.00003 -0.00008
Au5 -0.00019 0.00046 -0.00089
Au6 0.00005 0.00029 -0.00084
Au7 0.00013 -0.00009 0.00068
Au8 -0.00024 0.00017 0.00024
Au9 -0.00043 -0.00011 -0.00085
Au10 -0.00019 -0.00026 -0.00039
Au11 -0.00050 0.00026 -0.00061
Au12 -0.00024 0.00008 -0.00064
Au13 0.00022 -0.00014 -0.00015
Au14 -0.00013 0.00008 -0.00013
Au15 0.00011 -0.00008 0.00123
Au16 0.00036 -0.00025 0.00098
Au17 0.00009 -0.00009 -0.00010
Au18 0.00030 -0.00024 0.00014
Au19 0.00018 -0.00011 -0.00016
Au20 -0.00016 0.00010 -0.00005
Au21 -0.00005 0.00021 0.00014
Au22 0.00017 0.00007 0.00000
Au23 -0.00013 0.00005 0.00004
Au24 0.00009 -0.00009 0.00002

Rb5 moved by -0.00003 -0.00011 0.01500; energy -452509.923928
Rb1 0.00023 -0.00130 0.00100
Rb2 0.00024 0.00066 0.00356
Rb3 0.00080 -0.00046 0.00073
Rb4 0.00044 0.00096 0.00311
Rb5 -0.00018 -0.00041 -0.00544
Rb6 -0.00053 0.00045 -0.00150
Rb7 0.00021 -0.00013 -0.00008
Rb8 -0.00055 -0.00010 0.00016
Yb1 0.00000 -0.00005 0.00085
Yb2 0.00001 0.00005 -0.00137
Yb3 -0.00013 0.00012 0.00011
Yb4 -0.00006 -0.00005 -0.00084
Yb5 0.00011 -0.00008 0.00239
Yb6 0.00000 -0.00001 -0.00176
Yb7 0.00005 -0.00008 -0.00174
Yb8 -0.00002 0.00009 0.00174
Au1 0.00018 -0.00015 0.00016
Au2 -0.00017 0.00009 0.00006
Au3 -0.00015 0.00012 0.00004
Au4 0.00007 -0.00003 -0.00006
Au5 -0.00019 0.00046 -0.00092
Au6 0.00005 0.00029 -0.00087
Au7 0.00013 -0.00009 0.00076
Au8 -0.00024 0.00017 0.00031
Au9 -0.00043 -0.00011 -0.00080
Au10 -0.00019 -0.00028 -0.00028
Au11 -0.00050 0.00026 -0.00059
Au12 -0.00024 0.00008 -0.00063
Au13 0.00022 -0.00014 -0.00017
Au14 -0.00013 0.00008 -0.00015
Au15 0.00011 -0.00008 0.00121
Au16 0.00036 -0.00025 0.00097
Au17 0.00009 -0.00009 -0.00011
Au18 0.00030 -0.00024 0.00013
Au19 0.00018 -0.00011 -0.00016
Au20 -0.00016 0.00010 -0.00004
Au21 -0.00005 0.00021 0.00013
Au22 0.00017 0.00007 0.00000
Au23 -0.00013 0.00005 0.00006
Au24 0.00009 -0.00009 0.00004

Rb5 moved by 0.00003 0.00011 -0.01500; energy -452509.923828
Rb1 0.00023 -0.00130 0.00091
Rb2 0.00023 0.00071 -0.00314
Rb3 0.00080 -0.00046 0.00072
Rb4 0.00043 0.00100 -0.00095
Rb5 -0.00017 -0.00050 0.00566
Rb6 -0.00053 0.00045 -0.00148
Rb7 0.00021 -0.00013 -0.00006
Rb8 -0.00055 -0.00010 0.00017
Yb1 0.00000 -0.00005 0.00086
Yb2 0.00001 0.00005 -0.00142
Yb3 -0.00013 0.00012 0.00034
Yb4 -0.00006 -0.00005 -0.00089
Yb5 0.00011 -0.00008 0.00239
Yb6 0.00000 -0.00001 -0.00176
Yb7 0.00005 -0.00008 -0.00174
Yb8 -0.00002 0.00009 0.00174
Au1 0.00018 -0.00015 0.00018
Au2 -0.00017 0.00009 0.00009
Au3 -0.00015 0.00012 0.00002
Au4 0.00007 -0.00003 -0.00008
Au5 -0.00019 0.00046 -0.00085
Au6 0.00005 0.00029 -0.00079
Au7 0.00013 -0.00009 0.00062
Au8 -0.00024 0.00017 0.00019
Au9 -0.00043 -0.00011 -0.00090
Au10 -0.00018 -0.00028 -0.00049
Au11 -0.00050 0.00026 -0.00061
Au12 -0.00024 0.00008 -0.00064
Au13 0.00022 -0.00014 -0.00016
Au14 -0.00013 0.00008 -0.00014
Au15 0.00011 -0.00008 0.00122
Au16 0.00036 -0.00025 0.00097
Au17 0.00009 -0.00009 -0.00010
Au18 0.00030 -0.00024 0.00013
Au19 0.00018 -0.00011 -0.00017
Au20 -0.00016 0.00010 -0.00005
Au21 -0.00005 0.00021 0.00013
Au22 0.00017 0.00007 -0.00001
Au23 -0.00013 0.00005 0.00005
Au24 0.00009 -0.00009 0.00003

Rb6 moved by 0.01500 0.00000 0.00002; energy -452509.923836
Rb1 0.00023 -0.00130 0.00093
Rb2 0.00024 0.00069 0.00015
Rb3 0.00090 -0.00046 0.00074
Rb4 0.00043 0.00098 0.00109
Rb5 -0.00017 -0.00045 0.00011
Rb6 -0.01043 0.00045 -0.00127
Rb7 0.00021 -0.00013 -0.00008
Rb8 -0.00055 -0.00010 0.00017
Yb1 0.00000 -0.00005 0.00086
Yb2 0.00001 0.00005 -0.00140
Yb3 -0.00013 0.00012 0.00023
Yb4 -0.00005 -0.00005 -0.00086
Yb5 -0.00059 -0.00008 0.00240
Yb6 0.00014 -0.00001 -0.00176
Yb7 0.00005 -0.00008 -0.00174
Yb8 -0.00002 0.00009 0.00174
Au1 0.00018 -0.00015 0.00017
Au2 -0.00017 0.00009 0.00008
Au3 -0.00015 0.00012 0.00004
Au4 0.00007 -0.00003 -0.00006
Au5 -0.00019 0.00046 -0.00088
Au6 0.00005 0.00029 -0.00083
Au7 0.00013 -0.00009 0.00068
Au8 -0.00024 0.00017 0.00024
Au9 -0.00043 -0.00011 -0.00085
Au10 -0.00018 -0.00028 -0.00038
Au11 -0.00050 0.00026 -0.00062
Au12 -0.00025 0.00008 -0.00065
Au13 0.00018 -0.00014 -0.00017
Au14 -0.00016 0.00008 -0.00015
Au15 0.00530 -0.00001 0.00111
Au16 0.00559 -0.00033 0.00086
Au17 0.00009 -0.00009 -0.00012
Au18 0.00031 -0.00024 0.00012
Au19 0.00018 -0.00011 -0.00017
Au20 -0.00016 0.00010 -0.00005
Au21 -0.00005 0.00021 0.00013
Au22 0.00017 0.00007 -0.00001
Au23 -0.00013 0.00005 0.00006
Au24 0.00009 -0.00009 0.00003

Rb6 moved by -0.01500 0.00000 -0.00002; energy -452509.923852
Rb1 0.00023 -0.00130 0.00093
Rb2 0.00024 0.00069 0.00015
Rb3 0.00070 -0.00046 0.00075
Rb4 0.00043 0.00098 0.00109
Rb5 -0.00017 -0.00045 0.00011
Rb6 0.00938 0.00045 -0.00132
Rb7 0.00021 -0.00013 -0.00006
Rb8 -0.00054 -0.00010 0.00018
Yb1 0.00000 -0.00005 0.00085
Yb2 0.00001 0.00005 -0.00140
Yb3 -0.00013 0.00012 0.00023
Yb4 -0.00006 -0.00005 -0.00086
Yb5 0.00080 -0.00008 0.00240
Yb6 -0.00013 -0.00001 -0.00176
Yb7 0.00005 -0.00008 -0.00174
Yb8 -0.00002 0.00009 0.00174
Au1 0.00018 -0.00015 0.00017
Au2 -0.00017 0.00009 0.00008
Au3 -0.00015 0.00012 0.00002
Au4 0.00007 -0.00003 -0.00008
Au5 -0.00019 0.00046 -0.00086
Au6 0.00005 0.00029 -0.00081
Au7 0.00013 -0.00009 0.00068
Au8 -0.00024 0.00017 0.00024
Au9 -0.00043 -0.00011 -0.00085
Au10 -0.00019 -0.00028 -0.00038
Au11 -0.00050 0.00026 -0.00061
Au12 -0.00024 0.00008 -0.00064
Au13 0.00025 -0.00014 -0.00017
Au14 -0.00010 0.00008 -0.00016
Au15 -0.00509 -0.00002 0.00112
Au16 -0.00488 -0.00031 0.00087
Au17 0.00008 -0.00009 -0.00011
Au18 0.00030 -0.00024 0.00012
Au19 0.00018 -0.00011 -0.00017
Au20 -0.00016 0.00010 -0.00006
Au21 -0.00005 0.00021 0.00012
Au22 0.00017 0.00007 -0.00002
Au23 -0.00013 0.00005 0.00005
Au24 0.00009 -0.00009 0.00003

Rb6 moved by -0.00750 0.01299 0.00009; energy -452509.923854
Rb1 0.00023 -0.00130 0.00096
Rb2 0.00024 0.00069 0.00017
Rb3 0.00075 -0.00037 0.00076
Rb4 0.00043 0.00098 0.00110
Rb5 -0.00017 -0.00045 0.00013
Rb6 0.00443 -0.00814 -0.00142
Rb7 0.00021 -0.00013 -0.00007
Rb8 -0.00055 -0.00010 0.00014
Yb1 0.00000 -0.00005 0.00085
Yb2 0.00001 0.00005 -0.00140
Yb3 -0.00013 0.00012 0.00022
Yb4 -0.00006 -0.00004 -0.00086
Yb5 0.00045 -0.00068 0.00240
Yb6 -0.00006 0.00011 -0.00176
Yb7 0.00005 -0.00008 -0.00174
Yb8 -0.00002 0.00009 0.00174
Au1 0.00018 -0.00015 0.00016
Au2 -0.00017 0.00009 0.00007
Au3 -0.00015 0.00012 0.00003
Au4 0.00007 -0.00003 -0.00007
Au5 -0.00019 0.00046 -0.00089
Au6 0.00005 0.00029 -0.00084
Au7 0.00013 -0.00009 0.00068
Au8 -0.00024 0.00017 0.00024
Au9 -0.00043 -0.00011 -0.00086
Au10 -0.00019 -0.00028 -0.00039
Au11 -0.00050 0.00026 -0.00061
Au12 -0.00024 0.00007 -0.00065
Au13 0.00023 -0.00017 -0.00016
Au14 -0.00011 0.00006 -0.00014
Au15 -0.00254 0.00440 0.00117
Au16 -0.00221 0.00431 0.00093
Au17 0.00008 -0.00008 -0.00009
Au18 0.00030 -0.00024 0.00015
Au19 0.00018 -0.00011 -0.00015
Au20 -0.00016 0.00010 -0.00003
Au21 -0.00005 0.00021 0.00015
Au22 0.00017 0.00007 0.00001
Au23 -0.00013 0.00005 0.00006
Au24 0.00009 -0.00009 0.00003

Rb6 moved by 0.00750 -0.01299 -0.00009; energy -452509.923835
Rb1 0.00023 -0.00130 0.00096
Rb2 0.00024 0.00069 0.00017
Rb3 0.00085 -0.00055 0.00075
Rb4 0.00043 0.00098 0.00109
Rb5 -0.00017 -0.00045 0.00013
Rb6 -0.00548 0.00904 -0.00121
Rb7 0.00021 -0.00013 -0.00007
Rb8 -0.00055 -0.00010 0.00015
Yb1 0.00000 -0.00005 0.00085
Yb2 0.00001 0.00005 -0.00140
Yb3 -0.00013 0.00012 0.00023
Yb4 -0.00005 -0.00005 -0.00086
Yb5 -0.00024 0.00052 0.00241
Yb6 0.00007 -0.00013 -0.00176
Yb7 0.00005 -0.00008 -0.00174
Yb8 -0.00002 0.00009 0.00174
Au1 0.00018 -0.00015 0.00017
Au2 -0.00017 0.00009 0.00008
Au3 -0.00015 0.00012 0.00003
Au4 0.00007 -0.00003 -0.00007
Au5 -0.00019 0.00046 -0.00089
Au6 0.00005 0.00029 -0.00084
Au7 0.00013 -0.00009 0.00068
Au8 -0.00024 0.00017 0.00024
Au9 -0.00043 -0.00011 -0.00085
Au10 -0.00018 -0.00028 -0.00038
Au11 -0.00050 0.00026 -0.00062
Au12 -0.00025 0.00008 -0.00066
Au13 0.00020 -0.00011 -0.00018
Au14 -0.00015 0.00012 -0.00016
Au15 0.00264 -0.00463 0.00107
Au16 0.00304 -0.00474 0.00082
Au17 0.00009 -0.00010 -0.00010
Au18 0.00031 -0.00025 0.00014
Au19 0.00018 -0.00011 -0.00015
Au20 -0.00016 0.00010 -0.00003
Au21 -0.00005 0.00021 0.00015
Au22 0.00017 0.00007 0.00001
Au23 -0.00013 0.00005 0.00006
Au24 0.00009 -0.00009 0.00004

Rb6 moved by -0.00003 -0.00011 0.01500; energy -452509.923651
Rb1 0.00023 -0.00130 0.00095
Rb2 0.00024 0.00069 0.00017
Rb3 0.00080 -0.00046 0.00142
Rb4 0.00043 0.00098 0.00111
Rb5 -0.00017 -0.00045 0.00012
Rb6 -0.00046 0.00064 -0.03032
Rb7 0.00021 -0.00013 -0.00009
Rb8 -0.00055 -0.00010 0.00029
Yb1 0.00000 -0.00005 0.00086
Yb2 0.00001 0.00005 -0.00140
Yb3 -0.00013 0.00012 0.00023
Yb4 -0.00006 -0.00004 -0.00096
Yb5 0.00010 -0.00016 0.01223
Yb6 0.00000 -0.00001 -0.00195
Yb7 0.00005 -0.00008 -0.00173
Yb8 -0.00002 0.00009 0.00175
Au1 0.00018 -0.00015 0.00017
Au2 -0.00017 0.00009 0.00008
Au3 -0.00015 0.00012 0.00005
Au4 0.00007 -0.00003 -0.00005
Au5 -0.00019 0.00046 -0.00089
Au6 0.00005 0.00029 -0.00084
Au7 0.00013 -0.00009 0.00082
Au8 -0.00024 0.00017 0.00037
Au9 -0.00043 -0.00011 -0.00085
Au10 -0.00018 -0.00028 -0.00039
Au11 -0.00050 0.00026 -0.00028
Au12 -0.00024 0.00007 -0.00028
Au13 0.00022 -0.00014 -0.00017
Au14 -0.00013 0.00008 -0.00015
Au15 0.00008 -0.00014 0.01010
Au16 0.00033 -0.00030 0.00989
Au17 0.00009 -0.00009 -0.00022
Au18 0.00030 -0.00024 0.00001
Au19 0.00018 -0.00011 -0.00016
Au20 -0.00016 0.00010 -0.00004
Au21 -0.00005 0.00021 0.00011
Au22 0.00017 0.00007 -0.00002
Au23 -0.00013 0.00005 0.00006
Au24 0.00009 -0.00009 0.00004

Rb6 moved by 0.00003 0.00011 -0.01500; energy -452509.923750
Rb1 0.00023 -0.00130 0.00095
Rb2 0.00024 0.00069 0.00016
Rb3 0.00080 -0.00046 0.00013
Rb4 0.00043 0.00098 0.00109
Rb5 -0.00017 -0.00045 0.00013
Rb6 -0.00060 0.00026 0.02809
Rb7 0.00021 -0.00013 -0.00006
Rb8 -0.00055 -0.00010 0.00002
Yb1 0.00000 -0.00005 0.00084
Yb2 0.00001 0.00005 -0.00140
Yb3 -0.00013 0.00012 0.00022
Yb4 -0.00006 -0.00005 -0.00076
Yb5 0.00011 0.00001 -0.00768
Yb6 0.00000 -0.00001 -0.00156
Yb7 0.00005 -0.00008 -0.00175
Yb8 -0.00002 0.00009 0.00174
Au1 0.00018 -0.00015 0.00018
Au2 -0.00017 0.00009 0.00009
Au3 -0.00015 0.00012 0.00002
Au4 0.00007 -0.00003 -0.00008
Au5 -0.00019 0.00046 -0.00087
Au6 0.00005 0.00029 -0.00082
Au7 0.00013 -0.00009 0.00054
Au8 -0.00024 0.00018 0.00010
Au9 -0.00043 -0.00011 -0.00086
Au10 -0.00018 -0.00028 -0.00039
Au11 -0.00050 0.00026 -0.00096
Au12 -0.00024 0.00008 -0.00102
Au13 0.00022 -0.00014 -0.00015
Au14 -0.00013 0.00008 -0.00014
Au15 0.00014 -0.00003 -0.00794
Au16 0.00039 -0.00019 -0.00824
Au17 0.00009 -0.00009 0.00001
Au18 0.00030 -0.00024 0.00025
Au19 0.00018 -0.00011 -0.00015
Au20 -0.00016 0.00010 -0.00004
Au21 -0.00005 0.00021 0.00017
Au22 0.00017 0.00007 0.00003
Au23 -0.00013 0.00005 0.00005
Au24 0.00009 -0.00009 0.00003

Rb7 moved by 0.01500 0.00000 0.00002; energy -452509.923827
Rb1 0.00023 -0.00130 0.00095
Rb2 0.00024 0.00069 0.00016
Rb3 0.00080 -0.00046 0.00076
Rb4 0.00043 0.00098 0.00110
Rb5 -0.00017 -0.00045 0.00013
Rb6 -0.00053 0.00045 -0.00148
Rb7 -0.01247 -0.00013 -0.00009
Rb8 -0.00055 -0.00010 0.00015
Yb1 -0.00037 -0.00005 0.00086
Yb2 0.00007 0.00005 -0.00140
Yb3 -0.00013 0.00012 0.00022
Yb4 -0.00006 -0.00005 -0.00086
Yb5 0.00010 -0.00008 0.00239
Yb6 0.00000 -0.00001 -0.00176
Yb7 0.00013 -0.00008 -0.00174
Yb8 -0.00041 0.00009 0.00173
Au1 0.00016 -0.00015 0.00016
Au2 -0.00020 0.00009 0.00007
Au3 0.00316 0.00016 -0.00004
Au4 0.00338 -0.00007 -0.00014
Au5 -0.00020 0.00046 -0.00088
Au6 0.00005 0.00029 -0.00082
Au7 0.00013 -0.00009 0.00068
Au8 -0.00024 0.00017 0.00024
Au9 -0.00043 -0.00011 -0.00086
Au10 -0.00018 -0.00028 -0.00039
Au11 -0.00050 0.00026 -0.00061
Au12 -0.00024 0.00008 -0.00064
Au13 0.00022 -0.00014 -0.00015
Au14 -0.00013 0.00008 -0.00013
Au15 0.00011 -0.00008 0.00121
Au16 0.00036 -0.00025 0.00096
Au17 0.00009 -0.00009 -0.00009
Au18 0.00030 -0.00024 0.00015
Au19 0.00016 -0.00011 -0.00015
Au20 -0.00018 0.00010 -0.00003
Au21 -0.00006 0.00021 0.00014
Au22 0.00016 0.00007 0.00000
Au23 0.00329 0.00010 0.00013
Au24 0.00350 -0.00014 0.00010

Rb7 moved by -0.01500 0.00000 -0.00002; energy -452509.923821
Rb1 0.00023 -0.00130 0.00094
Rb2 0.00024 0.00069 0.00016
Rb3 0.00080 -0.00046 0.00075
Rb4 0.00043 0.00098 0.00109
Rb5 -0.00017 -0.00045 0.00012
Rb6 -0.00053 0.00045 -0.00148
Rb7 0.01290 -0.00014 -0.00006
Rb8 -0.00054 -0.00010 0.00017
Yb1 0.00038 -0.00005 0.00087
Yb2 -0.00006 0.00005 -0.00140
Yb3 -0.00013 0.00012 0.00023
Yb4 -0.00006 -0.00005 -0.00086
Yb5 0.00011 -0.00008 0.00239
Yb6 0.00000 -0.00001 -0.00176
Yb7 -0.00002 -0.00008 -0.00174
Yb8 0.00038 0.00009 0.00173
Au1 0.00021 -0.00015 0.00018
Au2 -0.00014 0.00009 0.00008
Au3 -0.00346 0.00017 -0.00003
Au4 -0.00324 -0.00008 -0.00013
Au5 -0.00019 0.00046 -0.00088
Au6 0.00006 0.00029 -0.00082
Au7 0.00013 -0.00009 0.00068
Au8 -0.00024 0.00017 0.00024
Au9 -0.00043 -0.00011 -0.00085
Au10 -0.00018 -0.00028 -0.00038
Au11 -0.00050 0.00026 -0.00062
Au12 -0.00024 0.00008 -0.00065
Au13 0.00022 -0.00014 -0.00017
Au14 -0.00013 0.00008 -0.00015
Au15 0.00011 -0.00008 0.00120
Au16 0.00036 -0.00025 0.00096
Au17 0.00009 -0.00009 -0.00011
Au18 0.00030 -0.00024 0.00012
Au19 0.00020 -0.00011 -0.00016
Au20 -0.00014 0.00010 -0.00005
Au21 -0.00004 0.00021 0.00013
Au22 0.00017 0.00007 -0.00001
Au23 -0.00354 0.00010 0.00013
Au24 -0.00333 -0.00014 0.00010

Rb7 moved by -0.00750 0.01299 0.00009; energy -452509.923821
Rb1 0.00023 -0.00129 0.00096
Rb2 0.00024 0.00069 0.00018
Rb3 0.00080 -0.00046 0.00075
Rb4 0.00043 0.00098 0.00110
Rb5 -0.00017 -0.00045 0.00013
Rb6 -0.00053 0.00045 -0.00149
Rb7 0.00656 -0.01112 -0.00014
Rb8 -0.00054 -0.00010 0.00014
Yb1 0.00019 -0.00037 0.00086
Yb2 -0.00003 0.00010 -0.00140
Yb3 -0.00013 0.00012 0.00022
Yb4 -0.00006 -0.00005 -0.00086
Yb5 0.00011 -0.00008 0.00239
Yb6 0.00000 -0.00001 -0.00176
Yb7 0.00001 -0.00002 -0.00174
Yb8 0.00018 -0.00025 0.00173
Au1 0.00020 -0.00017 0.00016
Au2 -0.00016 0.00007 0.00007
Au3 -0.00184 0.00297 -0.00002
Au4 -0.00154 0.00286 -0.00011
Au5 -0.00019 0.00045 -0.00090
Au6 0.00006 0.00028 -0.00084
Au7 0.00013 -0.00009 0.00069
Au8 -0.00024 0.00017 0.00025
Au9 -0.00043 -0.00011 -0.00085
Au10 -0.00018 -0.00028 -0.00038
Au11 -0.00050 0.00026 -0.00061
Au12 -0.00024 0.00008 -0.00065
Au13 0.00022 -0.00014 -0.00015
Au14 -0.00013 0.00008 -0.00014
Au15 0.00011 -0.00008 0.00122
Au16 0.00036 -0.00025 0.00097
Au17 0.00009 -0.00009 -0.00009
Au18 0.00030 -0.00024 0.00014
Au19 0.00018 -0.00013 -0.00015
Au20 -0.00015 0.00008 -0.00003
Au21 -0.00004 0.00021 0.00015
Au22 0.00017 0.00006 0.00001
Au23 -0.00187 0.00299 0.00014
Au24 -0.00158 0.00289 0.00012

Rb7 moved by 0.00750 -0.01299 -0.00009; energy -452509.923827
Rb1 0.00023 -0.00130 0.00095
Rb2 0.00024 0.00069 0.00016
Rb3 0.00080 -0.00046 0.00073
Rb4 0.00043 0.00098 0.00109
Rb5 -0.00017 -0.00045 0.00012
Rb6 -0.00053 0.00045 -0.00150
Rb7 -0.00613 0.01086 0.00002
Rb8 -0.00055 -0.00010 0.00015
Yb1 -0.00019 0.00028 0.00087
Yb2 0.00004 -0.00001 -0.00140
Yb3 -0.00013 0.00012 0.00022
Yb4 -0.00006 -0.00005 -0.00086
Yb5 0.00011 -0.00008 0.00239
Yb6 0.00000 -0.00001 -0.00176
Yb7 0.00009 -0.00015 -0.00174
Yb8 -0.00021 0.00044 0.00173
Au1 0.00017 -0.00012 0.00016
Au2 -0.00018 0.00011 0.00006
Au3 0.00147 -0.00277 -0.00006
Au4 0.00176 -0.00287 -0.00016
Au5 -0.00020 0.00046 -0.00089
Au6 0.00005 0.00029 -0.00083
Au7 0.00013 -0.00009 0.00069
Au8 -0.00024 0.00017 0.00025
Au9 -0.00043 -0.00011 -0.00085
Au10 -0.00018 -0.00028 -0.00038
Au11 -0.00050 0.00026 -0.00060
Au12 -0.00024 0.00008 -0.00064
Au13 0.00022 -0.00014 -0.00016
Au14 -0.00013 0.00008 -0.00014
Au15 0.00011 -0.00008 0.00122
Au16 0.00036 -0.00025 0.00097
Au17 0.00009 -0.00009 -0.00010
Au18 0.00030 -0.00024 0.00014
Au19 0.00016 -0.00010 -0.00016
Au20 -0.00016 0.00012 -0.00004
Au21 -0.00005 0.00022 0.00015
Au22 0.00016 0.00008 0.00001
Au23 0.00154 -0.00292 0.00008
Au24 0.00183 -0.00303 0.00006

Rb7 moved by -0.00003 -0.00011 0.01500; energy -452509.923638
Rb1 0.00023 -0.00130 0.00105
Rb2 0.00024 0.00069 0.00016
Rb3 0.00080 -0.00046 0.00075
Rb4 0.00043 0.00098 0.00110
Rb5 -0.00017 -0.00045 0.00012
Rb6 -0.00053 0.00045 -0.00149
Rb7 0.00026 0.00017 -0.03973
Rb8 -0.00055 -0.00010 0.00025
Yb1 -0.00001 -0.00010 0.00829
Yb2 0.00001 0.00005 -0.00157
Yb3 -0.00013 0.00012 0.00023
Yb4 -0.00006 -0.00005 -0.00086
Yb5 0.00011 -0.00008 0.00240
Yb6 0.00000 -0.00001 -0.00175
Yb7 0.00005 -0.00008 -0.00165
Yb8 -0.00002 0.00003 0.00921
Au1 0.00018 -0.00015 0.00017
Au2 -0.00017 0.00009 0.00007
Au3 -0.00015 0.00007 0.00623
Au4 0.00006 -0.00008 0.00613
Au5 -0.00019 0.00046 -0.00106
Au6 0.00005 0.00029 -0.00100
Au7 0.00013 -0.00009 0.00069
Au8 -0.00024 0.00017 0.00025
Au9 -0.00043 -0.00011 -0.00086
Au10 -0.00018 -0.00028 -0.00039
Au11 -0.00050 0.00026 -0.00061
Au12 -0.00024 0.00008 -0.00064
Au13 0.00022 -0.00014 -0.00017
Au14 -0.00013 0.00008 -0.00015
Au15 0.00011 -0.00008 0.00121
Au16 0.00036 -0.00025 0.00096
Au17 0.00009 -0.00009 -0.00012
Au18 0.00030 -0.00024 0.00011
Au19 0.00018 -0.00011 -0.00018
Au20 -0.00016 0.00010 -0.00006
Au21 -0.00005 0.00022 -0.00008
Au22 0.00017 0.00007 -0.00022
Au23 -0.00014 0.00001 0.00661
Au24 0.00008 -0.00014 0.00658

Rb7 moved by 0.00003 0.00011 -0.01500; energy -452509.923605
Rb1 0.00023 -0.00130 0.00084
Rb2 0.00024 0.00069 0.00017
Rb3 0.00080 -0.00046 0.00074
Rb4 0.00043 0.00098 0.00111
Rb5 -0.00017 -0.00045 0.00014
Rb6 -0.00053 0.00045 -0.00147
Rb7 0.00017 -0.00044 0.03957
Rb8 -0.00055 -0.00010 0.00008
Yb1 0.00001 0.00001 -0.00677
Yb2 0.00001 0.00005 -0.00122
Yb3 -0.00013 0.00012 0.00022
Yb4 -0.00006 -0.00005 -0.00086
Yb5 0.00011 -0.00008 0.00238
Yb6 0.00000 -0.00001 -0.00177
Yb7 0.00005 -0.00008 -0.00184
Yb8 -0.00001 0.00015 -0.00553
Au1 0.00018 -0.00015 0.00018
Au2 -0.00017 0.00009 0.00009
Au3 -0.00014 0.00017 -0.00637
Au4 0.00008 0.00002 -0.00646
Au5 -0.00019 0.00046 -0.00070
Au6 0.00005 0.00029 -0.00065
Au7 0.00013 -0.00009 0.00067
Au8 -0.00024 0.00017 0.00023
Au9 -0.00043 -0.00011 -0.00086
Au10 -0.00018 -0.00028 -0.00039
Au11 -0.00050 0.00026 -0.00061
Au12 -0.00024 0.00008 -0.00065
Au13 0.00022 -0.00014 -0.00014
Au14 -0.00013 0.00008 -0.00013
Au15 0.00011 -0.00008 0.00121
Au16 0.00036 -0.00025 0.00097
Au17 0.00009 -0.00009 -0.00009
Au18 0.00030 -0.00024 0.00015
Au19 0.00018 -0.00011 -0.00013
Au20 -0.00016 0.00010 -0.00001
Au21 -0.00005 0.00021 0.00036
Au22 0.00017 0.00007 0.00022
Au23 -0.00011 0.00010 -0.00627
Au24 0.00010 -0.00005 -0.00630

Rb8 moved by 0.01500 0.00000 0.00002; energy -452509.923815
Rb1 0.00023 -0.00130 0.00095
Rb2 0.00024 0.00069 0.00017
Rb3 0.00080 -0.00046 0.00075
Rb4 0.00043 0.00098 0.00110
Rb5 -0.00017 -0.00045 0.00013
Rb6 -0.00053 0.00045 -0.00147
Rb7 0.00021 -0.00013 -0.00008
Rb8 -0.01327 -0.00010 0.00012
Yb1 0.00000 -0.00005 0.00085
Yb2 0.00001 0.00005 -0.00140
Yb3 -0.00013 0.00012 0.00022
Yb4 -0.00006 -0.00005 -0.00086
Yb5 0.00017 -0.00008 0.00239
Yb6 -0.00037 -0.00001 -0.00177
Yb7 -0.00035 -0.00008 -0.00173
Yb8 0.00006 0.00009 0.00174
Au1 0.00018 -0.00015 0.00018
Au2 -0.00017 0.00009 0.00008
Au3 -0.00015 0.00012 0.00004
Au4 0.00007 -0.00003 -0.00006
Au5 -0.00019 0.00046 -0.00089
Au6 0.00005 0.00029 -0.00084
Au7 0.00013 -0.00009 0.00067
Au8 -0.00024 0.00017 0.00023
Au9 -0.00043 -0.00011 -0.00086
Au10 -0.00018 -0.00028 -0.00039
Au11 -0.00050 0.00026 -0.00062
Au12 -0.00024 0.00008 -0.00066
Au13 0.00019 -0.00014 -0.00016
Au14 -0.00015 0.00008 -0.00014
Au15 0.00010 -0.00008 0.00121
Au16 0.00035 -0.00025 0.00096
Au17 0.00340 -0.00004 -0.00002
Au18 0.00363 -0.00029 0.00022
Au19 0.00016 -0.00011 -0.00015
Au20 -0.00018 0.00010 -0.00004
Au21 0.00337 0.00026 0.00009
Au22 0.00358 0.00002 -0.00005
Au23 -0.00013 0.00005 0.00006
Au24 0.00008 -0.00009 0.00004

Rb8 moved by -0.01500 0.00000 -0.00002; energy -452509.923832
Rb1 0.00023 -0.00130 0.00096
Rb2 0.00024 0.00069 0.00018
Rb3 0.00080 -0.00046 0.00074
Rb4 0.00043 0.00098 0.00111
Rb5 -0.00017 -0.00045 0.00014
Rb6 -0.00052 0.00045 -0.00150
Rb7 0.00022 -0.00013 -0.00007
Rb8 0.01217 -0.00010 0.00019
Yb1 0.00000 -0.00005 0.00085
Yb2 0.00001 0.00005 -0.00140
Yb3 -0.00013 0.00012 0.00022
Yb4 -0.00006 -0.00005 -0.00086
Yb5 0.00004 -0.00008 0.00239
Yb6 0.00038 -0.00001 -0.00177
Yb7 0.00045 -0.00008 -0.00173
Yb8 -0.00009 0.00009 0.00174
Au1 0.00018 -0.00015 0.00017
Au2 -0.00017 0.00009 0.00008
Au3 -0.00015 0.00012 0.00004
Au4 0.00007 -0.00003 -0.00006
Au5 -0.00019 0.00046 -0.00089
Au6 0.00005 0.00029 -0.00084
Au7 0.00013 -0.00009 0.00069
Au8 -0.00024 0.00017 0.00025
Au9 -0.00043 -0.00011 -0.00086
Au10 -0.00018 -0.00028 -0.00039
Au11 -0.00050 0.00026 -0.00061
Au12 -0.00024 0.00008 -0.00064
Au13 0.00024 -0.00014 -0.00016
Au14 -0.00011 0.00008 -0.00015
Au15 0.00011 -0.00008 0.00122
Au16 0.00036 -0.00025 0.00097
Au17 -0.00323 -0.00005 -0.00005
Au18 -0.00302 -0.00028 0.00018
Au19 0.00020 -0.00011 -0.00016
Au20 -0.00014 0.00010 -0.00004
Au21 -0.00347 0.00026 0.00008
Au22 -0.00325 0.00003 -0.00006
Au23 -0.00012 0.00005 0.00006
Au24 0.00009 -0.00009 0.00003

Rb8 moved by -0.00750 0.01299 0.00009; energy -452509.923826
Rb1 0.00023 -0.00130 0.00094
Rb2 0.00024 0.00069 0.00016
Rb3 0.00080 -0.00046 0.00074
Rb4 0.00043 0.00098 0.00111
Rb5 -0.00017 -0.00045 0.00013
Rb6 -0.00052 0.00045 -0.00149
Rb7 0.00022 -0.00014 -0.00007
Rb8 0.00581 -0.01112 0.00010
Yb1 0.00000 -0.00005 0.00085
Yb2 0.00001 0.00005 -0.00140
Yb3 -0.00013 0.00012 0.00022
Yb4 -0.00006 -0.00005 -0.00086
Yb5 0.00007 -0.00002 0.00239
Yb6 0.00019 -0.00034 -0.00177
Yb7 0.00025 -0.00043 -0.00173
Yb8 -0.00005 0.00016 0.00174
Au1 0.00018 -0.00015 0.00018
Au2 -0.00017 0.00009 0.00008
Au3 -0.00015 0.00012 0.00003
Au4 0.00007 -0.00003 -0.00006
Au5 -0.00019 0.00046 -0.00088
Au6 0.00005 0.00029 -0.00083
Au7 0.00013 -0.00009 0.00067
Au8 -0.00024 0.00017 0.00023
Au9 -0.00043 -0.00011 -0.00086
Au10 -0.00018 -0.00028 -0.00040
Au11 -0.00050 0.00026 -0.00061
Au12 -0.00024 0.00008 -0.00065
Au13 0.00023 -0.00016 -0.00016
Au14 -0.00012 0.00007 -0.00014
Au15 0.00011 -0.00009 0.00122
Au16 0.00036 -0.00025 0.00097
Au17 -0.00161 0.00276 -0.00002
Au18 -0.00132 0.00266 0.00021
Au19 0.00018 -0.00013 -0.00016
Au20 -0.00014 0.00008 -0.00004
Au21 -0.00179 0.00315 0.00009
Au22 -0.00150 0.00305 -0.00005
Au23 -0.00012 0.00005 0.00006
Au24 0.00009 -0.00010 0.00003

Rb8 moved by 0.00750 -0.01299 -0.00009; energy -452509.923821
Rb1 0.00023 -0.00130 0.00093
Rb2 0.00024 0.00069 0.00016
Rb3 0.00080 -0.00046 0.00076
Rb4 0.00043 0.00098 0.00110
Rb5 -0.00017 -0.00045 0.00012
Rb6 -0.00053 0.00045 -0.00147
Rb7 0.00021 -0.00013 -0.00008
Rb8 -0.00691 0.01092 0.00023
Yb1 0.00000 -0.00005 0.00085
Yb2 0.00001 0.00005 -0.00140
Yb3 -0.00013 0.00012 0.00022
Yb4 -0.00006 -0.00005 -0.00086
Yb5 0.00014 -0.00014 0.00239
Yb6 -0.00019 0.00032 -0.00177
Yb7 -0.00015 0.00026 -0.00173
Yb8 0.00002 0.00003 0.00174
Au1 0.00018 -0.00015 0.00019
Au2 -0.00017 0.00009 0.00009
Au3 -0.00015 0.00012 0.00004
Au4 0.00007 -0.00003 -0.00006
Au5 -0.00019 0.00046 -0.00087
Au6 0.00005 0.00029 -0.00082
Au7 0.00013 -0.00009 0.00068
Au8 -0.00024 0.00017 0.00024
Au9 -0.00043 -0.00011 -0.00086
Au10 -0.00018 -0.00028 -0.00039
Au11 -0.00050 0.00026 -0.00062
Au12 -0.00024 0.00008 -0.00065
Au13 0.00020 -0.00012 -0.00016
Au14 -0.00014 0.00010 -0.00014
Au15 0.00011 -0.00008 0.00120
Au16 0.00035 -0.00024 0.00095
Au17 0.00170 -0.00298 -0.00006
Au18 0.00201 -0.00310 0.00018
Au19 0.00016 -0.00009 -0.00016
Au20 -0.00017 0.00012 -0.00005
Au21 0.00162 -0.00276 0.00005
Au22 0.00191 -0.00287 -0.00009
Au23 -0.00013 0.00006 0.00006
Au24 0.00008 -0.00009 0.00004

Rb8 moved by -0.00003 -0.00011 0.01500; energy -452509.923617
Rb1 0.00023 -0.00130 0.00093
Rb2 0.00024 0.00069 0.00015
Rb3 0.00080 -0.00046 0.00075
Rb4 0.00043 0.00098 0.00108
Rb5 -0.00017 -0.00045 0.00011
Rb6 -0.00053 0.00045 -0.00133
Rb7 0.00021 -0.00013 -0.00001
Rb8 -0.00050 0.00021 -0.03955
Yb1 0.00000 -0.00005 0.00086
Yb2 0.00001 0.00005 -0.00139
Yb3 -0.00013 0.00012 0.00022
Yb4 -0.00006 -0.00005 -0.00087
Yb5 0.00011 -0.00008 0.00222
Yb6 -0.00001 -0.00007 0.00585
Yb7 0.00004 -0.00014 0.00554
Yb8 -0.00002 0.00009 0.00185
Au1 0.00018 -0.00015 0.00017
Au2 -0.00017 0.00009 0.00008
Au3 -0.00015 0.00012 0.00002
Au4 0.00007 -0.00003 -0.00008
Au5 -0.00019 0.00046 -0.00087
Au6 0.00005 0.00029 -0.00082
Au7 0.00013 -0.00009 0.00069
Au8 -0.00024 0.00017 0.00025
Au9 -0.00043 -0.00011 -0.00084
Au10 -0.00018 -0.00028 -0.00038
Au11 -0.00050 0.00026 -0.00061
Au12 -0.00024 0.00008 -0.00065
Au13 0.00022 -0.00014 -0.00018
Au14 -0.00013 0.00008 -0.00016
Au15 0.00011 -0.00008 0.00103
Au16 0.00036 -0.00025 0.00077
Au17 0.00008 -0.00014 0.00632
Au18 0.00030 -0.00029 0.00656
Au19 0.00018 -0.00011 -0.00019
Au20 -0.00016 0.00010 -0.00007
Au21 -0.00006 0.00016 0.00647
Au22 0.00015 0.00002 0.00633
Au23 -0.00012 0.00006 -0.00014
Au24 0.00009 -0.00009 -0.00017

Rb8 moved by 0.00003 0.00011 -0.01500; energy -452509.923626
Rb1 0.00023 -0.00130 0.00094
Rb2 0.00024 0.00069 0.00016
Rb3 0.00080 -0.00046 0.00076
Rb4 0.00043 0.00098 0.00110
Rb5 -0.00017 -0.00045 0.00012
Rb6 -0.00053 0.00045 -0.00161
Rb7 0.00021 -0.00013 -0.00013
Rb8 -0.00059 -0.00041 0.03986
Yb1 0.00000 -0.00005 0.00085
Yb2 0.00001 0.00005 -0.00141
Yb3 -0.00013 0.00012 0.00023
Yb4 -0.00006 -0.00005 -0.00085
Yb5 0.00010 -0.00008 0.00255
Yb6 0.00001 0.00005 -0.00919
Yb7 0.00006 -0.00002 -0.00920
Yb8 -0.00002 0.00009 0.00165
Au1 0.00018 -0.00015 0.00017
Au2 -0.00017 0.00009 0.00008
Au3 -0.00015 0.00012 0.00003
Au4 0.00007 -0.00003 -0.00007
Au5 -0.00019 0.00046 -0.00088
Au6 0.00005 0.00029 -0.00083
Au7 0.00013 -0.00009 0.00067
Au8 -0.00024 0.00017 0.00023
Au9 -0.00043 -0.00011 -0.00086
Au10 -0.00018 -0.00028 -0.00039
Au11 -0.00050 0.00026 -0.00062
Au12 -0.00024 0.00008 -0.00066
Au13 0.00022 -0.00014 -0.00014
Au14 -0.00013 0.00008 -0.00013
Au15 0.00011 -0.00008 0.00138
Au16 0.00036 -0.00025 0.00114
Au17 0.00009 -0.00004 -0.00631
Au18 0.00030 -0.00019 -0.00607
Au19 0.00018 -0.00011 -0.00014
Au20 -0.00016 0.00010 -0.00002
Au21 -0.00004 0.00027 -0.00640
Au22 0.00018 0.00012 -0.00654
Au23 -0.00013 0.00005 0.00025
Au24 0.00009 -0.00009 0.00023

Yb1 moved by 0.01500 0.00000 0.00002; energy -452509.923443
Rb1 0.00035 -0.00130 0.00093
Rb2 0.00024 0.00069 0.00015
Rb3 0.00080 -0.00046 0.00075
Rb4 0.00043 0.00098 0.00108
Rb5 -0.00017 -0.00045 0.00011
Rb6 -0.00053 0.00045 -0.00147
Rb7 -0.00016 -0.00013 -0.00008
Rb8 -0.00055 -0.00010 0.00017
Yb1 -0.06359 -0.00002 0.00040
Yb2 -0.00192 0.00005 -0.00135
Yb3 -0.00013 0.00012 0.00022
Yb4 -0.00006 -0.00005 -0.00086
Yb5 0.00011 -0.00008 0.00239
Yb6 0.00000 -0.00001 -0.00176
Yb7 0.00005 -0.00008 -0.00174
Yb8 -0.00001 0.00009 0.00174
Au1 0.00996 -0.00033 -0.00006
Au2 0.00963 0.00027 -0.00014
Au3 0.02286 0.00050 0.00045
Au4 0.02311 -0.00043 0.00036
Au5 -0.00012 0.00046 -0.00088
Au6 0.00013 0.00029 -0.00083
Au7 0.00013 -0.00009 0.00069
Au8 -0.00024 0.00017 0.00025
Au9 -0.00043 -0.00011 -0.00084
Au10 -0.00019 -0.00028 -0.00037
Au11 -0.00050 0.00026 -0.00062
Au12 -0.00024 0.00008 -0.00065
Au13 0.00022 -0.00014 -0.00017
Au14 -0.00013 0.00008 -0.00015
Au15 0.00011 -0.00008 0.00120
Au16 0.00036 -0.00025 0.00095
Au17 0.00009 -0.00009 -0.00011
Au18 0.00030 -0.00024 0.00013
Au19 0.00017 -0.00011 -0.00017
Au20 -0.00016 0.00010 -0.00005
Au21 -0.00005 0.00021 0.00013
Au22 0.00017 0.00007 -0.00001
Au23 -0.00012 0.00005 0.00005
Au24 0.00009 -0.00009 0.00003

Yb1 moved by -0.01500 0.00000 -0.00002; energy -452509.923443
Rb1 0.00011 -0.00130 0.00094
Rb2 0.00024 0.00069 0.00017
Rb3 0.00080 -0.00046 0.00073
Rb4 0.00043 0.00098 0.00110
Rb5 -0.00017 -0.00045 0.00013
Rb6 -0.00053 0.00045 -0.00149
Rb7 0.00059 -0.00013 -0.00008
Rb8 -0.00055 -0.00010 0.00017
Yb1 0.06360 -0.00007 0.00058
Yb2 0.00193 0.00005 -0.00134
Yb3 -0.00013 0.00012 0.00023
Yb4 -0.00005 -0.00005 -0.00086
Yb5 0.00010 -0.00008 0.00239
Yb6 0.00000 -0.00001 -0.00176
Yb7 0.00005 -0.00008 -0.00174
Yb8 -0.00002 0.00009 0.00174
Au1 -0.00959 -0.00033 -0.00008
Au2 -0.00997 0.00028 -0.00018
Au3 -0.02316 0.00051 0.00041
Au4 -0.02297 -0.00041 0.00029
Au5 -0.00027 0.00046 -0.00089
Au6 -0.00003 0.00029 -0.00084
Au7 0.00013 -0.00009 0.00069
Au8 -0.00024 0.00017 0.00025
Au9 -0.00043 -0.00011 -0.00085
Au10 -0.00018 -0.00028 -0.00039
Au11 -0.00050 0.00026 -0.00061
Au12 -0.00024 0.00008 -0.00064
Au13 0.00022 -0.00014 -0.00016
Au14 -0.00013 0.00008 -0.00014
Au15 0.00011 -0.00008 0.00122
Au16 0.00036 -0.00025 0.00097
Au17 0.00009 -0.00009 -0.00011
Au18 0.00030 -0.00024 0.00013
Au19 0.00018 -0.00011 -0.00017
Au20 -0.00016 0.00010 -0.00005
Au21 -0.00005 0.00021 0.00013
Au22 0.00017 0.00007 -0.00001
Au23 -0.00013 0.00005 0.00006
Au24 0.00008 -0.00009 0.00003

Yb1 moved by -0.00750 0.01299 0.00009; energy -452509.923443
Rb1 0.00017 -0.00119 0.00096
Rb2 0.00024 0.00069 0.00017
Rb3 0.00080 -0.00046 0.00074
Rb4 0.00043 0.00098 0.00109
Rb5 -0.00017 -0.00045 0.00013
Rb6 -0.00053 0.00045 -0.00150
Rb7 0.00040 -0.00046 -0.00008
Rb8 -0.00055 -0.00010 0.00016
Yb1 0.03181 -0.05513 0.00010
Yb2 0.00097 -0.00162 -0.00135
Yb3 -0.00013 0.00012 0.00022
Yb4 -0.00005 -0.00005 -0.00086
Yb5 0.00010 -0.00008 0.00239
Yb6 0.00000 -0.00001 -0.00176
Yb7 0.00005 -0.00008 -0.00174
Yb8 -0.00002 0.00009 0.00174
Au1 -0.00454 0.00841 -0.00001
Au2 -0.00523 0.00848 -0.00011
Au3 -0.01198 0.01985 0.00057
Au4 -0.01112 0.02011 0.00047
Au5 -0.00023 0.00052 -0.00090
Au6 0.00001 0.00036 -0.00084
Au7 0.00013 -0.00009 0.00069
Au8 -0.00024 0.00017 0.00025
Au9 -0.00043 -0.00011 -0.00085
Au10 -0.00018 -0.00028 -0.00038
Au11 -0.00050 0.00026 -0.00060
Au12 -0.00024 0.00008 -0.00064
Au13 0.00022 -0.00014 -0.00015
Au14 -0.00013 0.00008 -0.00014
Au15 0.00011 -0.00008 0.00122
Au16 0.00036 -0.00025 0.00097
Au17 0.00009 -0.00009 -0.00011
Au18 0.00030 -0.00024 0.00013
Au19 0.00018 -0.00011 -0.00016
Au20 -0.00016 0.00010 -0.00005
Au21 -0.00005 0.00021 0.00014
Au22 0.00017 0.00007 0.00000
Au23 -0.00013 0.00006 0.00005
Au24 0.00008 -0.00009 0.00003

Yb1 moved by 0.00750 -0.01299 -0.00009; energy -452509.923443
Rb1 0.00029 -0.00140 0.00093
Rb2 0.00024 0.00069 0.00016
Rb3 0.00080 -0.00046 0.00074
Rb4 0.00043 0.00098 0.00111
Rb5 -0.00017 -0.00045 0.00013
Rb6 -0.00053 0.00045 -0.00148
Rb7 0.00003 0.00019 -0.00007
Rb8 -0.00055 -0.00010 0.00014
Yb1 -0.03180 0.05504 0.00088
Yb2 -0.00096 0.00171 -0.00133
Yb3 -0.00013 0.00012 0.00023
Yb4 -0.00006 -0.00005 -0.00086
Yb5 0.00011 -0.00008 0.00239
Yb6 0.00000 -0.00001 -0.00176
Yb7 0.00005 -0.00008 -0.00174
Yb8 -0.00002 0.00009 0.00174
Au1 0.00523 -0.00852 -0.00012
Au2 0.00457 -0.00849 -0.00021
Au3 0.01102 -0.02000 0.00028
Au4 0.01192 -0.01980 0.00019
Au5 -0.00016 0.00039 -0.00088
Au6 0.00009 0.00022 -0.00082
Au7 0.00013 -0.00009 0.00067
Au8 -0.00024 0.00017 0.00023
Au9 -0.00043 -0.00011 -0.00086
Au10 -0.00019 -0.00028 -0.00039
Au11 -0.00050 0.00026 -0.00062
Au12 -0.00024 0.00008 -0.00065
Au13 0.00022 -0.00014 -0.00016
Au14 -0.00013 0.00008 -0.00014
Au15 0.00011 -0.00008 0.00121
Au16 0.00036 -0.00025 0.00096
Au17 0.00009 -0.00009 -0.00009
Au18 0.00030 -0.00024 0.00015
Au19 0.00018 -0.00011 -0.00016
Au20 -0.00016 0.00010 -0.00005
Au21 -0.00005 0.00021 0.00015
Au22 0.00017 0.00007 0.00001
Au23 -0.00012 0.00005 0.00005
Au24 0.00009 -0.00010 0.00003

Yb1 moved by -0.00003 -0.00011 0.01500; energy -452509.923368
Rb1 0.00023 -0.00129 0.00068
Rb2 0.00024 0.00069 0.00018
Rb3 0.00080 -0.00046 0.00073
Rb4 0.00043 0.00098 0.00112
Rb5 -0.00017 -0.00045 0.00012
Rb6 -0.00053 0.00045 -0.00147
Rb7 0.00021 -0.00019 0.00753
Rb8 -0.00055 -0.00010 0.00017
Yb1 0.00015 0.00052 -0.07719
Yb2 -0.00002 -0.00012 0.01956
Yb3 -0.00013 0.00012 0.00021
Yb4 -0.00006 -0.00005 -0.00086
Yb5 0.00011 -0.00008 0.00239
Yb6 0.00000 -0.00001 -0.00176
Yb7 0.00005 -0.00008 -0.00172
Yb8 -0.00002 0.00009 0.00177
Au1 0.00016 -0.00022 0.01038
Au2 -0.00018 0.00001 0.01032
Au3 -0.00019 0.00002 0.01477
Au4 0.00003 -0.00013 0.01469
Au5 -0.00019 0.00046 -0.00075
Au6 0.00005 0.00029 -0.00071
Au7 0.00013 -0.00009 0.00068
Au8 -0.00024 0.00017 0.00024
Au9 -0.00043 -0.00011 -0.00086
Au10 -0.00018 -0.00028 -0.00039
Au11 -0.00050 0.00026 -0.00060
Au12 -0.00024 0.00008 -0.00064
Au13 0.00022 -0.00014 -0.00016
Au14 -0.00013 0.00008 -0.00014
Au15 0.00011 -0.00008 0.00121
Au16 0.00036 -0.00025 0.00096
Au17 0.00009 -0.00009 -0.00011
Au18 0.00030 -0.00024 0.00013
Au19 0.00018 -0.00011 -0.00021
Au20 -0.00016 0.00010 -0.00009
Au21 -0.00005 0.00021 0.00012
Au22 0.00017 0.00007 -0.00002
Au23 -0.00013 0.00006 -0.00015
Au24 0.00009 -0.00009 -0.00018

Yb1 moved by 0.00003 0.00011 -0.01500; energy -452509.923293
Rb1 0.00023 -0.00130 0.00122
Rb2 0.00024 0.00069 0.00016
Rb3 0.00080 -0.00046 0.00075
Rb4 0.00043 0.00098 0.00110
Rb5 -0.00017 -0.00045 0.00014
Rb6 -0.00053 0.00045 -0.00150
Rb7 0.00022 -0.00007 -0.00752
Rb8 -0.00055 -0.00010 0.00013
Yb1 -0.00015 -0.00062 0.07936
Yb2 0.00003 0.00022 -0.02280
Yb3 -0.00013 0.00012 0.00024
Yb4 -0.00006 -0.00005 -0.00086
Yb5 0.00011 -0.00008 0.00239
Yb6 0.00000 -0.00001 -0.00176
Yb7 0.00005 -0.00008 -0.00176
Yb8 -0.00002 0.00009 0.00172
Au1 0.00021 -0.00007 -0.01032
Au2 -0.00015 0.00017 -0.01044
Au3 -0.00010 0.00022 -0.01452
Au4 0.00010 0.00007 -0.01464
Au5 -0.00019 0.00046 -0.00104
Au6 0.00005 0.00029 -0.00097
Au7 0.00013 -0.00009 0.00067
Au8 -0.00024 0.00017 0.00023
Au9 -0.00043 -0.00011 -0.00087
Au10 -0.00018 -0.00028 -0.00040
Au11 -0.00050 0.00026 -0.00061
Au12 -0.00024 0.00008 -0.00064
Au13 0.00022 -0.00014 -0.00015
Au14 -0.00013 0.00008 -0.00014
Au15 0.00011 -0.00008 0.00122
Au16 0.00036 -0.00025 0.00097
Au17 0.00009 -0.00009 -0.00007
Au18 0.00030 -0.00024 0.00016
Au19 0.00018 -0.00011 -0.00011
Au20 -0.00016 0.00010 0.00001
Au21 -0.00005 0.00021 0.00017
Au22 0.00017 0.00007 0.00003
Au23 -0.00013 0.00005 0.00027
Au24 0.00009 -0.00009 0.00025

Yb2 moved by 0.01500 0.00000 0.00002; energy -452509.923452
Rb1 -0.00051 -0.00130 0.00097
Rb2 0.00024 0.00069 0.00017
Rb3 0.00080 -0.00046 0.00076
Rb4 0.00043 0.00098 0.00109
Rb5 -0.00017 -0.00045 0.00012
Rb6 -0.00053 0.00045 -0.00149
Rb7 0.00028 -0.00013 -0.00006
Rb8 -0.00055 -0.00010 0.00015
Yb1 -0.00192 -0.00005 0.00080
Yb2 -0.06254 0.00007 -0.00122
Yb3 -0.00013 0.00012 0.00022
Yb4 -0.00005 -0.00005 -0.00086
Yb5 0.00010 -0.00008 0.00239
Yb6 0.00000 -0.00001 -0.00176
Yb7 0.00005 -0.00008 -0.00174
Yb8 -0.00001 0.00009 0.00174
Au1 0.01139 -0.00036 0.00045
Au2 0.01100 0.00029 0.00035
Au3 0.00005 0.00012 0.00004
Au4 0.00027 -0.00003 -0.00006
Au5 0.02091 0.00081 -0.00124
Au6 0.02133 -0.00008 -0.00121
Au7 0.00013 -0.00009 0.00070
Au8 -0.00024 0.00017 0.00026
Au9 -0.00043 -0.00011 -0.00084
Au10 -0.00018 -0.00028 -0.00037
Au11 -0.00050 0.00026 -0.00062
Au12 -0.00024 0.00008 -0.00066
Au13 0.00022 -0.00014 -0.00017
Au14 -0.00013 0.00008 -0.00015
Au15 0.00011 -0.00008 0.00122
Au16 0.00036 -0.00025 0.00097
Au17 0.00009 -0.00009 -0.00011
Au18 0.00030 -0.00024 0.00013
Au19 0.00017 -0.00011 -0.00016
Au20 -0.00016 0.00010 -0.00004
Au21 -0.00005 0.00021 0.00015
Au22 0.00017 0.00007 0.00001
Au23 -0.00012 0.00005 0.00005
Au24 0.00009 -0.00009 0.00003

Yb2 moved by -0.01500 0.00000 -0.00002; energy -452509.923451
Rb1 0.00097 -0.00130 0.00095
Rb2 0.00023 0.00069 0.00015
Rb3 0.00080 -0.00046 0.00075
Rb4 0.00043 0.00098 0.00108
Rb5 -0.00017 -0.00045 0.00011
Rb6 -0.00053 0.00045 -0.00148
Rb7 0.00015 -0.00013 -0.00006
Rb8 -0.00055 -0.00010 0.00017
Yb1 0.00193 -0.00004 0.00080
Yb2 0.06255 0.00003 -0.00104
Yb3 -0.00013 0.00012 0.00022
Yb4 -0.00006 -0.00005 -0.00086
Yb5 0.00011 -0.00008 0.00239
Yb6 0.00000 -0.00001 -0.00176
Yb7 0.00005 -0.00008 -0.00174
Yb8 -0.00002 0.00009 0.00174
Au1 -0.01102 -0.00034 0.00039
Au2 -0.01134 0.00029 0.00031
Au3 -0.00034 0.00012 0.00003
Au4 -0.00013 -0.00003 -0.00007
Au5 -0.02130 0.00083 -0.00129
Au6 -0.02122 -0.00007 -0.00123
Au7 0.00013 -0.00009 0.00068
Au8 -0.00024 0.00017 0.00024
Au9 -0.00043 -0.00011 -0.00084
Au10 -0.00019 -0.00028 -0.00037
Au11 -0.00050 0.00026 -0.00062
Au12 -0.00024 0.00008 -0.00065
Au13 0.00022 -0.00014 -0.00017
Au14 -0.00013 0.00008 -0.00015
Au15 0.00011 -0.00008 0.00121
Au16 0.00036 -0.00025 0.00096
Au17 0.00009 -0.00009 -0.00011
Au18 0.00030 -0.00024 0.00012
Au19 0.00018 -0.00011 -0.00016
Au20 -0.00016 0.00010 -0.00005
Au21 -0.00005 0.00021 0.00013
Au22 0.00017 0.00007 -0.00001
Au23 -0.00013 0.00005 0.00005
Au24 0.00008 -0.00009 0.00003

Yb2 moved by -0.00750 0.01299 0.00009; energy -452509.923452
Rb1 0.00060 -0.00194 0.00097
Rb2 0.00024 0.00069 0.00018
Rb3 0.00080 -0.00046 0.00074
Rb4 0.00043 0.00098 0.00112
Rb5 -0.00017 -0.00045 0.00014
Rb6 -0.00053 0.00045 -0.00149
Rb7 0.00018 -0.00008 -0.00007
Rb8 -0.00055 -0.00010 0.00015
Yb1 0.00097 -0.00171 0.00079
Yb2 0.03128 -0.05413 -0.00151
Yb3 -0.00013 0.00012 0.00022
Yb4 -0.00006 -0.00005 -0.00086
Yb5 0.00011 -0.00008 0.00239
Yb6 0.00000 -0.00001 -0.00176
Yb7 0.00005 -0.00008 -0.00174
Yb8 -0.00002 0.00009 0.00174
Au1 -0.00525 0.00965 0.00050
Au2 -0.00593 0.00966 0.00041
Au3 -0.00025 0.00029 0.00004
Au4 -0.00003 0.00014 -0.00006
Au5 -0.01107 0.01856 -0.00114
Au6 -0.01026 0.01890 -0.00108
Au7 0.00013 -0.00009 0.00068
Au8 -0.00024 0.00017 0.00024
Au9 -0.00043 -0.00011 -0.00087
Au10 -0.00019 -0.00028 -0.00040
Au11 -0.00050 0.00026 -0.00060
Au12 -0.00024 0.00008 -0.00064
Au13 0.00022 -0.00014 -0.00015
Au14 -0.00013 0.00008 -0.00014
Au15 0.00011 -0.00008 0.00122
Au16 0.00036 -0.00025 0.00097
Au17 0.00009 -0.00009 -0.00009
Au18 0.00030 -0.00024 0.00014
Au19 0.00018 -0.00011 -0.00015
Au20 -0.00016 0.00010 -0.00004
Au21 -0.00005 0.00021 0.00015
Au22 0.00017 0.00007 0.00001
Au23 -0.00013 0.00005 0.00006
Au24 0.00009 -0.00009 0.00003

Yb2 moved by 0.00750 -0.01299 -0.00009; energy -452509.923451
Rb1 -0.00014 -0.00065 0.00097
Rb2 0.00024 0.00069 0.00017
Rb3 0.00080 -0.00046 0.00074
Rb4 0.00043 0.00098 0.00111
Rb5 -0.00017 -0.00045 0.00013
Rb6 -0.00053 0.00045 -0.00149
Rb7 0.00025 -0.00019 -0.00009
Rb8 -0.00055 -0.00010 0.00018
Yb1 -0.00096 0.00162 0.00081
Yb2 -0.03128 0.05422 -0.00075
Yb3 -0.00013 0.00012 0.00022
Yb4 -0.00005 -0.00005 -0.00086
Yb5 0.00010 -0.00008 0.00239
Yb6 0.00000 -0.00001 -0.00176
Yb7 0.00005 -0.00008 -0.00174
Yb8 -0.00001 0.00009 0.00174
Au1 0.00596 -0.00975 0.00037
Au2 0.00524 -0.00969 0.00027
Au3 -0.00005 -0.00005 0.00005
Au4 0.00017 -0.00020 -0.00005
Au5 0.01005 -0.01800 -0.00139
Au6 0.01101 -0.01795 -0.00134
Au7 0.00013 -0.00009 0.00068
Au8 -0.00024 0.00017 0.00024
Au9 -0.00043 -0.00011 -0.00086
Au10 -0.00018 -0.00028 -0.00039
Au11 -0.00050 0.00026 -0.00061
Au12 -0.00024 0.00008 -0.00064
Au13 0.00022 -0.00014 -0.00016
Au14 -0.00013 0.00008 -0.00015
Au15 0.00011 -0.00008 0.00122
Au16 0.00036 -0.00025 0.00097
Au17 0.00009 -0.00009 -0.00011
Au18 0.00030 -0.00024 0.00012
Au19 0.00018 -0.00011 -0.00016
Au20 -0.00016 0.00010 -0.00004
Au21 -0.00005 0.00021 0.00013
Au22 0.00017 0.00007 -0.00001
Au23 -0.00012 0.00005 0.00007
Au24 0.00009 -0.00009 0.00004

Yb2 moved by -0.00003 -0.00011 0.01500; energy -452509.923226
Rb1 0.00022 -0.00138 0.01111
Rb2 0.00024 0.00069 0.00005
Rb3 0.00080 -0.00046 0.00075
Rb4 0.00043 0.00098 0.00107
Rb5 -0.00017 -0.00045 0.00014
Rb6 -0.00053 0.00045 -0.00149
Rb7 0.00021 -0.00013 -0.00023
Rb8 -0.00055 -0.00010 0.00017
Yb1 -0.00002 -0.00021 0.02226
Yb2 0.00016 0.00065 -0.08275
Yb3 -0.00013 0.00012 0.00021
Yb4 -0.00006 -0.00005 -0.00088
Yb5 0.00011 -0.00008 0.00239
Yb6 0.00000 -0.00001 -0.00176
Yb7 0.00005 -0.00008 -0.00175
Yb8 -0.00002 0.00009 0.00176
Au1 0.00017 -0.00023 0.01159
Au2 -0.00020 0.00001 0.01149
Au3 -0.00015 0.00012 0.00017
Au4 0.00007 -0.00003 0.00005
Au5 -0.00022 0.00037 0.01254
Au6 0.00001 0.00020 0.01265
Au7 0.00013 -0.00009 0.00070
Au8 -0.00024 0.00017 0.00026
Au9 -0.00043 -0.00011 -0.00083
Au10 -0.00018 -0.00028 -0.00037
Au11 -0.00050 0.00026 -0.00060
Au12 -0.00024 0.00008 -0.00064
Au13 0.00022 -0.00014 -0.00016
Au14 -0.00013 0.00008 -0.00014
Au15 0.00011 -0.00008 0.00122
Au16 0.00036 -0.00025 0.00097
Au17 0.00009 -0.00009 -0.00011
Au18 0.00030 -0.00024 0.00012
Au19 0.00018 -0.00011 -0.00016
Au20 -0.00016 0.00010 -0.00004
Au21 -0.00005 0.00021 0.00012
Au22 0.00017 0.00007 -0.00002
Au23 -0.00013 0.00005 0.00007
Au24 0.00009 -0.00009 0.00004

Yb2 moved by 0.00003 0.00011 -0.01500; energy -452509.923389
Rb1 0.00024 -0.00121 -0.00944
Rb2 0.00024 0.00069 0.00026
Rb3 0.00080 -0.00046 0.00073
Rb4 0.00043 0.00098 0.00113
Rb5 -0.00017 -0.00045 0.00010
Rb6 -0.00053 0.00045 -0.00148
Rb7 0.00021 -0.00013 0.00009
Rb8 -0.00055 -0.00010 0.00018
Yb1 0.00003 0.00012 -0.02010
Yb2 -0.00015 -0.00055 0.07955
Yb3 -0.00013 0.00012 0.00024
Yb4 -0.00006 -0.00005 -0.00084
Yb5 0.00011 -0.00008 0.00239
Yb6 0.00000 -0.00001 -0.00176
Yb7 0.00005 -0.00008 -0.00173
Yb8 -0.00002 0.00009 0.00173
Au1 0.00020 -0.00006 -0.01097
Au2 -0.00014 0.00017 -0.01106
Au3 -0.00015 0.00012 -0.00008
Au4 0.00007 -0.00003 -0.00016
Au5 -0.00016 0.00055 -0.01450
Au6 0.00010 0.00038 -0.01450
Au7 0.00013 -0.00009 0.00067
Au8 -0.00024 0.00017 0.00023
Au9 -0.00043 -0.00011 -0.00088
Au10 -0.00018 -0.00028 -0.00041
Au11 -0.00050 0.00026 -0.00060
Au12 -0.00024 0.00008 -0.00064
Au13 0.00022 -0.00014 -0.00016
Au14 -0.00013 0.00008 -0.00014
Au15 0.00011 -0.00008 0.00121
Au16 0.00036 -0.00025 0.00096
Au17 0.00009 -0.00009 -0.00011
Au18 0.00030 -0.00024 0.00012
Au19 0.00018 -0.00011 -0.00018
Au20 -0.00016 0.00010 -0.00007
Au21 -0.00005 0.00021 0.00013
Au22 0.00017 0.00007 0.00000
Au23 -0.00013 0.00005 0.00003
Au24 0.00009 -0.00009 0.00001

Yb3 moved by 0.01500 0.00000 0.00002; energy -452509.923447
Rb1 0.00023 -0.00130 0.00096
Rb2 0.00024 0.00069 0.00017
Rb3 0.00092 -0.00046 0.00073
Rb4 -0.00029 0.00098 0.00108
Rb5 -0.00017 -0.00045 0.00013
Rb6 -0.00053 0.00045 -0.00149
Rb7 0.00021 -0.00013 -0.00006
Rb8 -0.00055 -0.00010 0.00015
Yb1 0.00000 -0.00005 0.00085
Yb2 0.00001 0.00005 -0.00140
Yb3 -0.06294 0.00015 -0.00016
Yb4 -0.00218 -0.00005 -0.00080
Yb5 0.00011 -0.00008 0.00239
Yb6 0.00000 -0.00001 -0.00176
Yb7 0.00005 -0.00008 -0.00174
Yb8 -0.00002 0.00009 0.00174
Au1 0.00018 -0.00015 0.00016
Au2 -0.00017 0.00009 0.00007
Au3 -0.00015 0.00012 0.00002
Au4 0.00007 -0.00003 -0.00008
Au5 -0.00019 0.00046 -0.00089
Au6 0.00005 0.00029 -0.00084
Au7 0.01108 -0.00029 0.00044
Au8 0.01069 0.00037 0.00001
Au9 0.02122 0.00026 -0.00044
Au10 0.02163 -0.00067 0.00003
Au11 -0.00041 0.00026 -0.00061
Au12 -0.00015 0.00007 -0.00065
Au13 0.00022 -0.00014 -0.00015
Au14 -0.00013 0.00008 -0.00013
Au15 0.00011 -0.00008 0.00122
Au16 0.00036 -0.00025 0.00097
Au17 0.00009 -0.00009 -0.00009
Au18 0.00030 -0.00024 0.00014
Au19 0.00018 -0.00011 -0.00014
Au20 -0.00016 0.00010 -0.00003
Au21 -0.00005 0.00021 0.00015
Au22 0.00017 0.00007 0.00001
Au23 -0.00012 0.00005 0.00005
Au24 0.00009 -0.00009 0.00003

Yb3 moved by -0.01500 0.00000 -0.00002; energy -452509.923451
Rb1 0.00023 -0.00130 0.00094
Rb2 0.00024 0.00069 0.00016
Rb3 0.00068 -0.00046 0.00073
Rb4 0.00116 0.00098 0.00109
Rb5 -0.00018 -0.00045 0.00013
Rb6 -0.00053 0.00045 -0.00148
Rb7 0.00021 -0.00013 -0.00007
Rb8 -0.00055 -0.00010 0.00016
Yb1 0.00000 -0.00005 0.00086
Yb2 0.00001 0.00005 -0.00140
Yb3 0.06267 0.00010 0.00001
Yb4 0.00207 -0.00005 -0.00080
Yb5 0.00010 -0.00008 0.00239
Yb6 0.00000 -0.00001 -0.00176
Yb7 0.00005 -0.00008 -0.00174
Yb8 -0.00001 0.00009 0.00174
Au1 0.00018 -0.00015 0.00017
Au2 -0.00017 0.00009 0.00008
Au3 -0.00015 0.00012 0.00003
Au4 0.00007 -0.00003 -0.00007
Au5 -0.00019 0.00046 -0.00088
Au6 0.00005 0.00029 -0.00083
Au7 -0.01082 -0.00028 0.00042
Au8 -0.01117 0.00038 -0.00003
Au9 -0.02209 0.00027 -0.00049
Au10 -0.02200 -0.00064 -0.00004
Au11 -0.00059 0.00026 -0.00061
Au12 -0.00034 0.00007 -0.00065
Au13 0.00022 -0.00014 -0.00016
Au14 -0.00013 0.00008 -0.00014
Au15 0.00011 -0.00008 0.00121
Au16 0.00036 -0.00025 0.00097
Au17 0.00009 -0.00009 -0.00010
Au18 0.00030 -0.00024 0.00013
Au19 0.00018 -0.00011 -0.00016
Au20 -0.00016 0.00010 -0.00005
Au21 -0.00005 0.00021 0.00014
Au22 0.00017 0.00007 0.00000
Au23 -0.00013 0.00005 0.00006
Au24 0.00009 -0.00009 0.00003

Yb3 moved by -0.00750 0.01299 0.00009; energy -452509.923451
Rb1 0.00023 -0.00130 0.00094
Rb2 0.00024 0.00069 0.00016
Rb3 0.00074 -0.00035 0.00075
Rb4 0.00080 0.00035 0.00107
Rb5 -0.00017 -0.00045 0.00011
Rb6 -0.00053 0.00045 -0.00148
Rb7 0.00021 -0.00013 -0.00006
Rb8 -0.00055 -0.00010 0.00015
Yb1 0.00000 -0.00005 0.00085
Yb2 0.00001 0.00005 -0.00140
Yb3 0.03127 -0.05428 -0.00048
Yb4 0.00101 -0.00189 -0.00082
Yb5 0.00010 -0.00008 0.00239
Yb6 0.00000 -0.00001 -0.00176
Yb7 0.00005 -0.00008 -0.00174
Yb8 -0.00002 0.00009 0.00174
Au1 0.00018 -0.00015 0.00017
Au2 -0.00017 0.00009 0.00007
Au3 -0.00015 0.00012 0.00002
Au4 0.00007 -0.00003 -0.00008
Au5 -0.00019 0.00046 -0.00088
Au6 0.00005 0.00029 -0.00083
Au7 -0.00517 0.00949 0.00050
Au8 -0.00588 0.00956 0.00005
Au9 -0.01158 0.01845 -0.00032
Au10 -0.01077 0.01881 0.00015
Au11 -0.00055 0.00034 -0.00063
Au12 -0.00029 0.00016 -0.00066
Au13 0.00022 -0.00014 -0.00016
Au14 -0.00013 0.00008 -0.00015
Au15 0.00011 -0.00008 0.00121
Au16 0.00036 -0.00025 0.00096
Au17 0.00009 -0.00009 -0.00010
Au18 0.00030 -0.00024 0.00014
Au19 0.00018 -0.00011 -0.00016
Au20 -0.00016 0.00010 -0.00005
Au21 -0.00005 0.00021 0.00014
Au22 0.00017 0.00007 0.00000
Au23 -0.00013 0.00005 0.00005
Au24 0.00009 -0.00009 0.00003

Yb3 moved by 0.00750 -0.01299 -0.00009; energy -452509.923446
Rb1 0.00023 -0.00130 0.00095
Rb2 0.00024 0.00069 0.00016
Rb3 0.00086 -0.00056 0.00074
Rb4 0.00007 0.00161 0.00107
Rb5 -0.00017 -0.00046 0.00011
Rb6 -0.00053 0.00045 -0.00148
Rb7 0.00021 -0.00013 -0.00006
Rb8 -0.00055 -0.00010 0.00017
Yb1 0.00000 -0.00005 0.00085
Yb2 0.00001 0.00005 -0.00140
Yb3 -0.03154 0.05451 0.00033
Yb4 -0.00112 0.00179 -0.00078
Yb5 0.00011 -0.00008 0.00239
Yb6 0.00000 -0.00001 -0.00176
Yb7 0.00005 -0.00008 -0.00174
Yb8 -0.00002 0.00009 0.00174
Au1 0.00018 -0.00015 0.00017
Au2 -0.00017 0.00009 0.00008
Au3 -0.00015 0.00012 0.00003
Au4 0.00007 -0.00003 -0.00007
Au5 -0.00019 0.00046 -0.00088
Au6 0.00005 0.00029 -0.00083
Au7 0.00578 -0.00945 0.00035
Au8 0.00505 -0.00940 -0.00009
Au9 0.01007 -0.01904 -0.00060
Au10 0.01105 -0.01900 -0.00012
Au11 -0.00046 0.00018 -0.00062
Au12 -0.00020 0.00000 -0.00066
Au13 0.00022 -0.00014 -0.00017
Au14 -0.00013 0.00008 -0.00015
Au15 0.00011 -0.00008 0.00121
Au16 0.00036 -0.00025 0.00096
Au17 0.00009 -0.00009 -0.00011
Au18 0.00030 -0.00024 0.00013
Au19 0.00018 -0.00011 -0.00017
Au20 -0.00016 0.00010 -0.00005
Au21 -0.00005 0.00021 0.00013
Au22 0.00017 0.00007 -0.00001
Au23 -0.00013 0.00005 0.00005
Au24 0.00009 -0.00009 0.00003

Yb3 moved by -0.00003 -0.00011 0.01500; energy -452509.923335
Rb1 0.00023 -0.00130 0.00092
Rb2 0.00024 0.00069 0.00017
Rb3 0.00080 -0.00046 0.00049
Rb4 0.00042 0.00089 0.01152
Rb5 -0.00017 -0.00045 0.00000
Rb6 -0.00053 0.00045 -0.00148
Rb7 0.00021 -0.00013 -0.00005
Rb8 -0.00055 -0.00010 0.00015
Yb1 0.00000 -0.00005 0.00084
Yb2 0.00001 0.00005 -0.00141
Yb3 0.00003 0.00069 -0.08060
Yb4 -0.00008 -0.00022 0.02105
Yb5 0.00010 -0.00008 0.00243
Yb6 0.00000 -0.00001 -0.00174
Yb7 0.00005 -0.00008 -0.00174
Yb8 -0.00002 0.00009 0.00175
Au1 0.00018 -0.00015 0.00016
Au2 -0.00017 0.00009 0.00007
Au3 -0.00015 0.00012 0.00001
Au4 0.00007 -0.00003 -0.00009
Au5 -0.00019 0.00046 -0.00086
Au6 0.00005 0.00029 -0.00081
Au7 0.00010 -0.00016 0.01146
Au8 -0.00026 0.00010 0.01104
Au9 -0.00048 -0.00019 0.01285
Au10 -0.00022 -0.00037 0.01336
Au11 -0.00050 0.00026 -0.00072
Au12 -0.00024 0.00008 -0.00078
Au13 0.00022 -0.00014 -0.00017
Au14 -0.00013 0.00008 -0.00015
Au15 0.00011 -0.00008 0.00121
Au16 0.00036 -0.00025 0.00096
Au17 0.00009 -0.00009 -0.00010
Au18 0.00030 -0.00024 0.00013
Au19 0.00018 -0.00011 -0.00017
Au20 -0.00016 0.00010 -0.00005
Au21 -0.00005 0.00021 0.00014
Au22 0.00017 0.00007 0.00000
Au23 -0.00013 0.00005 0.00004
Au24 0.00009 -0.00009 0.00002

Yb3 moved by 0.00003 0.00011 -0.01500; energy -452509.923283
Rb1 0.00023 -0.00130 0.00095
Rb2 0.00024 0.00069 0.00014
Rb3 0.00080 -0.00046 0.00101
Rb4 0.00045 0.00106 -0.00915
Rb5 -0.00017 -0.00045 0.00023
Rb6 -0.00053 0.00045 -0.00149
Rb7 0.00021 -0.00013 -0.00005
Rb8 -0.00055 -0.00010 0.00015
Yb1 0.00000 -0.00005 0.00087
Yb2 0.00001 0.00005 -0.00139
Yb3 -0.00029 -0.00046 0.08147
Yb4 -0.00003 0.00014 -0.02327
Yb5 0.00011 -0.00008 0.00235
Yb6 0.00000 -0.00001 -0.00178
Yb7 0.00005 -0.00008 -0.00174
Yb8 -0.00002 0.00009 0.00174
Au1 0.00018 -0.00015 0.00017
Au2 -0.00017 0.00009 0.00008
Au3 -0.00015 0.00012 0.00002
Au4 0.00007 -0.00003 -0.00008
Au5 -0.00019 0.00046 -0.00089
Au6 0.00005 0.00029 -0.00084
Au7 0.00016 -0.00002 -0.01035
Au8 -0.00022 0.00025 -0.01081
Au9 -0.00039 -0.00002 -0.01434
Au10 -0.00015 -0.00019 -0.01392
Au11 -0.00050 0.00026 -0.00052
Au12 -0.00024 0.00007 -0.00054
Au13 0.00022 -0.00014 -0.00016
Au14 -0.00013 0.00008 -0.00014
Au15 0.00011 -0.00008 0.00121
Au16 0.00036 -0.00025 0.00096
Au17 0.00009 -0.00009 -0.00009
Au18 0.00030 -0.00024 0.00015
Au19 0.00018 -0.00011 -0.00016
Au20 -0.00016 0.00010 -0.00005
Au21 -0.00005 0.00021 0.00014
Au22 0.00017 0.00007 0.00001
Au23 -0.00013 0.00005 0.00004
Au24 0.00009 -0.00009 0.00002

Yb4 moved by 0.01500 0.00000 0.00002; energy -452509.923450
Rb1 0.00023 -0.00130 0.00096
Rb2 0.00024 0.00069 0.00017
Rb3 0.00013 -0.00046 0.00076
Rb4 0.00054 0.00098 0.00111
Rb5 -0.00017 -0.00045 0.00013
Rb6 -0.00052 0.00045 -0.00148
Rb7 0.00021 -0.00013 -0.00007
Rb8 -0.00055 -0.00010 0.00015
Yb1 0.00000 -0.00005 0.00085
Yb2 0.00001 0.00005 -0.00140
Yb3 -0.00226 0.00012 0.00017
Yb4 -0.06254 -0.00002 -0.00063
Yb5 0.00010 -0.00008 0.00239
Yb6 0.00000 -0.00001 -0.00176
Yb7 0.00005 -0.00008 -0.00174
Yb8 -0.00001 0.00009 0.00174
Au1 0.00018 -0.00015 0.00018
Au2 -0.00017 0.00009 0.00008
Au3 -0.00015 0.00012 0.00003
Au4 0.00007 -0.00003 -0.00007
Au5 -0.00019 0.00046 -0.00089
Au6 0.00005 0.00029 -0.00084
Au7 0.01105 -0.00029 0.00094
Au8 0.01070 0.00037 0.00049
Au9 -0.00034 -0.00011 -0.00085
Au10 -0.00008 -0.00028 -0.00038
Au11 0.02100 0.00063 -0.00097
Au12 0.02137 -0.00031 -0.00102
Au13 0.00022 -0.00014 -0.00016
Au14 -0.00013 0.00008 -0.00014
Au15 0.00011 -0.00008 0.00121
Au16 0.00036 -0.00025 0.00096
Au17 0.00009 -0.00009 -0.00010
Au18 0.00030 -0.00024 0.00014
Au19 0.00018 -0.00011 -0.00015
Au20 -0.00016 0.00010 -0.00003
Au21 -0.00005 0.00021 0.00015
Au22 0.00017 0.00007 0.00001
Au23 -0.00013 0.00005 0.00005
Au24 0.00009 -0.00009 0.00003

Yb4 moved by -0.01500 0.00000 -0.00002; energy -452509.923451
Rb1 0.00023 -0.00130 0.00095
Rb2 0.00024 0.00069 0.00016
Rb3 0.00147 -0.00046 0.00076
Rb4 0.00033 0.00098 0.00108
Rb5 -0.00017 -0.00045 0.00011
Rb6 -0.00053 0.00045 -0.00147
Rb7 0.00021 -0.00013 -0.00008
Rb8 -0.00055 -0.00010 0.00015
Yb1 0.00000 -0.00005 0.00086
Yb2 0.00001 0.00005 -0.00140
Yb3 0.00199 0.00012 0.00017
Yb4 0.06243 -0.00007 -0.00050
Yb5 0.00011 -0.00008 0.00239
Yb6 0.00000 -0.00001 -0.00176
Yb7 0.00005 -0.00008 -0.00174
Yb8 -0.00002 0.00009 0.00174
Au1 0.00018 -0.00015 0.00016
Au2 -0.00017 0.00009 0.00006
Au3 -0.00015 0.00012 0.00003
Au4 0.00007 -0.00003 -0.00007
Au5 -0.00019 0.00046 -0.00089
Au6 0.00005 0.00029 -0.00084
Au7 -0.01080 -0.00029 0.00091
Au8 -0.01118 0.00038 0.00049
Au9 -0.00053 -0.00011 -0.00083
Au10 -0.00029 -0.00028 -0.00037
Au11 -0.02200 0.00064 -0.00103
Au12 -0.02185 -0.00028 -0.00106
Au13 0.00022 -0.00014 -0.00018
Au14 -0.00013 0.00008 -0.00016
Au15 0.00011 -0.00008 0.00120
Au16 0.00036 -0.00025 0.00096
Au17 0.00009 -0.00009 -0.00010
Au18 0.00030 -0.00024 0.00013
Au19 0.00018 -0.00011 -0.00016
Au20 -0.00016 0.00010 -0.00004
Au21 -0.00005 0.00021 0.00014
Au22 0.00017 0.00007 0.00000
Au23 -0.00013 0.00005 0.00006
Au24 0.00009 -0.00009 0.00003

Yb4 moved by -0.00750 0.01299 0.00009; energy -452509.923450
Rb1 0.00023 -0.00130 0.00095
Rb2 0.00024 0.00069 0.00016
Rb3 0.00113 -0.00104 0.00076
Rb4 0.00038 0.00107 0.00109
Rb5 -0.00017 -0.00045 0.00011
Rb6 -0.00053 0.00045 -0.00147
Rb7 0.00021 -0.00013 -0.00008
Rb8 -0.00055 -0.00010 0.00017
Yb1 0.00000 -0.00005 0.00085
Yb2 0.00001 0.00005 -0.00140
Yb3 0.00093 -0.00172 0.00015
Yb4 0.03119 -0.05417 -0.00098
Yb5 0.00011 -0.00008 0.00239
Yb6 0.00000 -0.00001 -0.00176
Yb7 0.00005 -0.00008 -0.00174
Yb8 -0.00002 0.00009 0.00174
Au1 0.00018 -0.00015 0.00018
Au2 -0.00017 0.00009 0.00008
Au3 -0.00015 0.00012 0.00004
Au4 0.00007 -0.00003 -0.00006
Au5 -0.00019 0.00046 -0.00088
Au6 0.00005 0.00029 -0.00083
Au7 -0.00516 0.00949 0.00100
Au8 -0.00588 0.00953 0.00056
Au9 -0.00048 -0.00002 -0.00084
Au10 -0.00023 -0.00019 -0.00037
Au11 -0.01157 0.01871 -0.00087
Au12 -0.01073 0.01897 -0.00089
Au13 0.00022 -0.00014 -0.00017
Au14 -0.00013 0.00008 -0.00015
Au15 0.00011 -0.00008 0.00120
Au16 0.00036 -0.00025 0.00096
Au17 0.00009 -0.00009 -0.00011
Au18 0.00030 -0.00024 0.00013
Au19 0.00018 -0.00011 -0.00016
Au20 -0.00016 0.00010 -0.00005
Au21 -0.00005 0.00021 0.00013
Au22 0.00017 0.00007 0.00000
Au23 -0.00013 0.00005 0.00006
Au24 0.00009 -0.00009 0.00003

Yb4 moved by 0.00750 -0.01299 -0.00009; energy -452509.923451
Rb1 0.00023 -0.00130 0.00093
Rb2 0.00024 0.00069 0.00015
Rb3 0.00046 0.00012 0.00078
Rb4 0.00049 0.00089 0.00110
Rb5 -0.00017 -0.00045 0.00012
Rb6 -0.00052 0.00045 -0.00147
Rb7 0.00021 -0.00013 -0.00007
Rb8 -0.00055 -0.00010 0.00016
Yb1 0.00000 -0.00005 0.00085
Yb2 0.00001 0.00005 -0.00140
Yb3 -0.00119 0.00196 0.00018
Yb4 -0.03130 0.05407 -0.00015
Yb5 0.00010 -0.00008 0.00239
Yb6 0.00000 -0.00001 -0.00176
Yb7 0.00005 -0.00008 -0.00174
Yb8 -0.00002 0.00009 0.00174
Au1 0.00018 -0.00015 0.00018
Au2 -0.00017 0.00009 0.00008
Au3 -0.00015 0.00012 0.00002
Au4 0.00007 -0.00003 -0.00008
Au5 -0.00019 0.00046 -0.00087
Au6 0.00005 0.00029 -0.00082
Au7 0.00576 -0.00946 0.00085
Au8 0.00506 -0.00939 0.00040
Au9 -0.00039 -0.00019 -0.00085
Au10 -0.00013 -0.00036 -0.00038
Au11 0.00993 -0.01856 -0.00114
Au12 0.01089 -0.01844 -0.00119
Au13 0.00022 -0.00014 -0.00016
Au14 -0.00013 0.00008 -0.00014
Au15 0.00011 -0.00008 0.00120
Au16 0.00036 -0.00025 0.00095
Au17 0.00009 -0.00009 -0.00010
Au18 0.00030 -0.00024 0.00014
Au19 0.00018 -0.00011 -0.00016
Au20 -0.00016 0.00010 -0.00004
Au21 -0.00005 0.00021 0.00013
Au22 0.00017 0.00007 -0.00001
Au23 -0.00013 0.00005 0.00006
Au24 0.00009 -0.00009 0.00003

Yb4 moved by -0.00003 -0.00011 0.01500; energy -452509.923346
Rb1 0.00023 -0.00130 0.00096
Rb2 0.00024 0.00069 0.00016
Rb3 0.00079 -0.00054 0.01073
Rb4 0.00043 0.00098 0.00076
Rb5 -0.00017 -0.00045 0.00015
Rb6 -0.00053 0.00045 -0.00158
Rb7 0.00021 -0.00013 -0.00008
Rb8 -0.00055 -0.00010 0.00014
Yb1 0.00000 -0.00005 0.00085
Yb2 0.00001 0.00005 -0.00142
Yb3 -0.00016 -0.00006 0.02263
Yb4 0.00012 0.00052 -0.08144
Yb5 0.00010 -0.00008 0.00244
Yb6 0.00000 -0.00001 -0.00172
Yb7 0.00005 -0.00008 -0.00174
Yb8 -0.00002 0.00009 0.00174
Au1 0.00018 -0.00015 0.00018
Au2 -0.00017 0.00009 0.00009
Au3 -0.00015 0.00012 0.00003
Au4 0.00007 -0.00003 -0.00007
Au5 -0.00019 0.00046 -0.00088
Au6 0.00005 0.00029 -0.00083
Au7 0.00011 -0.00015 0.01155
Au8 -0.00027 0.00011 0.01113
Au9 -0.00043 -0.00011 -0.00084
Au10 -0.00018 -0.00028 -0.00040
Au11 -0.00054 0.00017 0.01278
Au12 -0.00029 -0.00001 0.01277
Au13 0.00022 -0.00014 -0.00018
Au14 -0.00013 0.00008 -0.00017
Au15 0.00011 -0.00008 0.00119
Au16 0.00036 -0.00025 0.00094
Au17 0.00009 -0.00009 -0.00009
Au18 0.00030 -0.00024 0.00015
Au19 0.00018 -0.00011 -0.00016
Au20 -0.00016 0.00010 -0.00004
Au21 -0.00005 0.00021 0.00014
Au22 0.00017 0.00007 0.00001
Au23 -0.00013 0.00005 0.00006
Au24 0.00009 -0.00009 0.00004

Yb4 moved by 0.00003 0.00011 -0.01500; energy -452509.923284
Rb1 0.00023 -0.00130 0.00094
Rb2 0.00024 0.00069 0.00017
Rb3 0.00081 -0.00038 -0.00942
Rb4 0.00043 0.00098 0.00142
Rb5 -0.00017 -0.00045 0.00011
Rb6 -0.00053 0.00045 -0.00140
Rb7 0.00021 -0.00013 -0.00008
Rb8 -0.00055 -0.00010 0.00018
Yb1 0.00000 -0.00005 0.00086
Yb2 0.00001 0.00005 -0.00138
Yb3 -0.00011 0.00029 -0.02169
Yb4 -0.00023 -0.00060 0.07928
Yb5 0.00011 -0.00008 0.00234
Yb6 0.00000 -0.00001 -0.00180
Yb7 0.00005 -0.00008 -0.00174
Yb8 -0.00002 0.00009 0.00175
Au1 0.00018 -0.00015 0.00017
Au2 -0.00017 0.00009 0.00007
Au3 -0.00015 0.00012 0.00004
Au4 0.00007 -0.00003 -0.00006
Au5 -0.00019 0.00046 -0.00089
Au6 0.00005 0.00029 -0.00083
Au7 0.00015 -0.00002 -0.00994
Au8 -0.00021 0.00024 -0.01040
Au9 -0.00043 -0.00011 -0.00084
Au10 -0.00019 -0.00028 -0.00035
Au11 -0.00046 0.00034 -0.01420
Au12 -0.00019 0.00016 -0.01427
Au13 0.00022 -0.00014 -0.00014
Au14 -0.00013 0.00008 -0.00012
Au15 0.00011 -0.00008 0.00124
Au16 0.00036 -0.00025 0.00099
Au17 0.00009 -0.00009 -0.00013
Au18 0.00030 -0.00024 0.00011
Au19 0.00018 -0.00011 -0.00016
Au20 -0.00016 0.00010 -0.00005
Au21 -0.00005 0.00021 0.00013
Au22 0.00017 0.00007 -0.00001
Au23 -0.00013 0.00005 0.00006
Au24 0.00009 -0.00009 0.00004

Yb5 moved by 0.01500 0.00000 0.00002; energy -452509.923457
Rb1 0.00023 -0.00130 0.00095
Rb2 0.00024 0.00069 0.00016
Rb3 0.00080 -0.00046 0.00077
Rb4 0.00043 0.00098 0.00108
Rb5 -0.00017 -0.00045 0.00012
Rb6 -0.00122 0.00045 -0.00149
Rb7 0.00021 -0.00013 -0.00006
Rb8 -0.00048 -0.00010 0.00014
Yb1 0.00000 -0.00005 0.00085
Yb2 0.00001 0.00005 -0.00140
Yb3 -0.00013 0.00012 0.00022
Yb4 -0.00006 -0.00005 -0.00086
Yb5 -0.06200 -0.00005 0.00206
Yb6 -0.00187 -0.00001 -0.00171
Yb7 0.00005 -0.00008 -0.00174
Yb8 -0.00002 0.00009 0.00174
Au1 0.00018 -0.00015 0.00017
Au2 -0.00017 0.00009 0.00008
Au3 -0.00015 0.00012 0.00003
Au4 0.00007 -0.00003 -0.00007
Au5 -0.00019 0.00046 -0.00089
Au6 0.00005 0.00029 -0.00083
Au7 0.00013 -0.00009 0.00068
Au8 -0.00024 0.00017 0.00024
Au9 -0.00043 -0.00011 -0.00084
Au10 -0.00019 -0.00028 -0.00037
Au11 -0.00050 0.00026 -0.00063
Au12 -0.00024 0.00008 -0.00066
Au13 0.01132 -0.00034 -0.00041
Au14 0.01099 0.00028 -0.00038
Au15 0.02117 0.00027 0.00160
Au16 0.02130 -0.00062 0.00136
Au17 0.00027 -0.00009 -0.00010
Au18 0.00049 -0.00024 0.00013
Au19 0.00017 -0.00011 -0.00016
Au20 -0.00016 0.00010 -0.00004
Au21 -0.00005 0.00021 0.00015
Au22 0.00017 0.00007 0.00001
Au23 -0.00013 0.00005 0.00005
Au24 0.00009 -0.00009 0.00003

Yb5 moved by -0.01500 0.00000 -0.00002; energy -452509.923453
Rb1 0.00023 -0.00130 0.00094
Rb2 0.00024 0.00069 0.00015
Rb3 0.00080 -0.00046 0.00075
Rb4 0.00043 0.00098 0.00109
Rb5 -0.00017 -0.00045 0.00011
Rb6 0.00017 0.00045 -0.00149
Rb7 0.00021 -0.00013 -0.00007
Rb8 -0.00062 -0.00010 0.00017
Yb1 0.00000 -0.00005 0.00086
Yb2 0.00001 0.00005 -0.00140
Yb3 -0.00013 0.00012 0.00023
Yb4 -0.00005 -0.00005 -0.00086
Yb5 0.06221 -0.00010 0.00219
Yb6 0.00188 -0.00001 -0.00171
Yb7 0.00005 -0.00008 -0.00174
Yb8 -0.00002 0.00009 0.00174
Au1 0.00018 -0.00015 0.00017
Au2 -0.00017 0.00009 0.00007
Au3 -0.00015 0.00012 0.00004
Au4 0.00007 -0.00003 -0.00006
Au5 -0.00019 0.00046 -0.00088
Au6 0.00005 0.00029 -0.00083
Au7 0.00013 -0.00009 0.00068
Au8 -0.00024 0.00017 0.00024
Au9 -0.00043 -0.00011 -0.00084
Au10 -0.00018 -0.00028 -0.00037
Au11 -0.00050 0.00026 -0.00062
Au12 -0.00024 0.00008 -0.00065
Au13 -0.01089 -0.00034 -0.00042
Au14 -0.01125 0.00029 -0.00041
Au15 -0.02095 0.00029 0.00157
Au16 -0.02059 -0.00061 0.00130
Au17 -0.00010 -0.00009 -0.00012
Au18 0.00012 -0.00024 0.00012
Au19 0.00018 -0.00011 -0.00016
Au20 -0.00016 0.00010 -0.00005
Au21 -0.00005 0.00021 0.00013
Au22 0.00017 0.00007 -0.00001
Au23 -0.00013 0.00005 0.00006
Au24 0.00009 -0.00009 0.00003

Yb5 moved by -0.00750 0.01299 0.00009; energy -452509.923453
Rb1 0.00023 -0.00130 0.00095
Rb2 0.00024 0.00069 0.00017
Rb3 0.00080 -0.00046 0.00073
Rb4 0.00043 0.00098 0.00111
Rb5 -0.00017 -0.00045 0.00013
Rb6 -0.00018 -0.00015 -0.00152
Rb7 0.00021 -0.00013 -0.00007
Rb8 -0.00058 -0.00004 0.00015
Yb1 0.00000 -0.00005 0.00085
Yb2 0.00001 0.00005 -0.00140
Yb3 -0.00013 0.00012 0.00022
Yb4 -0.00005 -0.00005 -0.00086
Yb5 0.03116 -0.05387 0.00171
Yb6 0.00094 -0.00164 -0.00172
Yb7 0.00005 -0.00008 -0.00174
Yb8 -0.00002 0.00009 0.00175
Au1 0.00018 -0.00015 0.00016
Au2 -0.00017 0.00009 0.00007
Au3 -0.00015 0.00012 0.00003
Au4 0.00007 -0.00003 -0.00007
Au5 -0.00019 0.00046 -0.00088
Au6 0.00005 0.00029 -0.00083
Au7 0.00013 -0.00009 0.00069
Au8 -0.00024 0.00017 0.00025
Au9 -0.00043 -0.00011 -0.00086
Au10 -0.00018 -0.00028 -0.00039
Au11 -0.00050 0.00026 -0.00059
Au12 -0.00024 0.00008 -0.00063
Au13 -0.00516 0.00957 -0.00033
Au14 -0.00586 0.00963 -0.00033
Au15 -0.01074 0.01796 0.00174
Au16 -0.00980 0.01808 0.00149
Au17 -0.00001 0.00007 -0.00010
Au18 0.00021 -0.00008 0.00013
Au19 0.00018 -0.00011 -0.00018
Au20 -0.00016 0.00010 -0.00006
Au21 -0.00005 0.00021 0.00014
Au22 0.00017 0.00007 0.00000
Au23 -0.00013 0.00005 0.00005
Au24 0.00009 -0.00009 0.00003

Yb5 moved by 0.00750 -0.01299 -0.00009; energy -452509.923456
Rb1 0.00023 -0.00130 0.00096
Rb2 0.00024 0.00069 0.00017
Rb3 0.00080 -0.00046 0.00074
Rb4 0.00043 0.00098 0.00110
Rb5 -0.00017 -0.00045 0.00013
Rb6 -0.00087 0.00105 -0.00150
Rb7 0.00021 -0.00013 -0.00007
Rb8 -0.00051 -0.00016 0.00014
Yb1 0.00000 -0.00005 0.00086
Yb2 0.00001 0.00005 -0.00140
Yb3 -0.00013 0.00012 0.00022
Yb4 -0.00006 -0.00005 -0.00086
Yb5 -0.03095 0.05372 0.00253
Yb6 -0.00093 0.00161 -0.00169
Yb7 0.00005 -0.00008 -0.00174
Yb8 -0.00002 0.00009 0.00174
Au1 0.00018 -0.00015 0.00015
Au2 -0.00017 0.00009 0.00006
Au3 -0.00015 0.00012 0.00002
Au4 0.00007 -0.00003 -0.00008
Au5 -0.00019 0.00046 -0.00089
Au6 0.00005 0.00029 -0.00084
Au7 0.00013 -0.00009 0.00068
Au8 -0.00024 0.00017 0.00024
Au9 -0.00043 -0.00011 -0.00086
Au10 -0.00019 -0.00028 -0.00039
Au11 -0.00050 0.00026 -0.00061
Au12 -0.00024 0.00008 -0.00064
Au13 0.00594 -0.00965 -0.00050
Au14 0.00526 -0.00966 -0.00048
Au15 0.01033 -0.01850 0.00145
Au16 0.01114 -0.01822 0.00121
Au17 0.00018 -0.00025 -0.00010
Au18 0.00040 -0.00040 0.00014
Au19 0.00018 -0.00011 -0.00015
Au20 -0.00016 0.00010 -0.00004
Au21 -0.00005 0.00021 0.00015
Au22 0.00017 0.00007 0.00001
Au23 -0.00013 0.00005 0.00006
Au24 0.00009 -0.00009 0.00003

Yb5 moved by -0.00003 -0.00011 0.01500; energy -452509.923370
Rb1 0.00023 -0.00130 0.00094
Rb2 0.00024 0.00069 0.00017
Rb3 0.00080 -0.00046 0.00068
Rb4 0.00043 0.00098 0.00111
Rb5 -0.00017 -0.00045 0.00013
Rb6 -0.00053 0.00037 0.00859
Rb7 0.00021 -0.00013 -0.00008
Rb8 -0.00055 -0.00010 -0.00003
Yb1 0.00000 -0.00005 0.00086
Yb2 0.00001 0.00005 -0.00140
Yb3 -0.00013 0.00012 0.00026
Yb4 -0.00006 -0.00005 -0.00081
Yb5 0.00027 0.00049 -0.07795
Yb6 -0.00002 -0.00018 0.01918
Yb7 0.00005 -0.00008 -0.00173
Yb8 -0.00002 0.00009 0.00173
Au1 0.00018 -0.00015 0.00018
Au2 -0.00017 0.00009 0.00009
Au3 -0.00015 0.00012 0.00005
Au4 0.00007 -0.00003 -0.00005
Au5 -0.00019 0.00046 -0.00088
Au6 0.00005 0.00029 -0.00083
Au7 0.00013 -0.00009 0.00066
Au8 -0.00024 0.00017 0.00022
Au9 -0.00043 -0.00011 -0.00086
Au10 -0.00018 -0.00028 -0.00040
Au11 -0.00050 0.00026 -0.00064
Au12 -0.00024 0.00008 -0.00067
Au13 0.00019 -0.00021 0.01085
Au14 -0.00015 0.00001 0.01088
Au15 0.00006 -0.00017 0.01478
Au16 0.00032 -0.00033 0.01451
Au17 0.00008 -0.00009 0.00007
Au18 0.00030 -0.00024 0.00032
Au19 0.00018 -0.00011 -0.00014
Au20 -0.00016 0.00010 -0.00002
Au21 -0.00005 0.00021 0.00017
Au22 0.00017 0.00007 0.00003
Au23 -0.00013 0.00005 0.00006
Au24 0.00009 -0.00009 0.00003

Yb5 moved by 0.00003 0.00011 -0.01500; energy -452509.923258
Rb1 0.00023 -0.00130 0.00094
Rb2 0.00024 0.00069 0.00016
Rb3 0.00080 -0.00046 0.00083
Rb4 0.00043 0.00098 0.00108
Rb5 -0.00017 -0.00045 0.00012
Rb6 -0.00052 0.00053 -0.01133
Rb7 0.00021 -0.00013 -0.00008
Rb8 -0.00055 -0.00010 0.00033
Yb1 0.00000 -0.00005 0.00085
Yb2 0.00001 0.00005 -0.00140
Yb3 -0.00013 0.00012 0.00018
Yb4 -0.00006 -0.00005 -0.00091
Yb5 -0.00006 -0.00064 0.08314
Yb6 0.00003 0.00016 -0.02314
Yb7 0.00005 -0.00008 -0.00175
Yb8 -0.00002 0.00009 0.00176
Au1 0.00018 -0.00015 0.00017
Au2 -0.00017 0.00009 0.00007
Au3 -0.00015 0.00012 0.00004
Au4 0.00007 -0.00003 -0.00006
Au5 -0.00019 0.00046 -0.00088
Au6 0.00005 0.00029 -0.00083
Au7 0.00013 -0.00009 0.00069
Au8 -0.00024 0.00017 0.00025
Au9 -0.00043 -0.00011 -0.00085
Au10 -0.00018 -0.00028 -0.00038
Au11 -0.00050 0.00026 -0.00060
Au12 -0.00024 0.00008 -0.00064
Au13 0.00025 -0.00007 -0.01143
Au14 -0.00011 0.00016 -0.01143
Au15 0.00016 0.00000 -0.01215
Au16 0.00039 -0.00016 -0.01238
Au17 0.00009 -0.00009 -0.00031
Au18 0.00030 -0.00024 -0.00009
Au19 0.00018 -0.00011 -0.00017
Au20 -0.00016 0.00010 -0.00006
Au21 -0.00005 0.00021 0.00012
Au22 0.00017 0.00007 -0.00001
Au23 -0.00013 0.00005 0.00006
Au24 0.00009 -0.00009 0.00004

Yb6 moved by 0.01500 0.00000 0.00002; energy -452509.923444
Rb1 0.00023 -0.00130 0.00094
Rb2 0.00024 0.00069 0.00016
Rb3 0.00080 -0.00046 0.00073
Rb4 0.00043 0.00098 0.00109
Rb5 -0.00017 -0.00045 0.00012
Rb6 -0.00039 0.00045 -0.00149
Rb7 0.00021 -0.00013 -0.00005
Rb8 -0.00093 -0.00010 0.00016
Yb1 0.00000 -0.00005 0.00085
Yb2 0.00001 0.00005 -0.00140
Yb3 -0.00013 0.00012 0.00022
Yb4 -0.00005 -0.00005 -0.00086
Yb5 -0.00177 -0.00008 0.00233
Yb6 -0.06345 0.00001 -0.00147
Yb7 0.00005 -0.00008 -0.00174
Yb8 -0.00001 0.00009 0.00174
Au1 0.00018 -0.00015 0.00016
Au2 -0.00017 0.00009 0.00007
Au3 -0.00015 0.00012 0.00001
Au4 0.00007 -0.00003 -0.00008
Au5 -0.00019 0.00046 -0.00088
Au6 0.00005 0.00029 -0.00083
Au7 0.00013 -0.00009 0.00068
Au8 -0.00024 0.00017 0.00024
Au9 -0.00043 -0.00011 -0.00085
Au10 -0.00018 -0.00028 -0.00038
Au11 -0.00050 0.00026 -0.00061
Au12 -0.00024 0.00008 -0.00064
Au13 0.00997 -0.00033 0.00010
Au14 0.00961 0.00026 0.00011
Au15 0.00018 -0.00008 0.00122
Au16 0.00042 -0.00025 0.00098
Au17 0.02305 0.00029 -0.00046
Au18 0.02327 -0.00063 -0.00025
Au19 0.00017 -0.00011 -0.00017
Au20 -0.00016 0.00010 -0.00006
Au21 -0.00004 0.00021 0.00014
Au22 0.00017 0.00007 0.00000
Au23 -0.00013 0.00005 0.00004
Au24 0.00009 -0.00009 0.00002

Yb6 moved by -0.01500 0.00000 -0.00002; energy -452509.923444
Rb1 0.00023 -0.00130 0.00095
Rb2 0.00024 0.00069 0.00017
Rb3 0.00080 -0.00046 0.00075
Rb4 0.00043 0.00098 0.00110
Rb5 -0.00017 -0.00045 0.00012
Rb6 -0.00066 0.00045 -0.00147
Rb7 0.00021 -0.00013 -0.00009
Rb8 -0.00017 -0.00010 0.00017
Yb1 0.00000 -0.00005 0.00086
Yb2 0.00001 0.00005 -0.00140
Yb3 -0.00013 0.00012 0.00022
Yb4 -0.00006 -0.00005 -0.00086
Yb5 0.00198 -0.00008 0.00233
Yb6 0.06345 -0.00004 -0.00132
Yb7 0.00005 -0.00008 -0.00174
Yb8 -0.00002 0.00009 0.00174
Au1 0.00018 -0.00015 0.00018
Au2 -0.00017 0.00009 0.00008
Au3 -0.00015 0.00012 0.00004
Au4 0.00007 -0.00003 -0.00006
Au5 -0.00019 0.00046 -0.00089
Au6 0.00005 0.00029 -0.00083
Au7 0.00013 -0.00009 0.00068
Au8 -0.00024 0.00017 0.00024
Au9 -0.00043 -0.00011 -0.00085
Au10 -0.00019 -0.00028 -0.00038
Au11 -0.00050 0.00026 -0.00062
Au12 -0.00024 0.00008 -0.00065
Au13 -0.00953 -0.00032 0.00005
Au14 -0.00987 0.00027 0.00008
Au15 0.00004 -0.00008 0.00121
Au16 0.00029 -0.00025 0.00096
Au17 -0.02288 0.00031 -0.00054
Au18 -0.02266 -0.00062 -0.00030
Au19 0.00018 -0.00011 -0.00016
Au20 -0.00016 0.00010 -0.00004
Au21 -0.00005 0.00021 0.00014
Au22 0.00016 0.00007 0.00000
Au23 -0.00013 0.00005 0.00007
Au24 0.00009 -0.00009 0.00004

Yb6 moved by -0.00750 0.01299 0.00009; energy -452509.923444
Rb1 0.00023 -0.00130 0.00096
Rb2 0.00024 0.00069 0.00017
Rb3 0.00080 -0.00046 0.00074
Rb4 0.00043 0.00098 0.00110
Rb5 -0.00017 -0.00045 0.00013
Rb6 -0.00059 0.00057 -0.00149
Rb7 0.00021 -0.00013 -0.00006
Rb8 -0.00036 -0.00043 0.00015
Yb1 0.00000 -0.00005 0.00086
Yb2 0.00001 0.00005 -0.00140
Yb3 -0.00013 0.00012 0.00022
Yb4 -0.00006 -0.00005 -0.00086
Yb5 0.00104 -0.00170 0.00232
Yb6 0.03173 -0.05497 -0.00180
Yb7 0.00005 -0.00008 -0.00174
Yb8 -0.00002 0.00009 0.00174
Au1 0.00018 -0.00015 0.00016
Au2 -0.00017 0.00009 0.00007
Au3 -0.00015 0.00012 0.00002
Au4 0.00007 -0.00003 -0.00008
Au5 -0.00019 0.00046 -0.00090
Au6 0.00005 0.00029 -0.00084
Au7 0.00013 -0.00009 0.00069
Au8 -0.00024 0.00017 0.00025
Au9 -0.00043 -0.00011 -0.00085
Au10 -0.00019 -0.00028 -0.00038
Au11 -0.00050 0.00026 -0.00061
Au12 -0.00024 0.00008 -0.00065
Au13 -0.00450 0.00840 0.00014
Au14 -0.00516 0.00842 0.00016
Au15 0.00008 -0.00002 0.00123
Au16 0.00032 -0.00019 0.00098
Au17 -0.01173 0.01962 -0.00035
Au18 -0.01085 0.01984 -0.00010
Au19 0.00018 -0.00011 -0.00016
Au20 -0.00016 0.00010 -0.00005
Au21 -0.00005 0.00022 0.00015
Au22 0.00016 0.00007 0.00001
Au23 -0.00013 0.00005 0.00004
Au24 0.00009 -0.00009 0.00002

Yb6 moved by 0.00750 -0.01299 -0.00009; energy -452509.923445
Rb1 0.00023 -0.00130 0.00096
Rb2 0.00024 0.00069 0.00018
Rb3 0.00080 -0.00046 0.00074
Rb4 0.00043 0.00098 0.00110
Rb5 -0.00017 -0.00045 0.00013
Rb6 -0.00046 0.00033 -0.00149
Rb7 0.00021 -0.00013 -0.00009
Rb8 -0.00074 0.00023 0.00016
Yb1 0.00000 -0.00005 0.00086
Yb2 0.00001 0.00005 -0.00140
Yb3 -0.00013 0.00012 0.00022
Yb4 -0.00005 -0.00005 -0.00086
Yb5 -0.00083 0.00155 0.00235
Yb6 -0.03173 0.05494 -0.00099
Yb7 0.00005 -0.00008 -0.00174
Yb8 -0.00001 0.00009 0.00174
Au1 0.00018 -0.00015 0.00017
Au2 -0.00017 0.00009 0.00007
Au3 -0.00015 0.00012 0.00003
Au4 0.00007 -0.00003 -0.00007
Au5 -0.00019 0.00046 -0.00089
Au6 0.00005 0.00029 -0.00084
Au7 0.00013 -0.00009 0.00069
Au8 -0.00024 0.00017 0.00025
Au9 -0.00043 -0.00011 -0.00086
Au10 -0.00018 -0.00028 -0.00039
Au11 -0.00050 0.00026 -0.00061
Au12 -0.00024 0.00008 -0.00064
Au13 0.00525 -0.00851 0.00002
Au14 0.00458 -0.00843 0.00003
Au15 0.00014 -0.00014 0.00121
Au16 0.00039 -0.00030 0.00096
Au17 0.01124 -0.02018 -0.00064
Au18 0.01212 -0.01993 -0.00041
Au19 0.00018 -0.00011 -0.00015
Au20 -0.00016 0.00010 -0.00004
Au21 -0.00005 0.00021 0.00014
Au22 0.00017 0.00007 0.00000
Au23 -0.00013 0.00005 0.00007
Au24 0.00009 -0.00009 0.00005

Yb6 moved by -0.00003 -0.00011 0.01500; energy -452509.923287
Rb1 0.00023 -0.00130 0.00095
Rb2 0.00024 0.00069 0.00016
Rb3 0.00080 -0.00046 0.00078
Rb4 0.00043 0.00098 0.00110
Rb5 -0.00017 -0.00045 0.00013
Rb6 -0.00053 0.00045 -0.00167
Rb7 0.00021 -0.00013 -0.00008
Rb8 -0.00056 -0.00016 0.00760
Yb1 0.00000 -0.00005 0.00085
Yb2 0.00001 0.00005 -0.00140
Yb3 -0.00013 0.00012 0.00024
Yb4 -0.00006 -0.00005 -0.00082
Yb5 0.00008 -0.00025 0.02377
Yb6 0.00016 0.00054 -0.08032
Yb7 0.00005 -0.00008 -0.00171
Yb8 -0.00002 0.00009 0.00177
Au1 0.00018 -0.00015 0.00017
Au2 -0.00017 0.00009 0.00008
Au3 -0.00015 0.00012 0.00004
Au4 0.00007 -0.00003 -0.00006
Au5 -0.00019 0.00046 -0.00088
Au6 0.00005 0.00029 -0.00083
Au7 0.00013 -0.00009 0.00068
Au8 -0.00024 0.00017 0.00024
Au9 -0.00043 -0.00011 -0.00086
Au10 -0.00018 -0.00028 -0.00039
Au11 -0.00050 0.00026 -0.00063
Au12 -0.00024 0.00008 -0.00066
Au13 0.00020 -0.00021 0.01037
Au14 -0.00016 0.00002 0.01036
Au15 0.00011 -0.00008 0.00131
Au16 0.00036 -0.00025 0.00107
Au17 0.00005 -0.00019 0.01445
Au18 0.00026 -0.00034 0.01468
Au19 0.00018 -0.00011 -0.00020
Au20 -0.00016 0.00010 -0.00008
Au21 -0.00005 0.00021 -0.00007
Au22 0.00017 0.00007 -0.00020
Au23 -0.00013 0.00005 0.00005
Au24 0.00009 -0.00009 0.00003

Yb6 moved by 0.00003 0.00011 -0.01500; energy -452509.923372
Rb1 0.00023 -0.00130 0.00092
Rb2 0.00024 0.00069 0.00015
Rb3 0.00080 -0.00046 0.00072
Rb4 0.00043 0.00098 0.00111
Rb5 -0.00017 -0.00045 0.00012
Rb6 -0.00053 0.00045 -0.00128
Rb7 0.00021 -0.00013 -0.00008
Rb8 -0.00054 -0.00004 -0.00743
Yb1 0.00000 -0.00005 0.00085
Yb2 0.00001 0.00005 -0.00140
Yb3 -0.00013 0.00012 0.00021
Yb4 -0.00006 -0.00005 -0.00090
Yb5 0.00013 0.00009 -0.01855
Yb6 -0.00015 -0.00056 0.07634
Yb7 0.00005 -0.00008 -0.00177
Yb8 -0.00002 0.00009 0.00172
Au1 0.00018 -0.00015 0.00019
Au2 -0.00017 0.00009 0.00009
Au3 -0.00015 0.00012 0.00004
Au4 0.00007 -0.00003 -0.00006
Au5 -0.00019 0.00046 -0.00087
Au6 0.00005 0.00029 -0.00081
Au7 0.00013 -0.00009 0.00068
Au8 -0.00024 0.00017 0.00024
Au9 -0.00043 -0.00011 -0.00086
Au10 -0.00018 -0.00028 -0.00039
Au11 -0.00050 0.00026 -0.00060
Au12 -0.00024 0.00008 -0.00064
Au13 0.00023 -0.00007 -0.01045
Au14 -0.00011 0.00015 -0.01041
Au15 0.00011 -0.00008 0.00112
Au16 0.00036 -0.00025 0.00087
Au17 0.00012 0.00001 -0.01485
Au18 0.00035 -0.00015 -0.01461
Au19 0.00018 -0.00011 -0.00012
Au20 -0.00016 0.00010 -0.00001
Au21 -0.00005 0.00021 0.00034
Au22 0.00017 0.00007 0.00020
Au23 -0.00013 0.00005 0.00007
Au24 0.00009 -0.00009 0.00005

Yb7 moved by 0.01500 0.00000 0.00002; energy -452509.923448
Rb1 0.00023 -0.00130 0.00095
Rb2 0.00024 0.00069 0.00017
Rb3 0.00080 -0.00046 0.00074
Rb4 0.00043 0.00098 0.00111
Rb5 -0.00017 -0.00045 0.00014
Rb6 -0.00053 0.00045 -0.00150
Rb7 0.00029 -0.00013 -0.00007
Rb8 -0.00094 -0.00010 0.00013
Yb1 0.00000 -0.00005 0.00086
Yb2 0.00001 0.00005 -0.00140
Yb3 -0.00013 0.00012 0.00023
Yb4 -0.00006 -0.00005 -0.00086
Yb5 0.00011 -0.00008 0.00239
Yb6 0.00000 -0.00001 -0.00176
Yb7 -0.06293 -0.00006 -0.00215
Yb8 -0.00162 0.00009 0.00179
Au1 0.00018 -0.00015 0.00016
Au2 -0.00017 0.00009 0.00007
Au3 -0.00015 0.00012 0.00003
Au4 0.00007 -0.00003 -0.00007
Au5 -0.00019 0.00046 -0.00089
Au6 0.00005 0.00029 -0.00083
Au7 0.00013 -0.00009 0.00067
Au8 -0.00024 0.00017 0.00023
Au9 -0.00043 -0.00011 -0.00086
Au10 -0.00019 -0.00028 -0.00040
Au11 -0.00050 0.00026 -0.00061
Au12 -0.00024 0.00008 -0.00065
Au13 0.00022 -0.00014 -0.00015
Au14 -0.00013 0.00008 -0.00013
Au15 0.00011 -0.00008 0.00122
Au16 0.00036 -0.00025 0.00097
Au17 0.00009 -0.00009 -0.00009
Au18 0.00031 -0.00024 0.00015
Au19 0.01007 -0.00030 -0.00039
Au20 0.00974 0.00028 -0.00026
Au21 0.02234 0.00058 0.00056
Au22 0.02254 -0.00032 0.00043
Au23 0.00005 0.00005 0.00005
Au24 0.00026 -0.00009 0.00003

Yb7 moved by -0.01500 0.00000 -0.00002; energy -452509.923447
Rb1 0.00023 -0.00130 0.00095
Rb2 0.00024 0.00069 0.00017
Rb3 0.00080 -0.00046 0.00075
Rb4 0.00043 0.00098 0.00110
Rb5 -0.00017 -0.00045 0.00013
Rb6 -0.00052 0.00045 -0.00147
Rb7 0.00014 -0.00013 -0.00008
Rb8 -0.00015 -0.00010 0.00013
Yb1 0.00000 -0.00005 0.00085
Yb2 0.00001 0.00005 -0.00140
Yb3 -0.00013 0.00012 0.00022
Yb4 -0.00005 -0.00005 -0.00086
Yb5 0.00010 -0.00008 0.00239
Yb6 0.00000 -0.00001 -0.00176
Yb7 0.06303 -0.00010 -0.00200
Yb8 0.00159 0.00009 0.00180
Au1 0.00018 -0.00015 0.00018
Au2 -0.00017 0.00009 0.00008
Au3 -0.00015 0.00012 0.00004
Au4 0.00007 -0.00003 -0.00006
Au5 -0.00019 0.00046 -0.00088
Au6 0.00005 0.00029 -0.00083
Au7 0.00013 -0.00009 0.00068
Au8 -0.00024 0.00017 0.00024
Au9 -0.00043 -0.00011 -0.00086
Au10 -0.00018 -0.00028 -0.00039
Au11 -0.00050 0.00026 -0.00062
Au12 -0.00024 0.00008 -0.00065
Au13 0.00022 -0.00014 -0.00017
Au14 -0.00013 0.00008 -0.00015
Au15 0.00011 -0.00008 0.00120
Au16 0.00036 -0.00025 0.00096
Au17 0.00008 -0.00009 -0.00010
Au18 0.00030 -0.00024 0.00014
Au19 -0.00972 -0.00029 -0.00040
Au20 -0.01005 0.00029 -0.00029
Au21 -0.02243 0.00059 0.00052
Au22 -0.02221 -0.00030 0.00037
Au23 -0.00030 0.00005 0.00006
Au24 -0.00009 -0.00009 0.00004

Yb7 moved by -0.00750 0.01299 0.00009; energy -452509.923445
Rb1 0.00023 -0.00130 0.00096
Rb2 0.00024 0.00069 0.00018
Rb3 0.00080 -0.00046 0.00075
Rb4 0.00043 0.00098 0.00111
Rb5 -0.00017 -0.00045 0.00014
Rb6 -0.00053 0.00045 -0.00148
Rb7 0.00018 -0.00007 -0.00009
Rb8 -0.00035 -0.00044 0.00013
Yb1 0.00000 -0.00004 0.00085
Yb2 0.00001 0.00005 -0.00140
Yb3 -0.00013 0.00012 0.00023
Yb4 -0.00005 -0.00005 -0.00086
Yb5 0.00010 -0.00008 0.00239
Yb6 0.00000 -0.00001 -0.00176
Yb7 0.03155 -0.05463 -0.00247
Yb8 0.00079 -0.00130 0.00179
Au1 0.00018 -0.00015 0.00020
Au2 -0.00017 0.00009 0.00010
Au3 -0.00015 0.00012 0.00004
Au4 0.00007 -0.00003 -0.00006
Au5 -0.00019 0.00046 -0.00089
Au6 0.00005 0.00029 -0.00084
Au7 0.00013 -0.00009 0.00067
Au8 -0.00024 0.00017 0.00023
Au9 -0.00043 -0.00011 -0.00086
Au10 -0.00018 -0.00028 -0.00040
Au11 -0.00050 0.00026 -0.00062
Au12 -0.00024 0.00008 -0.00066
Au13 0.00022 -0.00014 -0.00016
Au14 -0.00013 0.00008 -0.00014
Au15 0.00011 -0.00008 0.00121
Au16 0.00036 -0.00025 0.00096
Au17 0.00008 -0.00009 -0.00010
Au18 0.00030 -0.00024 0.00014
Au19 -0.00461 0.00855 -0.00032
Au20 -0.00526 0.00858 -0.00021
Au21 -0.01157 0.01941 0.00069
Au22 -0.01070 0.01964 0.00054
Au23 -0.00021 0.00020 0.00007
Au24 0.00000 0.00006 0.00004

Yb7 moved by 0.00750 -0.01299 -0.00009; energy -452509.923449
Rb1 0.00023 -0.00130 0.00095
Rb2 0.00024 0.00069 0.00016
Rb3 0.00080 -0.00046 0.00076
Rb4 0.00043 0.00098 0.00110
Rb5 -0.00017 -0.00045 0.00013
Rb6 -0.00053 0.00045 -0.00147
Rb7 0.00025 -0.00020 -0.00008
Rb8 -0.00075 0.00024 0.00015
Yb1 0.00000 -0.00005 0.00085
Yb2 0.00001 0.00005 -0.00140
Yb3 -0.00013 0.00012 0.00022
Yb4 -0.00006 -0.00005 -0.00086
Yb5 0.00011 -0.00008 0.00239
Yb6 0.00000 -0.00001 -0.00176
Yb7 -0.03144 0.05447 -0.00168
Yb8 -0.00082 0.00148 0.00181
Au1 0.00018 -0.00015 0.00018
Au2 -0.00017 0.00009 0.00009
Au3 -0.00015 0.00012 0.00004
Au4 0.00007 -0.00003 -0.00006
Au5 -0.00019 0.00046 -0.00088
Au6 0.00005 0.00029 -0.00083
Au7 0.00013 -0.00009 0.00068
Au8 -0.00024 0.00017 0.00024
Au9 -0.00043 -0.00011 -0.00085
Au10 -0.00019 -0.00028 -0.00038
Au11 -0.00050 0.00026 -0.00062
Au12 -0.00024 0.00008 -0.00066
Au13 0.00022 -0.00014 -0.00015
Au14 -0.00013 0.00009 -0.00014
Au15 0.00011 -0.00008 0.00121
Au16 0.00036 -0.00025 0.00096
Au17 0.00009 -0.00009 -0.00011
Au18 0.00031 -0.00024 0.00013
Au19 0.00528 -0.00859 -0.00046
Au20 0.00463 -0.00856 -0.00034
Au21 0.01082 -0.01936 0.00039
Au22 0.01168 -0.01913 0.00026
Au23 -0.00004 -0.00010 0.00005
Au24 0.00017 -0.00024 0.00003

Yb7 moved by -0.00003 -0.00011 0.01500; energy -452509.923250
Rb1 0.00023 -0.00130 0.00094
Rb2 0.00024 0.00069 0.00016
Rb3 0.00080 -0.00046 0.00076
Rb4 0.00043 0.00098 0.00109
Rb5 -0.00017 -0.00045 0.00011
Rb6 -0.00053 0.00045 -0.00146
Rb7 0.00021 -0.00013 0.00002
Rb8 -0.00055 -0.00016 0.00760
Yb1 0.00000 -0.00005 0.00088
Yb2 0.00001 0.00005 -0.00141
Yb3 -0.00013 0.00012 0.00022
Yb4 -0.00006 -0.00005 -0.00086
Yb5 0.00011 -0.00008 0.00241
Yb6 0.00000 -0.00001 -0.00173
Yb7 0.00021 0.00048 -0.07924
Yb8 -0.00004 -0.00006 0.02122
Au1 0.00018 -0.00015 0.00017
Au2 -0.00017 0.00009 0.00008
Au3 -0.00015 0.00012 0.00002
Au4 0.00007 -0.00003 -0.00008
Au5 -0.00019 0.00046 -0.00089
Au6 0.00005 0.00029 -0.00084
Au7 0.00013 -0.00009 0.00067
Au8 -0.00024 0.00017 0.00023
Au9 -0.00043 -0.00011 -0.00085
Au10 -0.00018 -0.00028 -0.00038
Au11 -0.00050 0.00026 -0.00063
Au12 -0.00024 0.00008 -0.00066
Au13 0.00022 -0.00014 -0.00019
Au14 -0.00013 0.00008 -0.00018
Au15 0.00011 -0.00008 0.00120
Au16 0.00036 -0.00025 0.00095
Au17 0.00009 -0.00009 -0.00029
Au18 0.00030 -0.00024 -0.00006
Au19 0.00015 -0.00019 0.01048
Au20 -0.00017 0.00002 0.01060
Au21 -0.00010 0.00012 0.01462
Au22 0.00013 -0.00003 0.01448
Au23 -0.00013 0.00005 0.00041
Au24 0.00009 -0.00010 0.00039

Yb7 moved by 0.00003 0.00011 -0.01500; energy -452509.923428
Rb1 0.00023 -0.00130 0.00095
Rb2 0.00024 0.00069 0.00016
Rb3 0.00080 -0.00046 0.00073
Rb4 0.00043 0.00098 0.00109
Rb5 -0.00017 -0.00045 0.00012
Rb6 -0.00053 0.00045 -0.00151
Rb7 0.00021 -0.00013 -0.00015
Rb8 -0.00054 -0.00004 -0.00713
Yb1 0.00000 -0.00005 0.00083
Yb2 0.00001 0.00005 -0.00139
Yb3 -0.00013 0.00012 0.00023
Yb4 -0.00006 -0.00005 -0.00086
Yb5 0.00011 -0.00008 0.00238
Yb6 0.00000 -0.00001 -0.00179
Yb7 -0.00011 -0.00065 0.07620
Yb8 0.00001 0.00025 -0.01813
Au1 0.00018 -0.00015 0.00015
Au2 -0.00017 0.00009 0.00006
Au3 -0.00015 0.00012 0.00004
Au4 0.00007 -0.00003 -0.00006
Au5 -0.00019 0.00046 -0.00087
Au6 0.00005 0.00029 -0.00082
Au7 0.00013 -0.00009 0.00067
Au8 -0.00024 0.00017 0.00023
Au9 -0.00043 -0.00011 -0.00085
Au10 -0.00018 -0.00028 -0.00039
Au11 -0.00050 0.00026 -0.00060
Au12 -0.00024 0.00008 -0.00064
Au13 0.00022 -0.00014 -0.00012
Au14 -0.00013 0.00008 -0.00010
Au15 0.00011 -0.00008 0.00124
Au16 0.00036 -0.00025 0.00100
Au17 0.00009 -0.00009 0.00008
Au18 0.00030 -0.00024 0.00032
Au19 0.00020 -0.00003 -0.01109
Au20 -0.00014 0.00018 -0.01097
Au21 0.00000 0.00031 -0.01411
Au22 0.00020 0.00017 -0.01425
Au23 -0.00012 0.00006 -0.00036
Au24 0.00009 -0.00009 -0.00038

Yb8 moved by 0.01500 0.00000 0.00002; energy -452509.923447
Rb1 0.00023 -0.00130 0.00095
Rb2 0.00024 0.00069 0.00017
Rb3 0.00080 -0.00046 0.00075
Rb4 0.00043 0.00098 0.00111
Rb5 -0.00017 -0.00045 0.00013
Rb6 -0.00053 0.00045 -0.00147
Rb7 -0.00018 -0.00013 -0.00008
Rb8 -0.00047 -0.00010 0.00015
Yb1 0.00000 -0.00005 0.00086
Yb2 0.00001 0.00005 -0.00140
Yb3 -0.00013 0.00012 0.00023
Yb4 -0.00005 -0.00005 -0.00086
Yb5 0.00010 -0.00008 0.00239
Yb6 0.00000 -0.00001 -0.00176
Yb7 -0.00155 -0.00008 -0.00179
Yb8 -0.06298 0.00011 0.00200
Au1 0.00018 -0.00015 0.00018
Au2 -0.00017 0.00009 0.00008
Au3 -0.00015 0.00012 0.00005
Au4 0.00007 -0.00003 -0.00005
Au5 -0.00019 0.00046 -0.00088
Au6 0.00005 0.00029 -0.00083
Au7 0.00013 -0.00009 0.00067
Au8 -0.00024 0.00017 0.00023
Au9 -0.00043 -0.00011 -0.00086
Au10 -0.00018 -0.00028 -0.00039
Au11 -0.00050 0.00026 -0.00062
Au12 -0.00024 0.00008 -0.00065
Au13 0.00022 -0.00014 -0.00017
Au14 -0.00013 0.00008 -0.00016
Au15 0.00011 -0.00008 0.00120
Au16 0.00036 -0.00025 0.00096
Au17 0.00009 -0.00009 -0.00010
Au18 0.00031 -0.00024 0.00013
Au19 0.01006 -0.00030 0.00011
Au20 0.00973 0.00028 0.00022
Au21 0.00013 0.00021 0.00015
Au22 0.00034 0.00007 0.00001
Au23 0.02225 0.00042 -0.00029
Au24 0.02246 -0.00047 -0.00033

Yb8 moved by -0.01500 0.00000 -0.00002; energy -452509.923448
Rb1 0.00023 -0.00130 0.00094
Rb2 0.00024 0.00069 0.00016
Rb3 0.00080 -0.00046 0.00075
Rb4 0.00043 0.00098 0.00110
Rb5 -0.00017 -0.00045 0.00012
Rb6 -0.00053 0.00045 -0.00147
Rb7 0.00061 -0.00013 -0.00009
Rb8 -0.00062 -0.00010 0.00017
Yb1 0.00000 -0.00005 0.00086
Yb2 0.00000 0.00005 -0.00140
Yb3 -0.00013 0.00012 0.00022
Yb4 -0.00006 -0.00005 -0.00086
Yb5 0.00011 -0.00008 0.00239
Yb6 0.00000 -0.00001 -0.00176
Yb7 0.00165 -0.00008 -0.00179
Yb8 0.06295 0.00007 0.00216
Au1 0.00018 -0.00015 0.00017
Au2 -0.00017 0.00009 0.00008
Au3 -0.00015 0.00012 0.00005
Au4 0.00007 -0.00003 -0.00005
Au5 -0.00019 0.00046 -0.00088
Au6 0.00005 0.00029 -0.00083
Au7 0.00013 -0.00009 0.00068
Au8 -0.00024 0.00017 0.00024
Au9 -0.00043 -0.00011 -0.00085
Au10 -0.00019 -0.00028 -0.00039
Au11 -0.00050 0.00026 -0.00062
Au12 -0.00024 0.00008 -0.00065
Au13 0.00022 -0.00014 -0.00017
Au14 -0.00013 0.00008 -0.00016
Au15 0.00011 -0.00008 0.00120
Au16 0.00036 -0.00025 0.00096
Au17 0.00008 -0.00009 -0.00011
Au18 0.00030 -0.00024 0.00013
Au19 -0.00971 -0.00029 0.00006
Au20 -0.01005 0.00028 0.00019
Au21 -0.00022 0.00021 0.00014
Au22 -0.00001 0.00007 0.00000
Au23 -0.02250 0.00044 -0.00035
Au24 -0.02229 -0.00046 -0.00037

Yb8 moved by -0.00750 0.01299 0.00009; energy -452509.923448
Rb1 0.00023 -0.00130 0.00095
Rb2 0.00024 0.00069 0.00016
Rb3 0.00080 -0.00046 0.00074
Rb4 0.00043 0.00098 0.00109
Rb5 -0.00017 -0.00045 0.00012
Rb6 -0.00053 0.00045 -0.00147
Rb7 0.00041 -0.00048 -0.00009
Rb8 -0.00058 -0.00004 0.00018
Yb1 0.00000 -0.00005 0.00085
Yb2 0.00001 0.00005 -0.00140
Yb3 -0.00013 0.00012 0.00022
Yb4 -0.00006 -0.00005 -0.00086
Yb5 0.00011 -0.00008 0.00239
Yb6 0.00000 -0.00001 -0.00176
Yb7 0.00085 -0.00147 -0.00180
Yb8 0.03147 -0.05444 0.00169
Au1 0.00018 -0.00015 0.00017
Au2 -0.00017 0.00009 0.00008
Au3 -0.00015 0.00012 0.00004
Au4 0.00007 -0.00003 -0.00006
Au5 -0.00019 0.00046 -0.00088
Au6 0.00005 0.00029 -0.00083
Au7 0.00013 -0.00009 0.00069
Au8 -0.00024 0.00017 0.00025
Au9 -0.00043 -0.00011 -0.00085
Au10 -0.00019 -0.00028 -0.00038
Au11 -0.00050 0.00026 -0.00060
Au12 -0.00024 0.00008 -0.00064
Au13 0.00022 -0.00014 -0.00017
Au14 -0.00013 0.00008 -0.00016
Au15 0.00011 -0.00008 0.00120
Au16 0.00036 -0.00025 0.00095
Au17 0.00008 -0.00009 -0.00011
Au18 0.00030 -0.00024 0.00012
Au19 -0.00461 0.00854 0.00014
Au20 -0.00526 0.00857 0.00026
Au21 -0.00013 0.00037 0.00013
Au22 0.00008 0.00022 -0.00001
Au23 -0.01164 0.01925 -0.00019
Au24 -0.01078 0.01947 -0.00020

Yb8 moved by 0.00750 -0.01299 -0.00009; energy -452509.923446
Rb1 0.00023 -0.00130 0.00096
Rb2 0.00024 0.00069 0.00018
Rb3 0.00080 -0.00046 0.00075
Rb4 0.00043 0.00098 0.00111
Rb5 -0.00017 -0.00045 0.00014
Rb6 -0.00053 0.00045 -0.00149
Rb7 0.00002 0.00021 -0.00006
Rb8 -0.00051 -0.00016 0.00015
Yb1 0.00000 -0.00005 0.00085
Yb2 0.00001 0.00005 -0.00140
Yb3 -0.00013 0.00012 0.00022
Yb4 -0.00005 -0.00005 -0.00086
Yb5 0.00011 -0.00008 0.00239
Yb6 0.00000 -0.00001 -0.00176
Yb7 -0.00075 0.00131 -0.00178
Yb8 -0.03150 0.05462 0.00247
Au1 0.00018 -0.00015 0.00018
Au2 -0.00017 0.00009 0.00009
Au3 -0.00015 0.00012 0.00004
Au4 0.00007 -0.00003 -0.00006
Au5 -0.00019 0.00046 -0.00089
Au6 0.00005 0.00029 -0.00084
Au7 0.00013 -0.00009 0.00068
Au8 -0.00024 0.00017 0.00024
Au9 -0.00043 -0.00011 -0.00086
Au10 -0.00018 -0.00028 -0.00039
Au11 -0.00050 0.00026 -0.00062
Au12 -0.00024 0.00008 -0.00066
Au13 0.00022 -0.00014 -0.00015
Au14 -0.00013 0.00009 -0.00013
Au15 0.00011 -0.00008 0.00122
Au16 0.00036 -0.00025 0.00097
Au17 0.00009 -0.00009 -0.00010
Au18 0.00031 -0.00024 0.00014
Au19 0.00528 -0.00859 0.00003
Au20 0.00463 -0.00856 0.00014
Au21 0.00004 0.00006 0.00015
Au22 0.00025 -0.00008 0.00001
Au23 0.01074 -0.01951 -0.00047
Au24 0.01160 -0.01928 -0.00050

Yb8 moved by -0.00003 -0.00011 0.01500; energy -452509.923428
Rb1 0.00023 -0.00130 0.00098
Rb2 0.00024 0.00069 0.00018
Rb3 0.00080 -0.00046 0.00073
Rb4 0.00043 0.00098 0.00111
Rb5 -0.00017 -0.00045 0.00014
Rb6 -0.00053 0.00045 -0.00149
Rb7 0.00021 -0.00019 0.00722
Rb8 -0.00055 -0.00010 0.00025
Yb1 0.00000 -0.00005 0.00088
Yb2 0.00001 0.00005 -0.00139
Yb3 -0.00013 0.00012 0.00023
Yb4 -0.00006 -0.00005 -0.00086
Yb5 0.00011 -0.00008 0.00238
Yb6 0.00000 -0.00001 -0.00174
Yb7 0.00003 -0.00024 0.01813
Yb8 0.00014 0.00066 -0.07620
Au1 0.00018 -0.00015 0.00014
Au2 -0.00017 0.00009 0.00004
Au3 -0.00015 0.00012 -0.00015
Au4 0.00007 -0.00003 -0.00025
Au5 -0.00019 0.00046 -0.00091
Au6 0.00005 0.00029 -0.00086
Au7 0.00013 -0.00009 0.00068
Au8 -0.00024 0.00017 0.00024
Au9 -0.00043 -0.00011 -0.00086
Au10 -0.00018 -0.00028 -0.00040
Au11 -0.00050 0.00026 -0.00060
Au12 -0.00024 0.00008 -0.00064
Au13 0.00022 -0.00014 -0.00014
Au14 -0.00013 0.00008 -0.00013
Au15 0.00011 -0.00008 0.00121
Au16 0.00036 -0.00025 0.00096
Au17 0.00009 -0.00009 -0.00011
Au18 0.00030 -0.00024 0.00012
Au19 0.00016 -0.00019 0.01077
Au20 -0.00018 0.00002 0.01089
Au21 -0.00005 0.00021 0.00054
Au22 0.00017 0.00007 0.00040
Au23 -0.00016 -0.00004 0.01431
Au24 0.00004 -0.00019 0.01428

Yb8 moved by 0.00003 0.00011 -0.01500; energy -452509.923250
Rb1 0.00023 -0.00130 0.00094
Rb2 0.00024 0.00069 0.00017
Rb3 0.00080 -0.00046 0.00075
Rb4 0.00043 0.00098 0.00110
Rb5 -0.00017 -0.00045 0.00013
Rb6 -0.00053 0.00045 -0.00148
Rb7 0.00022 -0.00007 -0.00753
Rb8 -0.00055 -0.00010 0.00006
Yb1 0.00000 -0.00005 0.00083
Yb2 0.00001 0.00005 -0.00142
Yb3 -0.00013 0.00012 0.00022
Yb4 -0.00006 -0.00005 -0.00086
Yb5 0.00011 -0.00008 0.00241
Yb6 0.00000 -0.00001 -0.00179
Yb7 0.00007 0.00007 -0.02121
Yb8 -0.00017 -0.00047 0.07925
Au1 0.00018 -0.00015 0.00021
Au2 -0.00017 0.00009 0.00012
Au3 -0.00015 0.00012 0.00023
Au4 0.00007 -0.00003 0.00013
Au5 -0.00019 0.00046 -0.00087
Au6 0.00005 0.00029 -0.00082
Au7 0.00013 -0.00009 0.00068
Au8 -0.00024 0.00017 0.00024
Au9 -0.00043 -0.00011 -0.00085
Au10 -0.00018 -0.00028 -0.00038
Au11 -0.00050 0.00026 -0.00062
Au12 -0.00024 0.00008 -0.00065
Au13 0.00022 -0.00014 -0.00016
Au14 -0.00013 0.00008 -0.00015
Au15 0.00011 -0.00008 0.00122
Au16 0.00036 -0.00025 0.00097
Au17 0.00009 -0.00009 -0.00007
Au18 0.00030 -0.00024 0.00016
Au19 0.00019 -0.00003 -0.01080
Au20 -0.00013 0.00018 -0.01069
Au21 -0.00005 0.00022 -0.00022
Au22 0.00017 0.00007 -0.00035
Au23 -0.00009 0.00015 -0.01440
Au24 0.00013 0.00000 -0.01443

Au1 moved by 0.01500 0.00000 0.00002; energy -452509.923080
Rb1 0.00019 -0.00130 0.00093
Rb2 0.00024 0.00069 0.00015
Rb3 0.00080 -0.00046 0.00075
Rb4 0.00043 0.00098 0.00109
Rb5 -0.00017 -0.00045 0.00011
Rb6 -0.00053 0.00045 -0.00148
Rb7 0.00019 -0.00013 -0.00006
Rb8 -0.00055 -0.00010 0.00017
Yb1 0.00978 0.00012 0.00118
Yb2 0.01121 0.00023 -0.00171
Yb3 -0.00013 0.00012 0.00022
Yb4 -0.00006 -0.00005 -0.00086
Yb5 0.00011 -0.00008 0.00239
Yb6 0.00000 -0.00001 -0.00176
Yb7 0.00005 -0.00008 -0.00174
Yb8 -0.00002 0.00009 0.00174
Au1 -0.11216 0.00214 0.00007
Au2 0.08874 -0.00254 0.00015
Au3 0.00193 0.00010 0.00004
Au4 -0.00090 -0.00002 -0.00006
Au5 0.00191 0.00044 -0.00089
Au6 -0.00063 0.00030 -0.00084
Au7 0.00012 -0.00009 0.00070
Au8 -0.00024 0.00017 0.00026
Au9 -0.00044 -0.00011 -0.00084
Au10 -0.00018 -0.00028 -0.00037
Au11 -0.00050 0.00026 -0.00062
Au12 -0.00024 0.00008 -0.00065
Au13 0.00022 -0.00014 -0.00017
Au14 -0.00013 0.00008 -0.00015
Au15 0.00011 -0.00008 0.00121
Au16 0.00036 -0.00025 0.00096
Au17 0.00008 -0.00009 -0.00011
Au18 0.00031 -0.00024 0.00013
Au19 0.00018 -0.00011 -0.00017
Au20 -0.00016 0.00010 -0.00005
Au21 -0.00006 0.00021 0.00013
Au22 0.00017 0.00007 -0.00001
Au23 -0.00014 0.00005 0.00005
Au24 0.00010 -0.00009 0.00003

Au1 moved by -0.01500 0.00000 -0.00002; energy -452509.923074
Rb1 0.00027 -0.00130 0.00095
Rb2 0.00024 0.00069 0.00018
Rb3 0.00080 -0.00046 0.00074
Rb4 0.00043 0.00098 0.00112
Rb5 -0.00017 -0.00045 0.00014
Rb6 -0.00053 0.00045 -0.00148
Rb7 0.00024 -0.00013 -0.00009
Rb8 -0.00055 -0.00010 0.00015
Yb1 -0.00977 0.00012 0.00116
Yb2 -0.01120 0.00024 -0.00175
Yb3 -0.00013 0.00012 0.00022
Yb4 -0.00006 -0.00005 -0.00086
Yb5 0.00011 -0.00008 0.00239
Yb6 0.00000 -0.00001 -0.00176
Yb7 0.00005 -0.00008 -0.00174
Yb8 -0.00001 0.00009 0.00174
Au1 0.11253 0.00214 0.00036
Au2 -0.08908 -0.00255 -0.00004
Au3 -0.00223 0.00010 0.00005
Au4 0.00104 -0.00002 -0.00004
Au5 -0.00230 0.00044 -0.00090
Au6 0.00073 0.00030 -0.00084
Au7 0.00013 -0.00009 0.00067
Au8 -0.00024 0.00017 0.00023
Au9 -0.00043 -0.00011 -0.00087
Au10 -0.00019 -0.00028 -0.00040
Au11 -0.00050 0.00026 -0.00061
Au12 -0.00024 0.00008 -0.00064
Au13 0.00022 -0.00014 -0.00016
Au14 -0.00013 0.00008 -0.00015
Au15 0.00011 -0.00008 0.00120
Au16 0.00036 -0.00025 0.00095
Au17 0.00009 -0.00009 -0.00009
Au18 0.00030 -0.00024 0.00014
Au19 0.00017 -0.00011 -0.00015
Au20 -0.00015 0.00010 -0.00004
Au21 -0.00004 0.00021 0.00014
Au22 0.00016 0.00007 0.00000
Au23 -0.00011 0.00005 0.00007
Au24 0.00007 -0.00009 0.00005

Au1 moved by -0.00750 0.01299 0.00009; energy -452509.923075
Rb1 0.00025 -0.00133 0.00093
Rb2 0.00024 0.00069 0.00016
Rb3 0.00080 -0.00046 0.00076
Rb4 0.00043 0.00098 0.00109
Rb5 -0.00017 -0.00046 0.00012
Rb6 -0.00053 0.00045 -0.00147
Rb7 0.00023 -0.00016 -0.00006
Rb8 -0.00055 -0.00010 0.00016
Yb1 -0.00502 0.00834 0.00123
Yb2 -0.00576 0.00966 -0.00167
Yb3 -0.00013 0.00012 0.00022
Yb4 -0.00006 -0.00005 -0.00086
Yb5 0.00011 -0.00008 0.00239
Yb6 0.00000 -0.00001 -0.00176
Yb7 0.00005 -0.00008 -0.00174
Yb8 -0.00001 0.00009 0.00174
Au1 0.05435 -0.09860 -0.00051
Au2 -0.04231 0.07841 0.00064
Au3 -0.00117 0.00193 0.00005
Au4 0.00054 -0.00088 -0.00006
Au5 -0.00123 0.00229 -0.00088
Au6 0.00038 -0.00031 -0.00084
Au7 0.00013 -0.00009 0.00068
Au8 -0.00024 0.00018 0.00024
Au9 -0.00043 -0.00011 -0.00085
Au10 -0.00019 -0.00027 -0.00038
Au11 -0.00050 0.00026 -0.00062
Au12 -0.00024 0.00008 -0.00066
Au13 0.00022 -0.00014 -0.00015
Au14 -0.00013 0.00008 -0.00013
Au15 0.00011 -0.00008 0.00121
Au16 0.00036 -0.00025 0.00096
Au17 0.00009 -0.00009 -0.00010
Au18 0.00030 -0.00024 0.00013
Au19 0.00017 -0.00010 -0.00016
Au20 -0.00015 0.00009 -0.00005
Au21 -0.00004 0.00021 0.00014
Au22 0.00016 0.00008 0.00000
Au23 -0.00012 0.00004 0.00005
Au24 0.00008 -0.00008 0.00002

Au1 moved by 0.00750 -0.01299 -0.00009; energy -452509.923081
Rb1 0.00021 -0.00126 0.00093
Rb2 0.00024 0.00069 0.00015
Rb3 0.00080 -0.00046 0.00074
Rb4 0.00043 0.00098 0.00109
Rb5 -0.00017 -0.00045 0.00011
Rb6 -0.00053 0.00045 -0.00149
Rb7 0.00020 -0.00011 -0.00004
Rb8 -0.00055 -0.00010 0.00017
Yb1 0.00474 -0.00860 0.00110
Yb2 0.00545 -0.00974 -0.00180
Yb3 -0.00013 0.00012 0.00022
Yb4 -0.00006 -0.00005 -0.00086
Yb5 0.00011 -0.00008 0.00239
Yb6 0.00000 -0.00001 -0.00176
Yb7 0.00005 -0.00008 -0.00174
Yb8 -0.00002 0.00009 0.00174
Au1 -0.05795 0.09602 0.00088
Au2 0.04654 -0.07560 -0.00046
Au3 0.00091 -0.00167 0.00001
Au4 -0.00043 0.00081 -0.00006
Au5 0.00087 -0.00136 -0.00091
Au6 -0.00030 0.00087 -0.00084
Au7 0.00013 -0.00008 0.00068
Au8 -0.00024 0.00017 0.00024
Au9 -0.00043 -0.00010 -0.00084
Au10 -0.00018 -0.00028 -0.00038
Au11 -0.00050 0.00026 -0.00061
Au12 -0.00024 0.00008 -0.00065
Au13 0.00022 -0.00014 -0.00016
Au14 -0.00013 0.00008 -0.00015
Au15 0.00011 -0.00008 0.00122
Au16 0.00036 -0.00025 0.00097
Au17 0.00008 -0.00009 -0.00011
Au18 0.00031 -0.00024 0.00012
Au19 0.00018 -0.00012 -0.00017
Au20 -0.00016 0.00011 -0.00005
Au21 -0.00005 0.00022 0.00013
Au22 0.00017 0.00006 -0.00001
Au23 -0.00013 0.00007 0.00003
Au24 0.00009 -0.00010 0.00001

Au1 moved by -0.00003 -0.00011 0.01500; energy -452509.923703
Rb1 0.00023 -0.00130 0.00099
Rb2 0.00024 0.00069 0.00022
Rb3 0.00080 -0.00046 0.00075
Rb4 0.00043 0.00098 0.00113
Rb5 -0.00017 -0.00045 0.00011
Rb6 -0.00053 0.00045 -0.00146
Rb7 0.00021 -0.00013 -0.00007
Rb8 -0.00055 -0.00010 0.00014
Yb1 -0.00002 -0.00012 0.01134
Yb2 -0.00001 -0.00004 0.00975
Yb3 -0.00013 0.00012 0.00023
Yb4 -0.00006 -0.00005 -0.00086
Yb5 0.00011 -0.00008 0.00239
Yb6 0.00000 -0.00001 -0.00176
Yb7 0.00005 -0.00008 -0.00173
Yb8 -0.00002 0.00009 0.00170
Au1 0.00033 0.00001 -0.02850
Au2 -0.00025 0.00026 -0.01413
Au3 -0.00016 0.00006 0.00810
Au4 0.00007 -0.00005 0.00232
Au5 -0.00021 0.00040 0.00689
Au6 0.00005 0.00027 0.00182
Au7 0.00013 -0.00009 0.00067
Au8 -0.00024 0.00017 0.00022
Au9 -0.00043 -0.00011 -0.00088
Au10 -0.00018 -0.00028 -0.00041
Au11 -0.00050 0.00026 -0.00062
Au12 -0.00024 0.00008 -0.00065
Au13 0.00022 -0.00014 -0.00016
Au14 -0.00013 0.00008 -0.00015
Au15 0.00011 -0.00008 0.00120
Au16 0.00036 -0.00025 0.00095
Au17 0.00009 -0.00009 -0.00009
Au18 0.00030 -0.00024 0.00015
Au19 0.00018 -0.00011 -0.00012
Au20 -0.00016 0.00010 0.00003
Au21 -0.00005 0.00021 0.00015
Au22 0.00017 0.00007 0.00003
Au23 -0.00013 0.00005 0.00022
Au24 0.00009 -0.00009 0.00010

Au1 moved by 0.00003 0.00011 -0.01500; energy -452509.923703
Rb1 0.00023 -0.00130 0.00090
Rb2 0.00024 0.00069 0.00012
Rb3 0.00080 -0.00046 0.00077
Rb4 0.00043 0.00098 0.00107
Rb5 -0.00017 -0.00045 0.00014
Rb6 -0.00053 0.00045 -0.00149
Rb7 0.00021 -0.00013 -0.00008
Rb8 -0.00055 -0.00010 0.00016
Yb1 0.00003 0.00003 -0.00935
Yb2 0.00002 0.00013 -0.01282
Yb3 -0.00013 0.00012 0.00022
Yb4 -0.00006 -0.00005 -0.00086
Yb5 0.00011 -0.00008 0.00239
Yb6 0.00000 -0.00001 -0.00176
Yb7 0.00005 -0.00008 -0.00175
Yb8 -0.00002 0.00009 0.00178
Au1 0.00003 -0.00030 0.02889
Au2 -0.00009 -0.00008 0.01429
Au3 -0.00014 0.00018 -0.00795
Au4 0.00007 -0.00002 -0.00188
Au5 -0.00018 0.00052 -0.00871
Au6 0.00006 0.00031 -0.00410
Au7 0.00013 -0.00009 0.00068
Au8 -0.00024 0.00017 0.00025
Au9 -0.00043 -0.00011 -0.00083
Au10 -0.00018 -0.00028 -0.00037
Au11 -0.00050 0.00026 -0.00063
Au12 -0.00024 0.00008 -0.00066
Au13 0.00022 -0.00014 -0.00015
Au14 -0.00013 0.00008 -0.00013
Au15 0.00011 -0.00008 0.00121
Au16 0.00036 -0.00025 0.00096
Au17 0.00009 -0.00009 -0.00010
Au18 0.00030 -0.00024 0.00014
Au19 0.00018 -0.00011 -0.00019
Au20 -0.00016 0.00010 -0.00011
Au21 -0.00005 0.00021 0.00014
Au22 0.00017 0.00007 -0.00002
Au23 -0.00013 0.00005 -0.00009
Au24 0.00009 -0.00009 -0.00003

Au2 moved by 0.01500 0.00000 0.00002; energy -452509.923075
Rb1 0.00019 -0.00130 0.00095
Rb2 0.00024 0.00069 0.00017
Rb3 0.00080 -0.00046 0.00073
Rb4 0.00043 0.00098 0.00110
Rb5 -0.00017 -0.00045 0.00012
Rb6 -0.00053 0.00045 -0.00150
Rb7 0.00019 -0.00013 -0.00005
Rb8 -0.00055 -0.00010 0.00015
Yb1 0.00980 -0.00022 0.00118
Yb2 0.01118 -0.00014 -0.00172
Yb3 -0.00013 0.00012 0.00022
Yb4 -0.00006 -0.00005 -0.00086
Yb5 0.00011 -0.00008 0.00239
Yb6 0.00000 -0.00001 -0.00176
Yb7 0.00005 -0.00008 -0.00174
Yb8 -0.00002 0.00009 0.00174
Au1 0.08909 0.00249 0.00030
Au2 -0.11252 -0.00220 -0.00005
Au3 -0.00112 0.00011 0.00003
Au4 0.00215 -0.00002 -0.00008
Au5 -0.00085 0.00044 -0.00090
Au6 0.00216 0.00031 -0.00084
Au7 0.00013 -0.00009 0.00067
Au8 -0.00024 0.00017 0.00023
Au9 -0.00043 -0.00011 -0.00085
Au10 -0.00019 -0.00028 -0.00038
Au11 -0.00050 0.00026 -0.00060
Au12 -0.00024 0.00008 -0.00063
Au13 0.00022 -0.00014 -0.00016
Au14 -0.00013 0.00008 -0.00014
Au15 0.00011 -0.00008 0.00122
Au16 0.00036 -0.00025 0.00097
Au17 0.00009 -0.00009 -0.00010
Au18 0.00030 -0.00024 0.00014
Au19 0.00017 -0.00011 -0.00016
Au20 -0.00015 0.00010 -0.00005
Au21 -0.00004 0.00021 0.00014
Au22 0.00016 0.00007 0.00000
Au23 -0.00011 0.00005 0.00004
Au24 0.00007 -0.00009 0.00002

Au2 moved by -0.01500 0.00000 -0.00002; energy -452509.923080
Rb1 0.00027 -0.00130 0.00095
Rb2 0.00024 0.00069 0.00017
Rb3 0.00080 -0.00046 0.00074
Rb4 0.00043 0.00098 0.00110
Rb5 -0.00017 -0.00045 0.00012
Rb6 -0.00053 0.00045 -0.00147
Rb7 0.00024 -0.00013 -0.00007
Rb8 -0.00055 -0.00010 0.00014
Yb1 -0.00979 -0.00021 0.00114
Yb2 -0.01116 -0.00013 -0.00175
Yb3 -0.00013 0.00012 0.00022
Yb4 -0.00006 -0.00005 -0.00086
Yb5 0.00011 -0.00008 0.00239
Yb6 0.00000 -0.00001 -0.00176
Yb7 0.00005 -0.00008 -0.00174
Yb8 -0.00001 0.00009 0.00174
Au1 -0.08873 0.00249 0.00011
Au2 0.11218 -0.00220 0.00024
Au3 0.00083 0.00011 0.00005
Au4 -0.00201 -0.00001 -0.00006
Au5 0.00046 0.00044 -0.00090
Au6 -0.00205 0.00031 -0.00085
Au7 0.00012 -0.00009 0.00068
Au8 -0.00024 0.00017 0.00024
Au9 -0.00044 -0.00011 -0.00085
Au10 -0.00018 -0.00028 -0.00038
Au11 -0.00050 0.00026 -0.00061
Au12 -0.00024 0.00008 -0.00065
Au13 0.00022 -0.00014 -0.00017
Au14 -0.00013 0.00008 -0.00016
Au15 0.00011 -0.00008 0.00121
Au16 0.00036 -0.00025 0.00096
Au17 0.00008 -0.00009 -0.00010
Au18 0.00031 -0.00024 0.00014
Au19 0.00018 -0.00011 -0.00015
Au20 -0.00017 0.00010 -0.00004
Au21 -0.00006 0.00021 0.00015
Au22 0.00017 0.00007 0.00001
Au23 -0.00014 0.00005 0.00006
Au24 0.00010 -0.00009 0.00003

Au2 moved by -0.00750 0.01299 0.00009; energy -452509.923080
Rb1 0.00025 -0.00133 0.00094
Rb2 0.00024 0.00069 0.00017
Rb3 0.00080 -0.00046 0.00075
Rb4 0.00043 0.00098 0.00112
Rb5 -0.00017 -0.00045 0.00013
Rb6 -0.00053 0.00045 -0.00147
Rb7 0.00023 -0.00016 -0.00009
Rb8 -0.00055 -0.00010 0.00016
Yb1 -0.00476 0.00852 0.00122
Yb2 -0.00542 0.00982 -0.00166
Yb3 -0.00013 0.00012 0.00022
Yb4 -0.00006 -0.00005 -0.00086
Yb5 0.00011 -0.00008 0.00239
Yb6 0.00000 -0.00001 -0.00176
Yb7 0.00005 -0.00008 -0.00174
Yb8 -0.00001 0.00009 0.00174
Au1 -0.04653 0.07554 0.00073
Au2 0.05796 -0.09608 -0.00056
Au3 0.00035 -0.00072 0.00006
Au4 -0.00098 0.00176 -0.00003
Au5 0.00015 -0.00010 -0.00089
Au6 -0.00101 0.00210 -0.00083
Au7 0.00013 -0.00008 0.00067
Au8 -0.00024 0.00017 0.00023
Au9 -0.00043 -0.00010 -0.00087
Au10 -0.00018 -0.00028 -0.00040
Au11 -0.00050 0.00026 -0.00061
Au12 -0.00024 0.00008 -0.00065
Au13 0.00022 -0.00014 -0.00014
Au14 -0.00013 0.00008 -0.00013
Au15 0.00011 -0.00008 0.00121
Au16 0.00036 -0.00025 0.00096
Au17 0.00008 -0.00009 -0.00010
Au18 0.00030 -0.00024 0.00013
Au19 0.00018 -0.00012 -0.00016
Au20 -0.00016 0.00011 -0.00004
Au21 -0.00005 0.00022 0.00014
Au22 0.00017 0.00006 0.00000
Au23 -0.00013 0.00007 0.00007
Au24 0.00009 -0.00011 0.00004

Au2 moved by 0.00750 -0.01299 -0.00009; energy -452509.923075
Rb1 0.00021 -0.00126 0.00094
Rb2 0.00024 0.00069 0.00016
Rb3 0.00080 -0.00046 0.00076
Rb4 0.00043 0.00098 0.00109
Rb5 -0.00017 -0.00046 0.00012
Rb6 -0.00053 0.00045 -0.00148
Rb7 0.00020 -0.00011 -0.00007
Rb8 -0.00055 -0.00010 0.00015
Yb1 0.00505 -0.00845 0.00111
Yb2 0.00575 -0.00953 -0.00180
Yb3 -0.00013 0.00012 0.00023
Yb4 -0.00006 -0.00005 -0.00086
Yb5 0.00011 -0.00008 0.00239
Yb6 0.00000 -0.00001 -0.00176
Yb7 0.00005 -0.00008 -0.00174
Yb8 -0.00002 0.00009 0.00175
Au1 0.04233 -0.07847 -0.00039
Au2 -0.05434 0.09854 0.00081
Au3 -0.00062 0.00097 0.00005
Au4 0.00109 -0.00184 -0.00007
Au5 -0.00051 0.00104 -0.00090
Au6 0.00109 -0.00154 -0.00086
Au7 0.00013 -0.00009 0.00068
Au8 -0.00024 0.00018 0.00024
Au9 -0.00043 -0.00011 -0.00084
Au10 -0.00019 -0.00027 -0.00037
Au11 -0.00050 0.00026 -0.00063
Au12 -0.00024 0.00008 -0.00067
Au13 0.00022 -0.00014 -0.00018
Au14 -0.00013 0.00008 -0.00016
Au15 0.00011 -0.00008 0.00121
Au16 0.00036 -0.00025 0.00096
Au17 0.00009 -0.00009 -0.00010
Au18 0.00030 -0.00024 0.00014
Au19 0.00017 -0.00010 -0.00016
Au20 -0.00015 0.00009 -0.00005
Au21 -0.00004 0.00021 0.00014
Au22 0.00016 0.00008 0.00000
Au23 -0.00012 0.00004 0.00006
Au24 0.00008 -0.00008 0.00004

Au2 moved by -0.00003 -0.00011 0.01500; energy -452509.923703
Rb1 0.00023 -0.00130 0.00098
Rb2 0.00024 0.00069 0.00022
Rb3 0.00080 -0.00046 0.00074
Rb4 0.00043 0.00098 0.00112
Rb5 -0.00017 -0.00045 0.00011
Rb6 -0.00053 0.00045 -0.00148
Rb7 0.00021 -0.00013 -0.00008
Rb8 -0.00055 -0.00010 0.00016
Yb1 -0.00001 -0.00012 0.01138
Yb2 -0.00002 -0.00003 0.00974
Yb3 -0.00013 0.00012 0.00023
Yb4 -0.00006 -0.00005 -0.00086
Yb5 0.00011 -0.00008 0.00239
Yb6 0.00000 -0.00001 -0.00176
Yb7 0.00005 -0.00008 -0.00173
Yb8 -0.00002 0.00009 0.00171
Au1 0.00010 0.00003 -0.01403
Au2 -0.00002 0.00024 -0.02844
Au3 -0.00015 0.00010 0.00244
Au4 0.00006 -0.00009 0.00801
Au5 -0.00020 0.00044 0.00159
Au6 0.00004 0.00023 0.00693
Au7 0.00013 -0.00009 0.00066
Au8 -0.00024 0.00017 0.00023
Au9 -0.00043 -0.00011 -0.00087
Au10 -0.00018 -0.00028 -0.00041
Au11 -0.00050 0.00026 -0.00061
Au12 -0.00024 0.00008 -0.00065
Au13 0.00022 -0.00014 -0.00018
Au14 -0.00013 0.00008 -0.00016
Au15 0.00011 -0.00008 0.00121
Au16 0.00036 -0.00025 0.00096
Au17 0.00009 -0.00009 -0.00011
Au18 0.00030 -0.00024 0.00012
Au19 0.00018 -0.00011 -0.00009
Au20 -0.00016 0.00010 -0.00001
Au21 -0.00005 0.00021 0.00016
Au22 0.00017 0.00007 0.00001
Au23 -0.00013 0.00005 0.00013
Au24 0.00009 -0.00009 0.00019

Au2 moved by 0.00003 0.00011 -0.01500; energy -452509.923704
Rb1 0.00023 -0.00130 0.00091
Rb2 0.00024 0.00069 0.00012
Rb3 0.00080 -0.00046 0.00072
Rb4 0.00043 0.00098 0.00109
Rb5 -0.00017 -0.00045 0.00015
Rb6 -0.00053 0.00045 -0.00151
Rb7 0.00021 -0.00013 -0.00006
Rb8 -0.00055 -0.00010 0.00017
Yb1 0.00002 0.00003 -0.00939
Yb2 0.00003 0.00013 -0.01281
Yb3 -0.00013 0.00012 0.00022
Yb4 -0.00006 -0.00005 -0.00086
Yb5 0.00011 -0.00008 0.00239
Yb6 0.00000 -0.00001 -0.00176
Yb7 0.00005 -0.00008 -0.00175
Yb8 -0.00002 0.00009 0.00178
Au1 0.00026 -0.00032 0.01438
Au2 -0.00032 -0.00006 0.02860
Au3 -0.00015 0.00013 -0.00180
Au4 0.00008 0.00003 -0.00807
Au5 -0.00019 0.00048 -0.00397
Au6 0.00006 0.00035 -0.00865
Au7 0.00013 -0.00009 0.00070
Au8 -0.00024 0.00017 0.00025
Au9 -0.00043 -0.00011 -0.00084
Au10 -0.00018 -0.00028 -0.00037
Au11 -0.00050 0.00026 -0.00059
Au12 -0.00024 0.00008 -0.00063
Au13 0.00022 -0.00014 -0.00016
Au14 -0.00013 0.00008 -0.00014
Au15 0.00011 -0.00008 0.00122
Au16 0.00036 -0.00025 0.00098
Au17 0.00009 -0.00009 -0.00010
Au18 0.00030 -0.00024 0.00014
Au19 0.00018 -0.00011 -0.00023
Au20 -0.00016 0.00010 -0.00008
Au21 -0.00005 0.00021 0.00011
Au22 0.00017 0.00007 -0.00002
Au23 -0.00013 0.00005 -0.00001
Au24 0.00009 -0.00009 -0.00012

Au3 moved by 0.01500 0.00000 0.00002; energy -452509.923109
Rb1 0.00023 -0.00130 0.00095
Rb2 0.00024 0.00069 0.00017
Rb3 0.00080 -0.00046 0.00074
Rb4 0.00043 0.00098 0.00109
Rb5 -0.00017 -0.00045 0.00012
Rb6 -0.00053 0.00045 -0.00149
Rb7 0.00353 -0.00018 0.00002
Rb8 -0.00055 -0.00010 0.00017
Yb1 0.02301 -0.00043 0.00043
Yb2 0.00020 0.00005 -0.00139
Yb3 -0.00013 0.00012 0.00022
Yb4 -0.00005 -0.00005 -0.00086
Yb5 0.00010 -0.00008 0.00239
Yb6 0.00000 -0.00001 -0.00176
Yb7 0.00005 -0.00008 -0.00174
Yb8 -0.00001 0.00009 0.00174
Au1 0.00226 -0.00014 0.00015
Au2 -0.00114 0.00008 0.00007
Au3 -0.10786 -0.00197 0.00022
Au4 0.08034 0.00250 0.00009
Au5 -0.00057 0.00046 -0.00090
Au6 0.00018 0.00029 -0.00084
Au7 0.00013 -0.00009 0.00069
Au8 -0.00024 0.00017 0.00025
Au9 -0.00043 -0.00011 -0.00084
Au10 -0.00018 -0.00028 -0.00038
Au11 -0.00050 0.00026 -0.00061
Au12 -0.00024 0.00008 -0.00065
Au13 0.00021 -0.00014 -0.00015
Au14 -0.00013 0.00008 -0.00014
Au15 0.00011 -0.00008 0.00122
Au16 0.00036 -0.00025 0.00098
Au17 0.00009 -0.00009 -0.00012
Au18 0.00030 -0.00024 0.00012
Au19 0.00016 -0.00011 -0.00017
Au20 -0.00015 0.00010 -0.00005
Au21 -0.00003 0.00021 0.00014
Au22 0.00015 0.00007 0.00000
Au23 -0.00013 0.00005 0.00005
Au24 0.00016 -0.00009 0.00003

Au3 moved by -0.01500 0.00000 -0.00002; energy -452509.923112
Rb1 0.00023 -0.00130 0.00095
Rb2 0.00024 0.00069 0.00017
Rb3 0.00080 -0.00046 0.00073
Rb4 0.00043 0.00098 0.00111
Rb5 -0.00017 -0.00045 0.00013
Rb6 -0.00053 0.00045 -0.00148
Rb7 -0.00310 -0.00017 0.00001
Rb8 -0.00055 -0.00010 0.00014
Yb1 -0.02301 -0.00042 0.00038
Yb2 -0.00019 0.00005 -0.00139
Yb3 -0.00013 0.00012 0.00022
Yb4 -0.00006 -0.00005 -0.00086
Yb5 0.00011 -0.00008 0.00239
Yb6 0.00000 -0.00001 -0.00176
Yb7 0.00005 -0.00008 -0.00174
Yb8 -0.00002 0.00009 0.00174
Au1 -0.00190 -0.00014 0.00015
Au2 0.00080 0.00008 0.00008
Au3 0.10756 -0.00199 0.00046
Au4 -0.08020 0.00250 -0.00011
Au5 0.00019 0.00046 -0.00089
Au6 -0.00008 0.00029 -0.00084
Au7 0.00013 -0.00009 0.00069
Au8 -0.00024 0.00017 0.00025
Au9 -0.00043 -0.00011 -0.00086
Au10 -0.00019 -0.00028 -0.00039
Au11 -0.00050 0.00026 -0.00060
Au12 -0.00024 0.00008 -0.00064
Au13 0.00022 -0.00014 -0.00015
Au14 -0.00013 0.00008 -0.00014
Au15 0.00011 -0.00008 0.00121
Au16 0.00036 -0.00025 0.00097
Au17 0.00008 -0.00009 -0.00009
Au18 0.00031 -0.00024 0.00014
Au19 0.00019 -0.00011 -0.00016
Au20 -0.00016 0.00010 -0.00005
Au21 -0.00006 0.00021 0.00015
Au22 0.00018 0.00007 0.00001
Au23 -0.00012 0.00005 0.00005
Au24 0.00002 -0.00009 0.00002

Au3 moved by -0.00750 0.01299 0.00009; energy -452509.923113
Rb1 0.00023 -0.00129 0.00096
Rb2 0.00024 0.00069 0.00017
Rb3 0.00080 -0.00046 0.00073
Rb4 0.00043 0.00098 0.00110
Rb5 -0.00017 -0.00045 0.00013
Rb6 -0.00053 0.00045 -0.00150
Rb7 -0.00141 0.00275 0.00002
Rb8 -0.00055 -0.00010 0.00016
Yb1 -0.01116 0.02008 0.00055
Yb2 -0.00009 0.00022 -0.00139
Yb3 -0.00013 0.00012 0.00022
Yb4 -0.00006 -0.00005 -0.00086
Yb5 0.00011 -0.00008 0.00239
Yb6 0.00000 -0.00001 -0.00176
Yb7 0.00005 -0.00008 -0.00174
Yb8 -0.00002 0.00009 0.00174
Au1 -0.00086 0.00165 0.00016
Au2 0.00032 -0.00075 0.00007
Au3 0.05551 -0.09212 -0.00029
Au4 -0.04224 0.06823 0.00047
Au5 0.00000 0.00013 -0.00090
Au6 -0.00001 0.00040 -0.00084
Au7 0.00013 -0.00009 0.00068
Au8 -0.00024 0.00017 0.00024
Au9 -0.00043 -0.00011 -0.00086
Au10 -0.00019 -0.00028 -0.00039
Au11 -0.00050 0.00026 -0.00060
Au12 -0.00024 0.00007 -0.00064
Au13 0.00022 -0.00014 -0.00017
Au14 -0.00013 0.00009 -0.00015
Au15 0.00011 -0.00008 0.00122
Au16 0.00036 -0.00025 0.00097
Au17 0.00009 -0.00009 -0.00011
Au18 0.00030 -0.00024 0.00013
Au19 0.00018 -0.00012 -0.00016
Au20 -0.00016 0.00011 -0.00004
Au21 -0.00005 0.00023 0.00014
Au22 0.00017 0.00006 0.00000
Au23 -0.00012 0.00005 0.00006
Au24 0.00005 -0.00003 0.00004

Au3 moved by 0.00750 -0.01299 -0.00009; energy -452509.923108
Rb1 0.00023 -0.00130 0.00094
Rb2 0.00024 0.00069 0.00016
Rb3 0.00080 -0.00046 0.00073
Rb4 0.00043 0.00098 0.00108
Rb5 -0.00017 -0.00045 0.00011
Rb6 -0.00053 0.00045 -0.00149
Rb7 0.00191 -0.00298 0.00002
Rb8 -0.00055 -0.00010 0.00016
Yb1 0.01184 -0.01978 0.00026
Yb2 0.00010 -0.00012 -0.00139
Yb3 -0.00013 0.00012 0.00022
Yb4 -0.00005 -0.00005 -0.00086
Yb5 0.00010 -0.00008 0.00239
Yb6 0.00000 -0.00001 -0.00176
Yb7 0.00005 -0.00008 -0.00174
Yb8 -0.00001 0.00009 0.00174
Au1 0.00122 -0.00195 0.00013
Au2 -0.00065 0.00094 0.00007
Au3 -0.05217 0.09446 0.00102
Au4 0.03799 -0.07082 -0.00056
Au5 -0.00038 0.00079 -0.00088
Au6 0.00012 0.00018 -0.00083
Au7 0.00013 -0.00009 0.00069
Au8 -0.00024 0.00017 0.00025
Au9 -0.00043 -0.00011 -0.00085
Au10 -0.00018 -0.00028 -0.00038
Au11 -0.00050 0.00026 -0.00060
Au12 -0.00024 0.00008 -0.00063
Au13 0.00022 -0.00014 -0.00016
Au14 -0.00013 0.00008 -0.00014
Au15 0.00011 -0.00008 0.00121
Au16 0.00036 -0.00025 0.00096
Au17 0.00009 -0.00009 -0.00010
Au18 0.00030 -0.00024 0.00014
Au19 0.00017 -0.00010 -0.00016
Au20 -0.00015 0.00009 -0.00005
Au21 -0.00004 0.00020 0.00014
Au22 0.00016 0.00008 0.00000
Au23 -0.00013 0.00006 0.00004
Au24 0.00012 -0.00015 0.00002

Au3 moved by -0.00003 -0.00011 0.01500; energy -452509.923749
Rb1 0.00023 -0.00130 0.00083
Rb2 0.00024 0.00069 0.00017
Rb3 0.00080 -0.00046 0.00073
Rb4 0.00043 0.00098 0.00112
Rb5 -0.00017 -0.00045 0.00013
Rb6 -0.00053 0.00045 -0.00147
Rb7 0.00021 -0.00018 0.00635
Rb8 -0.00055 -0.00010 0.00013
Yb1 -0.00004 -0.00014 0.01544
Yb2 0.00001 0.00005 -0.00126
Yb3 -0.00013 0.00012 0.00022
Yb4 -0.00006 -0.00005 -0.00086
Yb5 0.00011 -0.00008 0.00239
Yb6 0.00000 -0.00001 -0.00177
Yb7 0.00005 -0.00008 -0.00176
Yb8 -0.00002 0.00009 0.00155
Au1 0.00017 -0.00021 0.00819
Au2 -0.00017 0.00007 0.00191
Au3 -0.00001 0.00022 -0.02240
Au4 -0.00001 0.00009 -0.00855
Au5 -0.00019 0.00047 -0.00280
Au6 0.00005 0.00027 0.00089
Au7 0.00013 -0.00009 0.00068
Au8 -0.00024 0.00017 0.00024
Au9 -0.00043 -0.00011 -0.00086
Au10 -0.00018 -0.00028 -0.00039
Au11 -0.00050 0.00026 -0.00061
Au12 -0.00024 0.00008 -0.00064
Au13 0.00022 -0.00014 -0.00016
Au14 -0.00013 0.00008 -0.00014
Au15 0.00011 -0.00008 0.00121
Au16 0.00036 -0.00025 0.00096
Au17 0.00009 -0.00009 -0.00010
Au18 0.00030 -0.00024 0.00014
Au19 0.00018 -0.00011 0.00000
Au20 -0.00016 0.00010 0.00002
Au21 -0.00005 0.00021 0.00021
Au22 0.00017 0.00007 0.00007
Au23 -0.00013 0.00005 -0.00011
Au24 0.00009 -0.00009 0.00032

Au3 moved by 0.00003 0.00011 -0.01500; energy -452509.923750
Rb1 0.00023 -0.00130 0.00106
Rb2 0.00024 0.00069 0.00016
Rb3 0.00080 -0.00046 0.00077
Rb4 0.00043 0.00098 0.00108
Rb5 -0.00017 -0.00045 0.00011
Rb6 -0.00053 0.00045 -0.00148
Rb7 0.00022 -0.00008 -0.00629
Rb8 -0.00055 -0.00010 0.00016
Yb1 0.00005 0.00005 -0.01384
Yb2 0.00001 0.00005 -0.00152
Yb3 -0.00013 0.00012 0.00023
Yb4 -0.00006 -0.00005 -0.00086
Yb5 0.00011 -0.00008 0.00239
Yb6 0.00000 -0.00001 -0.00176
Yb7 0.00005 -0.00008 -0.00172
Yb8 -0.00002 0.00009 0.00193
Au1 0.00019 -0.00008 -0.00789
Au2 -0.00017 0.00011 -0.00231
Au3 -0.00029 0.00001 0.02281
Au4 0.00015 -0.00015 0.00854
Au5 -0.00020 0.00044 0.00107
Au6 0.00006 0.00030 -0.00254
Au7 0.00013 -0.00009 0.00068
Au8 -0.00024 0.00017 0.00024
Au9 -0.00043 -0.00011 -0.00085
Au10 -0.00018 -0.00028 -0.00038
Au11 -0.00050 0.00026 -0.00062
Au12 -0.00024 0.00008 -0.00066
Au13 0.00022 -0.00014 -0.00016
Au14 -0.00013 0.00008 -0.00015
Au15 0.00011 -0.00008 0.00121
Au16 0.00036 -0.00025 0.00096
Au17 0.00009 -0.00009 -0.00010
Au18 0.00030 -0.00024 0.00014
Au19 0.00018 -0.00011 -0.00032
Au20 -0.00016 0.00010 -0.00011
Au21 -0.00005 0.00021 0.00009
Au22 0.00017 0.00007 -0.00005
Au23 -0.00013 0.00005 0.00020
Au24 0.00009 -0.00009 -0.00026

Au4 moved by 0.01500 0.00000 0.00002; energy -452509.923111
Rb1 0.00023 -0.00130 0.00095
Rb2 0.00024 0.00069 0.00016
Rb3 0.00080 -0.00046 0.00075
Rb4 0.00043 0.00098 0.00110
Rb5 -0.00017 -0.00045 0.00013
Rb6 -0.00053 0.00045 -0.00148
Rb7 0.00352 -0.00009 0.00002
Rb8 -0.00055 -0.00010 0.00016
Yb1 0.02304 0.00033 0.00044
Yb2 0.00020 0.00005 -0.00139
Yb3 -0.00013 0.00012 0.00022
Yb4 -0.00005 -0.00005 -0.00086
Yb5 0.00010 -0.00008 0.00239
Yb6 0.00000 -0.00001 -0.00176
Yb7 0.00005 -0.00008 -0.00174
Yb8 -0.00001 0.00009 0.00174
Au1 -0.00079 -0.00014 0.00019
Au2 0.00191 0.00008 0.00008
Au3 0.08012 -0.00241 0.00016
Au4 -0.10766 0.00208 0.00015
Au5 -0.00007 0.00046 -0.00088
Au6 -0.00033 0.00029 -0.00083
Au7 0.00013 -0.00009 0.00069
Au8 -0.00024 0.00017 0.00025
Au9 -0.00043 -0.00011 -0.00085
Au10 -0.00018 -0.00028 -0.00039
Au11 -0.00050 0.00026 -0.00062
Au12 -0.00024 0.00008 -0.00065
Au13 0.00022 -0.00014 -0.00017
Au14 -0.00013 0.00008 -0.00016
Au15 0.00011 -0.00008 0.00121
Au16 0.00036 -0.00025 0.00096
Au17 0.00008 -0.00009 -0.00011
Au18 0.00030 -0.00024 0.00012
Au19 0.00018 -0.00011 -0.00016
Au20 -0.00017 0.00010 -0.00004
Au21 -0.00006 0.00021 0.00014
Au22 0.00018 0.00007 0.00000
Au23 -0.00006 0.00005 0.00006
Au24 0.00008 -0.00009 0.00003

Au4 moved by -0.01500 0.00000 -0.00002; energy -452509.923108
Rb1 0.00023 -0.00130 0.00094
Rb2 0.00024 0.00069 0.00016
Rb3 0.00080 -0.00046 0.00074
Rb4 0.00043 0.00098 0.00111
Rb5 -0.00017 -0.00045 0.00013
Rb6 -0.00053 0.00045 -0.00148
Rb7 -0.00309 -0.00010 -0.00002
Rb8 -0.00055 -0.00010 0.00017
Yb1 -0.02303 0.00036 0.00037
Yb2 -0.00019 0.00005 -0.00139
Yb3 -0.00013 0.00012 0.00022
Yb4 -0.00006 -0.00005 -0.00086
Yb5 0.00011 -0.00008 0.00239
Yb6 0.00000 -0.00001 -0.00176
Yb7 0.00005 -0.00008 -0.00174
Yb8 -0.00002 0.00009 0.00174
Au1 0.00116 -0.00014 0.00019
Au2 -0.00225 0.00008 0.00007
Au3 -0.08042 -0.00241 -0.00002
Au4 0.10780 0.00206 0.00043
Au5 -0.00032 0.00046 -0.00087
Au6 0.00044 0.00029 -0.00082
Au7 0.00013 -0.00009 0.00068
Au8 -0.00024 0.00017 0.00024
Au9 -0.00043 -0.00011 -0.00086
Au10 -0.00019 -0.00028 -0.00040
Au11 -0.00050 0.00026 -0.00061
Au12 -0.00024 0.00008 -0.00064
Au13 0.00021 -0.00014 -0.00018
Au14 -0.00013 0.00008 -0.00016
Au15 0.00011 -0.00008 0.00121
Au16 0.00036 -0.00025 0.00096
Au17 0.00009 -0.00009 -0.00011
Au18 0.00030 -0.00024 0.00013
Au19 0.00017 -0.00011 -0.00016
Au20 -0.00015 0.00010 -0.00004
Au21 -0.00003 0.00021 0.00013
Au22 0.00015 0.00007 -0.00001
Au23 -0.00020 0.00005 0.00007
Au24 0.00009 -0.00009 0.00004

Au4 moved by -0.00750 0.01299 0.00009; energy -452509.923109
Rb1 0.00023 -0.00129 0.00095
Rb2 0.00024 0.00069 0.00017
Rb3 0.00080 -0.00046 0.00075
Rb4 0.00043 0.00098 0.00109
Rb5 -0.00017 -0.00045 0.00012
Rb6 -0.00053 0.00045 -0.00148
Rb7 -0.00147 0.00271 0.00004
Rb8 -0.00055 -0.00010 0.00015
Yb1 -0.01185 0.01972 0.00054
Yb2 -0.00009 0.00022 -0.00139
Yb3 -0.00013 0.00012 0.00022
Yb4 -0.00006 -0.00005 -0.00086
Yb5 0.00011 -0.00008 0.00239
Yb6 0.00000 -0.00001 -0.00176
Yb7 0.00005 -0.00008 -0.00174
Yb8 -0.00002 0.00009 0.00174
Au1 0.00066 -0.00099 0.00017
Au2 -0.00120 0.00189 0.00007
Au3 -0.03807 0.07091 0.00058
Au4 0.05210 -0.09439 -0.00042
Au5 -0.00026 0.00057 -0.00088
Au6 0.00024 -0.00004 -0.00084
Au7 0.00013 -0.00009 0.00068
Au8 -0.00024 0.00017 0.00024
Au9 -0.00043 -0.00011 -0.00085
Au10 -0.00019 -0.00028 -0.00038
Au11 -0.00050 0.00026 -0.00061
Au12 -0.00024 0.00008 -0.00065
Au13 0.00022 -0.00014 -0.00017
Au14 -0.00013 0.00008 -0.00015
Au15 0.00011 -0.00008 0.00121
Au16 0.00036 -0.00025 0.00096
Au17 0.00009 -0.00009 -0.00010
Au18 0.00030 -0.00024 0.00014
Au19 0.00017 -0.00011 -0.00016
Au20 -0.00015 0.00009 -0.00005
Au21 -0.00004 0.00020 0.00014
Au22 0.00016 0.00008 0.00001
Au23 -0.00016 0.00011 0.00005
Au24 0.00009 -0.00010 0.00002

Au4 moved by 0.00750 -0.01299 -0.00009; energy -452509.923111
Rb1 0.00023 -0.00130 0.00094
Rb2 0.00024 0.00069 0.00016
Rb3 0.00080 -0.00046 0.00076
Rb4 0.00043 0.00098 0.00109
Rb5 -0.00017 -0.00045 0.00012
Rb6 -0.00053 0.00045 -0.00147
Rb7 0.00183 -0.00302 0.00000
Rb8 -0.00055 -0.00010 0.00015
Yb1 0.01119 -0.02019 0.00027
Yb2 0.00010 -0.00012 -0.00139
Yb3 -0.00013 0.00012 0.00022
Yb4 -0.00005 -0.00005 -0.00086
Yb5 0.00010 -0.00008 0.00239
Yb6 0.00000 -0.00001 -0.00176
Yb7 0.00005 -0.00008 -0.00174
Yb8 -0.00001 0.00009 0.00174
Au1 -0.00031 0.00069 0.00018
Au2 0.00087 -0.00171 0.00006
Au3 0.04216 -0.06814 -0.00041
Au4 -0.05559 0.09223 0.00091
Au5 -0.00013 0.00035 -0.00088
Au6 -0.00014 0.00062 -0.00083
Au7 0.00013 -0.00009 0.00068
Au8 -0.00024 0.00017 0.00024
Au9 -0.00043 -0.00011 -0.00085
Au10 -0.00018 -0.00028 -0.00038
Au11 -0.00050 0.00026 -0.00062
Au12 -0.00024 0.00007 -0.00065
Au13 0.00022 -0.00014 -0.00016
Au14 -0.00013 0.00009 -0.00015
Au15 0.00011 -0.00008 0.00120
Au16 0.00036 -0.00025 0.00095
Au17 0.00008 -0.00009 -0.00010
Au18 0.00030 -0.00024 0.00014
Au19 0.00018 -0.00012 -0.00016
Au20 -0.00016 0.00011 -0.00004
Au21 -0.00005 0.00022 0.00014
Au22 0.00017 0.00006 0.00000
Au23 -0.00009 -0.00001 0.00005
Au24 0.00008 -0.00009 0.00003

Au4 moved by -0.00003 -0.00011 0.01500; energy -452509.923746
Rb1 0.00023 -0.00130 0.00082
Rb2 0.00024 0.00069 0.00015
Rb3 0.00080 -0.00046 0.00075
Rb4 0.00043 0.00098 0.00110
Rb5 -0.00017 -0.00045 0.00011
Rb6 -0.00053 0.00045 -0.00146
Rb7 0.00021 -0.00018 0.00631
Rb8 -0.00055 -0.00010 0.00017
Yb1 -0.00003 -0.00015 0.01546
Yb2 0.00001 0.00005 -0.00129
Yb3 -0.00013 0.00012 0.00022
Yb4 -0.00006 -0.00005 -0.00086
Yb5 0.00011 -0.00008 0.00239
Yb6 0.00000 -0.00001 -0.00177
Yb7 0.00005 -0.00008 -0.00176
Yb8 -0.00002 0.00009 0.00155
Au1 0.00018 -0.00016 0.00200
Au2 -0.00018 0.00003 0.00810
Au3 -0.00023 0.00024 -0.00844
Au4 0.00020 0.00008 -0.02246
Au5 -0.00020 0.00044 0.00085
Au6 0.00006 0.00030 -0.00274
Au7 0.00013 -0.00009 0.00068
Au8 -0.00024 0.00017 0.00024
Au9 -0.00043 -0.00011 -0.00085
Au10 -0.00018 -0.00028 -0.00038
Au11 -0.00050 0.00026 -0.00062
Au12 -0.00024 0.00008 -0.00065
Au13 0.00022 -0.00014 -0.00017
Au14 -0.00013 0.00008 -0.00015
Au15 0.00011 -0.00008 0.00120
Au16 0.00036 -0.00025 0.00095
Au17 0.00009 -0.00009 -0.00012
Au18 0.00030 -0.00024 0.00011
Au19 0.00018 -0.00011 -0.00010
Au20 -0.00016 0.00010 0.00011
Au21 -0.00005 0.00021 0.00018
Au22 0.00017 0.00007 0.00005
Au23 -0.00013 0.00005 0.00036
Au24 0.00009 -0.00009 -0.00012

Au4 moved by 0.00003 0.00011 -0.01500; energy -452509.923753
Rb1 0.00023 -0.00130 0.00108
Rb2 0.00024 0.00069 0.00018
Rb3 0.00080 -0.00046 0.00076
Rb4 0.00043 0.00098 0.00109
Rb5 -0.00017 -0.00045 0.00013
Rb6 -0.00053 0.00045 -0.00149
Rb7 0.00022 -0.00008 -0.00630
Rb8 -0.00055 -0.00010 0.00016
Yb1 0.00004 0.00005 -0.01386
Yb2 0.00001 0.00005 -0.00150
Yb3 -0.00013 0.00012 0.00023
Yb4 -0.00006 -0.00005 -0.00086
Yb5 0.00011 -0.00008 0.00239
Yb6 0.00000 -0.00001 -0.00176
Yb7 0.00005 -0.00008 -0.00172
Yb8 -0.00002 0.00009 0.00193
Au1 0.00019 -0.00013 -0.00221
Au2 -0.00016 0.00015 -0.00797
Au3 -0.00007 0.00000 0.00865
Au4 -0.00006 -0.00014 0.02270
Au5 -0.00019 0.00047 -0.00260
Au6 0.00005 0.00027 0.00112
Au7 0.00013 -0.00009 0.00067
Au8 -0.00024 0.00017 0.00024
Au9 -0.00043 -0.00011 -0.00086
Au10 -0.00018 -0.00028 -0.00039
Au11 -0.00050 0.00026 -0.00062
Au12 -0.00024 0.00008 -0.00065
Au13 0.00022 -0.00014 -0.00015
Au14 -0.00013 0.00008 -0.00013
Au15 0.00011 -0.00008 0.00121
Au16 0.00036 -0.00025 0.00097
Au17 0.00009 -0.00009 -0.00009
Au18 0.00030 -0.00024 0.00015
Au19 0.00018 -0.00011 -0.00022
Au20 -0.00016 0.00010 -0.00019
Au21 -0.00005 0.00021 0.00009
Au22 0.00017 0.00007 -0.00005
Au23 -0.00012 0.00006 -0.00022
Au24 0.00009 -0.00009 0.00019

Au5 moved by 0.01500 0.00000 0.00002; energy -452509.923095
Rb1 0.00570 -0.00136 0.00084
Rb2 0.00024 0.00069 0.00016
Rb3 0.00080 -0.00046 0.00076
Rb4 0.00043 0.00098 0.00109
Rb5 -0.00017 -0.00045 0.00012
Rb6 -0.00053 0.00045 -0.00147
Rb7 0.00021 -0.00013 -0.00008
Rb8 -0.00055 -0.00010 0.00015
Yb1 0.00008 -0.00004 0.00084
Yb2 0.02111 -0.00033 -0.00094
Yb3 -0.00013 0.00012 0.00022
Yb4 -0.00006 -0.00005 -0.00086
Yb5 0.00011 -0.00008 0.00239
Yb6 0.00000 -0.00001 -0.00176
Yb7 0.00005 -0.00008 -0.00174
Yb8 -0.00002 0.00009 0.00174
Au1 0.00229 -0.00014 0.00019
Au2 -0.00083 0.00008 0.00008
Au3 -0.00053 0.00012 0.00004
Au4 0.00020 -0.00003 -0.00006
Au5 -0.10949 -0.00164 -0.00132
Au6 0.08151 0.00284 -0.00076
Au7 0.00013 -0.00009 0.00068
Au8 -0.00024 0.00017 0.00024
Au9 -0.00043 -0.00011 -0.00085
Au10 -0.00018 -0.00028 -0.00038
Au11 -0.00050 0.00026 -0.00062
Au12 -0.00024 0.00008 -0.00066
Au13 0.00022 -0.00014 -0.00017
Au14 -0.00013 0.00008 -0.00016
Au15 0.00011 -0.00008 0.00120
Au16 0.00035 -0.00025 0.00095
Au17 0.00009 -0.00009 -0.00010
Au18 0.00030 -0.00024 0.00014
Au19 0.00017 -0.00011 -0.00015
Au20 -0.00015 0.00010 -0.00003
Au21 -0.00004 0.00021 0.00014
Au22 0.00016 0.00007 0.00001
Au23 -0.00011 0.00005 0.00006
Au24 0.00007 -0.00009 0.00004

Au5 moved by -0.01500 0.00000 -0.00002; energy -452509.923102
Rb1 -0.00524 -0.00136 0.00083
Rb2 0.00023 0.00069 0.00017
Rb3 0.00080 -0.00046 0.00073
Rb4 0.00043 0.00098 0.00110
Rb5 -0.00017 -0.00045 0.00012
Rb6 -0.00053 0.00045 -0.00150
Rb7 0.00022 -0.00013 -0.00007
Rb8 -0.00055 -0.00010 0.00016
Yb1 -0.00007 -0.00004 0.00084
Yb2 -0.02110 -0.00031 -0.00100
Yb3 -0.00013 0.00012 0.00022
Yb4 -0.00005 -0.00005 -0.00086
Yb5 0.00010 -0.00008 0.00239
Yb6 0.00000 -0.00001 -0.00176
Yb7 0.00005 -0.00008 -0.00174
Yb8 -0.00001 0.00009 0.00174
Au1 -0.00192 -0.00014 0.00017
Au2 0.00049 0.00008 0.00007
Au3 0.00023 0.00012 0.00004
Au4 -0.00006 -0.00003 -0.00006
Au5 0.10910 -0.00166 -0.00105
Au6 -0.08140 0.00284 -0.00096
Au7 0.00013 -0.00009 0.00070
Au8 -0.00024 0.00017 0.00026
Au9 -0.00043 -0.00011 -0.00085
Au10 -0.00019 -0.00028 -0.00038
Au11 -0.00050 0.00026 -0.00060
Au12 -0.00024 0.00008 -0.00064
Au13 0.00022 -0.00014 -0.00018
Au14 -0.00013 0.00008 -0.00016
Au15 0.00011 -0.00008 0.00122
Au16 0.00036 -0.00025 0.00097
Au17 0.00008 -0.00009 -0.00011
Au18 0.00031 -0.00024 0.00013
Au19 0.00018 -0.00011 -0.00016
Au20 -0.00016 0.00010 -0.00005
Au21 -0.00005 0.00021 0.00014
Au22 0.00017 0.00007 0.00000
Au23 -0.00014 0.00005 0.00005
Au24 0.00010 -0.00009 0.00003

Au5 moved by -0.00750 0.01299 0.00009; energy -452509.923106
Rb1 -0.00244 0.00346 0.00087
Rb2 0.00024 0.00069 0.00016
Rb3 0.00080 -0.00046 0.00075
Rb4 0.00043 0.00098 0.00111
Rb5 -0.00017 -0.00045 0.00013
Rb6 -0.00053 0.00045 -0.00147
Rb7 0.00022 -0.00014 -0.00008
Rb8 -0.00055 -0.00010 0.00017
Yb1 -0.00004 0.00002 0.00084
Yb2 -0.01023 0.01851 -0.00084
Yb3 -0.00013 0.00012 0.00022
Yb4 -0.00005 -0.00005 -0.00086
Yb5 0.00010 -0.00008 0.00239
Yb6 0.00000 -0.00001 -0.00176
Yb7 0.00005 -0.00008 -0.00174
Yb8 -0.00002 0.00009 0.00174
Au1 -0.00088 0.00167 0.00021
Au2 0.00017 -0.00048 0.00009
Au3 0.00004 -0.00021 0.00005
Au4 0.00000 0.00008 -0.00005
Au5 0.05626 -0.09314 -0.00182
Au6 -0.04286 0.06957 -0.00037
Au7 0.00013 -0.00009 0.00067
Au8 -0.00024 0.00018 0.00023
Au9 -0.00043 -0.00011 -0.00086
Au10 -0.00019 -0.00028 -0.00039
Au11 -0.00050 0.00026 -0.00062
Au12 -0.00024 0.00007 -0.00065
Au13 0.00022 -0.00014 -0.00016
Au14 -0.00013 0.00009 -0.00015
Au15 0.00011 -0.00008 0.00120
Au16 0.00036 -0.00025 0.00095
Au17 0.00008 -0.00009 -0.00011
Au18 0.00030 -0.00024 0.00013
Au19 0.00018 -0.00012 -0.00015
Au20 -0.00016 0.00011 -0.00004
Au21 -0.00005 0.00022 0.00014
Au22 0.00017 0.00006 0.00000
Au23 -0.00013 0.00006 0.00006
Au24 0.00009 -0.00010 0.00004

Au5 moved by 0.00750 -0.01299 -0.00009; energy -452509.923091
Rb1 0.00302 -0.00598 0.00078
Rb2 0.00024 0.00069 0.00016
Rb3 0.00080 -0.00046 0.00073
Rb4 0.00043 0.00098 0.00109
Rb5 -0.00017 -0.00045 0.00012
Rb6 -0.00053 0.00045 -0.00150
Rb7 0.00021 -0.00013 -0.00007
Rb8 -0.00055 -0.00010 0.00019
Yb1 0.00004 -0.00011 0.00084
Yb2 0.01088 -0.01806 -0.00109
Yb3 -0.00013 0.00012 0.00022
Yb4 -0.00006 -0.00005 -0.00086
Yb5 0.00011 -0.00008 0.00239
Yb6 0.00000 -0.00001 -0.00176
Yb7 0.00005 -0.00008 -0.00174
Yb8 -0.00002 0.00009 0.00174
Au1 0.00123 -0.00197 0.00017
Au2 -0.00049 0.00067 0.00009
Au3 -0.00034 0.00045 0.00004
Au4 0.00013 -0.00014 -0.00007
Au5 -0.05299 0.09617 -0.00046
Au6 0.03855 -0.07154 -0.00138
Au7 0.00013 -0.00008 0.00068
Au8 -0.00024 0.00017 0.00024
Au9 -0.00043 -0.00011 -0.00085
Au10 -0.00018 -0.00028 -0.00039
Au11 -0.00050 0.00026 -0.00060
Au12 -0.00024 0.00008 -0.00064
Au13 0.00022 -0.00014 -0.00016
Au14 -0.00013 0.00008 -0.00015
Au15 0.00011 -0.00008 0.00122
Au16 0.00036 -0.00025 0.00097
Au17 0.00009 -0.00009 -0.00012
Au18 0.00030 -0.00024 0.00012
Au19 0.00017 -0.00011 -0.00017
Au20 -0.00015 0.00010 -0.00006
Au21 -0.00004 0.00021 0.00012
Au22 0.00016 0.00008 -0.00002
Au23 -0.00012 0.00004 0.00005
Au24 0.00008 -0.00008 0.00003

Au5 moved by -0.00003 -0.00011 0.01500; energy -452509.923706
Rb1 0.00021 -0.00135 0.01025
Rb2 0.00024 0.00069 0.00021
Rb3 0.00080 -0.00046 0.00074
Rb4 0.00043 0.00098 0.00111
Rb5 -0.00017 -0.00045 0.00009
Rb6 -0.00053 0.00045 -0.00149
Rb7 0.00021 -0.00013 -0.00028
Rb8 -0.00055 -0.00010 0.00018
Yb1 0.00000 -0.00005 0.00099
Yb2 -0.00002 -0.00005 0.01222
Yb3 -0.00013 0.00012 0.00024
Yb4 -0.00006 -0.00005 -0.00086
Yb5 0.00011 -0.00008 0.00239
Yb6 0.00000 -0.00001 -0.00176
Yb7 0.00005 -0.00008 -0.00175
Yb8 -0.00002 0.00009 0.00173
Au1 0.00017 -0.00021 0.00799
Au2 -0.00017 0.00006 0.00316
Au3 -0.00014 0.00013 -0.00190
Au4 0.00007 -0.00004 0.00166
Au5 -0.00006 0.00056 -0.02392
Au6 -0.00002 0.00042 -0.01141
Au7 0.00013 -0.00009 0.00066
Au8 -0.00024 0.00017 0.00022
Au9 -0.00043 -0.00011 -0.00088
Au10 -0.00018 -0.00028 -0.00041
Au11 -0.00050 0.00026 -0.00061
Au12 -0.00024 0.00008 -0.00064
Au13 0.00022 -0.00014 -0.00018
Au14 -0.00013 0.00008 -0.00016
Au15 0.00011 -0.00008 0.00122
Au16 0.00036 -0.00025 0.00097
Au17 0.00009 -0.00009 -0.00012
Au18 0.00030 -0.00024 0.00011
Au19 0.00018 -0.00011 -0.00014
Au20 -0.00016 0.00010 -0.00001
Au21 -0.00005 0.00021 0.00012
Au22 0.00017 0.00007 -0.00002
Au23 -0.00013 0.00005 0.00012
Au24 0.00009 -0.00009 0.00011

Au5 moved by 0.00003 0.00011 -0.01500; energy -452509.923791
Rb1 0.00025 -0.00124 -0.00861
Rb2 0.00024 0.00069 0.00012
Rb3 0.00080 -0.00046 0.00076
Rb4 0.00043 0.00098 0.00109
Rb5 -0.00017 -0.00045 0.00015
Rb6 -0.00053 0.00045 -0.00147
Rb7 0.00021 -0.00013 0.00010
Rb8 -0.00055 -0.00010 0.00014
Yb1 0.00000 -0.00004 0.00071
Yb2 0.00003 0.00014 -0.01484
Yb3 -0.00013 0.00012 0.00021
Yb4 -0.00006 -0.00005 -0.00086
Yb5 0.00011 -0.00008 0.00239
Yb6 0.00000 -0.00001 -0.00176
Yb7 0.00005 -0.00008 -0.00173
Yb8 -0.00002 0.00009 0.00176
Au1 0.00019 -0.00009 -0.00758
Au2 -0.00017 0.00011 -0.00239
Au3 -0.00015 0.00010 0.00196
Au4 0.00007 -0.00002 -0.00178
Au5 -0.00033 0.00036 0.02170
Au6 0.00013 0.00015 0.00963
Au7 0.00013 -0.00009 0.00068
Au8 -0.00024 0.00017 0.00024
Au9 -0.00043 -0.00011 -0.00084
Au10 -0.00018 -0.00028 -0.00038
Au11 -0.00050 0.00026 -0.00061
Au12 -0.00024 0.00008 -0.00065
Au13 0.00022 -0.00014 -0.00017
Au14 -0.00013 0.00008 -0.00015
Au15 0.00011 -0.00008 0.00120
Au16 0.00036 -0.00025 0.00095
Au17 0.00009 -0.00009 -0.00009
Au18 0.00030 -0.00024 0.00014
Au19 0.00018 -0.00011 -0.00017
Au20 -0.00016 0.00010 -0.00007
Au21 -0.00005 0.00021 0.00015
Au22 0.00017 0.00007 0.00001
Au23 -0.00013 0.00005 0.00001
Au24 0.00009 -0.00009 -0.00002

Au6 moved by 0.01500 0.00000 0.00002; energy -452509.923099
Rb1 0.00564 -0.00123 0.00086
Rb2 0.00022 0.00069 0.00018
Rb3 0.00080 -0.00046 0.00074
Rb4 0.00043 0.00098 0.00111
Rb5 -0.00017 -0.00045 0.00013
Rb6 -0.00053 0.00045 -0.00149
Rb7 0.00021 -0.00013 -0.00007
Rb8 -0.00055 -0.00010 0.00014
Yb1 0.00008 -0.00005 0.00084
Yb2 0.02128 0.00041 -0.00094
Yb3 -0.00013 0.00012 0.00023
Yb4 -0.00006 -0.00005 -0.00086
Yb5 0.00011 -0.00008 0.00239
Yb6 0.00000 -0.00001 -0.00176
Yb7 0.00005 -0.00008 -0.00174
Yb8 -0.00002 0.00009 0.00174
Au1 -0.00050 -0.00013 0.00017
Au2 0.00193 0.00008 0.00009
Au3 -0.00002 0.00012 0.00003
Au4 -0.00031 -0.00003 -0.00006
Au5 0.08126 -0.00209 -0.00087
Au6 -0.10931 0.00241 -0.00122
Au7 0.00013 -0.00009 0.00068
Au8 -0.00024 0.00017 0.00024
Au9 -0.00043 -0.00011 -0.00086
Au10 -0.00019 -0.00028 -0.00039
Au11 -0.00050 0.00026 -0.00061
Au12 -0.00024 0.00008 -0.00064
Au13 0.00022 -0.00014 -0.00015
Au14 -0.00013 0.00008 -0.00014
Au15 0.00011 -0.00008 0.00121
Au16 0.00036 -0.00025 0.00096
Au17 0.00008 -0.00009 -0.00009
Au18 0.00031 -0.00024 0.00014
Au19 0.00018 -0.00011 -0.00015
Au20 -0.00016 0.00010 -0.00004
Au21 -0.00005 0.00021 0.00015
Au22 0.00017 0.00007 0.00001
Au23 -0.00014 0.00005 0.00006
Au24 0.00010 -0.00009 0.00003

Au6 moved by -0.01500 0.00000 -0.00002; energy -452509.923097
Rb1 -0.00518 -0.00123 0.00083
Rb2 0.00025 0.00069 0.00017
Rb3 0.00080 -0.00046 0.00075
Rb4 0.00043 0.00098 0.00110
Rb5 -0.00017 -0.00045 0.00013
Rb6 -0.00053 0.00045 -0.00148
Rb7 0.00022 -0.00013 -0.00006
Rb8 -0.00055 -0.00010 0.00014
Yb1 -0.00008 -0.00005 0.00084
Yb2 -0.02127 0.00042 -0.00099
Yb3 -0.00013 0.00012 0.00022
Yb4 -0.00005 -0.00005 -0.00086
Yb5 0.00010 -0.00008 0.00239
Yb6 0.00000 -0.00001 -0.00176
Yb7 0.00005 -0.00008 -0.00174
Yb8 -0.00001 0.00009 0.00174
Au1 0.00086 -0.00013 0.00019
Au2 -0.00227 0.00008 0.00010
Au3 -0.00028 0.00012 0.00004
Au4 0.00045 -0.00003 -0.00006
Au5 -0.08165 -0.00209 -0.00106
Au6 0.10942 0.00239 -0.00097
Au7 0.00013 -0.00009 0.00068
Au8 -0.00024 0.00017 0.00024
Au9 -0.00043 -0.00011 -0.00086
Au10 -0.00018 -0.00028 -0.00039
Au11 -0.00050 0.00026 -0.00061
Au12 -0.00024 0.00008 -0.00065
Au13 0.00022 -0.00014 -0.00017
Au14 -0.00013 0.00008 -0.00015
Au15 0.00011 -0.00008 0.00122
Au16 0.00036 -0.00025 0.00097
Au17 0.00009 -0.00009 -0.00011
Au18 0.00030 -0.00024 0.00013
Au19 0.00017 -0.00011 -0.00015
Au20 -0.00015 0.00010 -0.00004
Au21 -0.00004 0.00021 0.00015
Au22 0.00016 0.00007 0.00002
Au23 -0.00011 0.00005 0.00005
Au24 0.00007 -0.00009 0.00002

Au6 moved by -0.00750 0.01299 0.00009; energy -452509.923101
Rb1 -0.00254 0.00337 0.00088
Rb2 0.00025 0.00068 0.00018
Rb3 0.00080 -0.00046 0.00073
Rb4 0.00043 0.00098 0.00110
Rb5 -0.00017 -0.00045 0.00013
Rb6 -0.00053 0.00045 -0.00149
Rb7 0.00022 -0.00014 -0.00007
Rb8 -0.00055 -0.00010 0.00015
Yb1 -0.00004 0.00002 0.00084
Yb2 -0.01095 0.01828 -0.00083
Yb3 -0.00013 0.00012 0.00022
Yb4 -0.00005 -0.00005 -0.00086
Yb5 0.00010 -0.00008 0.00239
Yb6 0.00000 -0.00001 -0.00176
Yb7 0.00005 -0.00008 -0.00174
Yb8 -0.00002 0.00009 0.00175
Au1 0.00051 -0.00074 0.00016
Au2 -0.00121 0.00191 0.00009
Au3 -0.00021 0.00023 0.00004
Au4 0.00026 -0.00036 -0.00005
Au5 -0.03869 0.07228 -0.00043
Au6 0.05289 -0.09551 -0.00182
Au7 0.00013 -0.00008 0.00068
Au8 -0.00024 0.00017 0.00024
Au9 -0.00043 -0.00011 -0.00085
Au10 -0.00018 -0.00028 -0.00038
Au11 -0.00050 0.00026 -0.00061
Au12 -0.00024 0.00008 -0.00065
Au13 0.00022 -0.00014 -0.00015
Au14 -0.00013 0.00008 -0.00014
Au15 0.00011 -0.00009 0.00123
Au16 0.00036 -0.00025 0.00098
Au17 0.00009 -0.00009 -0.00011
Au18 0.00030 -0.00024 0.00012
Au19 0.00017 -0.00011 -0.00016
Au20 -0.00015 0.00009 -0.00005
Au21 -0.00004 0.00021 0.00015
Au22 0.00016 0.00008 0.00001
Au23 -0.00012 0.00004 0.00005
Au24 0.00008 -0.00008 0.00002

Au6 moved by 0.00750 -0.01299 -0.00009; energy -452509.923095
Rb1 0.00288 -0.00603 0.00080
Rb2 0.00023 0.00070 0.00017
Rb3 0.00080 -0.00046 0.00074
Rb4 0.00043 0.00098 0.00110
Rb5 -0.00017 -0.00045 0.00012
Rb6 -0.00053 0.00045 -0.00149
Rb7 0.00021 -0.00013 -0.00007
Rb8 -0.00055 -0.00010 0.00016
Yb1 0.00004 -0.00011 0.00084
Yb2 0.01032 -0.01856 -0.00110
Yb3 -0.00013 0.00012 0.00022
Yb4 -0.00006 -0.00005 -0.00086
Yb5 0.00011 -0.00008 0.00239
Yb6 0.00000 -0.00001 -0.00176
Yb7 0.00005 -0.00008 -0.00174
Yb8 -0.00002 0.00009 0.00174
Au1 -0.00017 0.00044 0.00016
Au2 0.00089 -0.00173 0.00006
Au3 -0.00008 0.00001 0.00003
Au4 -0.00012 0.00030 -0.00006
Au5 0.04272 -0.06882 -0.00143
Au6 -0.05643 0.09398 -0.00043
Au7 0.00013 -0.00009 0.00069
Au8 -0.00024 0.00018 0.00025
Au9 -0.00043 -0.00011 -0.00085
Au10 -0.00019 -0.00028 -0.00038
Au11 -0.00050 0.00026 -0.00060
Au12 -0.00024 0.00007 -0.00064
Au13 0.00022 -0.00014 -0.00016
Au14 -0.00013 0.00009 -0.00015
Au15 0.00011 -0.00008 0.00122
Au16 0.00036 -0.00025 0.00097
Au17 0.00008 -0.00009 -0.00010
Au18 0.00031 -0.00024 0.00014
Au19 0.00018 -0.00012 -0.00016
Au20 -0.00016 0.00011 -0.00005
Au21 -0.00005 0.00022 0.00014
Au22 0.00017 0.00006 0.00000
Au23 -0.00013 0.00006 0.00005
Au24 0.00009 -0.00010 0.00003

Au6 moved by -0.00003 -0.00011 0.01500; energy -452509.923710
Rb1 0.00022 -0.00135 0.01018
Rb2 0.00024 0.00069 0.00028
Rb3 0.00080 -0.00046 0.00075
Rb4 0.00043 0.00098 0.00111
Rb5 -0.00017 -0.00045 0.00010
Rb6 -0.00053 0.00045 -0.00148
Rb7 0.00021 -0.00013 -0.00025
Rb8 -0.00055 -0.00010 0.00014
Yb1 0.00000 -0.00005 0.00098
Yb2 -0.00004 -0.00004 0.01227
Yb3 -0.00013 0.00012 0.00024
Yb4 -0.00006 -0.00005 -0.00086
Yb5 0.00011 -0.00008 0.00239
Yb6 0.00000 -0.00001 -0.00176
Yb7 0.00005 -0.00008 -0.00175
Yb8 -0.00002 0.00009 0.00173
Au1 0.00018 -0.00017 0.00344
Au2 -0.00018 0.00003 0.00789
Au3 -0.00015 0.00011 0.00175
Au4 0.00007 -0.00002 -0.00202
Au5 -0.00027 0.00059 -0.01146
Au6 0.00020 0.00038 -0.02409
Au7 0.00013 -0.00009 0.00066
Au8 -0.00024 0.00017 0.00022
Au9 -0.00043 -0.00011 -0.00088
Au10 -0.00018 -0.00028 -0.00041
Au11 -0.00050 0.00026 -0.00062
Au12 -0.00024 0.00008 -0.00065
Au13 0.00022 -0.00014 -0.00016
Au14 -0.00013 0.00008 -0.00014
Au15 0.00011 -0.00008 0.00121
Au16 0.00036 -0.00025 0.00096
Au17 0.00009 -0.00009 -0.00009
Au18 0.00030 -0.00024 0.00015
Au19 0.00018 -0.00011 -0.00012
Au20 -0.00016 0.00010 -0.00002
Au21 -0.00005 0.00021 0.00015
Au22 0.00017 0.00007 0.00002
Au23 -0.00013 0.00005 0.00012
Au24 0.00009 -0.00009 0.00008

Au6 moved by 0.00003 0.00011 -0.01500; energy -452509.923784
Rb1 0.00024 -0.00124 -0.00853
Rb2 0.00024 0.00069 0.00005
Rb3 0.00080 -0.00046 0.00073
Rb4 0.00043 0.00098 0.00110
Rb5 -0.00017 -0.00045 0.00016
Rb6 -0.00053 0.00045 -0.00148
Rb7 0.00021 -0.00013 0.00012
Rb8 -0.00055 -0.00010 0.00015
Yb1 0.00000 -0.00004 0.00072
Yb2 0.00005 0.00014 -0.01489
Yb3 -0.00013 0.00012 0.00021
Yb4 -0.00006 -0.00005 -0.00086
Yb5 0.00011 -0.00008 0.00239
Yb6 0.00000 -0.00001 -0.00176
Yb7 0.00005 -0.00008 -0.00173
Yb8 -0.00002 0.00009 0.00176
Au1 0.00019 -0.00013 -0.00246
Au2 -0.00016 0.00015 -0.00768
Au3 -0.00015 0.00013 -0.00169
Au4 0.00007 -0.00005 0.00185
Au5 -0.00012 0.00032 0.00960
Au6 -0.00009 0.00019 0.02194
Au7 0.00013 -0.00009 0.00069
Au8 -0.00024 0.00017 0.00026
Au9 -0.00043 -0.00011 -0.00084
Au10 -0.00018 -0.00028 -0.00037
Au11 -0.00050 0.00026 -0.00060
Au12 -0.00024 0.00008 -0.00064
Au13 0.00022 -0.00014 -0.00016
Au14 -0.00013 0.00008 -0.00015
Au15 0.00011 -0.00008 0.00121
Au16 0.00036 -0.00025 0.00096
Au17 0.00009 -0.00009 -0.00010
Au18 0.00030 -0.00024 0.00014
Au19 0.00018 -0.00011 -0.00020
Au20 -0.00016 0.00010 -0.00007
Au21 -0.00005 0.00021 0.00014
Au22 0.00017 0.00007 0.00000
Au23 -0.00013 0.00005 -0.00002
Au24 0.00009 -0.00009 -0.00003

Au7 moved by 0.01500 0.00000 0.00002; energy -452509.923069
Rb1 0.00023 -0.00130 0.00094
Rb2 0.00024 0.00069 0.00016
Rb3 0.00075 -0.00046 0.00075
Rb4 0.00039 0.00098 0.00109
Rb5 -0.00017 -0.00045 0.00011
Rb6 -0.00053 0.00045 -0.00148
Rb7 0.00021 -0.00013 -0.00008
Rb8 -0.00055 -0.00010 0.00018
Yb1 0.00000 -0.00005 0.00085
Yb2 0.00001 0.00005 -0.00140
Yb3 0.01082 0.00029 0.00056
Yb4 0.01087 0.00014 -0.00117
Yb5 0.00010 -0.00008 0.00239
Yb6 0.00000 -0.00001 -0.00176
Yb7 0.00005 -0.00008 -0.00174
Yb8 -0.00002 0.00009 0.00174
Au1 0.00018 -0.00015 0.00018
Au2 -0.00017 0.00009 0.00008
Au3 -0.00015 0.00012 0.00003
Au4 0.00007 -0.00003 -0.00007
Au5 -0.00020 0.00046 -0.00087
Au6 0.00006 0.00029 -0.00082
Au7 -0.11357 0.00217 0.00057
Au8 0.08879 -0.00244 0.00033
Au9 0.00174 -0.00012 -0.00083
Au10 -0.00091 -0.00027 -0.00037
Au11 0.00171 0.00025 -0.00062
Au12 -0.00103 0.00009 -0.00066
Au13 0.00023 -0.00014 -0.00017
Au14 -0.00014 0.00008 -0.00016
Au15 0.00011 -0.00008 0.00120
Au16 0.00036 -0.00025 0.00095
Au17 0.00008 -0.00009 -0.00011
Au18 0.00031 -0.00024 0.00012
Au19 0.00018 -0.00011 -0.00016
Au20 -0.00016 0.00010 -0.00004
Au21 -0.00005 0.00021 0.00012
Au22 0.00017 0.00007 -0.00002
Au23 -0.00013 0.00005 0.00007
Au24 0.00009 -0.00009 0.00004

Au7 moved by -0.01500 0.00000 -0.00002; energy -452509.923066
Rb1 0.00023 -0.00130 0.00094
Rb2 0.00024 0.00069 0.00016
Rb3 0.00085 -0.00046 0.00075
Rb4 0.00048 0.00098 0.00110
Rb5 -0.00017 -0.00045 0.00012
Rb6 -0.00053 0.00045 -0.00149
Rb7 0.00021 -0.00013 -0.00008
Rb8 -0.00055 -0.00010 0.00017
Yb1 0.00000 -0.00005 0.00086
Yb2 0.00001 0.00005 -0.00140
Yb3 -0.01108 0.00030 0.00055
Yb4 -0.01098 0.00014 -0.00120
Yb5 0.00011 -0.00008 0.00239
Yb6 0.00000 -0.00001 -0.00176
Yb7 0.00005 -0.00008 -0.00174
Yb8 -0.00002 0.00009 0.00174
Au1 0.00019 -0.00015 0.00017
Au2 -0.00017 0.00009 0.00007
Au3 -0.00015 0.00012 0.00004
Au4 0.00007 -0.00003 -0.00006
Au5 -0.00019 0.00046 -0.00088
Au6 0.00005 0.00029 -0.00083
Au7 0.11382 0.00216 0.00083
Au8 -0.08928 -0.00245 0.00011
Au9 -0.00261 -0.00012 -0.00084
Au10 0.00054 -0.00027 -0.00037
Au11 -0.00271 0.00025 -0.00064
Au12 0.00054 0.00009 -0.00067
Au13 0.00021 -0.00014 -0.00016
Au14 -0.00012 0.00008 -0.00014
Au15 0.00011 -0.00008 0.00122
Au16 0.00035 -0.00025 0.00097
Au17 0.00009 -0.00009 -0.00011
Au18 0.00030 -0.00024 0.00012
Au19 0.00017 -0.00011 -0.00016
Au20 -0.00015 0.00010 -0.00005
Au21 -0.00005 0.00021 0.00013
Au22 0.00017 0.00007 -0.00001
Au23 -0.00012 0.00005 0.00006
Au24 0.00008 -0.00009 0.00004

Au7 moved by -0.00750 0.01299 0.00009; energy -452509.923065
Rb1 0.00023 -0.00130 0.00094
Rb2 0.00024 0.00069 0.00016
Rb3 0.00082 -0.00050 0.00075
Rb4 0.00045 0.00094 0.00109
Rb5 -0.00017 -0.00045 0.00012
Rb6 -0.00053 0.00045 -0.00149
Rb7 0.00021 -0.00013 -0.00008
Rb8 -0.00055 -0.00010 0.00018
Yb1 0.00000 -0.00005 0.00085
Yb2 0.00001 0.00005 -0.00140
Yb3 -0.00576 0.00949 0.00063
Yb4 -0.00567 0.00934 -0.00111
Yb5 0.00011 -0.00008 0.00239
Yb6 0.00000 -0.00001 -0.00176
Yb7 0.00005 -0.00008 -0.00174
Yb8 -0.00002 0.00009 0.00174
Au1 0.00019 -0.00015 0.00018
Au2 -0.00017 0.00009 0.00008
Au3 -0.00015 0.00012 0.00004
Au4 0.00007 -0.00003 -0.00006
Au5 -0.00019 0.00046 -0.00088
Au6 0.00005 0.00029 -0.00083
Au7 0.05500 -0.09969 -0.00005
Au8 -0.04246 0.07860 0.00081
Au9 -0.00151 0.00178 -0.00082
Au10 0.00017 -0.00091 -0.00037
Au11 -0.00160 0.00218 -0.00062
Au12 0.00014 -0.00061 -0.00068
Au13 0.00021 -0.00013 -0.00018
Au14 -0.00013 0.00008 -0.00016
Au15 0.00011 -0.00009 0.00122
Au16 0.00036 -0.00024 0.00097
Au17 0.00009 -0.00009 -0.00012
Au18 0.00030 -0.00024 0.00011
Au19 0.00017 -0.00011 -0.00016
Au20 -0.00016 0.00010 -0.00005
Au21 -0.00005 0.00021 0.00013
Au22 0.00017 0.00007 -0.00001
Au23 -0.00012 0.00005 0.00006
Au24 0.00008 -0.00009 0.00004

Au7 moved by 0.00750 -0.01299 -0.00009; energy -452509.923069
Rb1 0.00023 -0.00130 0.00094
Rb2 0.00024 0.00069 0.00016
Rb3 0.00078 -0.00042 0.00074
Rb4 0.00041 0.00101 0.00109
Rb5 -0.00017 -0.00045 0.00011
Rb6 -0.00053 0.00045 -0.00149
Rb7 0.00021 -0.00013 -0.00007
Rb8 -0.00055 -0.00010 0.00018
Yb1 0.00000 -0.00005 0.00085
Yb2 0.00001 0.00005 -0.00140
Yb3 0.00518 -0.00945 0.00048
Yb4 0.00525 -0.00961 -0.00126
Yb5 0.00011 -0.00008 0.00239
Yb6 0.00000 -0.00001 -0.00176
Yb7 0.00005 -0.00008 -0.00174
Yb8 -0.00002 0.00009 0.00174
Au1 0.00018 -0.00014 0.00017
Au2 -0.00017 0.00009 0.00008
Au3 -0.00015 0.00012 0.00003
Au4 0.00007 -0.00003 -0.00007
Au5 -0.00020 0.00046 -0.00087
Au6 0.00005 0.00029 -0.00082
Au7 -0.05864 0.09726 0.00139
Au8 0.04652 -0.07563 -0.00030
Au9 0.00066 -0.00199 -0.00084
Au10 -0.00056 0.00035 -0.00036
Au11 0.00062 -0.00165 -0.00064
Au12 -0.00064 0.00075 -0.00066
Au13 0.00022 -0.00015 -0.00017
Au14 -0.00013 0.00009 -0.00015
Au15 0.00011 -0.00008 0.00121
Au16 0.00036 -0.00025 0.00096
Au17 0.00008 -0.00008 -0.00011
Au18 0.00031 -0.00025 0.00013
Au19 0.00018 -0.00011 -0.00016
Au20 -0.00016 0.00010 -0.00005
Au21 -0.00005 0.00021 0.00012
Au22 0.00017 0.00007 -0.00001
Au23 -0.00013 0.00005 0.00006
Au24 0.00009 -0.00009 0.00003

Au7 moved by -0.00003 -0.00011 0.01500; energy -452509.923712
Rb1 0.00023 -0.00130 0.00096
Rb2 0.00024 0.00069 0.00014
Rb3 0.00080 -0.00046 0.00070
Rb4 0.00043 0.00098 0.00112
Rb5 -0.00017 -0.00045 0.00018
Rb6 -0.00053 0.00045 -0.00134
Rb7 0.00021 -0.00013 -0.00006
Rb8 -0.00055 -0.00010 0.00017
Yb1 0.00000 -0.00005 0.00085
Yb2 0.00001 0.00005 -0.00140
Yb3 -0.00016 0.00005 0.01127
Yb4 -0.00008 -0.00011 0.00975
Yb5 0.00011 -0.00008 0.00238
Yb6 0.00000 -0.00001 -0.00177
Yb7 0.00005 -0.00008 -0.00174
Yb8 -0.00002 0.00009 0.00175
Au1 0.00018 -0.00015 0.00017
Au2 -0.00017 0.00009 0.00007
Au3 -0.00015 0.00012 0.00004
Au4 0.00007 -0.00003 -0.00006
Au5 -0.00019 0.00046 -0.00090
Au6 0.00005 0.00029 -0.00084
Au7 0.00029 0.00005 -0.02816
Au8 -0.00032 0.00034 -0.01357
Au9 -0.00044 -0.00016 0.00659
Au10 -0.00019 -0.00031 0.00308
Au11 -0.00051 0.00020 0.00667
Au12 -0.00025 0.00005 0.00215
Au13 0.00022 -0.00014 -0.00017
Au14 -0.00013 0.00008 -0.00016
Au15 0.00011 -0.00008 0.00119
Au16 0.00036 -0.00025 0.00094
Au17 0.00009 -0.00009 -0.00011
Au18 0.00030 -0.00024 0.00012
Au19 0.00018 -0.00011 -0.00017
Au20 -0.00016 0.00010 -0.00005
Au21 -0.00005 0.00021 0.00013
Au22 0.00017 0.00007 -0.00001
Au23 -0.00013 0.00005 0.00005
Au24 0.00009 -0.00009 0.00003

Au7 moved by 0.00003 0.00011 -0.01500; energy -452509.923693
Rb1 0.00023 -0.00130 0.00092
Rb2 0.00024 0.00069 0.00018
Rb3 0.00080 -0.00046 0.00080
Rb4 0.00043 0.00098 0.00108
Rb5 -0.00017 -0.00045 0.00006
Rb6 -0.00053 0.00045 -0.00161
Rb7 0.00021 -0.00013 -0.00006
Rb8 -0.00055 -0.00010 0.00013
Yb1 0.00000 -0.00005 0.00085
Yb2 0.00001 0.00005 -0.00141
Yb3 -0.00010 0.00019 -0.01055
Yb4 -0.00003 0.00002 -0.01175
Yb5 0.00011 -0.00008 0.00240
Yb6 0.00000 -0.00001 -0.00176
Yb7 0.00005 -0.00008 -0.00174
Yb8 -0.00002 0.00009 0.00174
Au1 0.00018 -0.00015 0.00018
Au2 -0.00017 0.00009 0.00009
Au3 -0.00015 0.00012 0.00002
Au4 0.00007 -0.00003 -0.00008
Au5 -0.00019 0.00046 -0.00086
Au6 0.00005 0.00029 -0.00081
Au7 -0.00003 -0.00022 0.02953
Au8 -0.00016 0.00001 0.01406
Au9 -0.00042 -0.00005 -0.00822
Au10 -0.00018 -0.00025 -0.00324
Au11 -0.00049 0.00031 -0.00797
Au12 -0.00024 0.00010 -0.00404
Au13 0.00022 -0.00014 -0.00015
Au14 -0.00013 0.00008 -0.00013
Au15 0.00011 -0.00008 0.00124
Au16 0.00036 -0.00025 0.00098
Au17 0.00009 -0.00009 -0.00009
Au18 0.00030 -0.00024 0.00015
Au19 0.00018 -0.00011 -0.00016
Au20 -0.00016 0.00010 -0.00004
Au21 -0.00005 0.00021 0.00015
Au22 0.00017 0.00007 0.00001
Au23 -0.00013 0.00005 0.00005
Au24 0.00009 -0.00009 0.00003

Au8 moved by 0.01500 0.00000 0.00002; energy -452509.923063
Rb1 0.00023 -0.00130 0.00095
Rb2 0.00024 0.00069 0.00017
Rb3 0.00075 -0.00046 0.00073
Rb4 0.00039 0.00098 0.00110
Rb5 -0.00017 -0.00045 0.00013
Rb6 -0.00053 0.00045 -0.00149
Rb7 0.00021 -0.00013 -0.00008
Rb8 -0.00055 -0.00010 0.00016
Yb1 0.00000 -0.00005 0.00086
Yb2 0.00001 0.00005 -0.00140
Yb3 0.01080 -0.00007 0.00057
Yb4 0.01088 -0.00023 -0.00118
Yb5 0.00011 -0.00008 0.00239
Yb6 0.00000 -0.00001 -0.00176
Yb7 0.00005 -0.00008 -0.00174
Yb8 -0.00002 0.00009 0.00174
Au1 0.00019 -0.00015 0.00017
Au2 -0.00017 0.00009 0.00007
Au3 -0.00015 0.00012 0.00003
Au4 0.00007 -0.00003 -0.00007
Au5 -0.00019 0.00046 -0.00088
Au6 0.00005 0.00029 -0.00083
Au7 0.08916 0.00254 0.00081
Au8 -0.11395 -0.00207 0.00009
Au9 -0.00115 -0.00012 -0.00085
Au10 0.00199 -0.00027 -0.00037
Au11 -0.00127 0.00025 -0.00062
Au12 0.00197 0.00009 -0.00065
Au13 0.00021 -0.00014 -0.00016
Au14 -0.00012 0.00008 -0.00014
Au15 0.00011 -0.00008 0.00121
Au16 0.00035 -0.00025 0.00097
Au17 0.00009 -0.00009 -0.00010
Au18 0.00030 -0.00024 0.00013
Au19 0.00017 -0.00011 -0.00016
Au20 -0.00015 0.00010 -0.00005
Au21 -0.00005 0.00021 0.00013
Au22 0.00017 0.00007 0.00000
Au23 -0.00012 0.00005 0.00006
Au24 0.00008 -0.00009 0.00004

Au8 moved by -0.01500 0.00000 -0.00002; energy -452509.923071
Rb1 0.00023 -0.00130 0.00094
Rb2 0.00024 0.00069 0.00015
Rb3 0.00085 -0.00046 0.00075
Rb4 0.00048 0.00098 0.00108
Rb5 -0.00017 -0.00045 0.00011
Rb6 -0.00053 0.00045 -0.00148
Rb7 0.00021 -0.00013 -0.00006
Rb8 -0.00055 -0.00010 0.00016
Yb1 0.00000 -0.00005 0.00085
Yb2 0.00001 0.00005 -0.00140
Yb3 -0.01106 -0.00006 0.00054
Yb4 -0.01099 -0.00022 -0.00119
Yb5 0.00010 -0.00008 0.00239
Yb6 0.00000 -0.00001 -0.00176
Yb7 0.00005 -0.00008 -0.00174
Yb8 -0.00002 0.00009 0.00174
Au1 0.00018 -0.00015 0.00016
Au2 -0.00017 0.00009 0.00007
Au3 -0.00015 0.00012 0.00002
Au4 0.00007 -0.00003 -0.00008
Au5 -0.00020 0.00046 -0.00087
Au6 0.00006 0.00029 -0.00082
Au7 -0.08891 0.00253 0.00059
Au8 0.11347 -0.00208 0.00035
Au9 0.00028 -0.00012 -0.00083
Au10 -0.00236 -0.00027 -0.00036
Au11 0.00028 0.00025 -0.00063
Au12 -0.00245 0.00009 -0.00067
Au13 0.00023 -0.00014 -0.00017
Au14 -0.00014 0.00008 -0.00015
Au15 0.00011 -0.00008 0.00121
Au16 0.00036 -0.00025 0.00096
Au17 0.00008 -0.00009 -0.00010
Au18 0.00031 -0.00024 0.00013
Au19 0.00018 -0.00011 -0.00016
Au20 -0.00016 0.00010 -0.00005
Au21 -0.00005 0.00021 0.00014
Au22 0.00017 0.00007 0.00000
Au23 -0.00013 0.00005 0.00004
Au24 0.00009 -0.00009 0.00002

Au8 moved by -0.00750 0.01299 0.00009; energy -452509.923071
Rb1 0.00023 -0.00130 0.00094
Rb2 0.00024 0.00069 0.00015
Rb3 0.00082 -0.00050 0.00075
Rb4 0.00046 0.00094 0.00109
Rb5 -0.00017 -0.00045 0.00011
Rb6 -0.00053 0.00045 -0.00148
Rb7 0.00021 -0.00013 -0.00008
Rb8 -0.00055 -0.00010 0.00018
Yb1 0.00000 -0.00005 0.00085
Yb2 0.00001 0.00005 -0.00140
Yb3 -0.00544 0.00969 0.00063
Yb4 -0.00537 0.00951 -0.00110
Yb5 0.00011 -0.00008 0.00239
Yb6 0.00000 -0.00001 -0.00176
Yb7 0.00005 -0.00008 -0.00174
Yb8 -0.00002 0.00009 0.00174
Au1 0.00018 -0.00014 0.00019
Au2 -0.00017 0.00009 0.00009
Au3 -0.00015 0.00012 0.00004
Au4 0.00007 -0.00003 -0.00006
Au5 -0.00020 0.00046 -0.00088
Au6 0.00005 0.00029 -0.00082
Au7 -0.04663 0.07572 0.00122
Au8 0.05854 -0.09719 -0.00047
Au9 -0.00007 -0.00072 -0.00084
Au10 -0.00128 0.00160 -0.00035
Au11 -0.00010 -0.00041 -0.00064
Au12 -0.00136 0.00199 -0.00066
Au13 0.00022 -0.00015 -0.00018
Au14 -0.00013 0.00009 -0.00017
Au15 0.00011 -0.00008 0.00121
Au16 0.00036 -0.00025 0.00096
Au17 0.00008 -0.00008 -0.00012
Au18 0.00031 -0.00025 0.00012
Au19 0.00018 -0.00011 -0.00016
Au20 -0.00016 0.00010 -0.00004
Au21 -0.00005 0.00021 0.00013
Au22 0.00017 0.00007 -0.00001
Au23 -0.00013 0.00005 0.00006
Au24 0.00009 -0.00009 0.00004

Au8 moved by 0.00750 -0.01299 -0.00009; energy -452509.923064
Rb1 0.00023 -0.00130 0.00097
Rb2 0.00024 0.00069 0.00018
Rb3 0.00078 -0.00042 0.00075
Rb4 0.00041 0.00102 0.00110
Rb5 -0.00017 -0.00045 0.00013
Rb6 -0.00053 0.00045 -0.00149
Rb7 0.00021 -0.00013 -0.00007
Rb8 -0.00055 -0.00010 0.00015
Yb1 0.00000 -0.00005 0.00085
Yb2 0.00001 0.00005 -0.00140
Yb3 0.00549 -0.00928 0.00048
Yb4 0.00557 -0.00941 -0.00127
Yb5 0.00011 -0.00008 0.00239
Yb6 0.00000 -0.00001 -0.00176
Yb7 0.00005 -0.00008 -0.00174
Yb8 -0.00002 0.00009 0.00174
Au1 0.00019 -0.00015 0.00016
Au2 -0.00017 0.00009 0.00007
Au3 -0.00015 0.00012 0.00003
Au4 0.00007 -0.00003 -0.00007
Au5 -0.00019 0.00046 -0.00090
Au6 0.00005 0.00029 -0.00084
Au7 0.04235 -0.07851 0.00013
Au8 -0.05512 0.09979 0.00098
Au9 -0.00078 0.00051 -0.00083
Au10 0.00089 -0.00217 -0.00037
Au11 -0.00088 0.00093 -0.00062
Au12 0.00085 -0.00184 -0.00068
Au13 0.00021 -0.00013 -0.00017
Au14 -0.00013 0.00008 -0.00015
Au15 0.00011 -0.00009 0.00122
Au16 0.00036 -0.00024 0.00097
Au17 0.00009 -0.00009 -0.00010
Au18 0.00030 -0.00024 0.00014
Au19 0.00017 -0.00011 -0.00015
Au20 -0.00016 0.00010 -0.00003
Au21 -0.00005 0.00021 0.00015
Au22 0.00017 0.00007 0.00001
Au23 -0.00012 0.00005 0.00006
Au24 0.00009 -0.00009 0.00003

Au8 moved by -0.00003 -0.00011 0.01500; energy -452509.923706
Rb1 0.00023 -0.00130 0.00096
Rb2 0.00024 0.00069 0.00014
Rb3 0.00080 -0.00046 0.00069
Rb4 0.00043 0.00098 0.00112
Rb5 -0.00017 -0.00045 0.00018
Rb6 -0.00053 0.00045 -0.00134
Rb7 0.00021 -0.00013 -0.00007
Rb8 -0.00055 -0.00010 0.00016
Yb1 0.00000 -0.00005 0.00086
Yb2 0.00001 0.00005 -0.00139
Yb3 -0.00015 0.00005 0.01128
Yb4 -0.00009 -0.00011 0.00976
Yb5 0.00011 -0.00008 0.00238
Yb6 0.00000 -0.00001 -0.00177
Yb7 0.00005 -0.00008 -0.00174
Yb8 -0.00002 0.00009 0.00174
Au1 0.00018 -0.00015 0.00017
Au2 -0.00017 0.00009 0.00008
Au3 -0.00015 0.00012 0.00003
Au4 0.00007 -0.00003 -0.00007
Au5 -0.00019 0.00046 -0.00090
Au6 0.00005 0.00029 -0.00085
Au7 0.00005 0.00008 -0.01313
Au8 -0.00008 0.00031 -0.02838
Au9 -0.00044 -0.00013 0.00246
Au10 -0.00020 -0.00033 0.00704
Au11 -0.00050 0.00023 0.00212
Au12 -0.00025 0.00002 0.00663
Au13 0.00022 -0.00014 -0.00017
Au14 -0.00013 0.00008 -0.00015
Au15 0.00011 -0.00008 0.00118
Au16 0.00036 -0.00025 0.00093
Au17 0.00009 -0.00009 -0.00010
Au18 0.00030 -0.00024 0.00013
Au19 0.00018 -0.00011 -0.00016
Au20 -0.00016 0.00010 -0.00004
Au21 -0.00005 0.00021 0.00014
Au22 0.00017 0.00007 0.00000
Au23 -0.00013 0.00005 0.00006
Au24 0.00009 -0.00009 0.00003

Au8 moved by 0.00003 0.00011 -0.01500; energy -452509.923702
Rb1 0.00023 -0.00130 0.00092
Rb2 0.00024 0.00069 0.00018
Rb3 0.00080 -0.00046 0.00080
Rb4 0.00043 0.00098 0.00108
Rb5 -0.00017 -0.00045 0.00007
Rb6 -0.00053 0.00045 -0.00161
Rb7 0.00021 -0.00013 -0.00009
Rb8 -0.00055 -0.00010 0.00017
Yb1 0.00000 -0.00005 0.00085
Yb2 0.00001 0.00005 -0.00140
Yb3 -0.00011 0.00019 -0.01056
Yb4 -0.00002 0.00002 -0.01176
Yb5 0.00011 -0.00008 0.00240
Yb6 0.00000 -0.00001 -0.00175
Yb7 0.00005 -0.00008 -0.00174
Yb8 -0.00002 0.00009 0.00174
Au1 0.00018 -0.00015 0.00018
Au2 -0.00017 0.00009 0.00009
Au3 -0.00015 0.00012 0.00004
Au4 0.00007 -0.00003 -0.00006
Au5 -0.00019 0.00046 -0.00086
Au6 0.00005 0.00029 -0.00081
Au7 0.00021 -0.00025 0.01450
Au8 -0.00040 0.00004 0.02887
Au9 -0.00043 -0.00008 -0.00357
Au10 -0.00017 -0.00022 -0.00774
Au11 -0.00050 0.00029 -0.00393
Au12 -0.00023 0.00013 -0.00800
Au13 0.00022 -0.00014 -0.00015
Au14 -0.00013 0.00008 -0.00014
Au15 0.00011 -0.00008 0.00123
Au16 0.00036 -0.00025 0.00098
Au17 0.00009 -0.00009 -0.00011
Au18 0.00030 -0.00024 0.00013
Au19 0.00018 -0.00011 -0.00016
Au20 -0.00016 0.00010 -0.00004
Au21 -0.00005 0.00021 0.00014
Au22 0.00017 0.00007 0.00000
Au23 -0.00013 0.00005 0.00006
Au24 0.00009 -0.00009 0.00004

Au9 moved by 0.01500 0.00000 0.00002; energy -452509.923091
Rb1 0.00023 -0.00130 0.00095
Rb2 0.00024 0.00069 0.00016
Rb3 0.00081 -0.00046 0.00075
Rb4 0.00581 0.00090 0.00124
Rb5 -0.00017 -0.00045 0.00012
Rb6 -0.00053 0.00045 -0.00149
Rb7 0.00021 -0.00013 -0.00008
Rb8 -0.00055 -0.00010 0.00016
Yb1 0.00000 -0.00005 0.00086
Yb2 0.00001 0.00005 -0.00140
Yb3 0.02152 -0.00026 -0.00019
Yb4 0.00004 -0.00004 -0.00085
Yb5 0.00010 -0.00008 0.00239
Yb6 0.00000 -0.00001 -0.00176
Yb7 0.00005 -0.00008 -0.00174
Yb8 -0.00002 0.00009 0.00174
Au1 0.00018 -0.00015 0.00018
Au2 -0.00017 0.00009 0.00008
Au3 -0.00015 0.00012 0.00004
Au4 0.00007 -0.00003 -0.00006
Au5 -0.00020 0.00046 -0.00088
Au6 0.00005 0.00029 -0.00083
Au7 0.00230 -0.00008 0.00066
Au8 -0.00095 0.00017 0.00023
Au9 -0.10999 -0.00219 -0.00072
Au10 0.08103 0.00227 -0.00023
Au11 -0.00081 0.00026 -0.00062
Au12 -0.00019 0.00007 -0.00065
Au13 0.00021 -0.00014 -0.00017
Au14 -0.00013 0.00008 -0.00015
Au15 0.00011 -0.00008 0.00122
Au16 0.00036 -0.00025 0.00097
Au17 0.00009 -0.00009 -0.00011
Au18 0.00030 -0.00024 0.00013
Au19 0.00017 -0.00011 -0.00016
Au20 -0.00015 0.00010 -0.00004
Au21 -0.00005 0.00021 0.00014
Au22 0.00016 0.00007 0.00000
Au23 -0.00012 0.00005 0.00006
Au24 0.00008 -0.00009 0.00004

Au9 moved by -0.01500 0.00000 -0.00002; energy -452509.923103
Rb1 0.00023 -0.00130 0.00095
Rb2 0.00024 0.00069 0.00017
Rb3 0.00079 -0.00046 0.00074
Rb4 -0.00494 0.00092 0.00120
Rb5 -0.00018 -0.00045 0.00013
Rb6 -0.00052 0.00045 -0.00148
Rb7 0.00021 -0.00013 -0.00007
Rb8 -0.00055 -0.00010 0.00015
Yb1 0.00000 -0.00005 0.00085
Yb2 0.00001 0.00005 -0.00140
Yb3 -0.02179 -0.00025 -0.00023
Yb4 -0.00015 -0.00004 -0.00085
Yb5 0.00011 -0.00008 0.00239
Yb6 0.00000 -0.00001 -0.00176
Yb7 0.00005 -0.00008 -0.00174
Yb8 -0.00002 0.00009 0.00174
Au1 0.00019 -0.00015 0.00018
Au2 -0.00017 0.00009 0.00008
Au3 -0.00015 0.00012 0.00003
Au4 0.00007 -0.00003 -0.00007
Au5 -0.00019 0.00046 -0.00088
Au6 0.00005 0.00029 -0.00083
Au7 -0.00205 -0.00008 0.00065
Au8 0.00047 0.00017 0.00023
Au9 0.10912 -0.00223 -0.00045
Au10 -0.08140 0.00227 -0.00042
Au11 -0.00019 0.00026 -0.00062
Au12 -0.00029 0.00008 -0.00065
Au13 0.00022 -0.00014 -0.00014
Au14 -0.00013 0.00008 -0.00013
Au15 0.00011 -0.00008 0.00121
Au16 0.00036 -0.00025 0.00097
Au17 0.00009 -0.00009 -0.00009
Au18 0.00030 -0.00024 0.00015
Au19 0.00018 -0.00011 -0.00016
Au20 -0.00016 0.00010 -0.00004
Au21 -0.00005 0.00021 0.00014
Au22 0.00017 0.00007 0.00001
Au23 -0.00013 0.00005 0.00006
Au24 0.00009 -0.00009 0.00003

Au9 moved by -0.00750 0.01299 0.00009; energy -452509.923099
Rb1 0.00023 -0.00130 0.00096
Rb2 0.00024 0.00069 0.00018
Rb3 0.00079 -0.00045 0.00074
Rb4 -0.00220 0.00569 0.00126
Rb5 -0.00018 -0.00045 0.00013
Rb6 -0.00053 0.00045 -0.00149
Rb7 0.00021 -0.00013 -0.00006
Rb8 -0.00055 -0.00010 0.00014
Yb1 0.00000 -0.00005 0.00085
Yb2 0.00001 0.00005 -0.00140
Yb3 -0.01063 0.01905 -0.00007
Yb4 -0.00010 0.00004 -0.00085
Yb5 0.00011 -0.00008 0.00239
Yb6 0.00000 -0.00001 -0.00176
Yb7 0.00005 -0.00008 -0.00174
Yb8 -0.00002 0.00009 0.00174
Au1 0.00019 -0.00015 0.00018
Au2 -0.00017 0.00009 0.00009
Au3 -0.00015 0.00012 0.00003
Au4 0.00007 -0.00003 -0.00007
Au5 -0.00019 0.00046 -0.00089
Au6 0.00005 0.00029 -0.00084
Au7 -0.00096 0.00179 0.00068
Au8 0.00012 -0.00044 0.00023
Au9 0.05615 -0.09396 -0.00125
Au10 -0.04298 0.06879 0.00014
Au11 -0.00035 -0.00001 -0.00062
Au12 -0.00027 0.00012 -0.00065
Au13 0.00022 -0.00015 -0.00015
Au14 -0.00013 0.00009 -0.00013
Au15 0.00011 -0.00008 0.00122
Au16 0.00036 -0.00025 0.00097
Au17 0.00009 -0.00009 -0.00009
Au18 0.00030 -0.00024 0.00014
Au19 0.00018 -0.00011 -0.00016
Au20 -0.00016 0.00010 -0.00004
Au21 -0.00005 0.00021 0.00016
Au22 0.00017 0.00007 0.00002
Au23 -0.00013 0.00005 0.00005
Au24 0.00009 -0.00009 0.00002

Au9 moved by 0.00750 -0.01299 -0.00009; energy -452509.923095
Rb1 0.00023 -0.00130 0.00095
Rb2 0.00024 0.00069 0.00017
Rb3 0.00081 -0.00047 0.00073
Rb4 0.00319 -0.00366 0.00119
Rb5 -0.00017 -0.00046 0.00013
Rb6 -0.00053 0.00045 -0.00150
Rb7 0.00021 -0.00013 -0.00007
Rb8 -0.00055 -0.00010 0.00014
Yb1 0.00000 -0.00005 0.00085
Yb2 0.00001 0.00005 -0.00140
Yb3 0.01102 -0.01844 -0.00035
Yb4 -0.00001 -0.00013 -0.00085
Yb5 0.00010 -0.00008 0.00239
Yb6 0.00000 -0.00001 -0.00176
Yb7 0.00005 -0.00008 -0.00174
Yb8 -0.00002 0.00009 0.00174
Au1 0.00018 -0.00014 0.00016
Au2 -0.00017 0.00009 0.00007
Au3 -0.00015 0.00012 0.00004
Au4 0.00007 -0.00003 -0.00006
Au5 -0.00020 0.00046 -0.00088
Au6 0.00005 0.00029 -0.00083
Au7 0.00121 -0.00197 0.00064
Au8 -0.00059 0.00080 0.00023
Au9 -0.05338 0.09584 0.00012
Au10 0.03820 -0.07189 -0.00087
Au11 -0.00065 0.00053 -0.00061
Au12 -0.00022 0.00003 -0.00064
Au13 0.00021 -0.00014 -0.00018
Au14 -0.00013 0.00008 -0.00016
Au15 0.00011 -0.00008 0.00122
Au16 0.00036 -0.00025 0.00097
Au17 0.00009 -0.00009 -0.00009
Au18 0.00030 -0.00024 0.00014
Au19 0.00017 -0.00011 -0.00015
Au20 -0.00015 0.00010 -0.00003
Au21 -0.00005 0.00021 0.00015
Au22 0.00017 0.00007 0.00001
Au23 -0.00012 0.00005 0.00006
Au24 0.00008 -0.00009 0.00003

Au9 moved by -0.00003 -0.00011 0.01500; energy -452509.923727
Rb1 0.00023 -0.00130 0.00097
Rb2 0.00024 0.00069 0.00015
Rb3 0.00080 -0.00046 0.00062
Rb4 0.00043 0.00092 0.01060
Rb5 -0.00017 -0.00045 0.00019
Rb6 -0.00053 0.00045 -0.00147
Rb7 0.00021 -0.00013 -0.00007
Rb8 -0.00055 -0.00010 0.00013
Yb1 0.00000 -0.00005 0.00085
Yb2 0.00001 0.00005 -0.00139
Yb3 -0.00017 0.00003 0.01373
Yb4 -0.00006 -0.00005 -0.00085
Yb5 0.00011 -0.00008 0.00239
Yb6 0.00000 -0.00001 -0.00176
Yb7 0.00005 -0.00008 -0.00174
Yb8 -0.00002 0.00009 0.00174
Au1 0.00018 -0.00015 0.00016
Au2 -0.00017 0.00009 0.00007
Au3 -0.00015 0.00012 0.00002
Au4 0.00007 -0.00003 -0.00008
Au5 -0.00019 0.00046 -0.00091
Au6 0.00005 0.00029 -0.00085
Au7 0.00012 -0.00014 0.00806
Au8 -0.00024 0.00015 0.00296
Au9 -0.00030 -0.00001 -0.02384
Au10 -0.00026 -0.00015 -0.01003
Au11 -0.00050 0.00027 -0.00235
Au12 -0.00025 0.00006 0.00077
Au13 0.00022 -0.00014 -0.00016
Au14 -0.00013 0.00008 -0.00014
Au15 0.00011 -0.00008 0.00120
Au16 0.00036 -0.00025 0.00096
Au17 0.00009 -0.00009 -0.00007
Au18 0.00030 -0.00024 0.00016
Au19 0.00018 -0.00011 -0.00015
Au20 -0.00016 0.00010 -0.00003
Au21 -0.00005 0.00021 0.00015
Au22 0.00017 0.00007 0.00001
Au23 -0.00013 0.00005 0.00006
Au24 0.00009 -0.00009 0.00004

Au9 moved by 0.00003 0.00011 -0.01500; energy -452509.923768
Rb1 0.00023 -0.00130 0.00094
Rb2 0.00024 0.00069 0.00020
Rb3 0.00080 -0.00046 0.00084
Rb4 0.00043 0.00104 -0.00814
Rb5 -0.00017 -0.00045 0.00008
Rb6 -0.00053 0.00045 -0.00149
Rb7 0.00021 -0.00013 -0.00006
Rb8 -0.00055 -0.00010 0.00014
Yb1 0.00000 -0.00005 0.00085
Yb2 0.00001 0.00005 -0.00141
Yb3 -0.00009 0.00020 -0.01345
Yb4 -0.00005 -0.00005 -0.00085
Yb5 0.00011 -0.00008 0.00239
Yb6 0.00000 -0.00001 -0.00176
Yb7 0.00005 -0.00008 -0.00174
Yb8 -0.00002 0.00009 0.00174
Au1 0.00018 -0.00015 0.00018
Au2 -0.00017 0.00009 0.00008
Au3 -0.00015 0.00012 0.00003
Au4 0.00007 -0.00003 -0.00007
Au5 -0.00019 0.00046 -0.00086
Au6 0.00005 0.00029 -0.00081
Au7 0.00014 -0.00003 -0.00674
Au8 -0.00024 0.00020 -0.00307
Au9 -0.00057 -0.00020 0.02251
Au10 -0.00011 -0.00041 0.00935
Au11 -0.00050 0.00024 0.00119
Au12 -0.00024 0.00009 -0.00205
Au13 0.00022 -0.00014 -0.00016
Au14 -0.00013 0.00008 -0.00014
Au15 0.00011 -0.00008 0.00122
Au16 0.00036 -0.00025 0.00096
Au17 0.00009 -0.00009 -0.00009
Au18 0.00030 -0.00024 0.00014
Au19 0.00018 -0.00011 -0.00016
Au20 -0.00016 0.00010 -0.00005
Au21 -0.00005 0.00021 0.00015
Au22 0.00017 0.00007 0.00001
Au23 -0.00013 0.00005 0.00005
Au24 0.00009 -0.00009 0.00002

Au10 moved by 0.01500 0.00000 0.00002; energy -452509.923093
Rb1 0.00023 -0.00130 0.00094
Rb2 0.00024 0.00069 0.00016
Rb3 0.00081 -0.00046 0.00075
Rb4 0.00578 0.00105 0.00122
Rb5 -0.00019 -0.00045 0.00011
Rb6 -0.00052 0.00045 -0.00148
Rb7 0.00021 -0.00013 -0.00006
Rb8 -0.00055 -0.00010 0.00016
Yb1 0.00000 -0.00005 0.00086
Yb2 0.00001 0.00005 -0.00140
Yb3 0.02168 0.00048 -0.00017
Yb4 0.00005 -0.00005 -0.00085
Yb5 0.00010 -0.00008 0.00239
Yb6 0.00000 -0.00001 -0.00176
Yb7 0.00005 -0.00008 -0.00174
Yb8 -0.00002 0.00009 0.00174
Au1 0.00019 -0.00015 0.00017
Au2 -0.00017 0.00009 0.00007
Au3 -0.00015 0.00012 0.00003
Au4 0.00007 -0.00003 -0.00007
Au5 -0.00019 0.00046 -0.00088
Au6 0.00005 0.00029 -0.00083
Au7 -0.00060 -0.00008 0.00069
Au8 0.00193 0.00017 0.00024
Au9 0.08078 -0.00266 -0.00072
Au10 -0.10985 0.00183 -0.00022
Au11 -0.00045 0.00026 -0.00062
Au12 -0.00055 0.00008 -0.00066
Au13 0.00022 -0.00014 -0.00017
Au14 -0.00013 0.00008 -0.00015
Au15 0.00011 -0.00008 0.00121
Au16 0.00036 -0.00025 0.00096
Au17 0.00008 -0.00009 -0.00011
Au18 0.00030 -0.00024 0.00013
Au19 0.00018 -0.00011 -0.00016
Au20 -0.00016 0.00010 -0.00004
Au21 -0.00005 0.00021 0.00014
Au22 0.00017 0.00007 0.00000
Au23 -0.00013 0.00005 0.00005
Au24 0.00009 -0.00009 0.00003

Au10 moved by -0.01500 0.00000 -0.00002; energy -452509.923099
Rb1 0.00023 -0.00130 0.00097
Rb2 0.00024 0.00069 0.00018
Rb3 0.00079 -0.00046 0.00074
Rb4 -0.00492 0.00103 0.00120
Rb5 -0.00016 -0.00045 0.00014
Rb6 -0.00053 0.00045 -0.00149
Rb7 0.00021 -0.00013 -0.00007
Rb8 -0.00055 -0.00010 0.00014
Yb1 0.00000 -0.00005 0.00086
Yb2 0.00001 0.00005 -0.00140
Yb3 -0.02195 0.00051 -0.00024
Yb4 -0.00016 -0.00005 -0.00085
Yb5 0.00011 -0.00008 0.00239
Yb6 0.00000 -0.00001 -0.00176
Yb7 0.00005 -0.00008 -0.00174
Yb8 -0.00002 0.00009 0.00174
Au1 0.00018 -0.00015 0.00017
Au2 -0.00017 0.00009 0.00007
Au3 -0.00015 0.00012 0.00003
Au4 0.00007 -0.00003 -0.00007
Au5 -0.00020 0.00046 -0.00089
Au6 0.00006 0.00029 -0.00084
Au7 0.00086 -0.00008 0.00068
Au8 -0.00242 0.00017 0.00022
Au9 -0.08165 -0.00265 -0.00093
Au10 0.10948 0.00182 0.00005
Au11 -0.00055 0.00026 -0.00060
Au12 0.00007 0.00007 -0.00065
Au13 0.00021 -0.00014 -0.00015
Au14 -0.00013 0.00008 -0.00013
Au15 0.00011 -0.00008 0.00122
Au16 0.00036 -0.00025 0.00097
Au17 0.00009 -0.00009 -0.00009
Au18 0.00030 -0.00024 0.00015
Au19 0.00017 -0.00011 -0.00014
Au20 -0.00015 0.00010 -0.00003
Au21 -0.00005 0.00021 0.00015
Au22 0.00016 0.00007 0.00002
Au23 -0.00012 0.00005 0.00006
Au24 0.00008 -0.00009 0.00003

Au10 moved by -0.00750 0.01299 0.00009; energy -452509.923094
Rb1 0.00023 -0.00130 0.00093
Rb2 0.00024 0.00069 0.00016
Rb3 0.00079 -0.00045 0.00076
Rb4 -0.00229 0.00556 0.00125
Rb5 -0.00017 -0.00047 0.00012
Rb6 -0.00053 0.00045 -0.00147
Rb7 0.00021 -0.00013 -0.00008
Rb8 -0.00055 -0.00010 0.00017
Yb1 0.00000 -0.00005 0.00085
Yb2 0.00001 0.00005 -0.00140
Yb3 -0.01137 0.01884 -0.00008
Yb4 -0.00010 0.00004 -0.00085
Yb5 0.00011 -0.00008 0.00239
Yb6 0.00000 -0.00001 -0.00176
Yb7 0.00005 -0.00008 -0.00174
Yb8 -0.00002 0.00009 0.00174
Au1 0.00018 -0.00014 0.00019
Au2 -0.00017 0.00009 0.00009
Au3 -0.00015 0.00012 0.00004
Au4 0.00007 -0.00003 -0.00006
Au5 -0.00019 0.00046 -0.00087
Au6 0.00005 0.00029 -0.00082
Au7 0.00049 -0.00072 0.00066
Au8 -0.00132 0.00206 0.00023
Au9 -0.03881 0.07151 -0.00028
Au10 0.05280 -0.09630 -0.00080
Au11 -0.00052 0.00030 -0.00062
Au12 -0.00009 -0.00019 -0.00067
Au13 0.00021 -0.00014 -0.00016
Au14 -0.00013 0.00008 -0.00014
Au15 0.00011 -0.00008 0.00120
Au16 0.00036 -0.00025 0.00095
Au17 0.00009 -0.00009 -0.00011
Au18 0.00030 -0.00024 0.00013
Au19 0.00017 -0.00011 -0.00016
Au20 -0.00015 0.00010 -0.00005
Au21 -0.00005 0.00021 0.00013
Au22 0.00017 0.00007 -0.00001
Au23 -0.00012 0.00005 0.00006
Au24 0.00009 -0.00009 0.00004

Au10 moved by 0.00750 -0.01299 -0.00009; energy -452509.923099
Rb1 0.00023 -0.00130 0.00095
Rb2 0.00024 0.00069 0.00017
Rb3 0.00081 -0.00047 0.00075
Rb4 0.00304 -0.00367 0.00118
Rb5 -0.00018 -0.00044 0.00013
Rb6 -0.00053 0.00045 -0.00149
Rb7 0.00021 -0.00013 -0.00009
Rb8 -0.00055 -0.00010 0.00017
Yb1 0.00000 -0.00005 0.00086
Yb2 0.00001 0.00005 -0.00140
Yb3 0.01045 -0.01897 -0.00034
Yb4 0.00000 -0.00013 -0.00085
Yb5 0.00010 -0.00008 0.00239
Yb6 0.00000 -0.00001 -0.00176
Yb7 0.00005 -0.00008 -0.00174
Yb8 -0.00002 0.00009 0.00175
Au1 0.00019 -0.00015 0.00018
Au2 -0.00017 0.00009 0.00009
Au3 -0.00015 0.00012 0.00004
Au4 0.00007 -0.00003 -0.00006
Au5 -0.00019 0.00046 -0.00088
Au6 0.00005 0.00029 -0.00083
Au7 -0.00024 0.00054 0.00068
Au8 0.00085 -0.00171 0.00021
Au9 0.04236 -0.06917 -0.00130
Au10 -0.05681 0.09364 0.00056
Au11 -0.00047 0.00021 -0.00061
Au12 -0.00040 0.00035 -0.00065
Au13 0.00022 -0.00015 -0.00014
Au14 -0.00013 0.00009 -0.00012
Au15 0.00011 -0.00008 0.00121
Au16 0.00036 -0.00025 0.00096
Au17 0.00009 -0.00009 -0.00011
Au18 0.00030 -0.00024 0.00013
Au19 0.00018 -0.00011 -0.00016
Au20 -0.00016 0.00010 -0.00004
Au21 -0.00005 0.00021 0.00013
Au22 0.00017 0.00007 -0.00001
Au23 -0.00013 0.00006 0.00007
Au24 0.00009 -0.00009 0.00005

Au10 moved by -0.00003 -0.00011 0.01500; energy -452509.923729
Rb1 0.00023 -0.00130 0.00096
Rb2 0.00024 0.00069 0.00014
Rb3 0.00080 -0.00046 0.00063
Rb4 0.00043 0.00092 0.01052
Rb5 -0.00017 -0.00045 0.00024
Rb6 -0.00053 0.00045 -0.00149
Rb7 0.00021 -0.00013 -0.00006
Rb8 -0.00055 -0.00010 0.00014
Yb1 0.00000 -0.00005 0.00086
Yb2 0.00001 0.00005 -0.00139
Yb3 -0.00016 0.00003 0.01378
Yb4 -0.00006 -0.00004 -0.00088
Yb5 0.00011 -0.00008 0.00240
Yb6 0.00000 -0.00001 -0.00177
Yb7 0.00005 -0.00008 -0.00174
Yb8 -0.00002 0.00009 0.00174
Au1 0.00018 -0.00015 0.00015
Au2 -0.00017 0.00009 0.00005
Au3 -0.00015 0.00012 0.00002
Au4 0.00007 -0.00003 -0.00008
Au5 -0.00019 0.00046 -0.00090
Au6 0.00005 0.00029 -0.00085
Au7 0.00012 -0.00011 0.00353
Au8 -0.00025 0.00012 0.00761
Au9 -0.00051 0.00002 -0.01050
Au10 -0.00006 -0.00018 -0.02348
Au11 -0.00050 0.00025 0.00080
Au12 -0.00024 0.00009 -0.00241
Au13 0.00022 -0.00014 -0.00015
Au14 -0.00013 0.00008 -0.00014
Au15 0.00011 -0.00008 0.00122
Au16 0.00036 -0.00025 0.00097
Au17 0.00009 -0.00009 -0.00009
Au18 0.00030 -0.00024 0.00014
Au19 0.00018 -0.00011 -0.00016
Au20 -0.00016 0.00010 -0.00004
Au21 -0.00005 0.00021 0.00015
Au22 0.00017 0.00007 0.00001
Au23 -0.00013 0.00005 0.00005
Au24 0.00009 -0.00009 0.00002

Au10 moved by 0.00003 0.00011 -0.01500; energy -452509.923764
Rb1 0.00023 -0.00130 0.00094
Rb2 0.00024 0.00069 0.00020
Rb3 0.00080 -0.00046 0.00084
Rb4 0.00044 0.00104 -0.00806
Rb5 -0.00017 -0.00046 0.00002
Rb6 -0.00053 0.00045 -0.00148
Rb7 0.00021 -0.00013 -0.00007
Rb8 -0.00055 -0.00010 0.00014
Yb1 0.00000 -0.00005 0.00085
Yb2 0.00001 0.00005 -0.00141
Yb3 -0.00010 0.00021 -0.01349
Yb4 -0.00006 -0.00005 -0.00082
Yb5 0.00011 -0.00008 0.00239
Yb6 0.00000 -0.00001 -0.00176
Yb7 0.00005 -0.00008 -0.00174
Yb8 -0.00002 0.00009 0.00174
Au1 0.00018 -0.00015 0.00019
Au2 -0.00017 0.00009 0.00010
Au3 -0.00015 0.00012 0.00004
Au4 0.00007 -0.00003 -0.00006
Au5 -0.00019 0.00046 -0.00087
Au6 0.00005 0.00029 -0.00082
Au7 0.00013 -0.00006 -0.00278
Au8 -0.00023 0.00023 -0.00717
Au9 -0.00035 -0.00024 0.00888
Au10 -0.00031 -0.00038 0.02312
Au11 -0.00050 0.00027 -0.00202
Au12 -0.00025 0.00006 0.00116
Au13 0.00022 -0.00014 -0.00016
Au14 -0.00013 0.00008 -0.00015
Au15 0.00011 -0.00008 0.00121
Au16 0.00036 -0.00025 0.00096
Au17 0.00009 -0.00009 -0.00010
Au18 0.00030 -0.00024 0.00014
Au19 0.00018 -0.00011 -0.00016
Au20 -0.00016 0.00010 -0.00004
Au21 -0.00005 0.00021 0.00015
Au22 0.00017 0.00007 0.00001
Au23 -0.00013 0.00005 0.00006
Au24 0.00009 -0.00009 0.00003

Au11 moved by 0.01500 0.00000 0.00002; energy -452509.923095
Rb1 0.00023 -0.00130 0.00093
Rb2 0.00024 0.00069 0.00015
Rb3 0.00595 -0.00054 0.00062
Rb4 0.00044 0.00098 0.00108
Rb5 -0.00017 -0.00045 0.00011
Rb6 -0.00052 0.00045 -0.00147
Rb7 0.00021 -0.00013 -0.00007
Rb8 -0.00055 -0.00010 0.00017
Yb1 0.00000 -0.00005 0.00086
Yb2 0.00001 0.00005 -0.00140
Yb3 -0.00004 0.00012 0.00022
Yb4 0.02145 -0.00042 -0.00040
Yb5 0.00011 -0.00008 0.00239
Yb6 0.00000 -0.00001 -0.00176
Yb7 0.00005 -0.00008 -0.00174
Yb8 -0.00002 0.00009 0.00174
Au1 0.00018 -0.00015 0.00017
Au2 -0.00017 0.00009 0.00008
Au3 -0.00015 0.00012 0.00003
Au4 0.00007 -0.00003 -0.00007
Au5 -0.00019 0.00046 -0.00087
Au6 0.00005 0.00029 -0.00082
Au7 0.00234 -0.00008 0.00070
Au8 -0.00102 0.00016 0.00024
Au9 -0.00074 -0.00011 -0.00084
Au10 -0.00014 -0.00028 -0.00038
Au11 -0.10936 -0.00182 -0.00103
Au12 0.08069 0.00262 -0.00058
Au13 0.00021 -0.00014 -0.00017
Au14 -0.00013 0.00008 -0.00015
Au15 0.00012 -0.00008 0.00121
Au16 0.00035 -0.00025 0.00096
Au17 0.00009 -0.00009 -0.00011
Au18 0.00030 -0.00024 0.00012
Au19 0.00017 -0.00011 -0.00017
Au20 -0.00016 0.00010 -0.00006
Au21 -0.00005 0.00021 0.00013
Au22 0.00017 0.00007 -0.00001
Au23 -0.00013 0.00005 0.00005
Au24 0.00009 -0.00009 0.00002

Au11 moved by -0.01500 0.00000 -0.00002; energy -452509.923110
Rb1 0.00023 -0.00130 0.00094
Rb2 0.00024 0.00069 0.00016
Rb3 -0.00435 -0.00051 0.00065
Rb4 0.00043 0.00098 0.00109
Rb5 -0.00017 -0.00045 0.00012
Rb6 -0.00053 0.00045 -0.00147
Rb7 0.00021 -0.00013 -0.00005
Rb8 -0.00055 -0.00010 0.00015
Yb1 0.00000 -0.00005 0.00085
Yb2 0.00001 0.00005 -0.00140
Yb3 -0.00022 0.00012 0.00022
Yb4 -0.02156 -0.00042 -0.00046
Yb5 0.00010 -0.00008 0.00239
Yb6 0.00000 -0.00001 -0.00176
Yb7 0.00005 -0.00008 -0.00174
Yb8 -0.00002 0.00009 0.00174
Au1 0.00018 -0.00015 0.00017
Au2 -0.00017 0.00009 0.00007
Au3 -0.00015 0.00012 0.00002
Au4 0.00007 -0.00003 -0.00008
Au5 -0.00020 0.00046 -0.00088
Au6 0.00005 0.00029 -0.00082
Au7 -0.00209 -0.00008 0.00070
Au8 0.00053 0.00017 0.00025
Au9 -0.00012 -0.00011 -0.00084
Au10 -0.00023 -0.00028 -0.00038
Au11 0.10836 -0.00186 -0.00080
Au12 -0.08117 0.00262 -0.00077
Au13 0.00022 -0.00014 -0.00016
Au14 -0.00013 0.00008 -0.00015
Au15 0.00010 -0.00008 0.00121
Au16 0.00037 -0.00025 0.00096
Au17 0.00008 -0.00009 -0.00010
Au18 0.00031 -0.00024 0.00014
Au19 0.00018 -0.00011 -0.00017
Au20 -0.00016 0.00010 -0.00005
Au21 -0.00005 0.00021 0.00014
Au22 0.00017 0.00007 0.00001
Au23 -0.00013 0.00005 0.00004
Au24 0.00009 -0.00009 0.00002

Au11 moved by -0.00750 0.01299 0.00009; energy -452509.923110
Rb1 0.00023 -0.00130 0.00096
Rb2 0.00024 0.00069 0.00017
Rb3 -0.00173 0.00403 0.00068
Rb4 0.00043 0.00098 0.00109
Rb5 -0.00017 -0.00045 0.00012
Rb6 -0.00053 0.00045 -0.00150
Rb7 0.00021 -0.00013 -0.00005
Rb8 -0.00055 -0.00010 0.00015
Yb1 0.00000 -0.00005 0.00085
Yb2 0.00001 0.00005 -0.00140
Yb3 -0.00018 0.00020 0.00022
Yb4 -0.01048 0.01877 -0.00029
Yb5 0.00010 -0.00008 0.00239
Yb6 0.00000 -0.00001 -0.00176
Yb7 0.00005 -0.00008 -0.00174
Yb8 -0.00002 0.00009 0.00174
Au1 0.00018 -0.00015 0.00016
Au2 -0.00017 0.00009 0.00007
Au3 -0.00015 0.00012 0.00002
Au4 0.00007 -0.00003 -0.00008
Au5 -0.00020 0.00046 -0.00089
Au6 0.00005 0.00029 -0.00084
Au7 -0.00098 0.00183 0.00072
Au8 0.00015 -0.00049 0.00025
Au9 -0.00028 -0.00038 -0.00084
Au10 -0.00021 -0.00023 -0.00038
Au11 0.05574 -0.09297 -0.00158
Au12 -0.04289 0.06890 -0.00020
Au13 0.00022 -0.00014 -0.00016
Au14 -0.00013 0.00009 -0.00014
Au15 0.00011 -0.00008 0.00123
Au16 0.00036 -0.00026 0.00098
Au17 0.00008 -0.00009 -0.00010
Au18 0.00031 -0.00024 0.00013
Au19 0.00018 -0.00011 -0.00016
Au20 -0.00016 0.00010 -0.00004
Au21 -0.00005 0.00021 0.00014
Au22 0.00017 0.00007 0.00000
Au23 -0.00013 0.00005 0.00004
Au24 0.00009 -0.00009 0.00002

Au11 moved by 0.00750 -0.01299 -0.00009; energy -452509.923096
Rb1 0.00023 -0.00130 0.00095
Rb2 0.00024 0.00069 0.00017
Rb3 0.00344 -0.00488 0.00057
Rb4 0.00043 0.00098 0.00110
Rb5 -0.00017 -0.00045 0.00012
Rb6 -0.00052 0.00045 -0.00148
Rb7 0.00021 -0.00013 -0.00006
Rb8 -0.00055 -0.00010 0.00014
Yb1 0.00000 -0.00005 0.00085
Yb2 0.00001 0.00005 -0.00140
Yb3 -0.00009 0.00004 0.00022
Yb4 0.01101 -0.01850 -0.00057
Yb5 0.00011 -0.00008 0.00239
Yb6 0.00000 -0.00001 -0.00176
Yb7 0.00005 -0.00008 -0.00174
Yb8 -0.00002 0.00009 0.00174
Au1 0.00018 -0.00015 0.00017
Au2 -0.00017 0.00009 0.00007
Au3 -0.00015 0.00012 0.00003
Au4 0.00007 -0.00003 -0.00007
Au5 -0.00019 0.00046 -0.00089
Au6 0.00005 0.00029 -0.00084
Au7 0.00123 -0.00201 0.00069
Au8 -0.00062 0.00085 0.00026
Au9 -0.00059 0.00016 -0.00084
Au10 -0.00016 -0.00032 -0.00038
Au11 -0.05309 0.09560 -0.00019
Au12 0.03800 -0.07129 -0.00121
Au13 0.00022 -0.00014 -0.00017
Au14 -0.00013 0.00008 -0.00016
Au15 0.00011 -0.00009 0.00121
Au16 0.00035 -0.00024 0.00096
Au17 0.00009 -0.00009 -0.00010
Au18 0.00030 -0.00024 0.00014
Au19 0.00017 -0.00011 -0.00016
Au20 -0.00016 0.00010 -0.00004
Au21 -0.00005 0.00021 0.00015
Au22 0.00017 0.00007 0.00001
Au23 -0.00013 0.00005 0.00005
Au24 0.00009 -0.00009 0.00002

Au11 moved by -0.00003 -0.00011 0.01500; energy -452509.923747
Rb1 0.00023 -0.00130 0.00097
Rb2 0.00024 0.00069 0.00017
Rb3 0.00077 -0.00051 0.00959
Rb4 0.00043 0.00098 0.00098
Rb5 -0.00017 -0.00045 0.00013
Rb6 -0.00053 0.00045 -0.00115
Rb7 0.00021 -0.00013 -0.00007
Rb8 -0.00055 -0.00010 0.00017
Yb1 0.00000 -0.00005 0.00086
Yb2 0.00001 0.00005 -0.00140
Yb3 -0.00013 0.00012 0.00011
Yb4 -0.00009 -0.00013 0.01271
Yb5 0.00011 -0.00008 0.00237
Yb6 0.00000 -0.00001 -0.00177
Yb7 0.00005 -0.00008 -0.00174
Yb8 -0.00002 0.00009 0.00174
Au1 0.00018 -0.00015 0.00016
Au2 -0.00017 0.00009 0.00006
Au3 -0.00015 0.00012 0.00004
Au4 0.00007 -0.00003 -0.00006
Au5 -0.00019 0.00046 -0.00091
Au6 0.00005 0.00029 -0.00085
Au7 0.00012 -0.00014 0.00804
Au8 -0.00024 0.00015 0.00356
Au9 -0.00043 -0.00009 -0.00263
Au10 -0.00019 -0.00029 0.00104
Au11 -0.00034 0.00035 -0.02395
Au12 -0.00032 0.00020 -0.00978
Au13 0.00022 -0.00014 -0.00019
Au14 -0.00013 0.00008 -0.00017
Au15 0.00011 -0.00008 0.00110
Au16 0.00036 -0.00025 0.00085
Au17 0.00009 -0.00009 -0.00012
Au18 0.00030 -0.00024 0.00012
Au19 0.00018 -0.00011 -0.00017
Au20 -0.00016 0.00010 -0.00005
Au21 -0.00005 0.00021 0.00013
Au22 0.00017 0.00007 0.00000
Au23 -0.00013 0.00005 0.00005
Au24 0.00009 -0.00009 0.00003

Au11 moved by 0.00003 0.00011 -0.01500; energy -452509.923748
Rb1 0.00023 -0.00130 0.00094
Rb2 0.00024 0.00069 0.00017
Rb3 0.00084 -0.00040 -0.00834
Rb4 0.00043 0.00098 0.00121
Rb5 -0.00017 -0.00045 0.00012
Rb6 -0.00052 0.00045 -0.00181
Rb7 0.00021 -0.00013 -0.00007
Rb8 -0.00055 -0.00010 0.00013
Yb1 0.00000 -0.00005 0.00085
Yb2 0.00001 0.00005 -0.00140
Yb3 -0.00013 0.00012 0.00031
Yb4 -0.00002 0.00004 -0.01428
Yb5 0.00010 -0.00008 0.00241
Yb6 0.00000 -0.00001 -0.00175
Yb7 0.00005 -0.00008 -0.00174
Yb8 -0.00002 0.00009 0.00174
Au1 0.00018 -0.00015 0.00018
Au2 -0.00017 0.00009 0.00008
Au3 -0.00015 0.00012 0.00004
Au4 0.00007 -0.00003 -0.00007
Au5 -0.00019 0.00046 -0.00088
Au6 0.00005 0.00029 -0.00083
Au7 0.00014 -0.00003 -0.00663
Au8 -0.00024 0.00020 -0.00251
Au9 -0.00044 -0.00012 0.00090
Au10 -0.00018 -0.00027 -0.00179
Au11 -0.00066 0.00017 0.02238
Au12 -0.00017 -0.00005 0.00837
Au13 0.00022 -0.00014 -0.00013
Au14 -0.00013 0.00008 -0.00012
Au15 0.00011 -0.00008 0.00133
Au16 0.00036 -0.00025 0.00108
Au17 0.00009 -0.00009 -0.00009
Au18 0.00030 -0.00024 0.00015
Au19 0.00018 -0.00011 -0.00015
Au20 -0.00016 0.00010 -0.00004
Au21 -0.00005 0.00021 0.00017
Au22 0.00017 0.00007 0.00003
Au23 -0.00013 0.00005 0.00005
Au24 0.00009 -0.00009 0.00002

Au12 moved by 0.01500 0.00000 0.00002; energy -452509.923099
Rb1 0.00023 -0.00130 0.00095
Rb2 0.00024 0.00069 0.00017
Rb3 0.00591 -0.00038 0.00063
Rb4 0.00044 0.00098 0.00109
Rb5 -0.00017 -0.00045 0.00012
Rb6 -0.00053 0.00045 -0.00148
Rb7 0.00021 -0.00013 -0.00007
Rb8 -0.00055 -0.00010 0.00015
Yb1 0.00000 -0.00005 0.00086
Yb2 0.00001 0.00005 -0.00140
Yb3 -0.00004 0.00012 0.00022
Yb4 0.02155 0.00031 -0.00041
Yb5 0.00011 -0.00008 0.00239
Yb6 0.00000 -0.00001 -0.00176
Yb7 0.00005 -0.00008 -0.00174
Yb8 -0.00002 0.00009 0.00174
Au1 0.00018 -0.00015 0.00016
Au2 -0.00017 0.00009 0.00006
Au3 -0.00015 0.00012 0.00003
Au4 0.00007 -0.00003 -0.00007
Au5 -0.00020 0.00046 -0.00089
Au6 0.00006 0.00029 -0.00083
Au7 -0.00065 -0.00008 0.00067
Au8 0.00197 0.00017 0.00025
Au9 -0.00038 -0.00011 -0.00085
Au10 -0.00050 -0.00028 -0.00038
Au11 0.08043 -0.00229 -0.00059
Au12 -0.10915 0.00218 -0.00102
Au13 0.00022 -0.00014 -0.00017
Au14 -0.00013 0.00008 -0.00015
Au15 0.00010 -0.00008 0.00121
Au16 0.00036 -0.00025 0.00096
Au17 0.00008 -0.00009 -0.00010
Au18 0.00031 -0.00024 0.00014
Au19 0.00018 -0.00011 -0.00015
Au20 -0.00016 0.00010 -0.00003
Au21 -0.00005 0.00021 0.00015
Au22 0.00017 0.00007 0.00001
Au23 -0.00012 0.00005 0.00006
Au24 0.00009 -0.00009 0.00004

Au12 moved by -0.01500 0.00000 -0.00002; energy -452509.923106
Rb1 0.00023 -0.00130 0.00094
Rb2 0.00024 0.00069 0.00016
Rb3 -0.00431 -0.00040 0.00065
Rb4 0.00043 0.00098 0.00110
Rb5 -0.00017 -0.00045 0.00012
Rb6 -0.00052 0.00045 -0.00148
Rb7 0.00021 -0.00013 -0.00008
Rb8 -0.00055 -0.00010 0.00017
Yb1 0.00000 -0.00005 0.00085
Yb2 0.00001 0.00005 -0.00140
Yb3 -0.00022 0.00012 0.00022
Yb4 -0.02166 0.00034 -0.00044
Yb5 0.00010 -0.00008 0.00239
Yb6 0.00000 -0.00001 -0.00176
Yb7 0.00005 -0.00008 -0.00174
Yb8 -0.00002 0.00009 0.00174
Au1 0.00018 -0.00015 0.00018
Au2 -0.00017 0.00009 0.00009
Au3 -0.00015 0.00012 0.00003
Au4 0.00007 -0.00003 -0.00007
Au5 -0.00019 0.00046 -0.00087
Au6 0.00005 0.00029 -0.00082
Au7 0.00091 -0.00008 0.00067
Au8 -0.00245 0.00017 0.00024
Au9 -0.00048 -0.00011 -0.00085
Au10 0.00013 -0.00028 -0.00038
Au11 -0.08143 -0.00228 -0.00078
Au12 0.10867 0.00218 -0.00081
Au13 0.00021 -0.00014 -0.00017
Au14 -0.00013 0.00008 -0.00015
Au15 0.00012 -0.00008 0.00121
Au16 0.00035 -0.00025 0.00096
Au17 0.00009 -0.00009 -0.00011
Au18 0.00030 -0.00024 0.00013
Au19 0.00017 -0.00011 -0.00016
Au20 -0.00016 0.00010 -0.00005
Au21 -0.00005 0.00021 0.00013
Au22 0.00017 0.00007 -0.00001
Au23 -0.00013 0.00005 0.00006
Au24 0.00009 -0.00009 0.00003

Au12 moved by -0.00750 0.01299 0.00009; energy -452509.923105
Rb1 0.00023 -0.00130 0.00096
Rb2 0.00024 0.00069 0.00017
Rb3 -0.00180 0.00395 0.00068
Rb4 0.00043 0.00098 0.00111
Rb5 -0.00017 -0.00045 0.00014
Rb6 -0.00052 0.00045 -0.00148
Rb7 0.00021 -0.00013 -0.00007
Rb8 -0.00055 -0.00010 0.00014
Yb1 0.00000 -0.00005 0.00086
Yb2 0.00001 0.00005 -0.00140
Yb3 -0.00018 0.00020 0.00022
Yb4 -0.01119 0.01847 -0.00029
Yb5 0.00010 -0.00008 0.00239
Yb6 0.00000 -0.00001 -0.00176
Yb7 0.00005 -0.00008 -0.00174
Yb8 -0.00002 0.00009 0.00174
Au1 0.00018 -0.00015 0.00018
Au2 -0.00017 0.00009 0.00008
Au3 -0.00015 0.00012 0.00003
Au4 0.00007 -0.00003 -0.00007
Au5 -0.00019 0.00046 -0.00089
Au6 0.00005 0.00029 -0.00084
Au7 0.00051 -0.00077 0.00068
Au8 -0.00134 0.00209 0.00027
Au9 -0.00046 -0.00006 -0.00086
Au10 -0.00003 -0.00055 -0.00039
Au11 -0.03874 0.07163 -0.00015
Au12 0.05236 -0.09531 -0.00165
Au13 0.00022 -0.00014 -0.00016
Au14 -0.00013 0.00008 -0.00014
Au15 0.00011 -0.00009 0.00121
Au16 0.00035 -0.00024 0.00096
Au17 0.00009 -0.00009 -0.00009
Au18 0.00030 -0.00024 0.00014
Au19 0.00017 -0.00011 -0.00014
Au20 -0.00016 0.00010 -0.00003
Au21 -0.00005 0.00021 0.00015
Au22 0.00017 0.00007 0.00001
Au23 -0.00013 0.00005 0.00007
Au24 0.00009 -0.00009 0.00004

Au12 moved by 0.00750 -0.01299 -0.00009; energy -452509.923099
Rb1 0.00023 -0.00130 0.00095
Rb2 0.00024 0.00069 0.00016
Rb3 0.00329 -0.00493 0.00058
Rb4 0.00044 0.00098 0.00109
Rb5 -0.00017 -0.00045 0.00011
Rb6 -0.00053 0.00046 -0.00148
Rb7 0.00021 -0.00013 -0.00007
Rb8 -0.00055 -0.00010 0.00018
Yb1 0.00000 -0.00005 0.00085
Yb2 0.00001 0.00005 -0.00140
Yb3 -0.00008 0.00004 0.00022
Yb4 0.01043 -0.01894 -0.00058
Yb5 0.00011 -0.00008 0.00239
Yb6 0.00000 -0.00001 -0.00176
Yb7 0.00005 -0.00008 -0.00174
Yb8 -0.00002 0.00009 0.00174
Au1 0.00018 -0.00015 0.00017
Au2 -0.00017 0.00009 0.00008
Au3 -0.00015 0.00012 0.00003
Au4 0.00007 -0.00003 -0.00007
Au5 -0.00019 0.00046 -0.00088
Au6 0.00005 0.00029 -0.00083
Au7 -0.00027 0.00059 0.00070
Au8 0.00087 -0.00174 0.00026
Au9 -0.00041 -0.00015 -0.00084
Au10 -0.00034 -0.00001 -0.00036
Au11 0.04215 -0.06857 -0.00115
Au12 -0.05649 0.09336 -0.00024
Au13 0.00022 -0.00014 -0.00017
Au14 -0.00013 0.00009 -0.00016
Au15 0.00011 -0.00008 0.00121
Au16 0.00036 -0.00025 0.00096
Au17 0.00008 -0.00009 -0.00012
Au18 0.00031 -0.00024 0.00012
Au19 0.00018 -0.00011 -0.00017
Au20 -0.00016 0.00010 -0.00005
Au21 -0.00005 0.00021 0.00013
Au22 0.00017 0.00007 -0.00001
Au23 -0.00013 0.00005 0.00005
Au24 0.00009 -0.00009 0.00003

Au12 moved by -0.00003 -0.00011 0.01500; energy -452509.923746
Rb1 0.00023 -0.00130 0.00097
Rb2 0.00024 0.00069 0.00018
Rb3 0.00077 -0.00051 0.00954
Rb4 0.00043 0.00098 0.00101
Rb5 -0.00017 -0.00045 0.00014
Rb6 -0.00053 0.00045 -0.00113
Rb7 0.00021 -0.00013 -0.00007
Rb8 -0.00055 -0.00010 0.00015
Yb1 0.00000 -0.00005 0.00085
Yb2 0.00001 0.00005 -0.00140
Yb3 -0.00013 0.00012 0.00009
Yb4 -0.00011 -0.00013 0.01274
Yb5 0.00011 -0.00008 0.00237
Yb6 0.00000 -0.00001 -0.00177
Yb7 0.00005 -0.00008 -0.00174
Yb8 -0.00002 0.00009 0.00175
Au1 0.00018 -0.00015 0.00019
Au2 -0.00017 0.00009 0.00009
Au3 -0.00015 0.00012 0.00003
Au4 0.00007 -0.00003 -0.00007
Au5 -0.00019 0.00046 -0.00089
Au6 0.00005 0.00029 -0.00084
Au7 0.00013 -0.00011 0.00408
Au8 -0.00025 0.00012 0.00760
Au9 -0.00043 -0.00012 0.00054
Au10 -0.00018 -0.00026 -0.00220
Au11 -0.00057 0.00038 -0.00974
Au12 -0.00007 0.00017 -0.02404
Au13 0.00022 -0.00014 -0.00020
Au14 -0.00013 0.00008 -0.00018
Au15 0.00011 -0.00008 0.00109
Au16 0.00036 -0.00025 0.00084
Au17 0.00009 -0.00009 -0.00009
Au18 0.00030 -0.00024 0.00014
Au19 0.00018 -0.00011 -0.00016
Au20 -0.00016 0.00010 -0.00004
Au21 -0.00005 0.00021 0.00014
Au22 0.00017 0.00007 0.00000
Au23 -0.00013 0.00005 0.00006
Au24 0.00009 -0.00009 0.00004

Au12 moved by 0.00003 0.00011 -0.01500; energy -452509.923746
Rb1 0.00023 -0.00130 0.00094
Rb2 0.00024 0.00069 0.00018
Rb3 0.00083 -0.00040 -0.00832
Rb4 0.00043 0.00098 0.00123
Rb5 -0.00017 -0.00045 0.00013
Rb6 -0.00053 0.00045 -0.00184
Rb7 0.00021 -0.00013 -0.00009
Rb8 -0.00055 -0.00010 0.00014
Yb1 0.00000 -0.00005 0.00085
Yb2 0.00001 0.00005 -0.00140
Yb3 -0.00013 0.00012 0.00033
Yb4 -0.00001 0.00004 -0.01431
Yb5 0.00010 -0.00008 0.00241
Yb6 0.00000 -0.00001 -0.00175
Yb7 0.00005 -0.00008 -0.00174
Yb8 -0.00002 0.00009 0.00174
Au1 0.00018 -0.00015 0.00017
Au2 -0.00017 0.00009 0.00008
Au3 -0.00015 0.00012 0.00004
Au4 0.00007 -0.00003 -0.00006
Au5 -0.00019 0.00046 -0.00088
Au6 0.00005 0.00029 -0.00083
Au7 0.00013 -0.00006 -0.00214
Au8 -0.00023 0.00023 -0.00706
Au9 -0.00043 -0.00010 -0.00227
Au10 -0.00019 -0.00029 0.00136
Au11 -0.00043 0.00014 0.00842
Au12 -0.00041 -0.00001 0.02240
Au13 0.00022 -0.00014 -0.00013
Au14 -0.00013 0.00008 -0.00011
Au15 0.00011 -0.00008 0.00133
Au16 0.00036 -0.00025 0.00109
Au17 0.00009 -0.00009 -0.00009
Au18 0.00030 -0.00024 0.00014
Au19 0.00018 -0.00011 -0.00015
Au20 -0.00016 0.00010 -0.00003
Au21 -0.00005 0.00021 0.00015
Au22 0.00017 0.00007 0.00002
Au23 -0.00013 0.00005 0.00007
Au24 0.00009 -0.00009 0.00004

Au13 moved by 0.01500 0.00000 0.00002; energy -452509.923082
Rb1 0.00023 -0.00130 0.00093
Rb2 0.00024 0.00069 0.00015
Rb3 0.00080 -0.00046 0.00075
Rb4 0.00043 0.00098 0.00108
Rb5 -0.00017 -0.00045 0.00011
Rb6 -0.00056 0.00045 -0.00149
Rb7 0.00021 -0.00013 -0.00006
Rb8 -0.00057 -0.00010 0.00017
Yb1 0.00000 -0.00005 0.00086
Yb2 0.00001 0.00005 -0.00140
Yb3 -0.00013 0.00012 0.00023
Yb4 -0.00006 -0.00005 -0.00086
Yb5 0.01121 0.00010 0.00273
Yb6 0.00975 0.00015 -0.00206
Yb7 0.00005 -0.00008 -0.00174
Yb8 -0.00002 0.00009 0.00174
Au1 0.00018 -0.00015 0.00016
Au2 -0.00017 0.00009 0.00007
Au3 -0.00015 0.00012 0.00002
Au4 0.00007 -0.00003 -0.00008
Au5 -0.00020 0.00046 -0.00088
Au6 0.00005 0.00029 -0.00082
Au7 0.00014 -0.00009 0.00067
Au8 -0.00025 0.00017 0.00023
Au9 -0.00044 -0.00011 -0.00085
Au10 -0.00018 -0.00028 -0.00038
Au11 -0.00050 0.00026 -0.00061
Au12 -0.00024 0.00008 -0.00065
Au13 -0.11201 0.00216 -0.00030
Au14 0.08877 -0.00255 -0.00006
Au15 0.00222 -0.00010 0.00123
Au16 -0.00034 -0.00023 0.00098
Au17 0.00217 -0.00011 -0.00012
Au18 -0.00067 -0.00023 0.00011
Au19 0.00018 -0.00011 -0.00016
Au20 -0.00016 0.00010 -0.00004
Au21 -0.00006 0.00021 0.00013
Au22 0.00018 0.00007 -0.00001
Au23 -0.00013 0.00005 0.00005
Au24 0.00009 -0.00009 0.00002

Au13 moved by -0.01500 0.00000 -0.00002; energy -452509.923076
Rb1 0.00023 -0.00130 0.00094
Rb2 0.00024 0.00069 0.00016
Rb3 0.00080 -0.00046 0.00076
Rb4 0.00043 0.00098 0.00109
Rb5 -0.00017 -0.00045 0.00011
Rb6 -0.00049 0.00045 -0.00147
Rb7 0.00021 -0.00013 -0.00008
Rb8 -0.00052 -0.00010 0.00016
Yb1 0.00000 -0.00005 0.00085
Yb2 0.00001 0.00005 -0.00140
Yb3 -0.00013 0.00012 0.00023
Yb4 -0.00006 -0.00005 -0.00086
Yb5 -0.01100 0.00011 0.00271
Yb6 -0.00975 0.00016 -0.00209
Yb7 0.00005 -0.00008 -0.00174
Yb8 -0.00001 0.00009 0.00174
Au1 0.00018 -0.00015 0.00017
Au2 -0.00017 0.00009 0.00008
Au3 -0.00015 0.00012 0.00003
Au4 0.00007 -0.00003 -0.00007
Au5 -0.00019 0.00046 -0.00087
Au6 0.00005 0.00029 -0.00082
Au7 0.00012 -0.00009 0.00067
Au8 -0.00023 0.00017 0.00023
Au9 -0.00043 -0.00011 -0.00085
Au10 -0.00019 -0.00028 -0.00039
Au11 -0.00050 0.00026 -0.00062
Au12 -0.00025 0.00008 -0.00065
Au13 0.11244 0.00215 -0.00004
Au14 -0.08904 -0.00256 -0.00027
Au15 -0.00200 -0.00010 0.00122
Au16 0.00105 -0.00023 0.00098
Au17 -0.00200 -0.00011 -0.00011
Au18 0.00128 -0.00023 0.00012
Au19 0.00017 -0.00011 -0.00015
Au20 -0.00015 0.00010 -0.00004
Au21 -0.00003 0.00021 0.00013
Au22 0.00016 0.00007 -0.00001
Au23 -0.00012 0.00005 0.00006
Au24 0.00008 -0.00009 0.00004

Au13 moved by -0.00750 0.01299 0.00009; energy -452509.923076
Rb1 0.00023 -0.00130 0.00095
Rb2 0.00024 0.00069 0.00017
Rb3 0.00080 -0.00046 0.00074
Rb4 0.00043 0.00098 0.00109
Rb5 -0.00017 -0.00045 0.00012
Rb6 -0.00051 0.00042 -0.00148
Rb7 0.00021 -0.00013 -0.00007
Rb8 -0.00054 -0.00012 0.00016
Yb1 0.00000 -0.00005 0.00086
Yb2 0.00001 0.00005 -0.00140
Yb3 -0.00013 0.00012 0.00023
Yb4 -0.00006 -0.00005 -0.00086
Yb5 -0.00561 0.00943 0.00280
Yb6 -0.00501 0.00836 -0.00201
Yb7 0.00005 -0.00008 -0.00174
Yb8 -0.00001 0.00009 0.00174
Au1 0.00018 -0.00015 0.00017
Au2 -0.00017 0.00009 0.00008
Au3 -0.00015 0.00012 0.00004
Au4 0.00007 -0.00003 -0.00006
Au5 -0.00019 0.00046 -0.00089
Au6 0.00005 0.00029 -0.00084
Au7 0.00012 -0.00008 0.00068
Au8 -0.00024 0.00017 0.00024
Au9 -0.00043 -0.00011 -0.00084
Au10 -0.00019 -0.00027 -0.00038
Au11 -0.00050 0.00026 -0.00062
Au12 -0.00024 0.00008 -0.00065
Au13 0.05432 -0.09849 -0.00090
Au14 -0.04227 0.07841 0.00043
Au15 -0.00093 0.00175 0.00124
Au16 0.00069 -0.00086 0.00098
Au17 -0.00094 0.00173 -0.00010
Au18 0.00078 -0.00109 0.00011
Au19 0.00017 -0.00011 -0.00015
Au20 -0.00015 0.00010 -0.00004
Au21 -0.00004 0.00020 0.00014
Au22 0.00016 0.00008 0.00000
Au23 -0.00012 0.00005 0.00006
Au24 0.00008 -0.00009 0.00003

Au13 moved by 0.00750 -0.01299 -0.00009; energy -452509.923082
Rb1 0.00023 -0.00130 0.00094
Rb2 0.00024 0.00069 0.00016
Rb3 0.00080 -0.00046 0.00075
Rb4 0.00043 0.00098 0.00109
Rb5 -0.00017 -0.00045 0.00012
Rb6 -0.00054 0.00048 -0.00148
Rb7 0.00021 -0.00013 -0.00005
Rb8 -0.00056 -0.00008 0.00014
Yb1 0.00000 -0.00005 0.00086
Yb2 0.00001 0.00005 -0.00140
Yb3 -0.00013 0.00012 0.00022
Yb4 -0.00006 -0.00005 -0.00086
Yb5 0.00550 -0.00978 0.00264
Yb6 0.00474 -0.00855 -0.00214
Yb7 0.00005 -0.00008 -0.00174
Yb8 -0.00002 0.00009 0.00174
Au1 0.00018 -0.00015 0.00015
Au2 -0.00017 0.00009 0.00006
Au3 -0.00015 0.00012 0.00001
Au4 0.00007 -0.00003 -0.00009
Au5 -0.00020 0.00046 -0.00088
Au6 0.00005 0.00029 -0.00083
Au7 0.00013 -0.00009 0.00068
Au8 -0.00025 0.00018 0.00024
Au9 -0.00043 -0.00010 -0.00085
Au10 -0.00018 -0.00028 -0.00038
Au11 -0.00050 0.00026 -0.00061
Au12 -0.00024 0.00007 -0.00065
Au13 -0.05786 0.09591 0.00052
Au14 0.04658 -0.07560 -0.00067
Au15 0.00118 -0.00190 0.00121
Au16 -0.00001 0.00034 0.00098
Au17 0.00114 -0.00189 -0.00011
Au18 -0.00019 0.00059 0.00013
Au19 0.00018 -0.00012 -0.00015
Au20 -0.00016 0.00010 -0.00004
Au21 -0.00005 0.00022 0.00015
Au22 0.00017 0.00006 0.00001
Au23 -0.00013 0.00006 0.00004
Au24 0.00009 -0.00010 0.00002

Au13 moved by -0.00003 -0.00011 0.01500; energy -452509.923710
Rb1 0.00023 -0.00130 0.00096
Rb2 0.00024 0.00069 0.00017
Rb3 0.00080 -0.00046 0.00084
Rb4 0.00043 0.00098 0.00109
Rb5 -0.00017 -0.00045 0.00012
Rb6 -0.00053 0.00045 -0.00150
Rb7 0.00021 -0.00013 -0.00007
Rb8 -0.00055 -0.00010 0.00015
Yb1 0.00000 -0.00005 0.00085
Yb2 0.00001 0.00005 -0.00140
Yb3 -0.00013 0.00012 0.00022
Yb4 -0.00006 -0.00005 -0.00088
Yb5 0.00007 -0.00015 0.01367
Yb6 -0.00001 -0.00008 0.00851
Yb7 0.00005 -0.00008 -0.00177
Yb8 -0.00002 0.00009 0.00175
Au1 0.00018 -0.00015 0.00016
Au2 -0.00017 0.00009 0.00007
Au3 -0.00015 0.00012 0.00002
Au4 0.00007 -0.00003 -0.00007
Au5 -0.00019 0.00046 -0.00089
Au6 0.00005 0.00029 -0.00084
Au7 0.00013 -0.00009 0.00069
Au8 -0.00024 0.00017 0.00024
Au9 -0.00043 -0.00011 -0.00085
Au10 -0.00018 -0.00028 -0.00037
Au11 -0.00050 0.00026 -0.00063
Au12 -0.00024 0.00008 -0.00066
Au13 0.00037 -0.00002 -0.02739
Au14 -0.00021 0.00026 -0.01536
Au15 0.00010 -0.00015 0.00969
Au16 0.00036 -0.00027 0.00326
Au17 0.00007 -0.00016 0.00845
Au18 0.00030 -0.00025 0.00135
Au19 0.00018 -0.00011 -0.00013
Au20 -0.00016 0.00010 0.00001
Au21 -0.00005 0.00021 0.00032
Au22 0.00017 0.00007 0.00006
Au23 -0.00013 0.00005 0.00006
Au24 0.00009 -0.00009 0.00004

Au13 moved by 0.00003 0.00011 -0.01500; energy -452509.923723
Rb1 0.00023 -0.00130 0.00095
Rb2 0.00024 0.00069 0.00017
Rb3 0.00080 -0.00046 0.00060
Rb4 0.00043 0.00098 0.00110
Rb5 -0.00017 -0.00045 0.00013
Rb6 -0.00052 0.00045 -0.00147
Rb7 0.00021 -0.00013 -0.00008
Rb8 -0.00055 -0.00010 0.00019
Yb1 0.00000 -0.00005 0.00086
Yb2 0.00001 0.00005 -0.00140
Yb3 -0.00013 0.00012 0.00023
Yb4 -0.00006 -0.00005 -0.00084
Yb5 0.00014 -0.00001 -0.00862
Yb6 0.00002 0.00006 -0.01231
Yb7 0.00005 -0.00008 -0.00170
Yb8 -0.00002 0.00009 0.00174
Au1 0.00018 -0.00015 0.00018
Au2 -0.00017 0.00009 0.00009
Au3 -0.00015 0.00012 0.00004
Au4 0.00007 -0.00003 -0.00006
Au5 -0.00019 0.00046 -0.00088
Au6 0.00005 0.00029 -0.00083
Au7 0.00013 -0.00009 0.00068
Au8 -0.00024 0.00017 0.00025
Au9 -0.00043 -0.00011 -0.00086
Au10 -0.00018 -0.00028 -0.00040
Au11 -0.00050 0.00026 -0.00057
Au12 -0.00024 0.00008 -0.00060
Au13 0.00006 -0.00027 0.02705
Au14 -0.00005 -0.00009 0.01506
Au15 0.00012 -0.00002 -0.00718
Au16 0.00036 -0.00023 -0.00074
Au17 0.00010 -0.00002 -0.00876
Au18 0.00031 -0.00023 -0.00166
Au19 0.00018 -0.00011 -0.00020
Au20 -0.00016 0.00010 -0.00011
Au21 -0.00005 0.00021 -0.00006
Au22 0.00017 0.00007 -0.00007
Au23 -0.00013 0.00005 0.00006
Au24 0.00009 -0.00009 0.00003

Au14 moved by 0.01500 0.00000 0.00002; energy -452509.923076
Rb1 0.00023 -0.00130 0.00093
Rb2 0.00024 0.00069 0.00016
Rb3 0.00080 -0.00046 0.00076
Rb4 0.00043 0.00098 0.00110
Rb5 -0.00017 -0.00045 0.00012
Rb6 -0.00056 0.00045 -0.00146
Rb7 0.00021 -0.00013 -0.00007
Rb8 -0.00057 -0.00010 0.00016
Yb1 0.00000 -0.00005 0.00085
Yb2 0.00001 0.00005 -0.00140
Yb3 -0.00013 0.00012 0.00022
Yb4 -0.00006 -0.00005 -0.00086
Yb5 0.01122 -0.00027 0.00274
Yb6 0.00974 -0.00018 -0.00207
Yb7 0.00005 -0.00008 -0.00174
Yb8 -0.00002 0.00009 0.00174
Au1 0.00018 -0.00015 0.00019
Au2 -0.00017 0.00009 0.00009
Au3 -0.00015 0.00012 0.00003
Au4 0.00007 -0.00003 -0.00007
Au5 -0.00019 0.00046 -0.00086
Au6 0.00005 0.00029 -0.00081
Au7 0.00012 -0.00009 0.00068
Au8 -0.00023 0.00017 0.00023
Au9 -0.00043 -0.00011 -0.00086
Au10 -0.00019 -0.00028 -0.00039
Au11 -0.00050 0.00026 -0.00062
Au12 -0.00025 0.00008 -0.00065
Au13 0.08912 0.00250 -0.00004
Au14 -0.11236 -0.00221 -0.00033
Au15 -0.00059 -0.00010 0.00121
Au16 0.00247 -0.00023 0.00096
Au17 -0.00089 -0.00010 -0.00012
Au18 0.00239 -0.00022 0.00013
Au19 0.00017 -0.00011 -0.00015
Au20 -0.00015 0.00010 -0.00003
Au21 -0.00004 0.00021 0.00013
Au22 0.00015 0.00007 -0.00001
Au23 -0.00012 0.00005 0.00007
Au24 0.00008 -0.00009 0.00004

Au14 moved by -0.01500 0.00000 -0.00002; energy -452509.923081
Rb1 0.00023 -0.00130 0.00093
Rb2 0.00024 0.00069 0.00015
Rb3 0.00080 -0.00046 0.00076
Rb4 0.00043 0.00098 0.00109
Rb5 -0.00017 -0.00045 0.00012
Rb6 -0.00049 0.00045 -0.00147
Rb7 0.00021 -0.00013 -0.00007
Rb8 -0.00052 -0.00010 0.00015
Yb1 0.00000 -0.00005 0.00086
Yb2 0.00001 0.00005 -0.00140
Yb3 -0.00013 0.00012 0.00022
Yb4 -0.00006 -0.00005 -0.00086
Yb5 -0.01101 -0.00026 0.00270
Yb6 -0.00973 -0.00017 -0.00208
Yb7 0.00005 -0.00008 -0.00174
Yb8 -0.00001 0.00009 0.00174
Au1 0.00018 -0.00015 0.00017
Au2 -0.00017 0.00009 0.00007
Au3 -0.00015 0.00012 0.00004
Au4 0.00007 -0.00003 -0.00006
Au5 -0.00020 0.00046 -0.00088
Au6 0.00005 0.00029 -0.00083
Au7 0.00014 -0.00009 0.00068
Au8 -0.00025 0.00017 0.00024
Au9 -0.00044 -0.00011 -0.00085
Au10 -0.00018 -0.00028 -0.00038
Au11 -0.00050 0.00026 -0.00062
Au12 -0.00024 0.00008 -0.00066
Au13 -0.08869 0.00249 -0.00026
Au14 0.11209 -0.00221 -0.00007
Au15 0.00081 -0.00010 0.00122
Au16 -0.00175 -0.00023 0.00097
Au17 0.00106 -0.00010 -0.00012
Au18 -0.00178 -0.00022 0.00012
Au19 0.00018 -0.00011 -0.00015
Au20 -0.00016 0.00010 -0.00003
Au21 -0.00006 0.00021 0.00014
Au22 0.00018 0.00007 0.00001
Au23 -0.00013 0.00005 0.00006
Au24 0.00009 -0.00009 0.00003

Au14 moved by -0.00750 0.01299 0.00009; energy -452509.923081
Rb1 0.00023 -0.00130 0.00095
Rb2 0.00024 0.00069 0.00017
Rb3 0.00080 -0.00046 0.00074
Rb4 0.00043 0.00098 0.00111
Rb5 -0.00017 -0.00045 0.00014
Rb6 -0.00051 0.00042 -0.00150
Rb7 0.00021 -0.00013 -0.00006
Rb8 -0.00054 -0.00012 0.00015
Yb1 0.00000 -0.00005 0.00085
Yb2 0.00001 0.00005 -0.00140
Yb3 -0.00013 0.00012 0.00022
Yb4 -0.00006 -0.00005 -0.00086
Yb5 -0.00529 0.00965 0.00280
Yb6 -0.00472 0.00850 -0.00201
Yb7 0.00005 -0.00008 -0.00174
Yb8 -0.00001 0.00009 0.00174
Au1 0.00018 -0.00015 0.00017
Au2 -0.00017 0.00009 0.00008
Au3 -0.00015 0.00012 0.00003
Au4 0.00007 -0.00003 -0.00007
Au5 -0.00020 0.00046 -0.00088
Au6 0.00005 0.00029 -0.00083
Au7 0.00013 -0.00009 0.00068
Au8 -0.00024 0.00018 0.00024
Au9 -0.00043 -0.00010 -0.00087
Au10 -0.00018 -0.00028 -0.00040
Au11 -0.00050 0.00026 -0.00060
Au12 -0.00024 0.00007 -0.00064
Au13 -0.04649 0.07554 0.00038
Au14 0.05794 -0.09597 -0.00087
Au15 0.00048 -0.00068 0.00123
Au16 -0.00072 0.00157 0.00100
Au17 0.00058 -0.00092 -0.00012
Au18 -0.00075 0.00156 0.00014
Au19 0.00018 -0.00012 -0.00015
Au20 -0.00016 0.00011 -0.00003
Au21 -0.00005 0.00022 0.00014
Au22 0.00017 0.00006 0.00000
Au23 -0.00013 0.00006 0.00006
Au24 0.00009 -0.00010 0.00003

Au14 moved by 0.00750 -0.01299 -0.00009; energy -452509.923077
Rb1 0.00023 -0.00130 0.00094
Rb2 0.00024 0.00069 0.00016
Rb3 0.00080 -0.00046 0.00075
Rb4 0.00043 0.00098 0.00109
Rb5 -0.00017 -0.00045 0.00012
Rb6 -0.00054 0.00048 -0.00147
Rb7 0.00021 -0.00013 -0.00006
Rb8 -0.00056 -0.00008 0.00013
Yb1 0.00000 -0.00005 0.00086
Yb2 0.00001 0.00005 -0.00140
Yb3 -0.00013 0.00012 0.00023
Yb4 -0.00006 -0.00005 -0.00086
Yb5 0.00582 -0.00963 0.00265
Yb6 0.00501 -0.00835 -0.00214
Yb7 0.00005 -0.00008 -0.00174
Yb8 -0.00002 0.00009 0.00174
Au1 0.00018 -0.00015 0.00017
Au2 -0.00017 0.00009 0.00007
Au3 -0.00015 0.00012 0.00003
Au4 0.00007 -0.00003 -0.00007
Au5 -0.00019 0.00046 -0.00088
Au6 0.00005 0.00029 -0.00083
Au7 0.00012 -0.00008 0.00067
Au8 -0.00024 0.00017 0.00023
Au9 -0.00043 -0.00011 -0.00085
Au10 -0.00019 -0.00027 -0.00038
Au11 -0.00050 0.00026 -0.00062
Au12 -0.00024 0.00008 -0.00066
Au13 0.04236 -0.07846 -0.00072
Au14 -0.05423 0.09843 0.00055
Au15 -0.00023 0.00053 0.00123
Au16 0.00139 -0.00209 0.00096
Au17 -0.00039 0.00076 -0.00010
Au18 0.00133 -0.00206 0.00013
Au19 0.00017 -0.00011 -0.00016
Au20 -0.00015 0.00009 -0.00004
Au21 -0.00004 0.00020 0.00015
Au22 0.00016 0.00008 0.00001
Au23 -0.00012 0.00005 0.00005
Au24 0.00008 -0.00009 0.00003

Au14 moved by -0.00003 -0.00011 0.01500; energy -452509.923711
Rb1 0.00023 -0.00130 0.00095
Rb2 0.00024 0.00069 0.00016
Rb3 0.00080 -0.00046 0.00086
Rb4 0.00043 0.00098 0.00109
Rb5 -0.00017 -0.00045 0.00011
Rb6 -0.00053 0.00045 -0.00148
Rb7 0.00021 -0.00013 -0.00007
Rb8 -0.00055 -0.00010 0.00014
Yb1 0.00000 -0.00005 0.00085
Yb2 0.00001 0.00005 -0.00140
Yb3 -0.00013 0.00012 0.00022
Yb4 -0.00006 -0.00005 -0.00088
Yb5 0.00008 -0.00015 0.01369
Yb6 -0.00002 -0.00008 0.00849
Yb7 0.00005 -0.00008 -0.00178
Yb8 -0.00002 0.00009 0.00175
Au1 0.00018 -0.00015 0.00015
Au2 -0.00017 0.00009 0.00006
Au3 -0.00015 0.00012 0.00003
Au4 0.00007 -0.00003 -0.00007
Au5 -0.00019 0.00046 -0.00088
Au6 0.00005 0.00029 -0.00083
Au7 0.00013 -0.00009 0.00068
Au8 -0.00024 0.00017 0.00024
Au9 -0.00043 -0.00011 -0.00084
Au10 -0.00018 -0.00028 -0.00037
Au11 -0.00050 0.00026 -0.00064
Au12 -0.00024 0.00008 -0.00068
Au13 0.00014 0.00004 -0.01538
Au14 0.00002 0.00021 -0.02749
Au15 0.00011 -0.00010 0.00363
Au16 0.00035 -0.00031 0.00944
Au17 0.00008 -0.00010 0.00109
Au18 0.00029 -0.00031 0.00869
Au19 0.00018 -0.00011 -0.00010
Au20 -0.00016 0.00010 0.00000
Au21 -0.00005 0.00021 0.00021
Au22 0.00017 0.00007 0.00019
Au23 -0.00013 0.00005 0.00007
Au24 0.00009 -0.00009 0.00004

Au14 moved by 0.00003 0.00011 -0.01500; energy -452509.923720
Rb1 0.00023 -0.00130 0.00095
Rb2 0.00024 0.00069 0.00017
Rb3 0.00080 -0.00046 0.00062
Rb4 0.00043 0.00098 0.00110
Rb5 -0.00017 -0.00045 0.00013
Rb6 -0.00052 0.00045 -0.00145
Rb7 0.00021 -0.00013 -0.00006
Rb8 -0.00055 -0.00010 0.00014
Yb1 0.00000 -0.00005 0.00086
Yb2 0.00001 0.00005 -0.00140
Yb3 -0.00013 0.00012 0.00023
Yb4 -0.00006 -0.00005 -0.00084
Yb5 0.00013 0.00000 -0.00863
Yb6 0.00003 0.00006 -0.01229
Yb7 0.00005 -0.00008 -0.00170
Yb8 -0.00002 0.00009 0.00174
Au1 0.00018 -0.00015 0.00018
Au2 -0.00017 0.00009 0.00008
Au3 -0.00015 0.00012 0.00002
Au4 0.00007 -0.00003 -0.00007
Au5 -0.00019 0.00046 -0.00088
Au6 0.00005 0.00029 -0.00083
Au7 0.00013 -0.00009 0.00069
Au8 -0.00024 0.00017 0.00024
Au9 -0.00043 -0.00011 -0.00086
Au10 -0.00018 -0.00028 -0.00039
Au11 -0.00050 0.00026 -0.00058
Au12 -0.00024 0.00008 -0.00062
Au13 0.00030 -0.00032 0.01505
Au14 -0.00028 -0.00004 0.02715
Au15 0.00011 -0.00007 -0.00061
Au16 0.00037 -0.00018 -0.00745
Au17 0.00009 -0.00007 -0.00184
Au18 0.00032 -0.00017 -0.00849
Au19 0.00018 -0.00011 -0.00022
Au20 -0.00016 0.00010 -0.00008
Au21 -0.00005 0.00021 0.00009
Au22 0.00017 0.00007 -0.00017
Au23 -0.00013 0.00005 0.00004
Au24 0.00009 -0.00009 0.00002

Au15 moved by 0.01500 0.00000 0.00002; energy -452509.923105
Rb1 0.00023 -0.00130 0.00095
Rb2 0.00024 0.00069 0.00016
Rb3 0.00079 -0.00046 0.00073
Rb4 0.00043 0.00098 0.00110
Rb5 -0.00017 -0.00045 0.00012
Rb6 0.00467 0.00039 -0.00139
Rb7 0.00021 -0.00013 -0.00004
Rb8 -0.00055 -0.00010 0.00014
Yb1 0.00000 -0.00005 0.00085
Yb2 0.00001 0.00005 -0.00140
Yb3 -0.00013 0.00012 0.00022
Yb4 -0.00005 -0.00005 -0.00086
Yb5 0.02116 -0.00045 0.00197
Yb6 0.00007 -0.00001 -0.00175
Yb7 0.00005 -0.00008 -0.00174
Yb8 -0.00001 0.00009 0.00174
Au1 0.00018 -0.00015 0.00016
Au2 -0.00017 0.00009 0.00007
Au3 -0.00015 0.00012 0.00001
Au4 0.00007 -0.00003 -0.00009
Au5 -0.00019 0.00046 -0.00089
Au6 0.00005 0.00029 -0.00083
Au7 0.00013 -0.00009 0.00069
Au8 -0.00024 0.00017 0.00025
Au9 -0.00043 -0.00011 -0.00085
Au10 -0.00019 -0.00028 -0.00039
Au11 -0.00049 0.00026 -0.00060
Au12 -0.00025 0.00008 -0.00064
Au13 0.00233 -0.00013 -0.00017
Au14 -0.00083 0.00007 -0.00014
Au15 -0.10855 -0.00219 0.00137
Au16 0.08156 0.00230 0.00114
Au17 -0.00030 -0.00009 -0.00010
Au18 0.00044 -0.00024 0.00014
Au19 0.00017 -0.00011 -0.00016
Au20 -0.00015 0.00010 -0.00005
Au21 -0.00004 0.00021 0.00015
Au22 0.00016 0.00007 0.00001
Au23 -0.00012 0.00005 0.00004
Au24 0.00008 -0.00009 0.00001

Au15 moved by -0.01500 0.00000 -0.00002; energy -452509.923102
Rb1 0.00023 -0.00130 0.00094
Rb2 0.00024 0.00069 0.00015
Rb3 0.00081 -0.00046 0.00075
Rb4 0.00043 0.00098 0.00111
Rb5 -0.00017 -0.00045 0.00013
Rb6 -0.00572 0.00038 -0.00136
Rb7 0.00021 -0.00013 -0.00005
Rb8 -0.00054 -0.00010 0.00014
Yb1 0.00000 -0.00005 0.00085
Yb2 0.00001 0.00005 -0.00140
Yb3 -0.00013 0.00012 0.00022
Yb4 -0.00006 -0.00005 -0.00086
Yb5 -0.02095 -0.00043 0.00194
Yb6 -0.00006 -0.00001 -0.00175
Yb7 0.00005 -0.00008 -0.00174
Yb8 -0.00002 0.00009 0.00174
Au1 0.00018 -0.00015 0.00018
Au2 -0.00017 0.00009 0.00008
Au3 -0.00015 0.00012 0.00002
Au4 0.00007 -0.00003 -0.00008
Au5 -0.00020 0.00046 -0.00088
Au6 0.00006 0.00029 -0.00083
Au7 0.00013 -0.00009 0.00069
Au8 -0.00024 0.00017 0.00025
Au9 -0.00043 -0.00011 -0.00085
Au10 -0.00018 -0.00028 -0.00039
Au11 -0.00051 0.00026 -0.00062
Au12 -0.00024 0.00008 -0.00066
Au13 -0.00189 -0.00013 -0.00017
Au14 0.00057 0.00007 -0.00013
Au15 0.10877 -0.00220 0.00158
Au16 -0.08084 0.00230 0.00094
Au17 0.00047 -0.00009 -0.00010
Au18 0.00017 -0.00024 0.00014
Au19 0.00018 -0.00011 -0.00016
Au20 -0.00016 0.00010 -0.00004
Au21 -0.00006 0.00021 0.00015
Au22 0.00018 0.00007 0.00001
Au23 -0.00013 0.00005 0.00004
Au24 0.00009 -0.00009 0.00002

Au15 moved by -0.00750 0.01299 0.00009; energy -452509.923102
Rb1 0.00023 -0.00130 0.00095
Rb2 0.00024 0.00069 0.00016
Rb3 0.00080 -0.00046 0.00076
Rb4 0.00043 0.00098 0.00109
Rb5 -0.00017 -0.00045 0.00012
Rb6 -0.00306 0.00499 -0.00129
Rb7 0.00021 -0.00013 -0.00008
Rb8 -0.00054 -0.00010 0.00014
Yb1 0.00000 -0.00005 0.00085
Yb2 0.00001 0.00005 -0.00140
Yb3 -0.00013 0.00012 0.00022
Yb4 -0.00006 -0.00005 -0.00086
Yb5 -0.01011 0.01834 0.00210
Yb6 -0.00003 0.00005 -0.00175
Yb7 0.00005 -0.00008 -0.00174
Yb8 -0.00002 0.00009 0.00174
Au1 0.00018 -0.00015 0.00018
Au2 -0.00017 0.00009 0.00008
Au3 -0.00015 0.00012 0.00004
Au4 0.00007 -0.00003 -0.00006
Au5 -0.00020 0.00046 -0.00088
Au6 0.00005 0.00029 -0.00083
Au7 0.00013 -0.00009 0.00067
Au8 -0.00024 0.00018 0.00023
Au9 -0.00043 -0.00011 -0.00085
Au10 -0.00018 -0.00028 -0.00038
Au11 -0.00050 0.00026 -0.00062
Au12 -0.00024 0.00007 -0.00066
Au13 -0.00085 0.00168 -0.00017
Au14 0.00023 -0.00052 -0.00016
Au15 0.05624 -0.09314 0.00078
Au16 -0.04243 0.06881 0.00148
Au17 0.00028 -0.00042 -0.00009
Au18 0.00024 -0.00013 0.00015
Au19 0.00018 -0.00012 -0.00015
Au20 -0.00016 0.00010 -0.00003
Au21 -0.00005 0.00022 0.00015
Au22 0.00017 0.00006 0.00001
Au23 -0.00013 0.00006 0.00007
Au24 0.00009 -0.00009 0.00004

Au15 moved by 0.00750 -0.01299 -0.00009; energy -452509.923105
Rb1 0.00023 -0.00130 0.00095
Rb2 0.00024 0.00069 0.00017
Rb3 0.00080 -0.00045 0.00073
Rb4 0.00043 0.00098 0.00110
Rb5 -0.00017 -0.00045 0.00013
Rb6 0.00212 -0.00403 -0.00142
Rb7 0.00021 -0.00013 -0.00007
Rb8 -0.00055 -0.00010 0.00015
Yb1 0.00000 -0.00005 0.00086
Yb2 0.00001 0.00005 -0.00140
Yb3 -0.00013 0.00012 0.00023
Yb4 -0.00005 -0.00005 -0.00086
Yb5 0.01095 -0.01812 0.00182
Yb6 0.00004 -0.00007 -0.00175
Yb7 0.00005 -0.00008 -0.00174
Yb8 -0.00002 0.00009 0.00174
Au1 0.00018 -0.00015 0.00017
Au2 -0.00017 0.00009 0.00007
Au3 -0.00015 0.00012 0.00003
Au4 0.00007 -0.00003 -0.00007
Au5 -0.00019 0.00046 -0.00088
Au6 0.00005 0.00029 -0.00083
Au7 0.00013 -0.00008 0.00068
Au8 -0.00024 0.00017 0.00024
Au9 -0.00043 -0.00011 -0.00086
Au10 -0.00019 -0.00028 -0.00039
Au11 -0.00050 0.00025 -0.00061
Au12 -0.00025 0.00008 -0.00064
Au13 0.00126 -0.00197 -0.00019
Au14 -0.00047 0.00070 -0.00015
Au15 -0.05237 0.09508 0.00220
Au16 0.03873 -0.07185 0.00050
Au17 -0.00011 0.00025 -0.00011
Au18 0.00037 -0.00036 0.00013
Au19 0.00017 -0.00011 -0.00016
Au20 -0.00015 0.00010 -0.00004
Au21 -0.00004 0.00020 0.00014
Au22 0.00016 0.00008 0.00001
Au23 -0.00012 0.00005 0.00005
Au24 0.00008 -0.00009 0.00003

Au15 moved by -0.00003 -0.00011 0.01500; energy -452509.923789
Rb1 0.00023 -0.00130 0.00095
Rb2 0.00024 0.00069 0.00017
Rb3 0.00080 -0.00046 0.00109
Rb4 0.00043 0.00098 0.00112
Rb5 -0.00017 -0.00045 0.00014
Rb6 -0.00055 0.00040 0.00766
Rb7 0.00021 -0.00013 -0.00006
Rb8 -0.00055 -0.00010 -0.00004
Yb1 0.00000 -0.00005 0.00085
Yb2 0.00001 0.00005 -0.00140
Yb3 -0.00013 0.00012 0.00022
Yb4 -0.00006 -0.00005 -0.00088
Yb5 0.00006 -0.00016 0.01578
Yb6 0.00000 -0.00001 -0.00166
Yb7 0.00005 -0.00008 -0.00175
Yb8 -0.00002 0.00009 0.00173
Au1 0.00018 -0.00015 0.00017
Au2 -0.00017 0.00009 0.00008
Au3 -0.00015 0.00012 0.00003
Au4 0.00007 -0.00003 -0.00007
Au5 -0.00019 0.00046 -0.00089
Au6 0.00005 0.00029 -0.00083
Au7 0.00013 -0.00009 0.00065
Au8 -0.00024 0.00017 0.00021
Au9 -0.00043 -0.00011 -0.00087
Au10 -0.00018 -0.00028 -0.00040
Au11 -0.00050 0.00026 -0.00073
Au12 -0.00024 0.00008 -0.00076
Au13 0.00020 -0.00021 0.00824
Au14 -0.00013 0.00007 0.00167
Au15 0.00027 0.00000 -0.02122
Au16 0.00028 -0.00011 -0.00925
Au17 0.00009 -0.00008 -0.00146
Au18 0.00030 -0.00025 0.00134
Au19 0.00018 -0.00011 -0.00013
Au20 -0.00016 0.00010 -0.00001
Au21 -0.00005 0.00021 0.00023
Au22 0.00017 0.00007 0.00008
Au23 -0.00013 0.00005 0.00004
Au24 0.00009 -0.00009 0.00001

Au15 moved by 0.00003 0.00011 -0.01500; energy -452509.923710
Rb1 0.00023 -0.00130 0.00094
Rb2 0.00024 0.00069 0.00017
Rb3 0.00080 -0.00045 0.00038
Rb4 0.00043 0.00098 0.00112
Rb5 -0.00017 -0.00045 0.00013
Rb6 -0.00050 0.00050 -0.01039
Rb7 0.00021 -0.00013 -0.00008
Rb8 -0.00055 -0.00010 0.00034
Yb1 0.00000 -0.00005 0.00086
Yb2 0.00001 0.00005 -0.00140
Yb3 -0.00013 0.00012 0.00022
Yb4 -0.00006 -0.00005 -0.00084
Yb5 0.00015 0.00001 -0.01115
Yb6 0.00000 -0.00001 -0.00185
Yb7 0.00005 -0.00008 -0.00173
Yb8 -0.00002 0.00009 0.00176
Au1 0.00018 -0.00015 0.00017
Au2 -0.00017 0.00009 0.00008
Au3 -0.00015 0.00012 0.00003
Au4 0.00007 -0.00003 -0.00007
Au5 -0.00019 0.00046 -0.00088
Au6 0.00005 0.00029 -0.00083
Au7 0.00013 -0.00009 0.00072
Au8 -0.00024 0.00017 0.00028
Au9 -0.00043 -0.00011 -0.00087
Au10 -0.00018 -0.00028 -0.00040
Au11 -0.00050 0.00026 -0.00048
Au12 -0.00024 0.00007 -0.00052
Au13 0.00023 -0.00008 -0.00863
Au14 -0.00013 0.00010 -0.00253
Au15 -0.00005 -0.00017 0.02406
Au16 0.00043 -0.00038 0.01130
Au17 0.00008 -0.00010 0.00129
Au18 0.00031 -0.00023 -0.00105
Au19 0.00018 -0.00011 -0.00019
Au20 -0.00016 0.00010 -0.00007
Au21 -0.00005 0.00021 0.00007
Au22 0.00017 0.00007 -0.00006
Au23 -0.00013 0.00005 0.00006
Au24 0.00009 -0.00009 0.00004

Au16 moved by 0.01500 0.00000 0.00002; energy -452509.923109
Rb1 0.00023 -0.00130 0.00094
Rb2 0.00024 0.00069 0.00016
Rb3 0.00080 -0.00046 0.00074
Rb4 0.00043 0.00098 0.00109
Rb5 -0.00017 -0.00045 0.00012
Rb6 0.00471 0.00051 -0.00137
Rb7 0.00021 -0.00013 -0.00007
Rb8 -0.00055 -0.00010 0.00015
Yb1 0.00000 -0.00005 0.00085
Yb2 0.00001 0.00005 -0.00140
Yb3 -0.00013 0.00012 0.00023
Yb4 -0.00005 -0.00005 -0.00086
Yb5 0.02105 0.00029 0.00199
Yb6 0.00007 -0.00001 -0.00175
Yb7 0.00005 -0.00008 -0.00174
Yb8 -0.00001 0.00009 0.00174
Au1 0.00018 -0.00015 0.00017
Au2 -0.00017 0.00009 0.00008
Au3 -0.00015 0.00012 0.00003
Au4 0.00007 -0.00003 -0.00007
Au5 -0.00020 0.00046 -0.00088
Au6 0.00005 0.00029 -0.00083
Au7 0.00013 -0.00009 0.00067
Au8 -0.00024 0.00017 0.00023
Au9 -0.00043 -0.00011 -0.00085
Au10 -0.00018 -0.00028 -0.00038
Au11 -0.00051 0.00026 -0.00062
Au12 -0.00024 0.00008 -0.00065
Au13 -0.00048 -0.00013 -0.00016
Au14 0.00198 0.00007 -0.00016
Au15 0.08131 -0.00263 0.00134
Au16 -0.10825 0.00188 0.00114
Au17 0.00022 -0.00009 -0.00010
Au18 -0.00008 -0.00024 0.00013
Au19 0.00018 -0.00011 -0.00016
Au20 -0.00016 0.00010 -0.00005
Au21 -0.00006 0.00021 0.00014
Au22 0.00018 0.00007 0.00000
Au23 -0.00013 0.00005 0.00006
Au24 0.00009 -0.00009 0.00003

Au16 moved by -0.01500 0.00000 -0.00002; energy -452509.923098
Rb1 0.00023 -0.00130 0.00094
Rb2 0.00024 0.00069 0.00016
Rb3 0.00080 -0.00046 0.00074
Rb4 0.00043 0.00098 0.00110
Rb5 -0.00017 -0.00045 0.00013
Rb6 -0.00576 0.00053 -0.00136
Rb7 0.00021 -0.00013 -0.00008
Rb8 -0.00054 -0.00010 0.00016
Yb1 0.00000 -0.00005 0.00085
Yb2 0.00001 0.00005 -0.00140
Yb3 -0.00013 0.00012 0.00022
Yb4 -0.00006 -0.00005 -0.00086
Yb5 -0.02084 0.00029 0.00194
Yb6 -0.00006 -0.00001 -0.00175
Yb7 0.00005 -0.00008 -0.00174
Yb8 -0.00002 0.00009 0.00174
Au1 0.00018 -0.00015 0.00017
Au2 -0.00017 0.00009 0.00008
Au3 -0.00015 0.00012 0.00004
Au4 0.00007 -0.00003 -0.00006
Au5 -0.00019 0.00046 -0.00088
Au6 0.00005 0.00029 -0.00083
Au7 0.00013 -0.00009 0.00069
Au8 -0.00024 0.00017 0.00025
Au9 -0.00043 -0.00011 -0.00085
Au10 -0.00019 -0.00028 -0.00039
Au11 -0.00049 0.00026 -0.00061
Au12 -0.00025 0.00008 -0.00065
Au13 0.00091 -0.00013 -0.00017
Au14 -0.00224 0.00008 -0.00017
Au15 -0.08109 -0.00263 0.00114
Au16 0.10896 0.00185 0.00138
Au17 -0.00005 -0.00009 -0.00011
Au18 0.00069 -0.00024 0.00012
Au19 0.00017 -0.00011 -0.00016
Au20 -0.00015 0.00010 -0.00004
Au21 -0.00004 0.00021 0.00014
Au22 0.00016 0.00007 0.00000
Au23 -0.00012 0.00005 0.00006
Au24 0.00008 -0.00009 0.00003

Au16 moved by -0.00750 0.01299 0.00009; energy -452509.923098
Rb1 0.00023 -0.00130 0.00094
Rb2 0.00024 0.00069 0.00017
Rb3 0.00080 -0.00046 0.00074
Rb4 0.00043 0.00098 0.00111
Rb5 -0.00017 -0.00045 0.00013
Rb6 -0.00321 0.00494 -0.00132
Rb7 0.00021 -0.00013 -0.00007
Rb8 -0.00054 -0.00010 0.00015
Yb1 0.00000 -0.00005 0.00085
Yb2 0.00001 0.00005 -0.00140
Yb3 -0.00013 0.00012 0.00023
Yb4 -0.00006 -0.00005 -0.00086
Yb5 -0.01068 0.01790 0.00209
Yb6 -0.00003 0.00005 -0.00175
Yb7 0.00005 -0.00008 -0.00174
Yb8 -0.00002 0.00009 0.00174
Au1 0.00018 -0.00015 0.00018
Au2 -0.00017 0.00009 0.00008
Au3 -0.00015 0.00012 0.00002
Au4 0.00007 -0.00003 -0.00008
Au5 -0.00019 0.00046 -0.00088
Au6 0.00005 0.00029 -0.00083
Au7 0.00013 -0.00008 0.00068
Au8 -0.00024 0.00017 0.00024
Au9 -0.00043 -0.00011 -0.00086
Au10 -0.00019 -0.00028 -0.00040
Au11 -0.00049 0.00025 -0.00060
Au12 -0.00025 0.00008 -0.00064
Au13 0.00055 -0.00075 -0.00017
Au14 -0.00118 0.00192 -0.00014
Au15 -0.03827 0.07152 0.00177
Au16 0.05281 -0.09537 0.00053
Au17 0.00002 0.00003 -0.00009
Au18 0.00050 -0.00058 0.00013
Au19 0.00017 -0.00011 -0.00016
Au20 -0.00015 0.00010 -0.00004
Au21 -0.00004 0.00020 0.00014
Au22 0.00016 0.00008 0.00000
Au23 -0.00012 0.00005 0.00006
Au24 0.00008 -0.00009 0.00004

Au16 moved by 0.00750 -0.01299 -0.00009; energy -452509.923110
Rb1 0.00023 -0.00130 0.00094
Rb2 0.00024 0.00069 0.00016
Rb3 0.00080 -0.00046 0.00075
Rb4 0.00043 0.00098 0.00110
Rb5 -0.00017 -0.00045 0.00012
Rb6 0.00204 -0.00411 -0.00142
Rb7 0.00021 -0.00013 -0.00007
Rb8 -0.00055 -0.00010 0.00016
Yb1 0.00000 -0.00005 0.00085
Yb2 0.00001 0.00005 -0.00140
Yb3 -0.00013 0.00012 0.00022
Yb4 -0.00005 -0.00005 -0.00086
Yb5 0.01026 -0.01841 0.00182
Yb6 0.00004 -0.00007 -0.00175
Yb7 0.00005 -0.00008 -0.00174
Yb8 -0.00002 0.00009 0.00174
Au1 0.00018 -0.00015 0.00018
Au2 -0.00017 0.00009 0.00009
Au3 -0.00015 0.00012 0.00003
Au4 0.00007 -0.00003 -0.00007
Au5 -0.00020 0.00046 -0.00088
Au6 0.00005 0.00029 -0.00083
Au7 0.00013 -0.00009 0.00069
Au8 -0.00024 0.00018 0.00025
Au9 -0.00043 -0.00011 -0.00085
Au10 -0.00018 -0.00028 -0.00038
Au11 -0.00050 0.00027 -0.00061
Au12 -0.00024 0.00007 -0.00065
Au13 -0.00014 0.00045 -0.00017
Au14 0.00093 -0.00174 -0.00018
Au15 0.04289 -0.06914 0.00077
Au16 -0.05576 0.09276 0.00192
Au17 0.00015 -0.00020 -0.00011
Au18 0.00011 0.00009 0.00012
Au19 0.00018 -0.00011 -0.00016
Au20 -0.00016 0.00010 -0.00004
Au21 -0.00005 0.00022 0.00014
Au22 0.00017 0.00006 0.00000
Au23 -0.00013 0.00006 0.00006
Au24 0.00009 -0.00009 0.00003

Au16 moved by -0.00003 -0.00011 0.01500; energy -452509.923788
Rb1 0.00023 -0.00130 0.00094
Rb2 0.00024 0.00069 0.00017
Rb3 0.00080 -0.00046 0.00105
Rb4 0.00043 0.00098 0.00111
Rb5 -0.00017 -0.00045 0.00013
Rb6 -0.00056 0.00040 0.00771
Rb7 0.00021 -0.00013 -0.00008
Rb8 -0.00055 -0.00010 -0.00001
Yb1 0.00000 -0.00005 0.00085
Yb2 0.00001 0.00005 -0.00140
Yb3 -0.00013 0.00012 0.00023
Yb4 -0.00006 -0.00005 -0.00088
Yb5 0.00007 -0.00016 0.01576
Yb6 0.00000 -0.00001 -0.00165
Yb7 0.00005 -0.00008 -0.00176
Yb8 -0.00002 0.00009 0.00173
Au1 0.00018 -0.00015 0.00018
Au2 -0.00017 0.00009 0.00008
Au3 -0.00015 0.00012 0.00003
Au4 0.00007 -0.00003 -0.00007
Au5 -0.00019 0.00046 -0.00088
Au6 0.00005 0.00029 -0.00083
Au7 0.00013 -0.00009 0.00066
Au8 -0.00024 0.00017 0.00022
Au9 -0.00043 -0.00011 -0.00086
Au10 -0.00018 -0.00028 -0.00039
Au11 -0.00050 0.00026 -0.00073
Au12 -0.00024 0.00008 -0.00077
Au13 0.00021 -0.00016 0.00155
Au14 -0.00014 0.00002 0.00825
Au15 0.00004 0.00005 -0.00900
Au16 0.00051 -0.00016 -0.02138
Au17 0.00008 -0.00010 0.00108
Au18 0.00031 -0.00023 -0.00125
Au19 0.00018 -0.00011 -0.00013
Au20 -0.00016 0.00010 -0.00002
Au21 -0.00005 0.00021 0.00018
Au22 0.00017 0.00007 0.00006
Au23 -0.00013 0.00005 0.00006
Au24 0.00009 -0.00009 0.00004

Au16 moved by 0.00003 0.00011 -0.01500; energy -452509.923713
Rb1 0.00023 -0.00130 0.00094
Rb2 0.00024 0.00069 0.00015
Rb3 0.00080 -0.00046 0.00043
Rb4 0.00043 0.00098 0.00108
Rb5 -0.00017 -0.00045 0.00011
Rb6 -0.00050 0.00050 -0.01042
Rb7 0.00021 -0.00013 -0.00007
Rb8 -0.00055 -0.00010 0.00034
Yb1 0.00000 -0.00005 0.00086
Yb2 0.00001 0.00005 -0.00140
Yb3 -0.00013 0.00012 0.00023
Yb4 -0.00006 -0.00005 -0.00084
Yb5 0.00014 0.00001 -0.01113
Yb6 0.00000 -0.00001 -0.00186
Yb7 0.00005 -0.00008 -0.00173
Yb8 -0.00002 0.00009 0.00176
Au1 0.00018 -0.00015 0.00017
Au2 -0.00017 0.00009 0.00008
Au3 -0.00015 0.00012 0.00003
Au4 0.00007 -0.00003 -0.00006
Au5 -0.00019 0.00046 -0.00088
Au6 0.00005 0.00029 -0.00083
Au7 0.00013 -0.00009 0.00071
Au8 -0.00024 0.00017 0.00027
Au9 -0.00043 -0.00011 -0.00085
Au10 -0.00018 -0.00028 -0.00038
Au11 -0.00050 0.00026 -0.00049
Au12 -0.00024 0.00007 -0.00052
Au13 0.00022 -0.00012 -0.00244
Au14 -0.00012 0.00015 -0.00862
Au15 0.00018 -0.00022 0.01154
Au16 0.00020 -0.00034 0.02369
Au17 0.00009 -0.00008 -0.00129
Au18 0.00030 -0.00025 0.00152
Au19 0.00018 -0.00011 -0.00019
Au20 -0.00016 0.00010 -0.00007
Au21 -0.00005 0.00021 0.00009
Au22 0.00017 0.00007 -0.00006
Au23 -0.00013 0.00005 0.00006
Au24 0.00009 -0.00009 0.00003

Au17 moved by 0.01500 0.00000 0.00002; energy -452509.923112
Rb1 0.00023 -0.00130 0.00094
Rb2 0.00024 0.00069 0.00016
Rb3 0.00080 -0.00046 0.00074
Rb4 0.00043 0.00098 0.00110
Rb5 -0.00017 -0.00045 0.00013
Rb6 -0.00052 0.00045 -0.00149
Rb7 0.00021 -0.00013 -0.00008
Rb8 0.00277 -0.00013 0.00009
Yb1 0.00000 -0.00005 0.00086
Yb2 0.00001 0.00005 -0.00140
Yb3 -0.00013 0.00012 0.00023
Yb4 -0.00006 -0.00005 -0.00086
Yb5 0.00029 -0.00008 0.00238
Yb6 0.02297 -0.00041 -0.00128
Yb7 0.00005 -0.00008 -0.00174
Yb8 -0.00001 0.00009 0.00174
Au1 0.00018 -0.00015 0.00017
Au2 -0.00017 0.00009 0.00008
Au3 -0.00015 0.00012 0.00003
Au4 0.00007 -0.00003 -0.00007
Au5 -0.00019 0.00046 -0.00088
Au6 0.00005 0.00029 -0.00082
Au7 0.00012 -0.00009 0.00067
Au8 -0.00024 0.00017 0.00023
Au9 -0.00043 -0.00011 -0.00086
Au10 -0.00019 -0.00028 -0.00039
Au11 -0.00050 0.00026 -0.00061
Au12 -0.00024 0.00008 -0.00064
Au13 0.00230 -0.00014 -0.00013
Au14 -0.00110 0.00008 -0.00014
Au15 -0.00028 -0.00008 0.00121
Au16 0.00049 -0.00025 0.00096
Au17 -0.10761 -0.00218 -0.00059
Au18 0.08059 0.00229 0.00020
Au19 0.00016 -0.00011 -0.00016
Au20 -0.00015 0.00010 -0.00004
Au21 -0.00005 0.00021 0.00013
Au22 0.00024 0.00007 -0.00001
Au23 -0.00012 0.00005 0.00006
Au24 0.00008 -0.00009 0.00004

Au17 moved by -0.01500 0.00000 -0.00002; energy -452509.923109
Rb1 0.00023 -0.00130 0.00093
Rb2 0.00024 0.00069 0.00015
Rb3 0.00080 -0.00046 0.00076
Rb4 0.00043 0.00098 0.00109
Rb5 -0.00017 -0.00045 0.00011
Rb6 -0.00053 0.00045 -0.00147
Rb7 0.00021 -0.00013 -0.00007
Rb8 -0.00386 -0.00014 0.00007
Yb1 0.00000 -0.00005 0.00085
Yb2 0.00001 0.00005 -0.00140
Yb3 -0.00013 0.00012 0.00022
Yb4 -0.00005 -0.00005 -0.00086
Yb5 -0.00008 -0.00008 0.00238
Yb6 -0.02297 -0.00039 -0.00135
Yb7 0.00005 -0.00008 -0.00174
Yb8 -0.00002 0.00009 0.00174
Au1 0.00018 -0.00015 0.00018
Au2 -0.00017 0.00009 0.00009
Au3 -0.00015 0.00012 0.00003
Au4 0.00007 -0.00003 -0.00006
Au5 -0.00020 0.00046 -0.00087
Au6 0.00005 0.00029 -0.00082
Au7 0.00013 -0.00009 0.00068
Au8 -0.00025 0.00017 0.00024
Au9 -0.00043 -0.00011 -0.00085
Au10 -0.00018 -0.00028 -0.00038
Au11 -0.00050 0.00026 -0.00062
Au12 -0.00024 0.00008 -0.00066
Au13 -0.00187 -0.00014 -0.00016
Au14 0.00084 0.00008 -0.00016
Au15 0.00050 -0.00008 0.00121
Au16 0.00022 -0.00025 0.00096
Au17 0.10778 -0.00219 -0.00032
Au18 -0.07998 0.00229 0.00000
Au19 0.00019 -0.00011 -0.00016
Au20 -0.00016 0.00010 -0.00005
Au21 -0.00004 0.00021 0.00014
Au22 0.00010 0.00007 0.00000
Au23 -0.00014 0.00005 0.00006
Au24 0.00010 -0.00009 0.00003

Au17 moved by -0.00750 0.01299 0.00009; energy -452509.923109
Rb1 0.00023 -0.00130 0.00095
Rb2 0.00024 0.00069 0.00016
Rb3 0.00080 -0.00046 0.00075
Rb4 0.00043 0.00098 0.00109
Rb5 -0.00017 -0.00045 0.00012
Rb6 -0.00053 0.00046 -0.00149
Rb7 0.00021 -0.00013 -0.00006
Rb8 -0.00217 0.00279 0.00009
Yb1 0.00000 -0.00005 0.00085
Yb2 0.00001 0.00005 -0.00140
Yb3 -0.00013 0.00012 0.00022
Yb4 -0.00005 -0.00005 -0.00086
Yb5 0.00001 0.00009 0.00238
Yb6 -0.01115 0.02008 -0.00117
Yb7 0.00005 -0.00008 -0.00174
Yb8 -0.00002 0.00009 0.00174
Au1 0.00018 -0.00015 0.00017
Au2 -0.00017 0.00009 0.00008
Au3 -0.00015 0.00012 0.00003
Au4 0.00007 -0.00003 -0.00007
Au5 -0.00020 0.00046 -0.00088
Au6 0.00005 0.00029 -0.00083
Au7 0.00013 -0.00009 0.00068
Au8 -0.00024 0.00018 0.00024
Au9 -0.00043 -0.00011 -0.00085
Au10 -0.00018 -0.00028 -0.00038
Au11 -0.00050 0.00026 -0.00062
Au12 -0.00024 0.00007 -0.00065
Au13 -0.00083 0.00166 -0.00014
Au14 0.00036 -0.00075 -0.00016
Au15 0.00030 -0.00042 0.00122
Au16 0.00029 -0.00013 0.00097
Au17 0.05573 -0.09232 -0.00109
Au18 -0.04201 0.06803 0.00057
Au19 0.00018 -0.00012 -0.00016
Au20 -0.00016 0.00011 -0.00005
Au21 -0.00005 0.00021 0.00014
Au22 0.00013 0.00013 0.00000
Au23 -0.00013 0.00006 0.00005
Au24 0.00009 -0.00010 0.00003

Au17 moved by 0.00750 -0.01299 -0.00009; energy -452509.923113
Rb1 0.00023 -0.00130 0.00096
Rb2 0.00024 0.00069 0.00018
Rb3 0.00080 -0.00046 0.00074
Rb4 0.00043 0.00098 0.00111
Rb5 -0.00017 -0.00045 0.00014
Rb6 -0.00052 0.00044 -0.00150
Rb7 0.00021 -0.00013 -0.00007
Rb8 0.00114 -0.00295 0.00006
Yb1 0.00000 -0.00005 0.00086
Yb2 0.00001 0.00005 -0.00140
Yb3 -0.00013 0.00012 0.00022
Yb4 -0.00006 -0.00005 -0.00086
Yb5 0.00020 -0.00024 0.00238
Yb6 0.01182 -0.01972 -0.00145
Yb7 0.00005 -0.00008 -0.00174
Yb8 -0.00001 0.00009 0.00174
Au1 0.00018 -0.00015 0.00016
Au2 -0.00017 0.00009 0.00007
Au3 -0.00015 0.00012 0.00004
Au4 0.00007 -0.00003 -0.00006
Au5 -0.00019 0.00046 -0.00090
Au6 0.00005 0.00029 -0.00084
Au7 0.00013 -0.00008 0.00069
Au8 -0.00024 0.00017 0.00025
Au9 -0.00043 -0.00011 -0.00086
Au10 -0.00019 -0.00028 -0.00039
Au11 -0.00050 0.00026 -0.00061
Au12 -0.00024 0.00008 -0.00064
Au13 0.00126 -0.00195 -0.00014
Au14 -0.00061 0.00093 -0.00013
Au15 -0.00008 0.00025 0.00123
Au16 0.00042 -0.00036 0.00098
Au17 -0.05192 0.09425 0.00024
Au18 0.03823 -0.07104 -0.00043
Au19 0.00017 -0.00010 -0.00016
Au20 -0.00015 0.00009 -0.00004
Au21 -0.00005 0.00022 0.00014
Au22 0.00020 0.00001 0.00000
Au23 -0.00012 0.00004 0.00006
Au24 0.00008 -0.00008 0.00003

Au17 moved by -0.00003 -0.00011 0.01500; energy -452509.923737
Rb1 0.00023 -0.00130 0.00095
Rb2 0.00024 0.00069 0.00016
Rb3 0.00080 -0.00046 0.00076
Rb4 0.00043 0.00098 0.00108
Rb5 -0.00017 -0.00045 0.00011
Rb6 -0.00053 0.00045 -0.00159
Rb7 0.00021 -0.00013 -0.00006
Rb8 -0.00055 -0.00015 0.00638
Yb1 0.00000 -0.00005 0.00085
Yb2 0.00001 0.00005 -0.00140
Yb3 -0.00013 0.00012 0.00022
Yb4 -0.00006 -0.00005 -0.00084
Yb5 0.00010 -0.00008 0.00257
Yb6 -0.00003 -0.00011 0.01293
Yb7 0.00005 -0.00008 -0.00192
Yb8 -0.00002 0.00009 0.00172
Au1 0.00018 -0.00015 0.00018
Au2 -0.00017 0.00009 0.00008
Au3 -0.00015 0.00012 0.00002
Au4 0.00007 -0.00003 -0.00008
Au5 -0.00019 0.00046 -0.00089
Au6 0.00005 0.00029 -0.00083
Au7 0.00013 -0.00009 0.00068
Au8 -0.00024 0.00017 0.00024
Au9 -0.00043 -0.00011 -0.00084
Au10 -0.00018 -0.00028 -0.00037
Au11 -0.00050 0.00026 -0.00063
Au12 -0.00024 0.00008 -0.00066
Au13 0.00020 -0.00021 0.00847
Au14 -0.00013 0.00007 0.00161
Au15 0.00011 -0.00007 -0.00019
Au16 0.00036 -0.00026 0.00214
Au17 0.00022 0.00001 -0.02268
Au18 0.00023 -0.00012 -0.00867
Au19 0.00018 -0.00011 0.00001
Au20 -0.00016 0.00010 -0.00001
Au21 -0.00005 0.00021 0.00000
Au22 0.00017 0.00007 0.00030
Au23 -0.00013 0.00005 0.00011
Au24 0.00009 -0.00009 0.00006

Au17 moved by 0.00003 0.00011 -0.01500; energy -452509.923765
Rb1 0.00023 -0.00130 0.00094
Rb2 0.00024 0.00069 0.00017
Rb3 0.00080 -0.00046 0.00072
Rb4 0.00043 0.00098 0.00111
Rb5 -0.00017 -0.00045 0.00013
Rb6 -0.00053 0.00045 -0.00137
Rb7 0.00021 -0.00013 -0.00006
Rb8 -0.00054 -0.00005 -0.00625
Yb1 0.00000 -0.00005 0.00086
Yb2 0.00001 0.00005 -0.00140
Yb3 -0.00013 0.00012 0.00023
Yb4 -0.00006 -0.00005 -0.00088
Yb5 0.00011 -0.00008 0.00221
Yb6 0.00004 0.00009 -0.01636
Yb7 0.00005 -0.00008 -0.00155
Yb8 -0.00002 0.00009 0.00177
Au1 0.00018 -0.00015 0.00018
Au2 -0.00017 0.00009 0.00008
Au3 -0.00015 0.00012 0.00005
Au4 0.00007 -0.00003 -0.00006
Au5 -0.00019 0.00046 -0.00088
Au6 0.00005 0.00029 -0.00083
Au7 0.00013 -0.00009 0.00068
Au8 -0.00024 0.00017 0.00024
Au9 -0.00043 -0.00011 -0.00086
Au10 -0.00018 -0.00028 -0.00039
Au11 -0.00050 0.00026 -0.00060
Au12 -0.00024 0.00008 -0.00064
Au13 0.00023 -0.00008 -0.00873
Au14 -0.00013 0.00009 -0.00134
Au15 0.00011 -0.00009 0.00259
Au16 0.00036 -0.00024 -0.00022
Au17 -0.00004 -0.00019 0.02215
Au18 0.00038 -0.00036 0.00880
Au19 0.00018 -0.00011 -0.00034
Au20 -0.00016 0.00010 -0.00010
Au21 -0.00005 0.00021 0.00030
Au22 0.00017 0.00007 -0.00031
Au23 -0.00013 0.00005 -0.00001
Au24 0.00009 -0.00009 -0.00001

Au18 moved by 0.01500 0.00000 0.00002; energy -452509.923115
Rb1 0.00023 -0.00130 0.00095
Rb2 0.00024 0.00069 0.00016
Rb3 0.00080 -0.00046 0.00075
Rb4 0.00043 0.00098 0.00109
Rb5 -0.00017 -0.00045 0.00012
Rb6 -0.00052 0.00045 -0.00149
Rb7 0.00021 -0.00013 -0.00005
Rb8 0.00277 -0.00007 0.00008
Yb1 0.00000 -0.00005 0.00085
Yb2 0.00001 0.00005 -0.00140
Yb3 -0.00013 0.00012 0.00022
Yb4 -0.00006 -0.00005 -0.00086
Yb5 0.00029 -0.00008 0.00238
Yb6 0.02297 0.00037 -0.00128
Yb7 0.00005 -0.00008 -0.00174
Yb8 -0.00001 0.00009 0.00174
Au1 0.00018 -0.00015 0.00016
Au2 -0.00017 0.00009 0.00007
Au3 -0.00015 0.00012 0.00002
Au4 0.00007 -0.00003 -0.00008
Au5 -0.00020 0.00046 -0.00089
Au6 0.00006 0.00029 -0.00084
Au7 0.00013 -0.00009 0.00068
Au8 -0.00025 0.00017 0.00024
Au9 -0.00043 -0.00011 -0.00084
Au10 -0.00019 -0.00028 -0.00038
Au11 -0.00050 0.00026 -0.00061
Au12 -0.00024 0.00008 -0.00065
Au13 -0.00076 -0.00013 -0.00016
Au14 0.00196 0.00008 -0.00013
Au15 0.00024 -0.00008 0.00123
Au16 -0.00003 -0.00025 0.00098
Au17 0.08037 -0.00262 -0.00007
Au18 -0.10739 0.00188 -0.00031
Au19 0.00018 -0.00011 -0.00016
Au20 -0.00017 0.00010 -0.00004
Au21 0.00002 0.00021 0.00015
Au22 0.00016 0.00007 0.00001
Au23 -0.00014 0.00005 0.00004
Au24 0.00010 -0.00009 0.00002

Au18 moved by -0.01500 0.00000 -0.00002; energy -452509.923106
Rb1 0.00023 -0.00130 0.00095
Rb2 0.00024 0.00069 0.00016
Rb3 0.00080 -0.00046 0.00073
Rb4 0.00043 0.00098 0.00109
Rb5 -0.00017 -0.00045 0.00012
Rb6 -0.00053 0.00045 -0.00148
Rb7 0.00021 -0.00013 -0.00005
Rb8 -0.00387 -0.00005 0.00005
Yb1 0.00000 -0.00005 0.00085
Yb2 0.00001 0.00005 -0.00140
Yb3 -0.00013 0.00012 0.00023
Yb4 -0.00005 -0.00005 -0.00086
Yb5 -0.00008 -0.00008 0.00238
Yb6 -0.02297 0.00038 -0.00133
Yb7 0.00005 -0.00008 -0.00174
Yb8 -0.00002 0.00009 0.00174
Au1 0.00018 -0.00015 0.00017
Au2 -0.00017 0.00009 0.00007
Au3 -0.00015 0.00012 0.00001
Au4 0.00007 -0.00003 -0.00009
Au5 -0.00019 0.00046 -0.00088
Au6 0.00005 0.00029 -0.00082
Au7 0.00012 -0.00009 0.00068
Au8 -0.00024 0.00017 0.00024
Au9 -0.00043 -0.00011 -0.00085
Au10 -0.00018 -0.00028 -0.00039
Au11 -0.00050 0.00026 -0.00060
Au12 -0.00025 0.00008 -0.00063
Au13 0.00119 -0.00013 -0.00016
Au14 -0.00222 0.00008 -0.00013
Au15 -0.00002 -0.00008 0.00121
Au16 0.00074 -0.00025 0.00096
Au17 -0.08020 -0.00262 -0.00025
Au18 0.10800 0.00185 -0.00004
Au19 0.00017 -0.00011 -0.00017
Au20 -0.00015 0.00010 -0.00005
Au21 -0.00012 0.00021 0.00014
Au22 0.00017 0.00007 0.00001
Au23 -0.00012 0.00005 0.00005
Au24 0.00008 -0.00009 0.00002

Au18 moved by -0.00750 0.01299 0.00009; energy -452509.923105
Rb1 0.00023 -0.00130 0.00094
Rb2 0.00024 0.00069 0.00017
Rb3 0.00080 -0.00046 0.00073
Rb4 0.00043 0.00098 0.00111
Rb5 -0.00017 -0.00045 0.00013
Rb6 -0.00053 0.00046 -0.00150
Rb7 0.00021 -0.00013 -0.00007
Rb8 -0.00225 0.00276 0.00010
Yb1 0.00000 -0.00005 0.00086
Yb2 0.00001 0.00005 -0.00140
Yb3 -0.00013 0.00012 0.00022
Yb4 -0.00005 -0.00005 -0.00086
Yb5 0.00001 0.00009 0.00238
Yb6 -0.01182 0.01968 -0.00117
Yb7 0.00005 -0.00008 -0.00174
Yb8 -0.00002 0.00009 0.00174
Au1 0.00018 -0.00015 0.00017
Au2 -0.00017 0.00009 0.00008
Au3 -0.00015 0.00012 0.00003
Au4 0.00007 -0.00003 -0.00007
Au5 -0.00019 0.00046 -0.00088
Au6 0.00005 0.00029 -0.00083
Au7 0.00013 -0.00008 0.00068
Au8 -0.00024 0.00017 0.00024
Au9 -0.00043 -0.00011 -0.00086
Au10 -0.00018 -0.00028 -0.00040
Au11 -0.00050 0.00026 -0.00060
Au12 -0.00024 0.00008 -0.00064
Au13 0.00070 -0.00099 -0.00016
Au14 -0.00117 0.00190 -0.00011
Au15 0.00004 0.00003 0.00123
Au16 0.00055 -0.00058 0.00098
Au17 -0.03784 0.07071 0.00036
Au18 0.05232 -0.09456 -0.00088
Au19 0.00017 -0.00011 -0.00016
Au20 -0.00015 0.00009 -0.00005
Au21 -0.00008 0.00027 0.00013
Au22 0.00017 0.00007 -0.00001
Au23 -0.00012 0.00004 0.00006
Au24 0.00008 -0.00008 0.00004

Au18 moved by 0.00750 -0.01299 -0.00009; energy -452509.923116
Rb1 0.00023 -0.00130 0.00093
Rb2 0.00024 0.00069 0.00015
Rb3 0.00080 -0.00046 0.00075
Rb4 0.00043 0.00098 0.00108
Rb5 -0.00017 -0.00045 0.00011
Rb6 -0.00052 0.00044 -0.00147
Rb7 0.00021 -0.00013 -0.00007
Rb8 0.00108 -0.00300 0.00006
Yb1 0.00000 -0.00005 0.00086
Yb2 0.00001 0.00005 -0.00140
Yb3 -0.00013 0.00012 0.00022
Yb4 -0.00006 -0.00005 -0.00086
Yb5 0.00020 -0.00024 0.00238
Yb6 0.01115 -0.02010 -0.00146
Yb7 0.00005 -0.00008 -0.00174
Yb8 -0.00001 0.00009 0.00174
Au1 0.00018 -0.00015 0.00017
Au2 -0.00017 0.00009 0.00008
Au3 -0.00015 0.00012 0.00004
Au4 0.00007 -0.00003 -0.00006
Au5 -0.00019 0.00046 -0.00088
Au6 0.00005 0.00029 -0.00083
Au7 0.00013 -0.00009 0.00069
Au8 -0.00024 0.00018 0.00025
Au9 -0.00043 -0.00011 -0.00084
Au10 -0.00019 -0.00028 -0.00037
Au11 -0.00050 0.00026 -0.00062
Au12 -0.00024 0.00007 -0.00065
Au13 -0.00028 0.00070 -0.00017
Au14 0.00092 -0.00172 -0.00016
Au15 0.00018 -0.00020 0.00121
Au16 0.00016 0.00009 0.00096
Au17 0.04240 -0.06836 -0.00065
Au18 -0.05535 0.09198 0.00045
Au19 0.00018 -0.00012 -0.00017
Au20 -0.00016 0.00011 -0.00005
Au21 -0.00001 0.00015 0.00014
Au22 0.00016 0.00007 0.00000
Au23 -0.00013 0.00006 0.00005
Au24 0.00009 -0.00010 0.00002

Au18 moved by -0.00003 -0.00011 0.01500; energy -452509.923740
Rb1 0.00023 -0.00130 0.00095
Rb2 0.00024 0.00069 0.00017
Rb3 0.00080 -0.00046 0.00075
Rb4 0.00043 0.00098 0.00110
Rb5 -0.00017 -0.00045 0.00013
Rb6 -0.00053 0.00045 -0.00159
Rb7 0.00021 -0.00013 -0.00010
Rb8 -0.00055 -0.00015 0.00638
Yb1 0.00000 -0.00005 0.00085
Yb2 0.00001 0.00005 -0.00140
Yb3 -0.00013 0.00012 0.00022
Yb4 -0.00006 -0.00005 -0.00084
Yb5 0.00010 -0.00008 0.00258
Yb6 -0.00005 -0.00011 0.01292
Yb7 0.00005 -0.00008 -0.00192
Yb8 -0.00002 0.00009 0.00172
Au1 0.00018 -0.00015 0.00018
Au2 -0.00017 0.00009 0.00008
Au3 -0.00015 0.00012 0.00004
Au4 0.00007 -0.00003 -0.00006
Au5 -0.00019 0.00046 -0.00088
Au6 0.00005 0.00029 -0.00083
Au7 0.00013 -0.00009 0.00067
Au8 -0.00024 0.00017 0.00023
Au9 -0.00043 -0.00011 -0.00086
Au10 -0.00018 -0.00028 -0.00039
Au11 -0.00050 0.00026 -0.00062
Au12 -0.00024 0.00008 -0.00065
Au13 0.00022 -0.00016 0.00160
Au14 -0.00014 0.00002 0.00847
Au15 0.00011 -0.00009 0.00239
Au16 0.00036 -0.00024 -0.00044
Au17 0.00001 0.00003 -0.00891
Au18 0.00045 -0.00014 -0.02248
Au19 0.00018 -0.00011 -0.00011
Au20 -0.00016 0.00010 0.00014
Au21 -0.00005 0.00021 0.00044
Au22 0.00017 0.00007 -0.00014
Au23 -0.00013 0.00005 0.00011
Au24 0.00009 -0.00009 0.00011

Au18 moved by 0.00003 0.00011 -0.01500; energy -452509.923760
Rb1 0.00023 -0.00130 0.00093
Rb2 0.00024 0.00069 0.00016
Rb3 0.00080 -0.00046 0.00075
Rb4 0.00043 0.00098 0.00111
Rb5 -0.00017 -0.00045 0.00012
Rb6 -0.00053 0.00045 -0.00136
Rb7 0.00021 -0.00013 -0.00006
Rb8 -0.00055 -0.00005 -0.00625
Yb1 0.00000 -0.00005 0.00086
Yb2 0.00001 0.00005 -0.00140
Yb3 -0.00013 0.00012 0.00023
Yb4 -0.00006 -0.00005 -0.00088
Yb5 0.00011 -0.00008 0.00219
Yb6 0.00005 0.00008 -0.01635
Yb7 0.00005 -0.00008 -0.00155
Yb8 -0.00002 0.00009 0.00177
Au1 0.00018 -0.00015 0.00018
Au2 -0.00017 0.00009 0.00009
Au3 -0.00015 0.00012 0.00004
Au4 0.00007 -0.00003 -0.00006
Au5 -0.00019 0.00046 -0.00087
Au6 0.00005 0.00029 -0.00081
Au7 0.00013 -0.00009 0.00068
Au8 -0.00024 0.00017 0.00024
Au9 -0.00043 -0.00011 -0.00086
Au10 -0.00018 -0.00028 -0.00039
Au11 -0.00050 0.00026 -0.00062
Au12 -0.00024 0.00008 -0.00065
Au13 0.00022 -0.00013 -0.00139
Au14 -0.00012 0.00015 -0.00872
Au15 0.00011 -0.00007 0.00002
Au16 0.00035 -0.00026 0.00233
Au17 0.00016 -0.00021 0.00856
Au18 0.00017 -0.00034 0.02241
Au19 0.00018 -0.00011 -0.00021
Au20 -0.00016 0.00010 -0.00022
Au21 -0.00005 0.00022 -0.00017
Au22 0.00017 0.00007 0.00016
Au23 -0.00013 0.00005 0.00002
Au24 0.00009 -0.00009 -0.00003

Au19 moved by 0.01500 0.00000 0.00002; energy -452509.923099
Rb1 0.00023 -0.00130 0.00096
Rb2 0.00024 0.00069 0.00017
Rb3 0.00080 -0.00046 0.00074
Rb4 0.00043 0.00098 0.00109
Rb5 -0.00017 -0.00045 0.00013
Rb6 -0.00053 0.00045 -0.00149
Rb7 0.00020 -0.00013 -0.00007
Rb8 -0.00057 -0.00010 0.00016
Yb1 0.00000 -0.00005 0.00085
Yb2 0.00001 0.00005 -0.00140
Yb3 -0.00013 0.00012 0.00022
Yb4 -0.00006 -0.00005 -0.00086
Yb5 0.00010 -0.00008 0.00239
Yb6 0.00000 -0.00001 -0.00176
Yb7 0.00995 0.00008 -0.00140
Yb8 0.00987 0.00025 0.00143
Au1 0.00019 -0.00015 0.00018
Au2 -0.00018 0.00009 0.00008
Au3 -0.00016 0.00012 0.00003
Au4 0.00008 -0.00003 -0.00007
Au5 -0.00020 0.00046 -0.00089
Au6 0.00006 0.00029 -0.00084
Au7 0.00013 -0.00009 0.00069
Au8 -0.00024 0.00017 0.00025
Au9 -0.00044 -0.00011 -0.00085
Au10 -0.00018 -0.00028 -0.00038
Au11 -0.00050 0.00026 -0.00061
Au12 -0.00024 0.00008 -0.00065
Au13 0.00022 -0.00014 -0.00016
Au14 -0.00014 0.00008 -0.00014
Au15 0.00011 -0.00008 0.00121
Au16 0.00036 -0.00025 0.00096
Au17 0.00007 -0.00009 -0.00011
Au18 0.00031 -0.00024 0.00013
Au19 -0.11020 0.00221 -0.00026
Au20 0.08841 -0.00253 0.00005
Au21 0.00189 0.00020 0.00015
Au22 -0.00074 0.00008 0.00002
Au23 0.00181 0.00004 0.00005
Au24 -0.00081 -0.00008 0.00001

Au19 moved by -0.01500 0.00000 -0.00002; energy -452509.923093
Rb1 0.00023 -0.00130 0.00095
Rb2 0.00024 0.00069 0.00016
Rb3 0.00080 -0.00046 0.00073
Rb4 0.00043 0.00098 0.00110
Rb5 -0.00017 -0.00045 0.00012
Rb6 -0.00053 0.00045 -0.00150
Rb7 0.00023 -0.00013 -0.00008
Rb8 -0.00053 -0.00010 0.00018
Yb1 0.00000 -0.00005 0.00085
Yb2 0.00001 0.00005 -0.00140
Yb3 -0.00013 0.00012 0.00022
Yb4 -0.00006 -0.00005 -0.00086
Yb5 0.00011 -0.00008 0.00239
Yb6 0.00000 -0.00001 -0.00176
Yb7 -0.00984 0.00008 -0.00142
Yb8 -0.00990 0.00027 0.00140
Au1 0.00017 -0.00015 0.00017
Au2 -0.00016 0.00009 0.00008
Au3 -0.00014 0.00012 0.00003
Au4 0.00006 -0.00003 -0.00007
Au5 -0.00019 0.00046 -0.00088
Au6 0.00005 0.00029 -0.00083
Au7 0.00013 -0.00009 0.00068
Au8 -0.00024 0.00017 0.00024
Au9 -0.00043 -0.00011 -0.00086
Au10 -0.00019 -0.00028 -0.00039
Au11 -0.00050 0.00026 -0.00059
Au12 -0.00024 0.00008 -0.00063
Au13 0.00021 -0.00014 -0.00018
Au14 -0.00013 0.00008 -0.00016
Au15 0.00011 -0.00008 0.00121
Au16 0.00035 -0.00025 0.00096
Au17 0.00010 -0.00009 -0.00011
Au18 0.00030 -0.00024 0.00012
Au19 0.11055 0.00220 -0.00001
Au20 -0.08873 -0.00254 -0.00017
Au21 -0.00198 0.00020 0.00013
Au22 0.00107 0.00008 0.00000
Au23 -0.00206 0.00004 0.00005
Au24 0.00098 -0.00008 0.00003

Au19 moved by -0.00750 0.01299 0.00009; energy -452509.923094
Rb1 0.00023 -0.00130 0.00094
Rb2 0.00024 0.00069 0.00015
Rb3 0.00080 -0.00046 0.00075
Rb4 0.00043 0.00098 0.00109
Rb5 -0.00017 -0.00045 0.00012
Rb6 -0.00053 0.00045 -0.00148
Rb7 0.00022 -0.00015 -0.00006
Rb8 -0.00054 -0.00012 0.00016
Yb1 0.00000 -0.00005 0.00086
Yb2 0.00001 0.00005 -0.00140
Yb3 -0.00013 0.00012 0.00022
Yb4 -0.00006 -0.00005 -0.00086
Yb5 0.00011 -0.00008 0.00239
Yb6 0.00000 -0.00001 -0.00176
Yb7 -0.00504 0.00840 -0.00135
Yb8 -0.00510 0.00858 0.00147
Au1 0.00018 -0.00014 0.00015
Au2 -0.00017 0.00008 0.00006
Au3 -0.00014 0.00011 0.00002
Au4 0.00007 -0.00002 -0.00008
Au5 -0.00019 0.00045 -0.00088
Au6 0.00005 0.00029 -0.00082
Au7 0.00013 -0.00008 0.00069
Au8 -0.00024 0.00017 0.00025
Au9 -0.00043 -0.00011 -0.00085
Au10 -0.00019 -0.00028 -0.00038
Au11 -0.00050 0.00026 -0.00061
Au12 -0.00024 0.00008 -0.00065
Au13 0.00021 -0.00014 -0.00016
Au14 -0.00013 0.00008 -0.00014
Au15 0.00011 -0.00009 0.00121
Au16 0.00036 -0.00024 0.00096
Au17 0.00009 -0.00010 -0.00010
Au18 0.00030 -0.00023 0.00014
Au19 0.05333 -0.09686 -0.00085
Au20 -0.04213 0.07813 0.00052
Au21 -0.00100 0.00190 0.00015
Au22 0.00061 -0.00072 0.00001
Au23 -0.00108 0.00174 0.00006
Au24 0.00052 -0.00088 0.00001

Au19 moved by 0.00750 -0.01299 -0.00009; energy -452509.923099
Rb1 0.00023 -0.00130 0.00096
Rb2 0.00024 0.00069 0.00017
Rb3 0.00080 -0.00046 0.00074
Rb4 0.00043 0.00098 0.00111
Rb5 -0.00017 -0.00045 0.00014
Rb6 -0.00053 0.00045 -0.00148
Rb7 0.00020 -0.00012 -0.00009
Rb8 -0.00056 -0.00008 0.00016
Yb1 0.00000 -0.00004 0.00085
Yb2 0.00001 0.00005 -0.00140
Yb3 -0.00013 0.00012 0.00022
Yb4 -0.00006 -0.00005 -0.00086
Yb5 0.00010 -0.00008 0.00239
Yb6 0.00000 -0.00001 -0.00176
Yb7 0.00485 -0.00874 -0.00148
Yb8 0.00479 -0.00855 0.00136
Au1 0.00019 -0.00015 0.00018
Au2 -0.00017 0.00009 0.00009
Au3 -0.00015 0.00013 0.00004
Au4 0.00007 -0.00004 -0.00006
Au5 -0.00020 0.00046 -0.00089
Au6 0.00006 0.00028 -0.00084
Au7 0.00013 -0.00009 0.00069
Au8 -0.00024 0.00018 0.00025
Au9 -0.00043 -0.00011 -0.00086
Au10 -0.00018 -0.00028 -0.00039
Au11 -0.00050 0.00026 -0.00061
Au12 -0.00024 0.00007 -0.00065
Au13 0.00022 -0.00015 -0.00017
Au14 -0.00013 0.00009 -0.00015
Au15 0.00011 -0.00008 0.00121
Au16 0.00036 -0.00025 0.00096
Au17 0.00008 -0.00008 -0.00011
Au18 0.00031 -0.00025 0.00013
Au19 -0.05699 0.09433 0.00052
Au20 0.04639 -0.07529 -0.00058
Au21 0.00093 -0.00146 0.00013
Au22 -0.00030 0.00085 0.00002
Au23 0.00085 -0.00161 0.00005
Au24 -0.00037 0.00068 0.00004

Au19 moved by -0.00003 -0.00011 0.01500; energy -452509.923719
Rb1 0.00023 -0.00130 0.00096
Rb2 0.00024 0.00069 0.00017
Rb3 0.00080 -0.00046 0.00074
Rb4 0.00043 0.00098 0.00110
Rb5 -0.00017 -0.00045 0.00013
Rb6 -0.00053 0.00045 -0.00149
Rb7 0.00021 -0.00013 -0.00010
Rb8 -0.00055 -0.00010 0.00016
Yb1 0.00000 -0.00005 0.00081
Yb2 0.00001 0.00005 -0.00138
Yb3 -0.00013 0.00012 0.00022
Yb4 -0.00006 -0.00005 -0.00086
Yb5 0.00011 -0.00008 0.00240
Yb6 0.00000 -0.00001 -0.00180
Yb7 0.00002 -0.00016 0.00919
Yb8 -0.00003 0.00001 0.01239
Au1 0.00018 -0.00015 0.00022
Au2 -0.00017 0.00009 0.00016
Au3 -0.00015 0.00012 0.00020
Au4 0.00007 -0.00003 0.00000
Au5 -0.00019 0.00046 -0.00086
Au6 0.00005 0.00029 -0.00080
Au7 0.00013 -0.00009 0.00069
Au8 -0.00024 0.00017 0.00025
Au9 -0.00043 -0.00011 -0.00086
Au10 -0.00018 -0.00028 -0.00039
Au11 -0.00050 0.00026 -0.00061
Au12 -0.00024 0.00008 -0.00064
Au13 0.00022 -0.00014 -0.00013
Au14 -0.00013 0.00008 -0.00009
Au15 0.00011 -0.00008 0.00123
Au16 0.00036 -0.00025 0.00099
Au17 0.00009 -0.00009 0.00006
Au18 0.00030 -0.00024 0.00017
Au19 0.00032 0.00002 -0.02683
Au20 -0.00023 0.00029 -0.01596
Au21 -0.00006 0.00014 0.00932
Au22 0.00017 0.00006 0.00132
Au23 -0.00014 -0.00002 0.00920
Au24 0.00008 -0.00010 0.00076

Au19 moved by 0.00003 0.00011 -0.01500; energy -452509.923720
Rb1 0.00023 -0.00130 0.00095
Rb2 0.00024 0.00069 0.00017
Rb3 0.00080 -0.00046 0.00075
Rb4 0.00043 0.00098 0.00110
Rb5 -0.00017 -0.00045 0.00013
Rb6 -0.00053 0.00045 -0.00147
Rb7 0.00021 -0.00013 -0.00007
Rb8 -0.00055 -0.00010 0.00018
Yb1 0.00000 -0.00005 0.00090
Yb2 0.00001 0.00005 -0.00141
Yb3 -0.00013 0.00012 0.00023
Yb4 -0.00006 -0.00005 -0.00086
Yb5 0.00011 -0.00008 0.00238
Yb6 0.00000 -0.00001 -0.00172
Yb7 0.00008 0.00000 -0.01238
Yb8 0.00000 0.00017 -0.00919
Au1 0.00018 -0.00015 0.00015
Au2 -0.00017 0.00009 0.00002
Au3 -0.00015 0.00012 -0.00012
Au4 0.00007 -0.00003 -0.00012
Au5 -0.00019 0.00046 -0.00090
Au6 0.00005 0.00029 -0.00086
Au7 0.00013 -0.00009 0.00068
Au8 -0.00024 0.00017 0.00024
Au9 -0.00043 -0.00011 -0.00086
Au10 -0.00018 -0.00028 -0.00039
Au11 -0.00050 0.00026 -0.00061
Au12 -0.00024 0.00008 -0.00065
Au13 0.00022 -0.00014 -0.00022
Au14 -0.00013 0.00009 -0.00022
Au15 0.00011 -0.00008 0.00118
Au16 0.00036 -0.00025 0.00093
Au17 0.00009 -0.00009 -0.00027
Au18 0.00030 -0.00024 0.00009
Au19 0.00003 -0.00025 0.02652
Au20 -0.00008 -0.00008 0.01589
Au21 -0.00004 0.00028 -0.00896
Au22 0.00017 0.00008 -0.00075
Au23 -0.00011 0.00012 -0.00916
Au24 0.00009 -0.00008 -0.00124

Au20 moved by 0.01500 0.00000 0.00002; energy -452509.923094
Rb1 0.00023 -0.00130 0.00095
Rb2 0.00024 0.00069 0.00016
Rb3 0.00080 -0.00046 0.00073
Rb4 0.00043 0.00098 0.00109
Rb5 -0.00017 -0.00045 0.00012
Rb6 -0.00053 0.00045 -0.00148
Rb7 0.00020 -0.00013 -0.00007
Rb8 -0.00057 -0.00010 0.00015
Yb1 0.00000 -0.00005 0.00085
Yb2 0.00001 0.00005 -0.00140
Yb3 -0.00013 0.00012 0.00023
Yb4 -0.00006 -0.00005 -0.00086
Yb5 0.00010 -0.00008 0.00239
Yb6 0.00000 -0.00001 -0.00176
Yb7 0.00994 -0.00026 -0.00140
Yb8 0.00988 -0.00007 0.00142
Au1 0.00018 -0.00015 0.00016
Au2 -0.00016 0.00009 0.00006
Au3 -0.00014 0.00012 0.00002
Au4 0.00006 -0.00003 -0.00007
Au5 -0.00019 0.00046 -0.00089
Au6 0.00005 0.00029 -0.00083
Au7 0.00013 -0.00009 0.00068
Au8 -0.00024 0.00017 0.00024
Au9 -0.00043 -0.00011 -0.00085
Au10 -0.00019 -0.00028 -0.00038
Au11 -0.00050 0.00026 -0.00061
Au12 -0.00024 0.00008 -0.00064
Au13 0.00021 -0.00014 -0.00017
Au14 -0.00012 0.00008 -0.00015
Au15 0.00011 -0.00008 0.00121
Au16 0.00035 -0.00025 0.00096
Au17 0.00009 -0.00009 -0.00009
Au18 0.00029 -0.00024 0.00014
Au19 0.08875 0.00253 -0.00003
Au20 -0.11053 -0.00221 -0.00019
Au21 -0.00095 0.00020 0.00016
Au22 0.00210 0.00009 0.00001
Au23 -0.00102 0.00004 0.00004
Au24 0.00202 -0.00008 0.00003

Au20 moved by -0.01500 0.00000 -0.00002; energy -452509.923099
Rb1 0.00023 -0.00130 0.00095
Rb2 0.00024 0.00069 0.00017
Rb3 0.00080 -0.00046 0.00075
Rb4 0.00043 0.00098 0.00110
Rb5 -0.00017 -0.00045 0.00013
Rb6 -0.00053 0.00045 -0.00148
Rb7 0.00023 -0.00013 -0.00010
Rb8 -0.00053 -0.00010 0.00017
Yb1 0.00000 -0.00005 0.00085
Yb2 0.00001 0.00005 -0.00140
Yb3 -0.00013 0.00012 0.00022
Yb4 -0.00006 -0.00005 -0.00086
Yb5 0.00011 -0.00008 0.00239
Yb6 0.00000 -0.00001 -0.00176
Yb7 -0.00984 -0.00025 -0.00143
Yb8 -0.00991 -0.00007 0.00141
Au1 0.00019 -0.00015 0.00018
Au2 -0.00018 0.00009 0.00009
Au3 -0.00015 0.00012 0.00005
Au4 0.00008 -0.00003 -0.00005
Au5 -0.00020 0.00046 -0.00088
Au6 0.00006 0.00029 -0.00083
Au7 0.00013 -0.00009 0.00068
Au8 -0.00024 0.00017 0.00024
Au9 -0.00044 -0.00011 -0.00086
Au10 -0.00018 -0.00028 -0.00039
Au11 -0.00050 0.00026 -0.00061
Au12 -0.00024 0.00008 -0.00065
Au13 0.00022 -0.00014 -0.00017
Au14 -0.00014 0.00008 -0.00015
Au15 0.00011 -0.00008 0.00121
Au16 0.00036 -0.00025 0.00096
Au17 0.00008 -0.00009 -0.00010
Au18 0.00032 -0.00024 0.00013
Au19 -0.08839 0.00252 -0.00023
Au20 0.11022 -0.00222 0.00008
Au21 0.00085 0.00020 0.00015
Au22 -0.00177 0.00009 0.00000
Au23 0.00077 0.00004 0.00006
Au24 -0.00185 -0.00008 0.00004

Au20 moved by -0.00750 0.01299 0.00009; energy -452509.923099
Rb1 0.00023 -0.00130 0.00094
Rb2 0.00024 0.00069 0.00016
Rb3 0.00080 -0.00046 0.00073
Rb4 0.00043 0.00098 0.00109
Rb5 -0.00017 -0.00045 0.00012
Rb6 -0.00053 0.00045 -0.00150
Rb7 0.00022 -0.00015 -0.00006
Rb8 -0.00054 -0.00012 0.00019
Yb1 0.00000 -0.00005 0.00085
Yb2 0.00001 0.00005 -0.00140
Yb3 -0.00013 0.00012 0.00022
Yb4 -0.00006 -0.00005 -0.00086
Yb5 0.00011 -0.00008 0.00239
Yb6 0.00000 -0.00001 -0.00176
Yb7 -0.00475 0.00857 -0.00135
Yb8 -0.00482 0.00874 0.00148
Au1 0.00019 -0.00015 0.00017
Au2 -0.00017 0.00010 0.00008
Au3 -0.00015 0.00013 0.00002
Au4 0.00007 -0.00004 -0.00008
Au5 -0.00020 0.00046 -0.00088
Au6 0.00006 0.00028 -0.00083
Au7 0.00013 -0.00009 0.00069
Au8 -0.00024 0.00018 0.00025
Au9 -0.00043 -0.00011 -0.00085
Au10 -0.00018 -0.00028 -0.00038
Au11 -0.00050 0.00026 -0.00060
Au12 -0.00024 0.00007 -0.00063
Au13 0.00022 -0.00015 -0.00017
Au14 -0.00013 0.00009 -0.00015
Au15 0.00011 -0.00008 0.00122
Au16 0.00036 -0.00025 0.00097
Au17 0.00008 -0.00008 -0.00012
Au18 0.00031 -0.00025 0.00012
Au19 -0.04637 0.07528 0.00037
Au20 0.05701 -0.09434 -0.00073
Au21 0.00041 -0.00056 0.00013
Au22 -0.00082 0.00174 0.00000
Au23 0.00033 -0.00072 0.00003
Au24 -0.00089 0.00157 0.00003

Au20 moved by 0.00750 -0.01299 -0.00009; energy -452509.923094
Rb1 0.00023 -0.00130 0.00093
Rb2 0.00024 0.00069 0.00015
Rb3 0.00080 -0.00046 0.00075
Rb4 0.00043 0.00098 0.00109
Rb5 -0.00017 -0.00045 0.00011
Rb6 -0.00053 0.00045 -0.00148
Rb7 0.00021 -0.00012 -0.00008
Rb8 -0.00056 -0.00008 0.00019
Yb1 0.00000 -0.00004 0.00085
Yb2 0.00001 0.00005 -0.00140
Yb3 -0.00013 0.00012 0.00022
Yb4 -0.00006 -0.00005 -0.00086
Yb5 0.00010 -0.00008 0.00239
Yb6 0.00000 -0.00001 -0.00176
Yb7 0.00514 -0.00857 -0.00147
Yb8 0.00507 -0.00839 0.00135
Au1 0.00018 -0.00014 0.00018
Au2 -0.00017 0.00008 0.00008
Au3 -0.00014 0.00011 0.00003
Au4 0.00006 -0.00002 -0.00007
Au5 -0.00019 0.00045 -0.00087
Au6 0.00005 0.00029 -0.00081
Au7 0.00013 -0.00008 0.00068
Au8 -0.00024 0.00017 0.00024
Au9 -0.00043 -0.00011 -0.00085
Au10 -0.00019 -0.00028 -0.00038
Au11 -0.00050 0.00026 -0.00061
Au12 -0.00024 0.00008 -0.00064
Au13 0.00021 -0.00014 -0.00017
Au14 -0.00013 0.00008 -0.00015
Au15 0.00011 -0.00009 0.00121
Au16 0.00035 -0.00024 0.00096
Au17 0.00009 -0.00010 -0.00012
Au18 0.00030 -0.00023 0.00012
Au19 0.04215 -0.07814 -0.00073
Au20 -0.05331 0.09685 0.00064
Au21 -0.00049 0.00100 0.00014
Au22 0.00112 -0.00162 -0.00003
Au23 -0.00056 0.00084 0.00005
Au24 0.00104 -0.00177 0.00002

Au20 moved by -0.00003 -0.00011 0.01500; energy -452509.923722
Rb1 0.00023 -0.00130 0.00095
Rb2 0.00024 0.00069 0.00017
Rb3 0.00080 -0.00046 0.00076
Rb4 0.00043 0.00098 0.00110
Rb5 -0.00017 -0.00045 0.00013
Rb6 -0.00053 0.00045 -0.00148
Rb7 0.00021 -0.00013 -0.00010
Rb8 -0.00055 -0.00010 0.00013
Yb1 0.00000 -0.00005 0.00081
Yb2 0.00001 0.00005 -0.00138
Yb3 -0.00013 0.00012 0.00022
Yb4 -0.00006 -0.00005 -0.00086
Yb5 0.00011 -0.00008 0.00240
Yb6 0.00000 -0.00001 -0.00180
Yb7 0.00003 -0.00016 0.00918
Yb8 -0.00004 0.00001 0.01239
Au1 0.00018 -0.00015 0.00025
Au2 -0.00017 0.00009 0.00012
Au3 -0.00015 0.00012 0.00010
Au4 0.00007 -0.00003 0.00009
Au5 -0.00019 0.00046 -0.00085
Au6 0.00005 0.00029 -0.00081
Au7 0.00013 -0.00009 0.00068
Au8 -0.00024 0.00017 0.00024
Au9 -0.00043 -0.00011 -0.00085
Au10 -0.00018 -0.00028 -0.00039
Au11 -0.00050 0.00026 -0.00062
Au12 -0.00024 0.00008 -0.00065
Au13 0.00022 -0.00014 -0.00010
Au14 -0.00013 0.00008 -0.00011
Au15 0.00011 -0.00008 0.00123
Au16 0.00036 -0.00025 0.00098
Au17 0.00009 -0.00009 -0.00005
Au18 0.00030 -0.00024 0.00032
Au19 0.00010 0.00007 -0.01608
Au20 -0.00001 0.00024 -0.02673
Au21 -0.00005 0.00020 0.00147
Au22 0.00015 0.00000 0.00920
Au23 -0.00013 0.00005 0.00079
Au24 0.00007 -0.00016 0.00918

Au20 moved by 0.00003 0.00011 -0.01500; energy -452509.923718
Rb1 0.00023 -0.00130 0.00093
Rb2 0.00024 0.00069 0.00016
Rb3 0.00080 -0.00046 0.00074
Rb4 0.00043 0.00098 0.00110
Rb5 -0.00017 -0.00045 0.00012
Rb6 -0.00053 0.00045 -0.00146
Rb7 0.00021 -0.00013 -0.00007
Rb8 -0.00055 -0.00010 0.00020
Yb1 0.00000 -0.00005 0.00090
Yb2 0.00001 0.00005 -0.00141
Yb3 -0.00013 0.00012 0.00023
Yb4 -0.00006 -0.00005 -0.00086
Yb5 0.00011 -0.00008 0.00238
Yb6 0.00000 -0.00001 -0.00172
Yb7 0.00007 0.00000 -0.01237
Yb8 0.00001 0.00017 -0.00919
Au1 0.00018 -0.00015 0.00011
Au2 -0.00017 0.00009 0.00005
Au3 -0.00015 0.00012 -0.00003
Au4 0.00007 -0.00003 -0.00022
Au5 -0.00019 0.00046 -0.00090
Au6 0.00005 0.00029 -0.00084
Au7 0.00013 -0.00009 0.00068
Au8 -0.00024 0.00017 0.00024
Au9 -0.00043 -0.00011 -0.00086
Au10 -0.00018 -0.00028 -0.00039
Au11 -0.00050 0.00026 -0.00061
Au12 -0.00024 0.00008 -0.00064
Au13 0.00022 -0.00014 -0.00023
Au14 -0.00013 0.00008 -0.00020
Au15 0.00011 -0.00008 0.00117
Au16 0.00036 -0.00025 0.00093
Au17 0.00009 -0.00009 -0.00015
Au18 0.00030 -0.00024 -0.00005
Au19 0.00025 -0.00030 0.01576
Au20 -0.00031 -0.00004 0.02663
Au21 -0.00005 0.00022 -0.00063
Au22 0.00018 0.00014 -0.00912
Au23 -0.00012 0.00006 -0.00123
Au24 0.00010 -0.00002 -0.00918

Au21 moved by 0.01500 0.00000 0.00002; energy -452509.923115
Rb1 0.00023 -0.00130 0.00093
Rb2 0.00024 0.00069 0.00015
Rb3 0.00080 -0.00046 0.00076
Rb4 0.00043 0.00098 0.00108
Rb5 -0.00017 -0.00045 0.00011
Rb6 -0.00053 0.00045 -0.00148
Rb7 0.00021 -0.00013 -0.00006
Rb8 0.00287 -0.00014 0.00024
Yb1 0.00000 -0.00005 0.00086
Yb2 0.00001 0.00005 -0.00140
Yb3 -0.00013 0.00012 0.00023
Yb4 -0.00005 -0.00005 -0.00086
Yb5 0.00011 -0.00008 0.00239
Yb6 0.00001 -0.00001 -0.00176
Yb7 0.02244 -0.00046 -0.00217
Yb8 0.00016 0.00009 0.00176
Au1 0.00018 -0.00015 0.00016
Au2 -0.00016 0.00009 0.00007
Au3 -0.00013 0.00012 0.00003
Au4 0.00006 -0.00003 -0.00007
Au5 -0.00019 0.00046 -0.00088
Au6 0.00005 0.00029 -0.00082
Au7 0.00013 -0.00009 0.00068
Au8 -0.00024 0.00017 0.00024
Au9 -0.00043 -0.00011 -0.00084
Au10 -0.00019 -0.00028 -0.00037
Au11 -0.00050 0.00026 -0.00063
Au12 -0.00024 0.00008 -0.00066
Au13 0.00020 -0.00014 -0.00018
Au14 -0.00012 0.00008 -0.00016
Au15 0.00012 -0.00008 0.00121
Au16 0.00035 -0.00025 0.00096
Au17 0.00008 -0.00009 -0.00011
Au18 0.00037 -0.00024 0.00013
Au19 0.00211 -0.00011 -0.00017
Au20 -0.00106 0.00009 -0.00005
Au21 -0.10722 -0.00189 0.00033
Au22 0.08050 0.00260 0.00017
Au23 -0.00033 0.00005 0.00004
Au24 0.00006 -0.00009 0.00002

Au21 moved by -0.01500 0.00000 -0.00002; energy -452509.923116
Rb1 0.00023 -0.00130 0.00095
Rb2 0.00024 0.00069 0.00016
Rb3 0.00080 -0.00046 0.00073
Rb4 0.00043 0.00098 0.00110
Rb5 -0.00017 -0.00045 0.00012
Rb6 -0.00053 0.00045 -0.00150
Rb7 0.00022 -0.00013 -0.00006
Rb8 -0.00396 -0.00014 0.00025
Yb1 0.00000 -0.00005 0.00085
Yb2 0.00001 0.00005 -0.00140
Yb3 -0.00013 0.00012 0.00023
Yb4 -0.00006 -0.00005 -0.00086
Yb5 0.00010 -0.00008 0.00239
Yb6 0.00000 -0.00001 -0.00176
Yb7 -0.02233 -0.00045 -0.00221
Yb8 -0.00019 0.00009 0.00176
Au1 0.00019 -0.00015 0.00017
Au2 -0.00018 0.00009 0.00008
Au3 -0.00016 0.00012 0.00002
Au4 0.00008 -0.00003 -0.00008
Au5 -0.00020 0.00046 -0.00088
Au6 0.00006 0.00029 -0.00083
Au7 0.00013 -0.00009 0.00070
Au8 -0.00024 0.00017 0.00026
Au9 -0.00043 -0.00011 -0.00086
Au10 -0.00018 -0.00028 -0.00039
Au11 -0.00050 0.00026 -0.00060
Au12 -0.00024 0.00008 -0.00063
Au13 0.00023 -0.00014 -0.00017
Au14 -0.00014 0.00008 -0.00015
Au15 0.00010 -0.00008 0.00122
Au16 0.00037 -0.00025 0.00097
Au17 0.00009 -0.00009 -0.00011
Au18 0.00023 -0.00024 0.00013
Au19 -0.00176 -0.00011 -0.00018
Au20 0.00075 0.00009 -0.00005
Au21 0.10713 -0.00190 0.00056
Au22 -0.08017 0.00260 -0.00004
Au23 0.00008 0.00005 0.00005
Au24 0.00011 -0.00009 0.00002

Au21 moved by -0.00750 0.01299 0.00009; energy -452509.923119
Rb1 0.00023 -0.00130 0.00095
Rb2 0.00024 0.00069 0.00017
Rb3 0.00080 -0.00046 0.00076
Rb4 0.00043 0.00098 0.00110
Rb5 -0.00017 -0.00045 0.00013
Rb6 -0.00053 0.00045 -0.00147
Rb7 0.00022 -0.00014 -0.00009
Rb8 -0.00222 0.00287 0.00025
Yb1 0.00000 -0.00005 0.00085
Yb2 0.00001 0.00005 -0.00140
Yb3 -0.00013 0.00012 0.00023
Yb4 -0.00006 -0.00005 -0.00086
Yb5 0.00010 -0.00008 0.00239
Yb6 0.00000 -0.00001 -0.00176
Yb7 -0.01081 0.01950 -0.00204
Yb8 -0.00010 0.00024 0.00176
Au1 0.00019 -0.00015 0.00018
Au2 -0.00017 0.00009 0.00009
Au3 -0.00015 0.00013 0.00004
Au4 0.00008 -0.00004 -0.00006
Au5 -0.00020 0.00046 -0.00089
Au6 0.00006 0.00028 -0.00083
Au7 0.00013 -0.00009 0.00066
Au8 -0.00024 0.00018 0.00022
Au9 -0.00043 -0.00011 -0.00085
Au10 -0.00018 -0.00028 -0.00039
Au11 -0.00050 0.00026 -0.00062
Au12 -0.00024 0.00008 -0.00066
Au13 0.00022 -0.00015 -0.00016
Au14 -0.00014 0.00009 -0.00014
Au15 0.00010 -0.00007 0.00121
Au16 0.00036 -0.00026 0.00096
Au17 0.00009 -0.00009 -0.00010
Au18 0.00027 -0.00018 0.00014
Au19 -0.00080 0.00156 -0.00015
Au20 0.00030 -0.00068 -0.00004
Au21 0.05534 -0.09156 -0.00019
Au22 -0.04217 0.06838 0.00054
Au23 -0.00002 -0.00012 0.00006
Au24 0.00010 -0.00011 0.00004

Au21 moved by 0.00750 -0.01299 -0.00009; energy -452509.923113
Rb1 0.00023 -0.00130 0.00096
Rb2 0.00024 0.00069 0.00017
Rb3 0.00080 -0.00046 0.00072
Rb4 0.00043 0.00098 0.00110
Rb5 -0.00017 -0.00045 0.00013
Rb6 -0.00053 0.00045 -0.00150
Rb7 0.00021 -0.00013 -0.00006
Rb8 0.00120 -0.00303 0.00023
Yb1 0.00000 -0.00005 0.00085
Yb2 0.00001 0.00005 -0.00140
Yb3 -0.00013 0.00012 0.00022
Yb4 -0.00005 -0.00005 -0.00086
Yb5 0.00011 -0.00008 0.00239
Yb6 0.00001 -0.00001 -0.00176
Yb7 0.01157 -0.01928 -0.00233
Yb8 0.00007 -0.00006 0.00176
Au1 0.00018 -0.00014 0.00016
Au2 -0.00017 0.00008 0.00007
Au3 -0.00014 0.00011 0.00002
Au4 0.00006 -0.00002 -0.00008
Au5 -0.00019 0.00045 -0.00088
Au6 0.00005 0.00029 -0.00083
Au7 0.00013 -0.00009 0.00069
Au8 -0.00024 0.00017 0.00025
Au9 -0.00043 -0.00011 -0.00086
Au10 -0.00019 -0.00028 -0.00039
Au11 -0.00050 0.00026 -0.00059
Au12 -0.00024 0.00008 -0.00063
Au13 0.00021 -0.00013 -0.00017
Au14 -0.00012 0.00008 -0.00015
Au15 0.00012 -0.00009 0.00122
Au16 0.00035 -0.00024 0.00097
Au17 0.00008 -0.00009 -0.00010
Au18 0.00034 -0.00030 0.00014
Au19 0.00114 -0.00179 -0.00019
Au20 -0.00060 0.00089 -0.00004
Au21 -0.05179 0.09408 0.00114
Au22 0.03812 -0.07077 -0.00047
Au23 -0.00023 0.00023 0.00005
Au24 0.00007 -0.00007 0.00002

Au21 moved by -0.00003 -0.00011 0.01500; energy -452509.923787
Rb1 0.00023 -0.00130 0.00094
Rb2 0.00024 0.00069 0.00016
Rb3 0.00080 -0.00046 0.00075
Rb4 0.00043 0.00098 0.00111
Rb5 -0.00017 -0.00045 0.00012
Rb6 -0.00053 0.00045 -0.00150
Rb7 0.00021 -0.00013 -0.00026
Rb8 -0.00056 -0.00015 0.00668
Yb1 0.00000 -0.00005 0.00084
Yb2 0.00001 0.00005 -0.00141
Yb3 -0.00013 0.00012 0.00023
Yb4 -0.00006 -0.00005 -0.00086
Yb5 0.00011 -0.00008 0.00241
Yb6 0.00000 -0.00001 -0.00197
Yb7 0.00000 -0.00018 0.01258
Yb8 -0.00002 0.00009 0.00211
Au1 0.00018 -0.00015 0.00018
Au2 -0.00017 0.00009 0.00010
Au3 -0.00015 0.00012 0.00008
Au4 0.00007 -0.00003 -0.00002
Au5 -0.00019 0.00046 -0.00088
Au6 0.00005 0.00029 -0.00083
Au7 0.00013 -0.00009 0.00067
Au8 -0.00024 0.00017 0.00024
Au9 -0.00043 -0.00011 -0.00086
Au10 -0.00018 -0.00028 -0.00039
Au11 -0.00050 0.00026 -0.00062
Au12 -0.00024 0.00008 -0.00065
Au13 0.00022 -0.00014 0.00004
Au14 -0.00013 0.00008 -0.00007
Au15 0.00011 -0.00008 0.00127
Au16 0.00036 -0.00025 0.00101
Au17 0.00009 -0.00009 -0.00025
Au18 0.00030 -0.00024 0.00045
Au19 0.00016 -0.00018 0.00896
Au20 -0.00016 0.00009 0.00072
Au21 0.00010 0.00031 -0.02165
Au22 0.00009 0.00020 -0.00945
Au23 -0.00012 0.00006 -0.00134
Au24 0.00008 -0.00010 0.00136

Au21 moved by 0.00003 0.00011 -0.01500; energy -452509.923722
Rb1 0.00023 -0.00130 0.00095
Rb2 0.00024 0.00069 0.00017
Rb3 0.00080 -0.00046 0.00074
Rb4 0.00043 0.00098 0.00110
Rb5 -0.00017 -0.00045 0.00012
Rb6 -0.00053 0.00045 -0.00145
Rb7 0.00021 -0.00013 0.00012
Rb8 -0.00053 -0.00005 -0.00620
Yb1 0.00000 -0.00005 0.00087
Yb2 0.00001 0.00005 -0.00139
Yb3 -0.00013 0.00012 0.00022
Yb4 -0.00006 -0.00005 -0.00086
Yb5 0.00011 -0.00008 0.00237
Yb6 0.00000 -0.00001 -0.00156
Yb7 0.00010 0.00001 -0.01614
Yb8 -0.00001 0.00009 0.00136
Au1 0.00018 -0.00015 0.00017
Au2 -0.00017 0.00009 0.00006
Au3 -0.00015 0.00012 -0.00002
Au4 0.00007 -0.00003 -0.00011
Au5 -0.00019 0.00046 -0.00088
Au6 0.00005 0.00029 -0.00082
Au7 0.00013 -0.00009 0.00068
Au8 -0.00024 0.00017 0.00024
Au9 -0.00043 -0.00011 -0.00086
Au10 -0.00018 -0.00028 -0.00039
Au11 -0.00050 0.00026 -0.00061
Au12 -0.00024 0.00008 -0.00064
Au13 0.00022 -0.00014 -0.00035
Au14 -0.00013 0.00009 -0.00021
Au15 0.00011 -0.00008 0.00115
Au16 0.00036 -0.00025 0.00091
Au17 0.00009 -0.00009 0.00005
Au18 0.00030 -0.00024 -0.00016
Au19 0.00019 -0.00004 -0.00934
Au20 -0.00016 0.00011 -0.00136
Au21 -0.00020 0.00011 0.02228
Au22 0.00024 -0.00006 0.00960
Au23 -0.00013 0.00004 0.00147
Au24 0.00009 -0.00008 -0.00129

Au22 moved by 0.01500 0.00000 0.00002; energy -452509.923118
Rb1 0.00023 -0.00130 0.00093
Rb2 0.00024 0.00069 0.00015
Rb3 0.00080 -0.00046 0.00077
Rb4 0.00043 0.00098 0.00109
Rb5 -0.00017 -0.00045 0.00012
Rb6 -0.00053 0.00045 -0.00146
Rb7 0.00021 -0.00013 -0.00008
Rb8 0.00287 -0.00006 0.00024
Yb1 0.00000 -0.00005 0.00085
Yb2 0.00001 0.00005 -0.00140
Yb3 -0.00013 0.00012 0.00023
Yb4 -0.00005 -0.00005 -0.00086
Yb5 0.00011 -0.00008 0.00239
Yb6 0.00001 -0.00001 -0.00176
Yb7 0.02243 0.00029 -0.00215
Yb8 0.00016 0.00009 0.00176
Au1 0.00019 -0.00015 0.00018
Au2 -0.00018 0.00009 0.00008
Au3 -0.00016 0.00012 0.00004
Au4 0.00008 -0.00003 -0.00006
Au5 -0.00020 0.00046 -0.00087
Au6 0.00006 0.00029 -0.00082
Au7 0.00013 -0.00009 0.00068
Au8 -0.00024 0.00017 0.00024
Au9 -0.00043 -0.00011 -0.00085
Au10 -0.00018 -0.00028 -0.00038
Au11 -0.00050 0.00026 -0.00063
Au12 -0.00024 0.00008 -0.00066
Au13 0.00023 -0.00014 -0.00017
Au14 -0.00014 0.00008 -0.00016
Au15 0.00010 -0.00008 0.00120
Au16 0.00037 -0.00025 0.00095
Au17 0.00016 -0.00009 -0.00011
Au18 0.00030 -0.00024 0.00013
Au19 -0.00073 -0.00010 -0.00016
Au20 0.00178 0.00010 -0.00005
Au21 0.08029 -0.00232 0.00027
Au22 -0.10700 0.00219 0.00021
Au23 -0.00015 0.00005 0.00006
Au24 -0.00012 -0.00009 0.00003

Au22 moved by -0.01500 0.00000 -0.00002; energy -452509.923114
Rb1 0.00023 -0.00130 0.00094
Rb2 0.00024 0.00069 0.00016
Rb3 0.00080 -0.00046 0.00077
Rb4 0.00043 0.00098 0.00109
Rb5 -0.00017 -0.00045 0.00012
Rb6 -0.00053 0.00045 -0.00147
Rb7 0.00022 -0.00013 -0.00007
Rb8 -0.00396 -0.00006 0.00022
Yb1 0.00000 -0.00005 0.00086
Yb2 0.00001 0.00005 -0.00140
Yb3 -0.00013 0.00012 0.00022
Yb4 -0.00006 -0.00005 -0.00086
Yb5 0.00010 -0.00008 0.00239
Yb6 0.00000 -0.00001 -0.00176
Yb7 -0.02233 0.00031 -0.00221
Yb8 -0.00019 0.00009 0.00176
Au1 0.00018 -0.00015 0.00017
Au2 -0.00016 0.00009 0.00007
Au3 -0.00013 0.00012 0.00003
Au4 0.00006 -0.00003 -0.00007
Au5 -0.00019 0.00046 -0.00088
Au6 0.00005 0.00029 -0.00083
Au7 0.00013 -0.00009 0.00067
Au8 -0.00024 0.00017 0.00023
Au9 -0.00043 -0.00011 -0.00085
Au10 -0.00019 -0.00028 -0.00038
Au11 -0.00050 0.00026 -0.00063
Au12 -0.00024 0.00008 -0.00066
Au13 0.00021 -0.00014 -0.00017
Au14 -0.00012 0.00008 -0.00015
Au15 0.00012 -0.00008 0.00120
Au16 0.00035 -0.00025 0.00095
Au17 0.00002 -0.00009 -0.00009
Au18 0.00031 -0.00024 0.00015
Au19 0.00108 -0.00010 -0.00015
Au20 -0.00209 0.00010 -0.00005
Au21 -0.08038 -0.00232 0.00009
Au22 0.10733 0.00216 0.00049
Au23 -0.00010 0.00005 0.00006
Au24 0.00029 -0.00009 0.00003

Au22 moved by -0.00750 0.01299 0.00009; energy -452509.923115
Rb1 0.00023 -0.00130 0.00094
Rb2 0.00024 0.00069 0.00016
Rb3 0.00080 -0.00046 0.00075
Rb4 0.00043 0.00098 0.00110
Rb5 -0.00017 -0.00045 0.00012
Rb6 -0.00053 0.00045 -0.00148
Rb7 0.00022 -0.00014 -0.00007
Rb8 -0.00229 0.00284 0.00026
Yb1 0.00000 -0.00005 0.00085
Yb2 0.00001 0.00005 -0.00140
Yb3 -0.00013 0.00012 0.00022
Yb4 -0.00006 -0.00005 -0.00086
Yb5 0.00010 -0.00008 0.00239
Yb6 0.00000 -0.00001 -0.00176
Yb7 -0.01146 0.01912 -0.00205
Yb8 -0.00010 0.00024 0.00176
Au1 0.00018 -0.00014 0.00017
Au2 -0.00017 0.00008 0.00007
Au3 -0.00014 0.00011 0.00002
Au4 0.00006 -0.00002 -0.00008
Au5 -0.00019 0.00045 -0.00087
Au6 0.00005 0.00029 -0.00082
Au7 0.00013 -0.00009 0.00069
Au8 -0.00024 0.00017 0.00025
Au9 -0.00043 -0.00011 -0.00086
Au10 -0.00019 -0.00028 -0.00039
Au11 -0.00050 0.00026 -0.00060
Au12 -0.00024 0.00007 -0.00063
Au13 0.00021 -0.00013 -0.00017
Au14 -0.00012 0.00007 -0.00016
Au15 0.00012 -0.00009 0.00120
Au16 0.00035 -0.00024 0.00095
Au17 0.00005 -0.00003 -0.00009
Au18 0.00031 -0.00024 0.00014
Au19 0.00062 -0.00090 -0.00016
Au20 -0.00112 0.00178 -0.00005
Au21 -0.03800 0.07106 0.00069
Au22 0.05190 -0.09381 -0.00035
Au23 -0.00011 0.00003 0.00006
Au24 0.00019 -0.00027 0.00003

Au22 moved by 0.00750 -0.01299 -0.00009; energy -452509.923116
Rb1 0.00023 -0.00130 0.00096
Rb2 0.00024 0.00069 0.00017
Rb3 0.00080 -0.00046 0.00074
Rb4 0.00043 0.00098 0.00111
Rb5 -0.00017 -0.00045 0.00014
Rb6 -0.00053 0.00045 -0.00151
Rb7 0.00021 -0.00013 -0.00007
Rb8 0.00112 -0.00308 0.00022
Yb1 0.00000 -0.00005 0.00086
Yb2 0.00001 0.00005 -0.00140
Yb3 -0.00013 0.00012 0.00023
Yb4 -0.00005 -0.00005 -0.00086
Yb5 0.00011 -0.00008 0.00239
Yb6 0.00001 -0.00001 -0.00176
Yb7 0.01091 -0.01965 -0.00232
Yb8 0.00007 -0.00006 0.00175
Au1 0.00019 -0.00015 0.00016
Au2 -0.00017 0.00010 0.00007
Au3 -0.00015 0.00013 0.00003
Au4 0.00008 -0.00004 -0.00007
Au5 -0.00020 0.00046 -0.00090
Au6 0.00006 0.00028 -0.00084
Au7 0.00013 -0.00009 0.00068
Au8 -0.00024 0.00018 0.00024
Au9 -0.00043 -0.00011 -0.00086
Au10 -0.00018 -0.00028 -0.00039
Au11 -0.00050 0.00026 -0.00061
Au12 -0.00024 0.00008 -0.00064
Au13 0.00022 -0.00015 -0.00016
Au14 -0.00014 0.00010 -0.00014
Au15 0.00010 -0.00007 0.00123
Au16 0.00036 -0.00026 0.00098
Au17 0.00012 -0.00015 -0.00010
Au18 0.00030 -0.00024 0.00013
Au19 -0.00028 0.00067 -0.00014
Au20 0.00082 -0.00157 -0.00006
Au21 0.04229 -0.06810 -0.00029
Au22 -0.05522 0.09184 0.00098
Au23 -0.00014 0.00007 0.00006
Au24 -0.00002 0.00009 0.00003

Au22 moved by -0.00003 -0.00011 0.01500; energy -452509.923785
Rb1 0.00023 -0.00130 0.00094
Rb2 0.00024 0.00069 0.00016
Rb3 0.00080 -0.00046 0.00075
Rb4 0.00043 0.00098 0.00112
Rb5 -0.00017 -0.00045 0.00014
Rb6 -0.00053 0.00045 -0.00150
Rb7 0.00021 -0.00013 -0.00029
Rb8 -0.00056 -0.00015 0.00669
Yb1 0.00000 -0.00005 0.00084
Yb2 0.00001 0.00005 -0.00141
Yb3 -0.00013 0.00012 0.00023
Yb4 -0.00006 -0.00005 -0.00086
Yb5 0.00011 -0.00008 0.00241
Yb6 0.00000 -0.00001 -0.00197
Yb7 0.00002 -0.00018 0.01258
Yb8 -0.00002 0.00009 0.00211
Au1 0.00018 -0.00015 0.00021
Au2 -0.00017 0.00009 0.00010
Au3 -0.00015 0.00012 0.00010
Au4 0.00007 -0.00003 0.00000
Au5 -0.00019 0.00046 -0.00088
Au6 0.00005 0.00029 -0.00082
Au7 0.00013 -0.00009 0.00067
Au8 -0.00024 0.00017 0.00023
Au9 -0.00043 -0.00011 -0.00087
Au10 -0.00018 -0.00028 -0.00040
Au11 -0.00050 0.00026 -0.00061
Au12 -0.00024 0.00008 -0.00065
Au13 0.00022 -0.00014 -0.00011
Au14 -0.00013 0.00008 0.00004
Au15 0.00011 -0.00008 0.00125
Au16 0.00036 -0.00025 0.00102
Au17 0.00008 -0.00009 0.00020
Au18 0.00030 -0.00024 -0.00003
Au19 0.00017 -0.00012 0.00062
Au20 -0.00017 0.00003 0.00909
Au21 -0.00012 0.00034 -0.00932
Au22 0.00030 0.00017 -0.02179
Au23 -0.00013 0.00004 0.00140
Au24 0.00009 -0.00008 -0.00134

Au22 moved by 0.00003 0.00011 -0.01500; energy -452509.923724
Rb1 0.00023 -0.00130 0.00095
Rb2 0.00024 0.00069 0.00017
Rb3 0.00080 -0.00046 0.00072
Rb4 0.00043 0.00098 0.00111
Rb5 -0.00017 -0.00045 0.00013
Rb6 -0.00053 0.00045 -0.00148
Rb7 0.00021 -0.00013 0.00015
Rb8 -0.00053 -0.00005 -0.00620
Yb1 0.00000 -0.00005 0.00087
Yb2 0.00001 0.00005 -0.00139
Yb3 -0.00013 0.00012 0.00022
Yb4 -0.00006 -0.00005 -0.00086
Yb5 0.00011 -0.00008 0.00237
Yb6 0.00000 -0.00001 -0.00156
Yb7 0.00009 0.00002 -0.01614
Yb8 -0.00001 0.00009 0.00136
Au1 0.00018 -0.00015 0.00014
Au2 -0.00017 0.00009 0.00006
Au3 -0.00015 0.00012 -0.00003
Au4 0.00007 -0.00003 -0.00013
Au5 -0.00019 0.00046 -0.00088
Au6 0.00005 0.00029 -0.00083
Au7 0.00013 -0.00009 0.00069
Au8 -0.00024 0.00017 0.00026
Au9 -0.00043 -0.00011 -0.00086
Au10 -0.00018 -0.00028 -0.00039
Au11 -0.00050 0.00026 -0.00059
Au12 -0.00024 0.00008 -0.00062
Au13 0.00022 -0.00014 -0.00022
Au14 -0.00013 0.00009 -0.00033
Au15 0.00011 -0.00008 0.00118
Au16 0.00036 -0.00025 0.00092
Au17 0.00009 -0.00009 -0.00039
Au18 0.00030 -0.00024 0.00029
Au19 0.00018 -0.00010 -0.00149
Au20 -0.00014 0.00017 -0.00923
Au21 0.00003 0.00008 0.00973
Au22 0.00003 -0.00003 0.02215
Au23 -0.00012 0.00006 -0.00128
Au24 0.00008 -0.00010 0.00143

Au23 moved by 0.01500 0.00000 0.00002; energy -452509.923114
Rb1 0.00023 -0.00130 0.00095
Rb2 0.00024 0.00069 0.00017
Rb3 0.00080 -0.00046 0.00075
Rb4 0.00043 0.00098 0.00110
Rb5 -0.00017 -0.00045 0.00013
Rb6 -0.00053 0.00045 -0.00148
Rb7 0.00363 -0.00017 -0.00016
Rb8 -0.00055 -0.00010 0.00016
Yb1 0.00001 -0.00005 0.00086
Yb2 0.00001 0.00005 -0.00140
Yb3 -0.00013 0.00012 0.00022
Yb4 -0.00006 -0.00005 -0.00086
Yb5 0.00011 -0.00008 0.00239
Yb6 0.00000 -0.00001 -0.00176
Yb7 0.00023 -0.00008 -0.00175
Yb8 0.02236 -0.00030 0.00222
Au1 0.00017 -0.00015 0.00017
Au2 -0.00016 0.00009 0.00007
Au3 -0.00015 0.00012 0.00004
Au4 0.00014 -0.00003 -0.00007
Au5 -0.00018 0.00046 -0.00088
Au6 0.00004 0.00029 -0.00083
Au7 0.00013 -0.00009 0.00068
Au8 -0.00024 0.00017 0.00024
Au9 -0.00043 -0.00011 -0.00086
Au10 -0.00019 -0.00028 -0.00039
Au11 -0.00050 0.00026 -0.00062
Au12 -0.00024 0.00008 -0.00065
Au13 0.00021 -0.00014 -0.00015
Au14 -0.00012 0.00008 -0.00013
Au15 0.00011 -0.00008 0.00121
Au16 0.00035 -0.00025 0.00097
Au17 0.00010 -0.00009 -0.00010
Au18 0.00029 -0.00024 0.00014
Au19 0.00211 -0.00011 -0.00014
Au20 -0.00105 0.00009 -0.00004
Au21 -0.00025 0.00021 0.00014
Au22 0.00014 0.00007 0.00000
Au23 -0.10729 -0.00204 -0.00041
Au24 0.08042 0.00244 0.00010

Au23 moved by -0.01500 0.00000 -0.00002; energy -452509.923118
Rb1 0.00023 -0.00130 0.00096
Rb2 0.00024 0.00069 0.00018
Rb3 0.00080 -0.00046 0.00074
Rb4 0.00043 0.00098 0.00111
Rb5 -0.00017 -0.00045 0.00013
Rb6 -0.00053 0.00045 -0.00148
Rb7 -0.00320 -0.00017 -0.00017
Rb8 -0.00054 -0.00010 0.00013
Yb1 0.00000 -0.00005 0.00086
Yb2 0.00001 0.00005 -0.00140
Yb3 -0.00013 0.00012 0.00022
Yb4 -0.00005 -0.00005 -0.00086
Yb5 0.00010 -0.00008 0.00239
Yb6 0.00000 -0.00001 -0.00176
Yb7 -0.00012 -0.00008 -0.00175
Yb8 -0.02239 -0.00028 0.00215
Au1 0.00020 -0.00015 0.00016
Au2 -0.00018 0.00009 0.00007
Au3 -0.00014 0.00012 0.00004
Au4 0.00000 -0.00003 -0.00006
Au5 -0.00021 0.00046 -0.00089
Au6 0.00007 0.00029 -0.00084
Au7 0.00013 -0.00009 0.00067
Au8 -0.00024 0.00017 0.00023
Au9 -0.00043 -0.00011 -0.00086
Au10 -0.00018 -0.00028 -0.00039
Au11 -0.00050 0.00026 -0.00061
Au12 -0.00024 0.00008 -0.00065
Au13 0.00022 -0.00014 -0.00016
Au14 -0.00014 0.00008 -0.00014
Au15 0.00011 -0.00008 0.00121
Au16 0.00036 -0.00025 0.00096
Au17 0.00008 -0.00009 -0.00008
Au18 0.00031 -0.00024 0.00015
Au19 -0.00176 -0.00011 -0.00013
Au20 0.00074 0.00009 -0.00003
Au21 0.00016 0.00021 0.00016
Au22 0.00019 0.00007 0.00002
Au23 0.10703 -0.00206 -0.00014
Au24 -0.08025 0.00244 -0.00008

Au23 moved by -0.00750 0.01299 0.00009; energy -452509.923118
Rb1 0.00023 -0.00130 0.00095
Rb2 0.00024 0.00069 0.00018
Rb3 0.00080 -0.00046 0.00074
Rb4 0.00043 0.00098 0.00111
Rb5 -0.00017 -0.00045 0.00014
Rb6 -0.00053 0.00045 -0.00148
Rb7 -0.00146 0.00284 -0.00015
Rb8 -0.00054 -0.00011 0.00015
Yb1 0.00000 -0.00004 0.00085
Yb2 0.00001 0.00005 -0.00140
Yb3 -0.00013 0.00012 0.00022
Yb4 -0.00005 -0.00005 -0.00086
Yb5 0.00010 -0.00008 0.00239
Yb6 0.00000 -0.00001 -0.00176
Yb7 -0.00004 0.00007 -0.00175
Yb8 -0.01088 0.01966 0.00232
Au1 0.00019 -0.00016 0.00018
Au2 -0.00018 0.00010 0.00008
Au3 -0.00015 0.00012 0.00004
Au4 0.00003 0.00003 -0.00006
Au5 -0.00020 0.00047 -0.00088
Au6 0.00006 0.00028 -0.00083
Au7 0.00013 -0.00009 0.00068
Au8 -0.00024 0.00018 0.00024
Au9 -0.00043 -0.00011 -0.00086
Au10 -0.00018 -0.00028 -0.00040
Au11 -0.00050 0.00026 -0.00061
Au12 -0.00024 0.00008 -0.00064
Au13 0.00022 -0.00015 -0.00017
Au14 -0.00013 0.00009 -0.00015
Au15 0.00011 -0.00008 0.00121
Au16 0.00036 -0.00025 0.00096
Au17 0.00008 -0.00008 -0.00009
Au18 0.00031 -0.00025 0.00015
Au19 -0.00079 0.00156 -0.00012
Au20 0.00030 -0.00067 -0.00004
Au21 0.00006 0.00004 0.00015
Au22 0.00018 0.00005 0.00001
Au23 0.05526 -0.09171 -0.00091
Au24 -0.04225 0.06822 0.00048

Au23 moved by 0.00750 -0.01299 -0.00009; energy -452509.923114
Rb1 0.00023 -0.00130 0.00095
Rb2 0.00024 0.00069 0.00017
Rb3 0.00080 -0.00046 0.00075
Rb4 0.00043 0.00098 0.00110
Rb5 -0.00017 -0.00045 0.00013
Rb6 -0.00053 0.00045 -0.00148
Rb7 0.00196 -0.00307 -0.00018
Rb8 -0.00055 -0.00009 0.00014
Yb1 0.00000 -0.00005 0.00085
Yb2 0.00001 0.00005 -0.00140
Yb3 -0.00013 0.00012 0.00022
Yb4 -0.00006 -0.00005 -0.00086
Yb5 0.00011 -0.00008 0.00239
Yb6 0.00000 -0.00001 -0.00176
Yb7 0.00014 -0.00023 -0.00175
Yb8 0.01150 -0.01911 0.00205
Au1 0.00017 -0.00013 0.00018
Au2 -0.00016 0.00008 0.00008
Au3 -0.00015 0.00012 0.00003
Au4 0.00010 -0.00009 -0.00007
Au5 -0.00019 0.00045 -0.00089
Au6 0.00005 0.00030 -0.00084
Au7 0.00013 -0.00008 0.00068
Au8 -0.00024 0.00017 0.00024
Au9 -0.00043 -0.00011 -0.00085
Au10 -0.00019 -0.00028 -0.00038
Au11 -0.00050 0.00026 -0.00062
Au12 -0.00024 0.00008 -0.00065
Au13 0.00021 -0.00014 -0.00016
Au14 -0.00013 0.00008 -0.00015
Au15 0.00011 -0.00009 0.00121
Au16 0.00036 -0.00025 0.00096
Au17 0.00009 -0.00010 -0.00010
Au18 0.00030 -0.00023 0.00014
Au19 0.00114 -0.00179 -0.00015
Au20 -0.00060 0.00088 -0.00003
Au21 -0.00015 0.00039 0.00015
Au22 0.00015 0.00009 0.00001
Au23 -0.05186 0.09392 0.00041
Au24 0.03804 -0.07093 -0.00053

Au23 moved by -0.00003 -0.00011 0.01500; energy -452509.923728
Rb1 0.00023 -0.00130 0.00093
Rb2 0.00024 0.00069 0.00016
Rb3 0.00080 -0.00046 0.00072
Rb4 0.00043 0.00098 0.00110
Rb5 -0.00017 -0.00045 0.00013
Rb6 -0.00053 0.00045 -0.00149
Rb7 0.00020 -0.00018 0.00630
Rb8 -0.00055 -0.00010 -0.00005
Yb1 0.00000 -0.00004 0.00064
Yb2 0.00001 0.00005 -0.00137
Yb3 -0.00013 0.00012 0.00022
Yb4 -0.00006 -0.00005 -0.00086
Yb5 0.00011 -0.00008 0.00238
Yb6 0.00000 -0.00001 -0.00178
Yb7 0.00005 -0.00008 -0.00136
Yb8 -0.00005 -0.00001 0.01614
Au1 0.00018 -0.00015 0.00032
Au2 -0.00017 0.00009 0.00014
Au3 -0.00015 0.00012 -0.00013
Au4 0.00007 -0.00003 0.00020
Au5 -0.00019 0.00046 -0.00083
Au6 0.00005 0.00029 -0.00077
Au7 0.00013 -0.00009 0.00070
Au8 -0.00024 0.00017 0.00026
Au9 -0.00043 -0.00011 -0.00085
Au10 -0.00018 -0.00028 -0.00038
Au11 -0.00050 0.00026 -0.00060
Au12 -0.00024 0.00008 -0.00063
Au13 0.00022 -0.00014 -0.00015
Au14 -0.00013 0.00008 -0.00013
Au15 0.00011 -0.00008 0.00122
Au16 0.00036 -0.00025 0.00097
Au17 0.00009 -0.00009 -0.00004
Au18 0.00030 -0.00024 0.00017
Au19 0.00016 -0.00018 0.00905
Au20 -0.00016 0.00009 0.00125
Au21 -0.00005 0.00022 -0.00127
Au22 0.00016 0.00006 0.00133
Au23 0.00001 0.00015 -0.02209
Au24 0.00001 0.00004 -0.00960

Au23 moved by 0.00003 0.00011 -0.01500; energy -452509.923783
Rb1 0.00023 -0.00130 0.00097
Rb2 0.00024 0.00069 0.00016
Rb3 0.00080 -0.00046 0.00077
Rb4 0.00043 0.00098 0.00109
Rb5 -0.00017 -0.00045 0.00011
Rb6 -0.00053 0.00045 -0.00147
Rb7 0.00023 -0.00009 -0.00661
Rb8 -0.00055 -0.00010 0.00035
Yb1 0.00000 -0.00005 0.00107
Yb2 0.00001 0.00005 -0.00143
Yb3 -0.00013 0.00012 0.00023
Yb4 -0.00006 -0.00005 -0.00086
Yb5 0.00011 -0.00008 0.00240
Yb6 0.00000 -0.00001 -0.00174
Yb7 0.00005 -0.00008 -0.00211
Yb8 0.00002 0.00019 -0.01257
Au1 0.00018 -0.00015 0.00001
Au2 -0.00017 0.00009 0.00001
Au3 -0.00015 0.00012 0.00020
Au4 0.00007 -0.00003 -0.00036
Au5 -0.00019 0.00046 -0.00094
Au6 0.00005 0.00029 -0.00090
Au7 0.00013 -0.00009 0.00069
Au8 -0.00024 0.00017 0.00025
Au9 -0.00043 -0.00011 -0.00084
Au10 -0.00018 -0.00028 -0.00037
Au11 -0.00050 0.00026 -0.00063
Au12 -0.00024 0.00008 -0.00066
Au13 0.00022 -0.00014 -0.00018
Au14 -0.00013 0.00008 -0.00017
Au15 0.00011 -0.00008 0.00120
Au16 0.00036 -0.00025 0.00095
Au17 0.00009 -0.00009 -0.00016
Au18 0.00030 -0.00024 0.00010
Au19 0.00019 -0.00004 -0.00931
Au20 -0.00016 0.00011 -0.00077
Au21 -0.00005 0.00020 0.00153
Au22 0.00017 0.00008 -0.00133
Au23 -0.00026 -0.00004 0.02184
Au24 0.00016 -0.00022 0.00952

Au24 moved by 0.01500 0.00000 0.00002; energy -452509.923117
Rb1 0.00023 -0.00130 0.00095
Rb2 0.00024 0.00069 0.00018
Rb3 0.00080 -0.00046 0.00073
Rb4 0.00043 0.00098 0.00112
Rb5 -0.00017 -0.00045 0.00014
Rb6 -0.00053 0.00045 -0.00149
Rb7 0.00363 -0.00009 -0.00016
Rb8 -0.00055 -0.00010 0.00017
Yb1 0.00001 -0.00005 0.00085
Yb2 0.00001 0.00005 -0.00140
Yb3 -0.00013 0.00012 0.00022
Yb4 -0.00006 -0.00005 -0.00086
Yb5 0.00011 -0.00008 0.00239
Yb6 0.00000 -0.00001 -0.00176
Yb7 0.00023 -0.00008 -0.00175
Yb8 0.02236 0.00046 0.00221
Au1 0.00020 -0.00015 0.00018
Au2 -0.00019 0.00009 0.00008
Au3 -0.00008 0.00012 0.00004
Au4 0.00007 -0.00003 -0.00006
Au5 -0.00021 0.00046 -0.00089
Au6 0.00007 0.00029 -0.00083
Au7 0.00013 -0.00009 0.00069
Au8 -0.00024 0.00017 0.00025
Au9 -0.00043 -0.00011 -0.00087
Au10 -0.00018 -0.00028 -0.00040
Au11 -0.00050 0.00026 -0.00060
Au12 -0.00024 0.00008 -0.00063
Au13 0.00022 -0.00014 -0.00016
Au14 -0.00014 0.00008 -0.00014
Au15 0.00011 -0.00008 0.00122
Au16 0.00036 -0.00025 0.00097
Au17 0.00008 -0.00009 -0.00011
Au18 0.00031 -0.00024 0.00013
Au19 -0.00072 -0.00010 -0.00016
Au20 0.00178 0.00010 -0.00002
Au21 -0.00007 0.00021 0.00014
Au22 -0.00004 0.00007 0.00000
Au23 0.08021 -0.00248 0.00009
Au24 -0.10707 0.00203 -0.00039

Au24 moved by -0.01500 0.00000 -0.00002; energy -452509.923115
Rb1 0.00023 -0.00130 0.00096
Rb2 0.00024 0.00069 0.00018
Rb3 0.00080 -0.00046 0.00074
Rb4 0.00043 0.00098 0.00110
Rb5 -0.00017 -0.00045 0.00013
Rb6 -0.00053 0.00045 -0.00149
Rb7 -0.00320 -0.00009 -0.00015
Rb8 -0.00054 -0.00010 0.00014
Yb1 0.00000 -0.00005 0.00085
Yb2 0.00001 0.00005 -0.00140
Yb3 -0.00013 0.00012 0.00022
Yb4 -0.00005 -0.00005 -0.00086
Yb5 0.00010 -0.00008 0.00239
Yb6 0.00000 -0.00001 -0.00176
Yb7 -0.00012 -0.00008 -0.00175
Yb8 -0.02239 0.00047 0.00217
Au1 0.00017 -0.00015 0.00017
Au2 -0.00015 0.00009 0.00008
Au3 -0.00022 0.00012 0.00002
Au4 0.00007 -0.00003 -0.00008
Au5 -0.00018 0.00046 -0.00089
Au6 0.00004 0.00029 -0.00084
Au7 0.00013 -0.00009 0.00068
Au8 -0.00024 0.00017 0.00024
Au9 -0.00043 -0.00011 -0.00086
Au10 -0.00019 -0.00028 -0.00039
Au11 -0.00050 0.00026 -0.00061
Au12 -0.00024 0.00008 -0.00064
Au13 0.00021 -0.00014 -0.00016
Au14 -0.00012 0.00008 -0.00014
Au15 0.00011 -0.00008 0.00122
Au16 0.00035 -0.00025 0.00097
Au17 0.00010 -0.00009 -0.00008
Au18 0.00029 -0.00024 0.00015
Au19 0.00107 -0.00010 -0.00015
Au20 -0.00209 0.00010 -0.00002
Au21 -0.00003 0.00021 0.00015
Au22 0.00037 0.00007 0.00001
Au23 -0.08046 -0.00248 -0.00011
Au24 0.10725 0.00201 -0.00015

Au24 moved by -0.00750 0.01299 0.00009; energy -452509.923114
Rb1 0.00023 -0.00130 0.00094
Rb2 0.00024 0.00069 0.00016
Rb3 0.00080 -0.00046 0.00075
Rb4 0.00043 0.00098 0.00110
Rb5 -0.00017 -0.00045 0.00012
Rb6 -0.00053 0.00045 -0.00147
Rb7 -0.00153 0.00280 -0.00014
Rb8 -0.00054 -0.00011 0.00016
Yb1 0.00000 -0.00004 0.00085
Yb2 0.00001 0.00005 -0.00140
Yb3 -0.00013 0.00012 0.00023
Yb4 -0.00005 -0.00005 -0.00086
Yb5 0.00010 -0.00008 0.00239
Yb6 0.00000 -0.00001 -0.00176
Yb7 -0.00003 0.00007 -0.00175
Yb8 -0.01153 0.01928 0.00233
Au1 0.00018 -0.00013 0.00018
Au2 -0.00016 0.00007 0.00008
Au3 -0.00018 0.00018 0.00004
Au4 0.00007 -0.00003 -0.00006
Au5 -0.00019 0.00045 -0.00088
Au6 0.00005 0.00030 -0.00083
Au7 0.00013 -0.00008 0.00067
Au8 -0.00024 0.00017 0.00023
Au9 -0.00043 -0.00011 -0.00085
Au10 -0.00019 -0.00028 -0.00039
Au11 -0.00050 0.00026 -0.00062
Au12 -0.00024 0.00008 -0.00066
Au13 0.00021 -0.00014 -0.00016
Au14 -0.00013 0.00008 -0.00014
Au15 0.00011 -0.00009 0.00121
Au16 0.00036 -0.00025 0.00096
Au17 0.00009 -0.00010 -0.00010
Au18 0.00030 -0.00023 0.00013
Au19 0.00062 -0.00089 -0.00016
Au20 -0.00112 0.00178 -0.00002
Au21 -0.00004 0.00019 0.00015
Au22 0.00027 -0.00011 0.00001
Au23 -0.03808 0.07090 0.00052
Au24 0.05182 -0.09395 -0.00097

Au24 moved by 0.00750 -0.01299 -0.00009; energy -452509.923118
Rb1 0.00023 -0.00130 0.00096
Rb2 0.00024 0.00069 0.00017
Rb3 0.00080 -0.00046 0.00075
Rb4 0.00043 0.00098 0.00110
Rb5 -0.00017 -0.00045 0.00013
Rb6 -0.00053 0.00045 -0.00147
Rb7 0.00189 -0.00311 -0.00018
Rb8 -0.00055 -0.00009 0.00013
Yb1 0.00000 -0.00005 0.00085
Yb2 0.00001 0.00005 -0.00140
Yb3 -0.00013 0.00012 0.00023
Yb4 -0.00006 -0.00005 -0.00086
Yb5 0.00011 -0.00008 0.00239
Yb6 0.00000 -0.00001 -0.00176
Yb7 0.00014 -0.00023 -0.00175
Yb8 0.01084 -0.01948 0.00204
Au1 0.00019 -0.00016 0.00018
Au2 -0.00018 0.00010 0.00009
Au3 -0.00011 0.00006 0.00003
Au4 0.00007 -0.00003 -0.00006
Au5 -0.00020 0.00047 -0.00089
Au6 0.00006 0.00028 -0.00084
Au7 0.00013 -0.00009 0.00067
Au8 -0.00024 0.00018 0.00023
Au9 -0.00043 -0.00011 -0.00085
Au10 -0.00018 -0.00028 -0.00039
Au11 -0.00050 0.00026 -0.00062
Au12 -0.00024 0.00008 -0.00065
Au13 0.00022 -0.00015 -0.00016
Au14 -0.00013 0.00009 -0.00014
Au15 0.00011 -0.00008 0.00120
Au16 0.00036 -0.00025 0.00096
Au17 0.00008 -0.00008 -0.00008
Au18 0.00031 -0.00025 0.00016
Au19 -0.00028 0.00066 -0.00014
Au20 0.00081 -0.00157 -0.00003
Au21 -0.00006 0.00023 0.00016
Au22 0.00006 0.00025 0.00002
Au23 0.04221 -0.06826 -0.00048
Au24 -0.05530 0.09167 0.00037

Au24 moved by -0.00003 -0.00011 0.01500; energy -452509.923728
Rb1 0.00023 -0.00130 0.00094
Rb2 0.00024 0.00069 0.00016
Rb3 0.00080 -0.00046 0.00072
Rb4 0.00043 0.00098 0.00109
Rb5 -0.00017 -0.00045 0.00013
Rb6 -0.00053 0.00045 -0.00150
Rb7 0.00021 -0.00018 0.00629
Rb8 -0.00055 -0.00010 -0.00003
Yb1 0.00000 -0.00004 0.00064
Yb2 0.00001 0.00005 -0.00137
Yb3 -0.00013 0.00012 0.00022
Yb4 -0.00006 -0.00005 -0.00086
Yb5 0.00011 -0.00008 0.00238
Yb6 0.00000 -0.00001 -0.00178
Yb7 0.00005 -0.00008 -0.00136
Yb8 -0.00006 0.00000 0.01614
Au1 0.00018 -0.00015 0.00024
Au2 -0.00017 0.00009 0.00023
Au3 -0.00015 0.00012 0.00032
Au4 0.00007 -0.00003 -0.00022
Au5 -0.00019 0.00046 -0.00082
Au6 0.00005 0.00029 -0.00078
Au7 0.00013 -0.00009 0.00069
Au8 -0.00024 0.00017 0.00025
Au9 -0.00043 -0.00011 -0.00085
Au10 -0.00018 -0.00028 -0.00038
Au11 -0.00050 0.00026 -0.00060
Au12 -0.00024 0.00008 -0.00064
Au13 0.00022 -0.00014 -0.00013
Au14 -0.00013 0.00008 -0.00012
Au15 0.00011 -0.00008 0.00122
Au16 0.00036 -0.00025 0.00098
Au17 0.00009 -0.00009 -0.00007
Au18 0.00030 -0.00024 0.00019
Au19 0.00017 -0.00012 0.00112
Au20 -0.00017 0.00003 0.00916
Au21 -0.00005 0.00020 0.00146
Au22 0.00017 0.00008 -0.00141
Au23 -0.00020 0.00018 -0.00957
Au24 0.00023 0.00001 -0.02210

Au24 moved by 0.00003 0.00011 -0.01500; energy -452509.923783
Rb1 0.00023 -0.00130 0.00094
Rb2 0.00024 0.00069 0.00015
Rb3 0.00080 -0.00046 0.00076
Rb4 0.00043 0.00098 0.00108
Rb5 -0.00017 -0.00045 0.00010
Rb6 -0.00053 0.00045 -0.00147
Rb7 0.00022 -0.00009 -0.00658
Rb8 -0.00055 -0.00010 0.00037
Yb1 0.00000 -0.00005 0.00107
Yb2 0.00001 0.00005 -0.00142
Yb3 -0.00013 0.00012 0.00023
Yb4 -0.00006 -0.00005 -0.00086
Yb5 0.00011 -0.00008 0.00240
Yb6 0.00000 -0.00001 -0.00174
Yb7 0.00005 -0.00008 -0.00211
Yb8 0.00003 0.00019 -0.01257
Au1 0.00018 -0.00015 0.00010
Au2 -0.00017 0.00009 -0.00009
Au3 -0.00015 0.00012 -0.00028
Au4 0.00007 -0.00003 0.00008
Au5 -0.00019 0.00046 -0.00094
Au6 0.00005 0.00029 -0.00087
Au7 0.00013 -0.00009 0.00068
Au8 -0.00024 0.00017 0.00024
Au9 -0.00043 -0.00011 -0.00084
Au10 -0.00018 -0.00028 -0.00037
Au11 -0.00050 0.00026 -0.00062
Au12 -0.00024 0.00008 -0.00065
Au13 0.00022 -0.00014 -0.00018
Au14 -0.00013 0.00008 -0.00016
Au15 0.00011 -0.00008 0.00121
Au16 0.00036 -0.00025 0.00096
Au17 0.00009 -0.00009 -0.00015
Au18 0.00030 -0.00024 0.00006
Au19 0.00018 -0.00011 -0.00089
Au20 -0.00014 0.00017 -0.00921
Au21 -0.00005 0.00022 -0.00120
Au22 0.00016 0.00006 0.00138
Au23 -0.00005 -0.00007 0.00952
Au24 -0.00006 -0.00019 0.02179
```

The force constants are Φ(iα, jβ) = −ΔF(jβ)/Δu(iα), with the forces at rest taken off. In the first cell the force on Rb1 changes by -0.01037 eV/Å along its shift, so its spring that way is 0.01037/0.015 = 0.692 eV/Å² from this one sense. The two senses are averaged, and symmetry supplies the other atoms.

An exact Φ is symmetric, and each row sums to zero over the atoms, since moving the whole crystal costs nothing. The raw one is asymmetric by 0.00032 eV/Å² in root mean square and 0.0021 at most, and its sums miss zero by up to 0.0067. Both faults were taken out. That repair, weighted by the masses and applied to a mode's eigenvector, measures the mode's noise, which is taken as no less than the root-mean-square asymmetry divided by the mode's mean mass, weighted by the squared displacements. For the lowest mode its size is 4.66e-06 eV/Å²/amu, which is worth 521.47 × √4.66e-06 = 1.1 cm⁻¹. A mode whose frequency is under its own noise can't be told from zero.

Each site's own block of Φ gives the springs that hold it when all other atoms stand still, and the frequencies at which it would rattle alone:

| Site | Atoms | Principal springs (eV/Å²) | Lone frequencies (cm⁻¹) |
| --- | --- | --- | --- |
| Rb1 | 1 | 0.69 0.69 2.06 | 47 47 81 |
| Rb2 | 1 | 0.03 0.03 0.37 | 10 10 34 |
| Rb3 | 1 | 0.65 0.65 1.93 | 45 45 78 |
| Rb4 | 1 | 0.68 0.68 2.05 | 47 47 81 |
| Rb5 | 1 | 0.03 0.03 0.37 | 10 10 34 |
| Rb6 | 1 | 0.66 0.66 1.95 | 46 46 79 |
| Rb7 | 1 | 0.85 0.85 2.64 | 52 52 92 |
| Rb8 | 1 | 0.85 0.85 2.65 | 52 52 92 |
| Yb1 | 1 | 4.24 4.24 5.22 | 82 82 91 |
| Yb2 | 1 | 4.17 4.17 5.41 | 81 81 92 |
| Yb3 | 1 | 4.19 4.19 5.40 | 81 81 92 |
| Yb4 | 1 | 4.16 4.17 5.36 | 81 81 92 |
| Yb5 | 1 | 4.14 4.14 5.37 | 81 81 92 |
| Yb6 | 1 | 4.23 4.23 5.22 | 82 82 91 |
| Yb7 | 1 | 4.20 4.20 5.18 | 81 81 90 |
| Yb8 | 1 | 4.20 4.20 5.18 | 81 81 90 |
| Au1 | 1 | 1.91 7.49 7.49 | 51 102 102 |
| Au2 | 1 | 1.90 7.49 7.49 | 51 102 102 |
| Au3 | 1 | 1.51 7.18 7.18 | 46 100 100 |
| Au4 | 1 | 1.51 7.18 7.18 | 46 100 100 |
| Au5 | 1 | 1.52 7.29 7.29 | 46 100 100 |
| Au6 | 1 | 1.53 7.29 7.29 | 46 100 100 |
| Au7 | 1 | 1.92 7.58 7.58 | 52 102 102 |
| Au8 | 1 | 1.91 7.58 7.58 | 51 102 102 |
| Au9 | 1 | 1.55 7.30 7.30 | 46 100 100 |
| Au10 | 1 | 1.55 7.31 7.31 | 46 100 100 |
| Au11 | 1 | 1.54 7.26 7.26 | 46 100 100 |
| Au12 | 1 | 1.55 7.26 7.26 | 46 100 100 |
| Au13 | 1 | 1.81 7.48 7.48 | 50 102 102 |
| Au14 | 1 | 1.82 7.48 7.48 | 50 102 102 |
| Au15 | 1 | 1.51 7.24 7.25 | 46 100 100 |
| Au16 | 1 | 1.50 7.24 7.24 | 46 100 100 |
| Au17 | 1 | 1.49 7.18 7.18 | 45 100 100 |
| Au18 | 1 | 1.50 7.18 7.18 | 45 100 100 |
| Au19 | 1 | 1.78 7.36 7.36 | 50 101 101 |
| Au20 | 1 | 1.78 7.36 7.36 | 50 101 101 |
| Au21 | 1 | 1.46 7.14 7.15 | 45 99 99 |
| Au22 | 1 | 1.46 7.14 7.15 | 45 99 99 |
| Au23 | 1 | 1.46 7.14 7.14 | 45 99 99 |
| Au24 | 1 | 1.46 7.14 7.14 | 45 99 99 |

### The modes

Dividing Φ by the square roots of the two masses gives the dynamical matrix, whose eigenvalues are the squared frequencies. Three are the crystal's rigid translations, which leaves 117 optical modes. The matrix was first split by the point group's representations, so that each mode has a label however close two frequencies lie. By symmetry the optical modes are 117A, allowed in both Raman and infrared spectra.

For the highest mode the eigenvalue is 0.0691 eV/Å²/amu, and 521.47 × √0.0691 = 137.1 cm⁻¹. The number of atoms that take part is the inverse of the sum of the squares of their shares of the kinetic energy.

| Mode | cm⁻¹ | THz | Symmetry | Allowed in | Atoms taking part | Kinetic energy and motion |
| --- | --- | --- | --- | --- | --- | --- |
| 1 | 1.5 | 0.04 | A | Raman and infrared | 17.0 | Au 70%, Yb 20% |
| 2 | 1.5 | 0.04 | A | Raman and infrared | 17.2 | Au 70%, Yb 20% |
| 3 | 5.1 | 0.15 | A | Raman and infrared | 19.5 | Au 60%, Rb 23%, Yb 17% |
| 4 | 5.1 | 0.15 | A | Raman and infrared | 19.3 | Au 60%, Rb 22%, Yb 18% |
| 5 | 5.4 | 0.16 | A | Raman and infrared | 17.6 | Au 70%, Yb 20% |
| 6 | 6.1 | 0.18 | A | Raman and infrared | 3.2 | Rb 81% |
| 7 | 6.2 | 0.18 | A | Raman and infrared | 3.1 | Rb 82% |
| 8 | 9.8 | 0.29 | A | Raman and infrared | 17.1 | Au 74%, Yb 22% |
| 9 | 9.8 | 0.29 | A | Raman and infrared | 17.2 | Au 73%, Yb 22% |
| 10 | 10.3 | 0.31 | A | Raman and infrared | 19.1 | Au 70%, Yb 20% |
| 11 | 10.6 | 0.32 | A | Raman and infrared | 4.6 | Au 100% |
| 12 | 12.5 | 0.37 | A | Raman and infrared | 2.0 | Rb 99% |
| 13 | 12.8 | 0.38 | A | Raman and infrared | 2.0 | Rb 99% |
| 14 | 18.4 | 0.55 | A | Raman and infrared | 18.6 | Au 69%, Yb 19% |
| 15 | 19.4 | 0.58 | A | Raman and infrared | 4.6 | Au 100% |
| 16 | 21.5 | 0.64 | A | Raman and infrared | 2.9 | Rb 84% |
| 17 | 21.6 | 0.65 | A | Raman and infrared | 7.9 | Au 63%, Rb 22%, Yb 16% |
| 18 | 21.7 | 0.65 | A | Raman and infrared | 8.6 | Au 61%, Rb 23%, Yb 15% |
| 19 | 21.8 | 0.65 | A | Raman and infrared | 22.1 | Au 68%, Yb 17%, Rb 15% |
| 20 | 21.8 | 0.65 | A | Raman and infrared | 21.6 | Au 68%, Yb 17%, Rb 15% |
| 21 | 23.6 | 0.71 | A | Raman and infrared | 13.9 | Au 69%, Yb 19% |
| 22 | 23.6 | 0.71 | A | Raman and infrared | 13.9 | Au 69%, Yb 19% |
| 23 | 26.5 | 0.79 | A | Raman and infrared | 12.3 | Au 74%, Yb 21% |
| 24 | 26.5 | 0.79 | A | Raman and infrared | 12.3 | Au 74%, Yb 21% |
| 25 | 26.9 | 0.81 | A | Raman and infrared | 4.7 | Au 100% |
| 26 | 29.3 | 0.88 | A | Raman and infrared | 7.1 | Au 100% |
| 27 | 30.0 | 0.90 | A | Raman and infrared | 8.6 | Au 100% |
| 28 | 30.0 | 0.90 | A | Raman and infrared | 4.5 | Au 100% |
| 29 | 31.0 | 0.93 | A | Raman and infrared | 4.8 | Au 100% |
| 30 | 31.4 | 0.94 | A | Raman and infrared | 4.0 | Au 100% |
| 31 | 39.2 | 1.17 | A | Raman and infrared | 7.5 | Au 69%, Rb 25% |
| 32 | 40.7 | 1.22 | A | Raman and infrared | 18.3 | Au 77%, Rb 17% |
| 33 | 42.2 | 1.27 | A | Raman and infrared | 4.5 | Rb 54%, Au 44% |
| 34 | 42.3 | 1.27 | A | Raman and infrared | 4.5 | Rb 54%, Au 44% |
| 35 | 42.6 | 1.28 | A | Raman and infrared | 13.9 | Au 65%, Rb 30% |
| 36 | 43.3 | 1.30 | A | Raman and infrared | 8.2 | Au 56%, Rb 41% |
| 37 | 43.3 | 1.30 | A | Raman and infrared | 8.2 | Au 56%, Rb 41% |
| 38 | 43.8 | 1.31 | A | Raman and infrared | 7.5 | Au 56%, Rb 41% |
| 39 | 43.9 | 1.32 | A | Raman and infrared | 7.4 | Au 57%, Rb 40% |
| 40 | 44.0 | 1.32 | A | Raman and infrared | 4.8 | Rb 66%, Au 31% |
| 41 | 45.1 | 1.35 | A | Raman and infrared | 5.8 | Au 100% |
| 42 | 46.3 | 1.39 | A | Raman and infrared | 7.5 | Au 79%, Rb 19% |
| 43 | 46.3 | 1.39 | A | Raman and infrared | 7.5 | Au 79%, Rb 19% |
| 44 | 46.4 | 1.39 | A | Raman and infrared | 9.0 | Au 100% |
| 45 | 46.6 | 1.40 | A | Raman and infrared | 8.6 | Au 100% |
| 46 | 47.1 | 1.41 | A | Raman and infrared | 9.0 | Au 90% |
| 47 | 47.7 | 1.43 | A | Raman and infrared | 6.7 | Au 100% |
| 48 | 50.0 | 1.50 | A | Raman and infrared | 3.3 | Rb 76% |
| 49 | 50.0 | 1.50 | A | Raman and infrared | 3.3 | Rb 76% |
| 50 | 52.7 | 1.58 | A | Raman and infrared | 6.1 | Rb 64%, Au 30% |
| 51 | 52.7 | 1.58 | A | Raman and infrared | 6.1 | Rb 64%, Au 30% |
| 52 | 53.4 | 1.60 | A | Raman and infrared | 6.4 | Rb 58%, Au 37% |
| 53 | 53.5 | 1.60 | A | Raman and infrared | 6.3 | Rb 59%, Au 36% |
| 54 | 55.4 | 1.66 | A | Raman and infrared | 7.0 | Rb 61%, Au 36% |
| 55 | 55.4 | 1.66 | A | Raman and infrared | 6.9 | Rb 61%, Au 36% |
| 56 | 55.5 | 1.66 | A | Raman and infrared | 7.4 | Au 61%, Rb 37% |
| 57 | 55.5 | 1.66 | A | Raman and infrared | 7.4 | Au 61%, Rb 37% |
| 58 | 56.0 | 1.68 | A | Raman and infrared | 5.9 | Rb 63%, Au 34% |
| 59 | 56.1 | 1.68 | A | Raman and infrared | 5.9 | Rb 63%, Au 34% |
| 60 | 66.4 | 1.99 | A | Raman and infrared | 4.8 | Au 85% |
| 61 | 67.1 | 2.01 | A | Raman and infrared | 7.6 | Au 91% |
| 62 | 67.5 | 2.03 | A | Raman and infrared | 7.5 | Au 92% |
| 63 | 68.5 | 2.05 | A | Raman and infrared | 7.9 | Au 97% |
| 64 | 81.4 | 2.44 | A | Raman and infrared | 4.2 | Rb 50%, Au 30%, Yb 20% |
| 65 | 82.0 | 2.46 | A | Raman and infrared | 3.1 | Rb 54%, Au 28%, Yb 19% |
| 66 | 83.5 | 2.50 | A | Raman and infrared | 4.3 | Rb 44%, Yb 29%, Au 28% |
| 67 | 84.4 | 2.53 | A | Raman and infrared | 3.2 | Rb 71%, Au 22% |
| 68 | 86.0 | 2.58 | A | Raman and infrared | 6.3 | Yb 55%, Au 25%, Rb 20% |
| 69 | 88.5 | 2.65 | A | Raman and infrared | 7.3 | Yb 49%, Rb 31%, Au 19% |
| 70 | 89.4 | 2.68 | A | Raman and infrared | 6.8 | Yb 52%, Rb 30%, Au 18% |
| 71 | 89.7 | 2.69 | A | Raman and infrared | 3.4 | Yb 75%, Au 24% |
| 72 | 89.8 | 2.69 | A | Raman and infrared | 3.4 | Yb 75%, Au 24% |
| 73 | 89.8 | 2.69 | A | Raman and infrared | 3.3 | Yb 76%, Au 24% |
| 74 | 89.8 | 2.69 | A | Raman and infrared | 3.3 | Yb 76%, Au 24% |
| 75 | 90.1 | 2.70 | A | Raman and infrared | 4.7 | Yb 76%, Au 24% |
| 76 | 90.1 | 2.70 | A | Raman and infrared | 4.7 | Yb 76%, Au 24% |
| 77 | 90.2 | 2.70 | A | Raman and infrared | 5.0 | Yb 76%, Au 23% |
| 78 | 90.2 | 2.71 | A | Raman and infrared | 5.0 | Yb 76%, Au 23% |
| 79 | 91.1 | 2.73 | A | Raman and infrared | 4.9 | Yb 52%, Rb 35% |
| 80 | 94.0 | 2.82 | A | Raman and infrared | 3.7 | Yb 76%, Au 24% |
| 81 | 94.0 | 2.82 | A | Raman and infrared | 3.7 | Yb 76%, Au 24% |
| 82 | 94.3 | 2.83 | A | Raman and infrared | 3.4 | Yb 75%, Au 24% |
| 83 | 94.3 | 2.83 | A | Raman and infrared | 3.4 | Yb 75%, Au 24% |
| 84 | 94.4 | 2.83 | A | Raman and infrared | 3.5 | Yb 74%, Au 25% |
| 85 | 94.5 | 2.83 | A | Raman and infrared | 3.4 | Yb 75%, Au 25% |
| 86 | 94.5 | 2.83 | A | Raman and infrared | 5.4 | Rb 61%, Yb 26% |
| 87 | 94.5 | 2.83 | A | Raman and infrared | 3.7 | Yb 72%, Au 24% |
| 88 | 94.6 | 2.83 | A | Raman and infrared | 3.3 | Yb 75%, Au 24% |
| 89 | 96.5 | 2.89 | A | Raman and infrared | 4.0 | Rb 70%, Yb 22% |
| 90 | 104.3 | 3.13 | A | Raman and infrared | 3.5 | Yb 90% |
| 91 | 106.3 | 3.19 | A | Raman and infrared | 3.9 | Yb 88% |
| 92 | 106.6 | 3.20 | A | Raman and infrared | 4.2 | Yb 86% |
| 93 | 107.2 | 3.21 | A | Raman and infrared | 2.4 | Yb 92% |
| 94 | 131.0 | 3.93 | A | Raman and infrared | 4.8 | Au 100% |
| 95 | 131.0 | 3.93 | A | Raman and infrared | 4.8 | Au 100% |
| 96 | 131.3 | 3.94 | A | Raman and infrared | 8.3 | Au 100% |
| 97 | 131.3 | 3.94 | A | Raman and infrared | 8.3 | Au 100% |
| 98 | 131.3 | 3.94 | A | Raman and infrared | 4.6 | Au 100% |
| 99 | 131.3 | 3.94 | A | Raman and infrared | 4.5 | Au 100% |
| 100 | 131.3 | 3.94 | A | Raman and infrared | 8.1 | Au 100% |
| 101 | 131.3 | 3.94 | A | Raman and infrared | 8.1 | Au 100% |
| 102 | 131.9 | 3.95 | A | Raman and infrared | 2.6 | Au 100% |
| 103 | 131.9 | 3.96 | A | Raman and infrared | 2.6 | Au 100% |
| 104 | 132.0 | 3.96 | A | Raman and infrared | 2.3 | Au 100% |
| 105 | 132.0 | 3.96 | A | Raman and infrared | 2.3 | Au 100% |
| 106 | 132.3 | 3.97 | A | Raman and infrared | 2.2 | Au 100% |
| 107 | 132.3 | 3.97 | A | Raman and infrared | 2.2 | Au 100% |
| 108 | 132.3 | 3.97 | A | Raman and infrared | 2.5 | Au 100% |
| 109 | 132.3 | 3.97 | A | Raman and infrared | 2.5 | Au 100% |
| 110 | 135.7 | 4.07 | A | Raman and infrared | 2.4 | Au 100% |
| 111 | 135.8 | 4.07 | A | Raman and infrared | 2.4 | Au 100% |
| 112 | 136.5 | 4.09 | A | Raman and infrared | 2.4 | Au 100% |
| 113 | 136.5 | 4.09 | A | Raman and infrared | 2.4 | Au 100% |
| 114 | 136.5 | 4.09 | A | Raman and infrared | 2.4 | Au 100% |
| 115 | 136.6 | 4.09 | A | Raman and infrared | 2.4 | Au 100% |
| 116 | 137.0 | 4.11 | A | Raman and infrared | 2.4 | Au 100% |
| 117 | 137.1 | 4.11 | A | Raman and infrared | 2.4 | Au 100% |

The eigenvectors of the lowest and highest modes follow, weighted by mass and of unit length, with one partner of any degenerate set:

| Atom | 1 cm⁻¹ (A) | 1 cm⁻¹ (A) | 5 cm⁻¹ (A) | 137 cm⁻¹ (A) | 137 cm⁻¹ (A) |
| --- | --- | --- | --- | --- | --- |
| Rb1 | 0.063 -0.019 -0.001 | 0.019 0.064 0.000 | -0.142 0.067 0.008 | 0.000 0.000 0.000 | 0.000 0.000 0.000 |
| Rb2 | -0.030 0.008 -0.001 | -0.013 -0.043 0.000 | -0.275 0.135 -0.002 | 0.000 0.000 0.000 | 0.000 0.000 0.000 |
| Rb3 | -0.181 0.053 0.000 | -0.053 -0.180 -0.002 | 0.015 -0.007 -0.022 | 0.000 0.000 0.000 | 0.000 0.000 0.000 |
| Rb4 | -0.182 0.054 0.000 | -0.053 -0.181 -0.002 | 0.006 -0.003 -0.022 | 0.000 0.000 0.000 | 0.000 0.000 0.000 |
| Rb5 | -0.085 0.025 -0.001 | -0.028 -0.097 -0.001 | -0.243 0.116 -0.010 | 0.000 0.000 0.000 | 0.000 0.000 0.000 |
| Rb6 | 0.060 -0.018 0.001 | 0.018 0.059 0.001 | 0.144 -0.068 0.004 | 0.000 0.000 0.000 | 0.000 0.000 0.000 |
| Rb7 | 0.067 -0.020 0.000 | 0.020 0.067 0.001 | -0.064 0.030 0.009 | 0.000 0.000 0.000 | 0.000 0.000 0.000 |
| Rb8 | 0.066 -0.019 0.000 | 0.019 0.066 0.001 | 0.076 -0.036 0.008 | 0.000 0.000 0.000 | 0.000 0.000 0.000 |
| Yb1 | 0.094 -0.028 -0.001 | 0.028 0.095 0.001 | -0.167 0.078 0.014 | 0.000 0.000 0.000 | 0.000 0.000 0.000 |
| Yb2 | 0.092 -0.027 -0.001 | 0.027 0.094 0.001 | -0.193 0.090 0.013 | 0.000 0.000 0.000 | 0.000 0.000 0.000 |
| Yb3 | -0.261 0.077 0.000 | -0.077 -0.260 -0.004 | 0.015 -0.007 -0.033 | 0.000 0.000 0.000 | 0.000 0.000 0.000 |
| Yb4 | -0.261 0.077 0.000 | -0.077 -0.260 -0.004 | 0.018 -0.009 -0.033 | 0.000 0.000 0.000 | 0.000 0.000 0.000 |
| Yb5 | 0.089 -0.026 0.001 | 0.026 0.088 0.002 | 0.202 -0.095 0.008 | 0.000 0.000 0.000 | 0.000 0.000 0.000 |
| Yb6 | 0.091 -0.027 0.001 | 0.027 0.091 0.002 | 0.180 -0.084 0.009 | 0.000 0.000 0.000 | 0.000 0.000 0.000 |
| Yb7 | 0.095 -0.028 0.000 | 0.028 0.096 0.001 | 0.034 -0.016 0.013 | 0.000 0.000 0.000 | 0.000 0.000 0.000 |
| Yb8 | 0.096 -0.028 0.000 | 0.028 0.096 0.001 | -0.012 0.005 0.013 | 0.000 0.000 0.000 | 0.000 0.000 0.000 |
| Au1 | 0.099 -0.029 -0.001 | 0.029 0.101 0.001 | -0.196 0.091 0.014 | -0.002 0.001 0.000 | -0.001 -0.002 0.000 |
| Au2 | 0.099 -0.029 -0.001 | 0.029 0.101 0.001 | -0.196 0.091 0.014 | 0.002 -0.001 0.000 | 0.001 0.002 0.000 |
| Au3 | 0.100 -0.030 -0.001 | 0.030 0.101 0.001 | -0.171 0.079 0.015 | 0.000 0.000 0.000 | 0.000 0.000 0.000 |
| Au4 | 0.100 -0.030 -0.001 | 0.030 0.101 0.001 | -0.171 0.079 0.015 | 0.000 0.000 0.000 | 0.000 0.000 0.000 |
| Au5 | 0.098 -0.029 -0.001 | 0.029 0.099 0.001 | -0.210 0.098 0.014 | 0.000 0.000 0.000 | 0.000 0.000 0.000 |
| Au6 | 0.098 -0.029 -0.001 | 0.029 0.099 0.001 | -0.210 0.098 0.014 | 0.000 0.000 0.000 | 0.000 0.000 0.000 |
| Au7 | -0.279 0.082 0.000 | -0.082 -0.278 -0.004 | 0.018 -0.008 -0.035 | -0.574 0.355 0.002 | -0.355 -0.574 -0.005 |
| Au8 | -0.279 0.082 0.000 | -0.082 -0.278 -0.004 | 0.018 -0.008 -0.035 | 0.574 -0.355 -0.002 | 0.355 0.574 0.005 |
| Au9 | -0.278 0.082 0.000 | -0.082 -0.278 -0.004 | 0.015 -0.007 -0.035 | 0.129 -0.080 0.000 | 0.080 0.129 0.001 |
| Au10 | -0.278 0.082 0.000 | -0.082 -0.278 -0.004 | 0.015 -0.007 -0.035 | -0.129 0.080 0.000 | -0.080 -0.129 -0.001 |
| Au11 | -0.278 0.082 0.000 | -0.082 -0.277 -0.004 | 0.020 -0.009 -0.035 | 0.124 -0.077 0.000 | 0.077 0.124 0.001 |
| Au12 | -0.278 0.082 0.000 | -0.082 -0.277 -0.004 | 0.020 -0.009 -0.035 | -0.124 0.077 0.000 | -0.077 -0.124 -0.001 |
| Au13 | 0.096 -0.028 0.001 | 0.028 0.095 0.002 | 0.207 -0.097 0.009 | 0.009 -0.005 0.000 | 0.005 0.009 0.000 |
| Au14 | 0.096 -0.028 0.001 | 0.028 0.095 0.002 | 0.207 -0.097 0.009 | -0.009 0.005 0.000 | -0.005 -0.009 0.000 |
| Au15 | 0.094 -0.028 0.001 | 0.028 0.094 0.002 | 0.218 -0.102 0.008 | -0.002 0.001 0.000 | -0.001 -0.002 0.000 |
| Au16 | 0.094 -0.028 0.001 | 0.028 0.094 0.002 | 0.218 -0.102 0.008 | 0.002 -0.001 0.000 | 0.001 0.002 0.000 |
| Au17 | 0.097 -0.029 0.001 | 0.029 0.097 0.002 | 0.185 -0.087 0.010 | -0.002 0.001 0.000 | -0.001 -0.002 0.000 |
| Au18 | 0.097 -0.029 0.001 | 0.029 0.097 0.002 | 0.185 -0.087 0.010 | 0.002 -0.001 0.000 | 0.001 0.002 0.000 |
| Au19 | 0.102 -0.030 0.000 | 0.030 0.103 0.001 | 0.012 -0.006 0.014 | 0.001 0.000 0.000 | 0.000 0.001 0.000 |
| Au20 | 0.102 -0.030 0.000 | 0.030 0.103 0.001 | 0.012 -0.006 0.014 | -0.001 0.000 0.000 | 0.000 -0.001 0.000 |
| Au21 | 0.102 -0.030 0.000 | 0.030 0.102 0.001 | 0.047 -0.022 0.013 | 0.000 0.000 0.000 | 0.000 0.000 0.000 |
| Au22 | 0.102 -0.030 0.000 | 0.030 0.102 0.001 | 0.047 -0.022 0.014 | 0.000 0.000 0.000 | 0.000 0.000 0.000 |
| Au23 | 0.102 -0.030 0.000 | 0.030 0.103 0.001 | -0.024 0.011 0.014 | 0.000 0.000 0.000 | 0.000 0.000 0.000 |
| Au24 | 0.102 -0.030 0.000 | 0.030 0.103 0.001 | -0.024 0.011 0.014 | 0.000 0.000 0.000 | 0.000 0.000 0.000 |

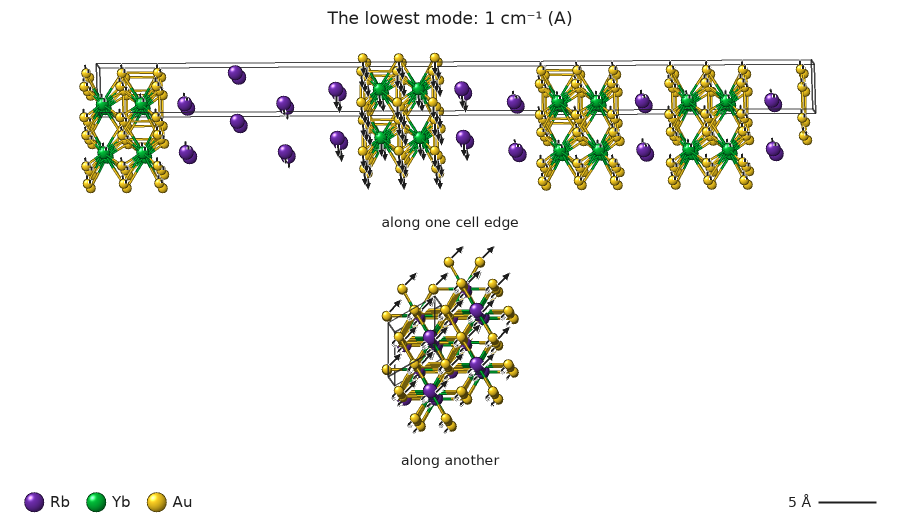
The lowest mode of polymorph S27 of RbYbAu3, at 1 cm⁻¹ (A). Its kinetic energy and motion: Au 70%, Yb 20%. The arrows give the atoms' displacements, much enlarged and seen along two edges of the cell. Those under 15% of the largest are left out.

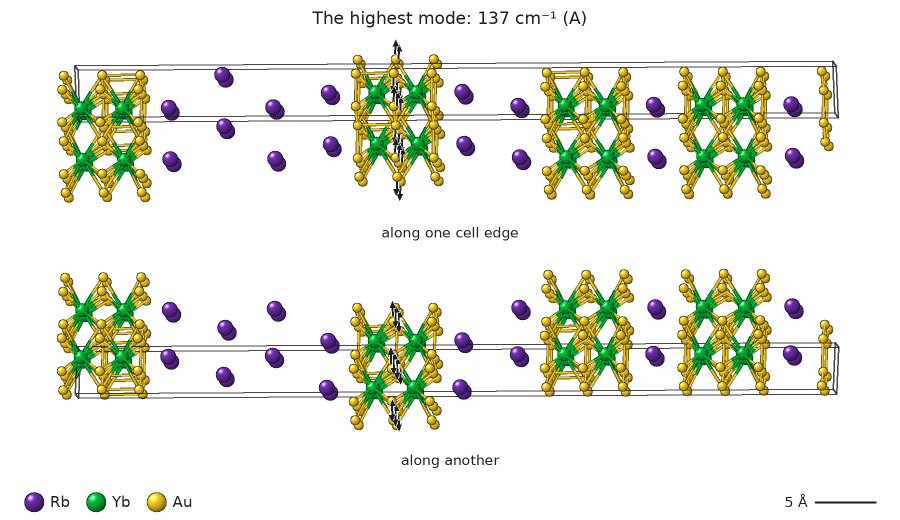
The highest mode of polymorph S27 of RbYbAu3, at 137 cm⁻¹ (A). Its kinetic energy and motion: Au 100%. The arrows give the atoms' displacements, much enlarged and seen along two edges of the cell. Those under 15% of the largest are left out.

### Convergence and error bars

To test the settings, a mode was frozen in, by 0.03 Å for the atom that moves most, in both senses. The table has its normal coordinate Q in Å √amu, and the returned forces projected on it, in eV/(Å √amu). The frequency is 521.47 times the root of (F₋ − F₊)/2Q.

| Mode | k-mesh | Cutoff (eV) | Q | F₊ | F₋ | cm⁻¹ |
| --- | --- | --- | --- | --- | --- | --- |
| 1 cm⁻¹ (A) | 9×9×1 | 500 | 1.44896 | 0.000006 | 0.000028 | 1.46 |
| 1 cm⁻¹ (A) | 13×13×1 | 500 | 1.44896 | 0.000006 | 0.000028 | 1.45 |
| 1 cm⁻¹ (A) | 9×9×1 | 650 | 1.44896 | 0.000005 | 0.000028 | 1.46 |
| 137 cm⁻¹ (A) | 9×9×1 | 500 | 0.62371 | -0.043037 | 0.043745 | 137.54 |
| 137 cm⁻¹ (A) | 13×13×1 | 500 | 0.62371 | -0.043192 | 0.043894 | 137.78 |
| 137 cm⁻¹ (A) | 9×9×1 | 650 | 0.62371 | -0.043028 | 0.043735 | 137.53 |

So the mode at 1 cm⁻¹ (A) moves by 0.01 for the finer mesh, 0.01 for the higher cutoff, 0.00 for freezing the mode in place of single atoms and 0.38 for the noise in the force constants, which add in quadrature to ±0.4 cm⁻¹.

So the mode at 137 cm⁻¹ (A) moves by 0.24 for the finer mesh, 0.02 for the higher cutoff, 0.49 for freezing the mode in place of single atoms and 0.01 for the noise in the force constants, which add in quadrature to ±0.6 cm⁻¹.

The error bars are numerical, and rounded up. They leave out the functional's own error, which is usually the larger, and all effects of temperature.

### Against the learned potential

The search kept no frequencies for this cell, so they can't be compared.

```
Our DFT code, r²SCAN+rVV10, a relaxation of the cell and the atoms: 40 atoms (P1 at rest), 9×9×1 k-points, 500 eV, 42.0 min on one NVIDIA GB200 GPU
Our DFT code, r²SCAN+rVV10, the forces and stress at rest: 40 atoms (P1 at rest), 9×9×1 k-points, 500 eV, 39 s on one NVIDIA GB200 GPU
Our DFT code, r²SCAN+rVV10, the forces of a displaced cell: 40 atoms (P1 at rest), 9×9×1 k-points, 500 eV, 37 s (median of 240 runs) on one NVIDIA GB200 GPU
Our DFT code, r²SCAN+rVV10, the forces of a frozen mode: 40 atoms (P1 at rest), 9×9×1 k-points, 500 eV, 39 s (median of 4 runs) on one NVIDIA GB200 GPU
Our DFT code, r²SCAN+rVV10, the forces of a frozen mode: 40 atoms (P1 at rest), 13×13×1 k-points, 500 eV, 82 s (median of 4 runs) on one NVIDIA GB200 GPU
Our DFT code, r²SCAN+rVV10, the forces of a frozen mode: 40 atoms (P1 at rest), 9×9×1 k-points, 650 eV, 52 s (median of 4 runs) on one NVIDIA GB200 GPU
```

### Limits

Only Γ was calculated, so these modes say nothing of distortions that enlarge the cell. They are harmonic, at 0 K.

## The vibrations under pressure: polymorph S27 of RbYbAu3

The modes are from r²SCAN+rVV10, in our DFT code. The log of the vibrations tells of the occupations.

Pressure shortens bonds and usually raises their frequencies, and a mode that falls instead may point to a coming distortion. The elastic constants and the atoms' shifts under strain, from strained cells, gave the cell and the atoms for a small pressure of each sign. Each of those cells then had its force constants calculated as the relaxed one had, by displacements of 0.015 Å in r²SCAN+rVV10, in our DFT code.

The relaxed cell was strained in each of the six ways, in both senses, with the atoms held at their fractional places. The stress in GPa, positive in tension, and the forces in eV/Å are from r²SCAN+rVV10 on a mesh of 10×10×1 k-points. Shears are engineering strains, and tensors are listed as xx, yy, zz, yz, xz and xy. Our DFT code returned:

```
strain xx +1%
stress 1.1566 0.5820 0.1754 0.0027 0.0000 0.0000
Rb1 0.00021 -0.00064 0.00235
Rb2 0.00022 -0.00092 0.01473
Rb3 0.00069 -0.00033 0.03231
Rb4 0.00043 0.00166 -0.00520
Rb5 -0.00016 0.00004 -0.01504
Rb6 -0.00043 0.00028 -0.02771
Rb7 0.00021 -0.00007 -0.00724
Rb8 -0.00053 -0.00015 0.00651
Yb1 -0.00006 -0.00017 0.01440
Yb2 0.00003 -0.00022 -0.00050
Yb3 -0.00016 -0.00021 0.01193
Yb4 0.00001 -0.00004 -0.01742
Yb5 0.00006 0.00010 0.00156
Yb6 0.00006 0.00006 -0.01273
Yb7 0.00000 -0.00011 0.00140
Yb8 0.00003 0.00012 -0.00125
Au1 0.00014 -0.08507 -0.00579
Au2 -0.00010 0.08511 -0.00477
Au3 -0.00005 0.07094 -0.01405
Au4 0.00007 -0.07058 -0.01535
Au5 -0.00019 0.07196 0.01597
Au6 -0.00003 -0.07135 0.01442
Au7 0.00008 -0.08427 0.00044
Au8 -0.00018 0.08435 0.00126
Au9 -0.00035 0.07099 -0.01349
Au10 -0.00018 -0.07101 -0.01374
Au11 -0.00048 0.07110 0.00910
Au12 -0.00031 -0.07085 0.00801
Au13 0.00015 -0.08524 0.00524
Au14 -0.00009 0.08508 0.00638
Au15 0.00019 0.07143 -0.01101
Au16 0.00035 -0.07163 -0.01261
Au17 0.00008 0.07043 0.01687
Au18 0.00020 -0.07103 0.01594
Au19 0.00012 -0.08582 -0.00135
Au20 -0.00010 0.08582 0.00010
Au21 0.00005 0.07149 -0.02295
Au22 0.00018 -0.07084 -0.02423
Au23 -0.00014 0.07098 0.02428
Au24 -0.00001 -0.07140 0.02316

strain xx -1%
stress -1.1428 -0.5246 -0.3861 -0.0024 -0.0013 0.0001
Rb1 0.00030 -0.00160 -0.04334
Rb2 0.00020 0.00201 0.01773
Rb3 0.00089 -0.00069 -0.01602
Rb4 0.00040 0.00002 0.04093
Rb5 -0.00014 -0.00067 -0.01814
Rb6 -0.00061 0.00065 0.02003
Rb7 0.00023 -0.00009 -0.00722
Rb8 -0.00058 -0.00015 0.00659
Yb1 0.00013 0.00032 -0.04444
Yb2 -0.00011 -0.00003 0.04566
Yb3 -0.00004 0.00068 -0.03974
Yb4 -0.00016 -0.00018 0.03394
Yb5 0.00022 0.00011 -0.04450
Yb6 -0.00012 -0.00037 0.04615
Yb7 0.00017 0.00030 -0.05086
Yb8 -0.00013 -0.00030 0.05094
Au1 0.00024 0.09519 -0.00017
Au2 -0.00023 -0.09524 -0.00189
Au3 -0.00030 -0.08061 0.05258
Au4 -0.00001 0.07984 0.05369
Au5 -0.00015 -0.08063 -0.04125
Au6 0.00019 0.08185 -0.04031
Au7 0.00019 0.09445 0.00204
Au8 -0.00031 -0.09437 0.00016
Au9 -0.00058 -0.08113 0.04240
Au10 -0.00025 0.07990 0.04424
Au11 -0.00045 -0.08000 -0.04889
Au12 -0.00010 0.08099 -0.04762
Au13 0.00028 0.09523 0.00255
Au14 -0.00019 -0.09532 0.00104
Au15 -0.00003 -0.08156 0.04398
Au16 0.00031 0.08066 0.04483
Au17 0.00017 -0.07994 -0.05200
Au18 0.00047 0.08040 -0.05057
Au19 0.00024 0.09577 -0.00031
Au20 -0.00022 -0.09577 -0.00171
Au21 -0.00019 -0.08084 0.04170
Au22 0.00011 0.08048 0.04284
Au23 -0.00007 -0.08036 -0.04315
Au24 0.00023 0.08098 -0.04190

strain yy +1%
stress 0.5931 1.1458 0.1754 0.0042 -0.0003 0.0001
Rb1 0.00023 -0.00218 0.00243
Rb2 0.00021 0.00211 0.01469
Rb3 0.00074 -0.00124 0.03227
Rb4 0.00043 0.00058 -0.00513
Rb5 -0.00015 -0.00072 -0.01507
Rb6 -0.00048 0.00120 -0.02767
Rb7 0.00022 -0.00008 -0.00727
Rb8 -0.00054 -0.00014 0.00650
Yb1 -0.00001 -0.00048 0.01441
Yb2 0.00000 0.00054 -0.00050
Yb3 -0.00013 -0.00004 0.01194
Yb4 -0.00004 0.00050 -0.01741
Yb5 0.00011 -0.00047 0.00157
Yb6 0.00001 0.00044 -0.01274
Yb7 0.00005 -0.00041 0.00142
Yb8 -0.00002 0.00041 -0.00126
Au1 0.00023 0.08260 -0.00450
Au2 -0.00020 -0.08251 -0.00607
Au3 -0.00016 -0.06799 -0.01510
Au4 0.00010 0.06880 -0.01426
Au5 -0.00023 -0.06931 0.01490
Au6 0.00007 0.06922 0.01546
Au7 0.00017 0.08183 0.00166
Au8 -0.00027 -0.08176 0.00001
Au9 -0.00045 -0.06854 -0.01455
Au10 -0.00014 0.06865 -0.01273
Au11 -0.00053 -0.06874 0.00808
Au12 -0.00021 0.06841 0.00904
Au13 0.00024 0.08255 0.00650
Au14 -0.00017 -0.08275 0.00512
Au15 0.00008 -0.06896 -0.01204
Au16 0.00039 0.06934 -0.01158
Au17 0.00005 -0.06891 0.01582
Au18 0.00031 0.06782 0.01702
Au19 0.00021 0.08336 -0.00003
Au20 -0.00019 -0.08336 -0.00118
Au21 -0.00006 -0.06825 -0.02403
Au22 0.00022 0.06940 -0.02314
Au23 -0.00018 -0.06929 0.02324
Au24 0.00009 0.06839 0.02426

strain yy -1%
stress -0.5124 -1.1554 -0.3861 -0.0041 -0.0010 0.0000
Rb1 0.00028 -0.00004 -0.04343
Rb2 0.00021 -0.00096 0.01778
Rb3 0.00083 0.00023 -0.01598
Rb4 0.00041 0.00106 0.04091
Rb5 -0.00015 0.00009 -0.01808
Rb6 -0.00056 -0.00028 0.01998
Rb7 0.00023 -0.00007 -0.00724
Rb8 -0.00056 -0.00016 0.00660
Yb1 0.00007 0.00067 -0.04445
Yb2 -0.00006 -0.00087 0.04566
Yb3 -0.00008 0.00050 -0.03974
Yb4 -0.00010 -0.00078 0.03394
Yb5 0.00017 0.00075 -0.04450
Yb6 -0.00006 -0.00080 0.04616
Yb7 0.00012 0.00065 -0.05087
Yb8 -0.00008 -0.00063 0.05095
Au1 0.00014 -0.09808 -0.00171
Au2 -0.00013 0.09798 -0.00033
Au3 -0.00017 0.08223 0.05391
Au4 -0.00005 -0.08355 0.05238
Au5 -0.00010 0.08497 -0.03993
Au6 0.00007 -0.08293 -0.04158
Au7 0.00009 -0.09723 0.00055
Au8 -0.00020 0.09731 0.00164
Au9 -0.00046 0.08252 0.04366
Au10 -0.00029 -0.08393 0.04295
Au11 -0.00040 0.08406 -0.04763
Au12 -0.00022 -0.08238 -0.04888
Au13 0.00017 -0.09808 0.00103
Au14 -0.00009 0.09804 0.00255
Au15 0.00010 0.08299 0.04525
Au16 0.00026 -0.08459 0.04356
Au17 0.00020 0.08335 -0.05071
Au18 0.00033 -0.08230 -0.05188
Au19 0.00014 -0.09849 -0.00186
Au20 -0.00012 0.09849 -0.00015
Au21 -0.00006 0.08280 0.04302
Au22 0.00007 -0.08376 0.04151
Au23 -0.00003 0.08390 -0.04183
Au24 0.00010 -0.08269 -0.04320

strain zz +1%
stress 0.3257 0.3256 0.3865 0.0010 -0.0005 0.0000
Rb1 0.00022 -0.00121 0.02676
Rb2 0.00020 0.00053 0.01529
Rb3 0.00072 -0.00063 0.05419
Rb4 0.00041 0.00094 -0.02899
Rb5 -0.00014 -0.00030 -0.01573
Rb6 -0.00047 0.00059 -0.05049
Rb7 0.00021 -0.00007 -0.00670
Rb8 -0.00052 -0.00015 0.00616
Yb1 0.00011 0.00066 -0.04308
Yb2 -0.00010 -0.00058 0.04609
Yb3 -0.00003 0.00071 -0.03913
Yb4 -0.00015 -0.00060 0.03390
Yb5 0.00021 0.00055 -0.04511
Yb6 -0.00011 -0.00073 0.04457
Yb7 0.00016 0.00063 -0.05073
Yb8 -0.00013 -0.00062 0.05068
Au1 0.00017 -0.00015 -0.00257
Au2 -0.00016 0.00007 -0.00238
Au3 -0.00017 -0.00015 -0.00204
Au4 0.00001 -0.00028 -0.00208
Au5 -0.00015 0.00059 0.00715
Au6 0.00008 0.00042 0.00675
Au7 0.00012 -0.00009 0.00142
Au8 -0.00023 0.00016 0.00082
Au9 -0.00044 -0.00029 -0.00519
Au10 -0.00022 -0.00044 -0.00441
Au11 -0.00042 0.00046 -0.00050
Au12 -0.00019 0.00029 -0.00054
Au13 0.00020 -0.00013 0.00301
Au14 -0.00012 0.00008 0.00323
Au15 0.00007 -0.00026 -0.00268
Au16 0.00029 -0.00041 -0.00306
Au17 0.00013 0.00015 0.00381
Au18 0.00032 0.00001 0.00408
Au19 0.00017 -0.00010 -0.00099
Au20 -0.00015 0.00010 -0.00090
Au21 -0.00007 0.00003 -0.01231
Au22 0.00012 -0.00010 -0.01247
Au23 -0.00008 0.00022 0.01211
Au24 0.00011 0.00008 0.01208

strain zz -1%
stress -0.2322 -0.2323 -0.6136 -0.0004 -0.0007 0.0001
Rb1 0.00028 -0.00104 -0.06984
Rb2 0.00022 0.00057 0.01759
Rb3 0.00086 -0.00042 -0.03920
Rb4 0.00043 0.00076 0.06679
Rb5 -0.00016 -0.00032 -0.01783
Rb6 -0.00057 0.00037 0.04410
Rb7 0.00024 -0.00009 -0.00763
Rb8 -0.00059 -0.00015 0.00683
Yb1 -0.00006 -0.00055 0.01737
Yb2 0.00004 0.00033 -0.00440
Yb3 -0.00018 -0.00029 0.01478
Yb4 0.00001 0.00040 -0.02089
Yb5 0.00007 -0.00035 0.00567
Yb6 0.00006 0.00046 -0.01542
Yb7 0.00000 -0.00048 0.00519
Yb8 0.00004 0.00048 -0.00491
Au1 0.00021 -0.00010 -0.00324
Au2 -0.00017 0.00016 -0.00405
Au3 -0.00017 0.00009 0.04149
Au4 0.00005 -0.00006 0.04117
Au5 -0.00019 0.00051 -0.03344
Au6 0.00007 0.00034 -0.03391
Au7 0.00015 -0.00009 0.00059
Au8 -0.00025 0.00018 0.00032
Au9 -0.00048 -0.00016 0.03512
Au10 -0.00021 -0.00035 0.03585
Au11 -0.00052 0.00035 -0.04048
Au12 -0.00024 0.00016 -0.04044
Au13 0.00022 -0.00022 0.00479
Au14 -0.00015 0.00003 0.00428
Au15 0.00010 -0.00015 0.03714
Au16 0.00037 -0.00032 0.03654
Au17 0.00011 -0.00007 -0.03974
Au18 0.00034 -0.00023 -0.03967
Au19 0.00019 -0.00012 -0.00062
Au20 -0.00017 0.00011 -0.00050
Au21 -0.00005 0.00026 0.03181
Au22 0.00017 0.00010 0.03166
Au23 -0.00013 0.00003 -0.03144
Au24 0.00010 -0.00013 -0.03143

strain yz +2%
stress 0.0499 0.0430 -0.1020 0.3038 -0.0006 0.0004
Rb1 0.00027 0.02946 -0.02169
Rb2 0.00013 -0.00045 0.01617
Rb3 0.00077 0.02878 0.00698
Rb4 0.00047 -0.02909 0.01914
Rb5 -0.00013 0.00051 -0.01653
Rb6 -0.00051 -0.02932 -0.00271
Rb7 0.00022 0.00057 -0.00724
Rb8 -0.00056 -0.00077 0.00656
Yb1 0.00002 0.04640 -0.01297
Yb2 -0.00003 -0.03326 0.02095
Yb3 -0.00011 0.03762 -0.01202
Yb4 -0.00006 -0.03710 0.00639
Yb5 0.00013 0.03286 -0.01988
Yb6 -0.00002 -0.04627 0.01469
Yb7 0.00007 0.04219 -0.02279
Yb8 -0.00004 -0.04217 0.02291
Au1 -0.00001 0.00019 -0.00316
Au2 0.00003 -0.00810 -0.00356
Au3 0.00000 -0.03960 0.01800
Au4 -0.00011 -0.03251 0.01791
Au5 -0.00001 0.02544 -0.01156
Au6 -0.00011 0.03229 -0.01192
Au7 -0.00008 0.00412 0.00126
Au8 -0.00003 -0.00384 0.00070
Au9 -0.00032 -0.03392 0.01324
Au10 -0.00034 -0.02619 0.01415
Au11 -0.00026 0.02674 -0.01874
Au12 -0.00045 0.03373 -0.01863
Au13 0.00000 0.00786 0.00413
Au14 0.00007 -0.00036 0.00389
Au15 0.00031 -0.03230 0.01540
Au16 0.00013 -0.02537 0.01504
Au17 0.00026 0.03230 -0.01628
Au18 0.00016 0.03930 -0.01602
Au19 -0.00002 0.00407 -0.00082
Au20 0.00005 -0.00407 -0.00082
Au21 0.00013 -0.03787 0.00823
Au22 -0.00002 -0.03083 0.00816
Au23 0.00006 0.03097 -0.00829
Au24 -0.00008 0.03800 -0.00822

strain yz -2%
stress 0.0396 0.0264 -0.1049 -0.3035 -0.0006 -0.0003
Rb1 0.00023 -0.03157 -0.02164
Rb2 0.00029 0.00129 0.01629
Rb3 0.00080 -0.02973 0.00716
Rb4 0.00037 0.03085 0.01903
Rb5 -0.00016 -0.00107 -0.01662
Rb6 -0.00054 0.03018 -0.00287
Rb7 0.00022 -0.00073 -0.00731
Rb8 -0.00055 0.00047 0.00656
Yb1 0.00003 -0.04634 -0.01558
Yb2 -0.00004 0.03305 0.02298
Yb3 -0.00010 -0.03726 -0.01424
Yb4 -0.00008 0.03694 0.00861
Yb5 0.00014 -0.03270 -0.02190
Yb6 -0.00003 0.04605 0.01727
Yb7 0.00009 -0.04209 -0.02516
Yb8 -0.00005 0.04208 0.02527
Au1 0.00038 0.00510 -0.00300
Au2 -0.00036 0.00280 -0.00348
Au3 -0.00034 0.03485 0.01894
Au4 0.00019 0.03706 0.01896
Au5 -0.00034 -0.02958 -0.01223
Au6 0.00025 -0.02648 -0.01245
Au7 0.00035 0.00120 0.00133
Au8 -0.00045 -0.00133 0.00068
Au9 -0.00060 0.02840 0.01389
Au10 -0.00008 0.03067 0.01484
Au11 -0.00069 -0.03117 -0.01947
Au12 0.00002 -0.02825 -0.01930
Au13 0.00042 -0.00269 0.00403
Au14 -0.00035 -0.00506 0.00372
Au15 -0.00013 0.02689 0.01602
Au16 0.00054 0.02985 0.01572
Au17 -0.00003 -0.03711 -0.01733
Au18 0.00049 -0.03483 -0.01696
Au19 0.00039 0.00126 -0.00078
Au20 -0.00036 -0.00125 -0.00087
Au21 -0.00025 0.03346 0.00908
Au22 0.00032 0.03574 0.00913
Au23 -0.00027 -0.03562 -0.00923
Au24 0.00028 -0.03334 -0.00905

strain xz +2%
stress 0.0361 0.0454 -0.1033 0.0002 0.3030 0.0032
Rb1 0.03065 -0.00115 -0.02174
Rb2 -0.00059 0.00059 0.01622
Rb3 0.03012 -0.00056 0.00696
Rb4 -0.02961 0.00084 0.01910
Rb5 0.00074 -0.00033 -0.01656
Rb6 -0.03035 0.00052 -0.00270
Rb7 0.00087 -0.00008 -0.00730
Rb8 -0.00117 -0.00015 0.00663
Yb1 0.04640 0.00005 -0.01409
Yb2 -0.03320 -0.00011 0.02182
Yb3 0.03733 0.00021 -0.01296
Yb4 -0.03710 -0.00009 0.00733
Yb5 0.03293 0.00009 -0.02074
Yb6 -0.04619 -0.00013 0.01579
Yb7 0.04223 0.00007 -0.02381
Yb8 -0.04218 -0.00006 0.02392
Au1 -0.00510 -0.00308 -0.00326
Au2 -0.00278 0.00308 -0.00334
Au3 -0.03503 0.00256 0.01857
Au4 -0.03713 -0.00271 0.01822
Au5 0.02968 0.00326 -0.01165
Au6 0.02713 -0.00239 -0.01227
Au7 -0.00113 -0.00306 0.00111
Au8 0.00123 0.00314 0.00088
Au9 -0.02932 0.00252 0.01369
Au10 -0.03094 -0.00309 0.01427
Au11 0.03076 0.00317 -0.01883
Au12 0.02850 -0.00260 -0.01904
Au13 0.00272 -0.00315 0.00392
Au14 0.00499 0.00302 0.00401
Au15 -0.02721 0.00260 0.01580
Au16 -0.02957 -0.00310 0.01512
Au17 0.03718 0.00256 -0.01660
Au18 0.03504 -0.00269 -0.01660
Au19 -0.00126 -0.00308 -0.00098
Au20 0.00127 0.00309 -0.00067
Au21 -0.03334 0.00276 0.00873
Au22 -0.03553 -0.00255 0.00841
Au23 0.03555 0.00267 -0.00853
Au24 0.03341 -0.00262 -0.00872

strain xz -2%
stress 0.0334 0.0440 -0.1036 0.0002 -0.3043 -0.0031
Rb1 -0.03015 -0.00119 -0.02163
Rb2 0.00101 0.00075 0.01625
Rb3 -0.02854 -0.00053 0.00717
Rb4 0.03045 0.00074 0.01910
Rb5 -0.00104 -0.00036 -0.01661
Rb6 0.02930 0.00049 -0.00286
Rb7 -0.00043 -0.00008 -0.00724
Rb8 0.00006 -0.00015 0.00651
Yb1 -0.04636 0.00006 -0.01446
Yb2 0.03315 -0.00012 0.02212
Yb3 -0.03755 0.00022 -0.01330
Yb4 0.03697 -0.00010 0.00768
Yb5 -0.03266 0.00010 -0.02104
Yb6 0.04615 -0.00014 0.01617
Yb7 -0.04207 0.00008 -0.02415
Yb8 0.04210 -0.00008 0.02426
Au1 0.00548 -0.00269 -0.00320
Au2 0.00246 0.00269 -0.00337
Au3 0.03470 0.00223 0.01864
Au4 0.03721 -0.00240 0.01836
Au5 -0.03004 0.00293 -0.01180
Au6 -0.02700 -0.00204 -0.01236
Au7 0.00140 -0.00263 0.00117
Au8 -0.00171 0.00271 0.00084
Au9 0.02841 0.00224 0.01371
Au10 0.03052 -0.00284 0.01439
Au11 -0.03172 0.00273 -0.01907
Au12 -0.02894 -0.00213 -0.01919
Au13 -0.00230 -0.00273 0.00393
Au14 -0.00525 0.00260 0.00393
Au15 0.02740 0.00216 0.01591
Au16 0.03024 -0.00269 0.01532
Au17 -0.03695 0.00228 -0.01674
Au18 -0.03440 -0.00237 -0.01666
Au19 0.00162 -0.00267 -0.00095
Au20 -0.00159 0.00268 -0.00073
Au21 0.03322 0.00238 0.00883
Au22 0.03584 -0.00221 0.00858
Au23 -0.03578 0.00234 -0.00871
Au24 -0.03322 -0.00226 -0.00882

strain xy +2%
stress -0.0014 0.0450 -0.1038 0.0007 0.0025 0.5966
Rb1 0.00130 -0.00113 -0.02032
Rb2 -0.00272 0.00054 0.01603
Rb3 0.00129 -0.00055 0.00806
Rb4 0.00195 0.00085 0.01780
Rb5 0.00056 -0.00032 -0.01645
Rb6 -0.00103 0.00050 -0.00379
Rb7 0.00024 -0.00008 -0.00725
Rb8 -0.00056 -0.00014 0.00656
Yb1 -0.00036 0.00003 -0.01525
Yb2 -0.00032 -0.00010 0.02273
Yb3 -0.00088 0.00021 -0.01386
Yb4 -0.00006 -0.00007 0.00826
Yb5 0.00024 0.00007 -0.02166
Yb6 0.00030 -0.00011 0.01694
Yb7 -0.00024 0.00006 -0.02508
Yb8 0.00030 -0.00005 0.02519
Au1 -0.18005 0.00483 -0.00312
Au2 0.18015 -0.00483 -0.00320
Au3 0.15114 -0.00480 0.01961
Au4 -0.15066 0.00465 0.01930
Au5 0.15265 -0.00431 -0.01276
Au6 -0.15290 0.00519 -0.01330
Au7 -0.17856 0.00484 0.00110
Au8 0.17845 -0.00476 0.00089
Au9 0.15147 -0.00505 0.01475
Au10 -0.15136 0.00447 0.01540
Au11 0.15087 -0.00445 -0.01991
Au12 -0.15185 0.00504 -0.02017
Au13 -0.18023 0.00473 0.00373
Au14 0.18024 -0.00487 0.00386
Au15 0.15286 -0.00498 0.01686
Au16 -0.15218 0.00446 0.01615
Au17 0.15074 -0.00477 -0.01768
Au18 -0.15086 0.00464 -0.01763
Au19 -0.18141 0.00471 -0.00100
Au20 0.18143 -0.00471 -0.00067
Au21 0.15203 -0.00457 0.00975
Au22 -0.15143 0.00477 0.00941
Au23 0.15149 -0.00465 -0.00955
Au24 -0.15204 0.00470 -0.00973

strain xy -2%
stress -0.0012 0.0448 -0.1038 0.0001 -0.0038 -0.5965
Rb1 -0.00079 -0.00108 -0.02037
Rb2 0.00315 0.00051 0.01622
Rb3 0.00028 -0.00044 0.00809
Rb4 -0.00112 0.00084 0.01768
Rb5 -0.00086 -0.00031 -0.01648
Rb6 -0.00002 0.00040 -0.00383
Rb7 0.00021 -0.00007 -0.00722
Rb8 -0.00055 -0.00016 0.00653
Yb1 0.00043 0.00014 -0.01524
Yb2 0.00025 -0.00018 0.02272
Yb3 0.00067 0.00028 -0.01386
Yb4 -0.00009 -0.00017 0.00825
Yb5 0.00004 0.00016 -0.02165
Yb6 -0.00036 -0.00022 0.01692
Yb7 0.00042 0.00016 -0.02507
Yb8 -0.00040 -0.00015 0.02517
Au1 0.18043 0.00467 -0.00277
Au2 -0.18047 -0.00469 -0.00361
Au3 -0.15149 -0.00476 0.01926
Au4 0.15071 0.00444 0.01958
Au5 -0.15299 -0.00411 -0.01310
Au6 0.15305 0.00512 -0.01296
Au7 0.17883 0.00469 0.00155
Au8 -0.17893 -0.00462 0.00048
Au9 -0.15239 -0.00499 0.01449
Au10 0.15093 0.00426 0.01565
Au11 -0.15180 -0.00426 -0.02035
Au12 0.15143 0.00497 -0.01970
Au13 0.18065 0.00459 0.00419
Au14 -0.18051 -0.00470 0.00347
Au15 -0.15269 -0.00491 0.01642
Au16 0.15284 0.00426 0.01658
Au17 -0.15049 -0.00455 -0.01794
Au18 0.15152 0.00460 -0.01729
Au19 0.18177 0.00456 -0.00059
Au20 -0.18175 -0.00456 -0.00108
Au21 -0.15216 -0.00452 0.00938
Au22 0.15171 0.00456 0.00977
Au23 -0.15169 -0.00443 -0.00989
Au24 0.15225 0.00465 -0.00938
```

### The squeezed cell

Its vectors, as rows in Å, are:

```
 4.7084  -0.0007   0.0053
-2.3535   4.0778   0.0287
-0.1448  -0.4550  62.0542
```

It returned this stress in GPa, positive in tension:

```
-0.1573   0.0000  -0.0006
 0.0000  -0.1572  -0.0010
-0.0006  -0.0010  -0.1494
```

So its pressure is +0.1511 GPa from the relaxed cell's 0.0035, at a volume -1.20% from it. The largest force left on an atom is 6.5 meV/Å. Its displaced cells returned these forces in eV/Å, with the shifts in Å:

```
at rest
Rb1 0.00012 -0.00121 0.00421
Rb2 0.00031 0.00075 0.00092
Rb3 0.00082 -0.00051 0.00535
Rb4 0.00019 0.00081 -0.00212
Rb5 -0.00019 -0.00029 -0.00042
Rb6 -0.00058 0.00035 -0.00645
Rb7 0.00012 -0.00019 0.00009
Rb8 -0.00049 -0.00019 0.00039
Yb1 0.00012 -0.00007 -0.00275
Yb2 0.00005 -0.00007 0.00191
Yb3 -0.00014 0.00001 -0.00517
Yb4 0.00001 -0.00003 0.00524
Yb5 0.00010 -0.00009 -0.00071
Yb6 -0.00015 -0.00033 0.00138
Yb7 -0.00007 -0.00005 -0.00229
Yb8 0.00007 0.00023 0.00212
Au1 0.00001 -0.00025 0.00018
Au2 -0.00025 0.00010 0.00025
Au3 -0.00010 0.00024 -0.00006
Au4 0.00004 -0.00015 0.00001
Au5 -0.00005 0.00061 -0.00140
Au6 0.00004 0.00025 -0.00135
Au7 0.00031 0.00005 0.00061
Au8 -0.00014 0.00046 0.00006
Au9 -0.00028 -0.00015 -0.00178
Au10 -0.00019 -0.00027 -0.00160
Au11 -0.00035 0.00019 0.00011
Au12 -0.00031 0.00008 0.00030
Au13 0.00011 -0.00004 -0.00014
Au14 0.00004 0.00024 0.00001
Au15 0.00012 0.00003 0.00240
Au16 0.00036 -0.00029 0.00219
Au17 0.00008 -0.00002 -0.00057
Au18 0.00021 -0.00032 -0.00017
Au19 0.00009 -0.00037 -0.00022
Au20 -0.00034 -0.00021 -0.00019
Au21 -0.00002 0.00036 0.00105
Au22 0.00028 0.00024 0.00131
Au23 -0.00011 0.00013 -0.00142
Au24 0.00016 -0.00005 -0.00130

Rb1 moved by 0.01500 0.00000 0.00002
Rb1 -0.01056 -0.00120 0.00400
Rb2 0.00052 0.00075 0.00092
Rb3 0.00082 -0.00051 0.00535
Rb4 0.00019 0.00081 -0.00213
Rb5 -0.00019 -0.00029 -0.00043
Rb6 -0.00058 0.00035 -0.00646
Rb7 0.00012 -0.00019 0.00011
Rb8 -0.00049 -0.00019 0.00038
Yb1 0.00024 -0.00007 -0.00276
Yb2 -0.00071 -0.00007 0.00190
Yb3 -0.00014 0.00001 -0.00517
Yb4 0.00001 -0.00003 0.00524
Yb5 0.00010 -0.00009 -0.00071
Yb6 -0.00015 -0.00033 0.00138
Yb7 -0.00007 -0.00005 -0.00229
Yb8 0.00007 0.00023 0.00212
Au1 -0.00003 -0.00025 0.00017
Au2 -0.00030 0.00010 0.00025
Au3 -0.00010 0.00024 -0.00007
Au4 0.00005 -0.00015 -0.00001
Au5 0.00557 0.00068 -0.00130
Au6 0.00561 0.00017 -0.00124
Au7 0.00031 0.00005 0.00061
Au8 -0.00014 0.00046 0.00007
Au9 -0.00028 -0.00015 -0.00177
Au10 -0.00019 -0.00027 -0.00159
Au11 -0.00035 0.00019 0.00011
Au12 -0.00031 0.00008 0.00030
Au13 0.00011 -0.00004 -0.00014
Au14 0.00004 0.00024 0.00001
Au15 0.00012 0.00003 0.00240
Au16 0.00036 -0.00029 0.00220
Au17 0.00008 -0.00002 -0.00057
Au18 0.00021 -0.00032 -0.00017
Au19 0.00009 -0.00037 -0.00023
Au20 -0.00034 -0.00021 -0.00019
Au21 -0.00002 0.00036 0.00105
Au22 0.00028 0.00024 0.00131
Au23 -0.00011 0.00013 -0.00143
Au24 0.00016 -0.00005 -0.00132

Rb1 moved by -0.01500 0.00000 -0.00002
Rb1 0.01081 -0.00121 0.00404
Rb2 0.00011 0.00075 0.00092
Rb3 0.00082 -0.00051 0.00535
Rb4 0.00019 0.00081 -0.00213
Rb5 -0.00019 -0.00029 -0.00042
Rb6 -0.00058 0.00035 -0.00646
Rb7 0.00011 -0.00019 0.00010
Rb8 -0.00049 -0.00019 0.00039
Yb1 0.00000 -0.00007 -0.00275
Yb2 0.00081 -0.00007 0.00190
Yb3 -0.00014 0.00001 -0.00517
Yb4 0.00001 -0.00003 0.00524
Yb5 0.00010 -0.00009 -0.00071
Yb6 -0.00015 -0.00033 0.00138
Yb7 -0.00007 -0.00005 -0.00229
Yb8 0.00007 0.00023 0.00212
Au1 0.00005 -0.00025 0.00016
Au2 -0.00021 0.00010 0.00024
Au3 -0.00010 0.00024 -0.00007
Au4 0.00004 -0.00015 -0.00001
Au5 -0.00568 0.00069 -0.00132
Au6 -0.00552 0.00017 -0.00127
Au7 0.00031 0.00005 0.00062
Au8 -0.00014 0.00046 0.00008
Au9 -0.00028 -0.00015 -0.00177
Au10 -0.00019 -0.00027 -0.00159
Au11 -0.00036 0.00019 0.00012
Au12 -0.00031 0.00008 0.00030
Au13 0.00011 -0.00004 -0.00013
Au14 0.00004 0.00024 0.00002
Au15 0.00012 0.00003 0.00241
Au16 0.00036 -0.00029 0.00220
Au17 0.00008 -0.00002 -0.00057
Au18 0.00021 -0.00032 -0.00017
Au19 0.00009 -0.00037 -0.00023
Au20 -0.00034 -0.00021 -0.00019
Au21 -0.00002 0.00036 0.00104
Au22 0.00028 0.00024 0.00130
Au23 -0.00011 0.00013 -0.00142
Au24 0.00016 -0.00005 -0.00131

Rb1 moved by -0.00750 0.01299 0.00009
Rb1 0.00547 -0.01043 0.00396
Rb2 0.00021 0.00090 0.00093
Rb3 0.00082 -0.00051 0.00533
Rb4 0.00019 0.00081 -0.00211
Rb5 -0.00019 -0.00029 -0.00041
Rb6 -0.00058 0.00035 -0.00648
Rb7 0.00012 -0.00019 0.00011
Rb8 -0.00049 -0.00019 0.00038
Yb1 0.00006 0.00004 -0.00275
Yb2 0.00043 -0.00073 0.00190
Yb3 -0.00014 0.00001 -0.00517
Yb4 0.00001 -0.00003 0.00524
Yb5 0.00010 -0.00009 -0.00071
Yb6 -0.00015 -0.00033 0.00138
Yb7 -0.00007 -0.00005 -0.00229
Yb8 0.00007 0.00023 0.00212
Au1 0.00002 -0.00029 0.00017
Au2 -0.00023 0.00006 0.00024
Au3 -0.00010 0.00025 -0.00008
Au4 0.00004 -0.00015 -0.00001
Au5 -0.00293 0.00543 -0.00127
Au6 -0.00267 0.00511 -0.00122
Au7 0.00031 0.00005 0.00062
Au8 -0.00014 0.00046 0.00008
Au9 -0.00028 -0.00015 -0.00177
Au10 -0.00019 -0.00027 -0.00159
Au11 -0.00035 0.00019 0.00013
Au12 -0.00031 0.00008 0.00031
Au13 0.00011 -0.00004 -0.00012
Au14 0.00004 0.00024 0.00003
Au15 0.00012 0.00003 0.00242
Au16 0.00036 -0.00029 0.00221
Au17 0.00008 -0.00002 -0.00056
Au18 0.00021 -0.00032 -0.00017
Au19 0.00009 -0.00037 -0.00023
Au20 -0.00034 -0.00021 -0.00020
Au21 -0.00002 0.00036 0.00105
Au22 0.00028 0.00024 0.00131
Au23 -0.00011 0.00013 -0.00144
Au24 0.00016 -0.00005 -0.00133

Rb1 moved by 0.00750 -0.01299 -0.00009
Rb1 -0.00522 0.00802 0.00410
Rb2 0.00042 0.00059 0.00094
Rb3 0.00082 -0.00051 0.00536
Rb4 0.00019 0.00081 -0.00212
Rb5 -0.00019 -0.00029 -0.00042
Rb6 -0.00058 0.00035 -0.00646
Rb7 0.00012 -0.00019 0.00009
Rb8 -0.00049 -0.00019 0.00038
Yb1 0.00018 -0.00017 -0.00276
Yb2 -0.00033 0.00059 0.00190
Yb3 -0.00014 0.00001 -0.00517
Yb4 0.00001 -0.00003 0.00524
Yb5 0.00010 -0.00009 -0.00071
Yb6 -0.00015 -0.00033 0.00138
Yb7 -0.00007 -0.00005 -0.00229
Yb8 0.00007 0.00023 0.00212
Au1 -0.00002 -0.00022 0.00017
Au2 -0.00028 0.00014 0.00024
Au3 -0.00010 0.00024 -0.00007
Au4 0.00005 -0.00016 0.00000
Au5 0.00270 -0.00429 -0.00136
Au6 0.00289 -0.00455 -0.00130
Au7 0.00031 0.00005 0.00061
Au8 -0.00014 0.00046 0.00007
Au9 -0.00028 -0.00015 -0.00177
Au10 -0.00019 -0.00027 -0.00159
Au11 -0.00035 0.00019 0.00011
Au12 -0.00031 0.00008 0.00029
Au13 0.00011 -0.00004 -0.00012
Au14 0.00004 0.00024 0.00003
Au15 0.00012 0.00003 0.00241
Au16 0.00036 -0.00029 0.00220
Au17 0.00008 -0.00002 -0.00056
Au18 0.00021 -0.00032 -0.00016
Au19 0.00009 -0.00037 -0.00022
Au20 -0.00034 -0.00021 -0.00018
Au21 -0.00002 0.00036 0.00105
Au22 0.00028 0.00024 0.00131
Au23 -0.00011 0.00013 -0.00142
Au24 0.00016 -0.00005 -0.00130

Rb1 moved by -0.00004 -0.00011 0.01500
Rb1 0.00017 -0.00097 -0.02822
Rb2 0.00031 0.00072 0.00345
Rb3 0.00082 -0.00051 0.00536
Rb4 0.00019 0.00081 -0.00211
Rb5 -0.00019 -0.00029 -0.00037
Rb6 -0.00058 0.00035 -0.00647
Rb7 0.00012 -0.00019 0.00023
Rb8 -0.00049 -0.00019 0.00036
Yb1 0.00012 -0.00007 -0.00303
Yb2 0.00004 -0.00015 0.01244
Yb3 -0.00014 0.00001 -0.00519
Yb4 0.00001 -0.00003 0.00526
Yb5 0.00010 -0.00009 -0.00071
Yb6 -0.00015 -0.00033 0.00139
Yb7 -0.00007 -0.00005 -0.00229
Yb8 0.00007 0.00023 0.00213
Au1 0.00001 -0.00026 0.00026
Au2 -0.00025 0.00010 0.00032
Au3 -0.00010 0.00024 -0.00018
Au4 0.00004 -0.00015 -0.00011
Au5 -0.00007 0.00055 0.00842
Au6 0.00003 0.00018 0.00837
Au7 0.00031 0.00005 0.00063
Au8 -0.00014 0.00046 0.00009
Au9 -0.00028 -0.00015 -0.00178
Au10 -0.00019 -0.00027 -0.00161
Au11 -0.00035 0.00019 0.00013
Au12 -0.00031 0.00008 0.00031
Au13 0.00011 -0.00004 -0.00013
Au14 0.00004 0.00024 0.00002
Au15 0.00012 0.00003 0.00240
Au16 0.00036 -0.00029 0.00219
Au17 0.00008 -0.00002 -0.00055
Au18 0.00021 -0.00032 -0.00015
Au19 0.00009 -0.00037 -0.00022
Au20 -0.00034 -0.00021 -0.00019
Au21 -0.00002 0.00036 0.00105
Au22 0.00028 0.00024 0.00132
Au23 -0.00011 0.00013 -0.00144
Au24 0.00016 -0.00005 -0.00133

Rb1 moved by 0.00004 0.00011 -0.01500
Rb1 0.00008 -0.00144 0.03593
Rb2 0.00032 0.00078 -0.00165
Rb3 0.00082 -0.00051 0.00534
Rb4 0.00019 0.00081 -0.00213
Rb5 -0.00019 -0.00029 -0.00046
Rb6 -0.00058 0.00035 -0.00646
Rb7 0.00012 -0.00019 -0.00001
Rb8 -0.00049 -0.00019 0.00038
Yb1 0.00012 -0.00007 -0.00250
Yb2 0.00006 0.00001 -0.00838
Yb3 -0.00014 0.00001 -0.00516
Yb4 0.00001 -0.00003 0.00522
Yb5 0.00010 -0.00009 -0.00070
Yb6 -0.00015 -0.00033 0.00138
Yb7 -0.00007 -0.00005 -0.00229
Yb8 0.00007 0.00023 0.00211
Au1 0.00001 -0.00025 0.00009
Au2 -0.00025 0.00010 0.00018
Au3 -0.00010 0.00024 0.00004
Au4 0.00004 -0.00015 0.00010
Au5 -0.00003 0.00067 -0.01097
Au6 0.00006 0.00031 -0.01081
Au7 0.00031 0.00005 0.00060
Au8 -0.00014 0.00046 0.00006
Au9 -0.00028 -0.00015 -0.00177
Au10 -0.00019 -0.00027 -0.00158
Au11 -0.00035 0.00019 0.00012
Au12 -0.00031 0.00008 0.00030
Au13 0.00011 -0.00004 -0.00013
Au14 0.00004 0.00024 0.00002
Au15 0.00012 0.00003 0.00241
Au16 0.00036 -0.00029 0.00220
Au17 0.00008 -0.00002 -0.00057
Au18 0.00021 -0.00032 -0.00017
Au19 0.00009 -0.00037 -0.00023
Au20 -0.00034 -0.00021 -0.00019
Au21 -0.00002 0.00036 0.00105
Au22 0.00028 0.00024 0.00132
Au23 -0.00011 0.00013 -0.00141
Au24 0.00016 -0.00005 -0.00130

Rb2 moved by 0.01500 0.00000 0.00002
Rb1 0.00033 -0.00121 0.00423
Rb2 -0.00020 0.00074 0.00094
Rb3 0.00082 -0.00051 0.00533
Rb4 0.00019 0.00081 -0.00210
Rb5 0.00013 -0.00029 -0.00040
Rb6 -0.00058 0.00035 -0.00649
Rb7 0.00012 -0.00019 0.00011
Rb8 -0.00049 -0.00019 0.00038
Yb1 0.00012 -0.00007 -0.00276
Yb2 0.00006 -0.00007 0.00191
Yb3 -0.00014 0.00001 -0.00518
Yb4 0.00001 -0.00003 0.00524
Yb5 0.00010 -0.00009 -0.00071
Yb6 -0.00015 -0.00033 0.00138
Yb7 -0.00007 -0.00005 -0.00229
Yb8 0.00007 0.00023 0.00212
Au1 0.00001 -0.00025 0.00017
Au2 -0.00026 0.00010 0.00024
Au3 -0.00010 0.00024 -0.00008
Au4 0.00004 -0.00015 -0.00001
Au5 -0.00005 0.00061 -0.00142
Au6 0.00002 0.00025 -0.00136
Au7 0.00031 0.00005 0.00063
Au8 -0.00014 0.00046 0.00009
Au9 -0.00028 -0.00015 -0.00178
Au10 -0.00019 -0.00027 -0.00160
Au11 -0.00036 0.00019 0.00013
Au12 -0.00031 0.00008 0.00031
Au13 0.00011 -0.00004 -0.00012
Au14 0.00004 0.00024 0.00003
Au15 0.00012 0.00003 0.00242
Au16 0.00037 -0.00029 0.00222
Au17 0.00008 -0.00002 -0.00057
Au18 0.00021 -0.00032 -0.00017
Au19 0.00009 -0.00037 -0.00022
Au20 -0.00034 -0.00021 -0.00019
Au21 -0.00002 0.00036 0.00105
Au22 0.00028 0.00024 0.00131
Au23 -0.00011 0.00013 -0.00143
Au24 0.00016 -0.00005 -0.00132

Rb2 moved by -0.01500 0.00000 -0.00002
Rb1 -0.00008 -0.00121 0.00421
Rb2 0.00083 0.00076 0.00093
Rb3 0.00082 -0.00051 0.00534
Rb4 0.00019 0.00081 -0.00212
Rb5 -0.00051 -0.00030 -0.00043
Rb6 -0.00058 0.00035 -0.00647
Rb7 0.00012 -0.00019 0.00011
Rb8 -0.00049 -0.00019 0.00039
Yb1 0.00012 -0.00007 -0.00275
Yb2 0.00005 -0.00007 0.00191
Yb3 -0.00014 0.00001 -0.00517
Yb4 0.00001 -0.00003 0.00524
Yb5 0.00010 -0.00009 -0.00071
Yb6 -0.00015 -0.00033 0.00138
Yb7 -0.00007 -0.00005 -0.00229
Yb8 0.00007 0.00023 0.00212
Au1 0.00000 -0.00025 0.00016
Au2 -0.00025 0.00010 0.00023
Au3 -0.00010 0.00024 -0.00008
Au4 0.00004 -0.00015 -0.00001
Au5 -0.00006 0.00061 -0.00141
Au6 0.00007 0.00025 -0.00136
Au7 0.00031 0.00005 0.00062
Au8 -0.00013 0.00046 0.00008
Au9 -0.00028 -0.00015 -0.00177
Au10 -0.00019 -0.00027 -0.00159
Au11 -0.00035 0.00019 0.00013
Au12 -0.00031 0.00008 0.00031
Au13 0.00011 -0.00004 -0.00012
Au14 0.00004 0.00024 0.00003
Au15 0.00012 0.00003 0.00242
Au16 0.00036 -0.00029 0.00221
Au17 0.00008 -0.00002 -0.00057
Au18 0.00021 -0.00032 -0.00017
Au19 0.00009 -0.00037 -0.00023
Au20 -0.00034 -0.00021 -0.00019
Au21 -0.00002 0.00036 0.00104
Au22 0.00028 0.00024 0.00131
Au23 -0.00011 0.00013 -0.00143
Au24 0.00016 -0.00005 -0.00132

Rb2 moved by -0.00750 0.01299 0.00009
Rb1 0.00002 -0.00105 0.00421
Rb2 0.00056 0.00033 0.00094
Rb3 0.00082 -0.00051 0.00535
Rb4 0.00019 0.00081 -0.00212
Rb5 -0.00034 -0.00002 -0.00042
Rb6 -0.00058 0.00035 -0.00645
Rb7 0.00012 -0.00019 0.00011
Rb8 -0.00049 -0.00019 0.00035
Yb1 0.00012 -0.00007 -0.00275
Yb2 0.00005 -0.00007 0.00191
Yb3 -0.00014 0.00001 -0.00517
Yb4 0.00001 -0.00003 0.00524
Yb5 0.00010 -0.00009 -0.00071
Yb6 -0.00015 -0.00033 0.00138
Yb7 -0.00007 -0.00005 -0.00229
Yb8 0.00007 0.00023 0.00212
Au1 0.00000 -0.00025 0.00016
Au2 -0.00025 0.00009 0.00023
Au3 -0.00010 0.00024 -0.00008
Au4 0.00004 -0.00015 -0.00001
Au5 -0.00006 0.00062 -0.00141
Au6 0.00005 0.00023 -0.00136
Au7 0.00031 0.00005 0.00061
Au8 -0.00013 0.00046 0.00006
Au9 -0.00028 -0.00015 -0.00178
Au10 -0.00019 -0.00027 -0.00160
Au11 -0.00035 0.00019 0.00011
Au12 -0.00031 0.00008 0.00030
Au13 0.00011 -0.00004 -0.00011
Au14 0.00004 0.00024 0.00004
Au15 0.00012 0.00003 0.00240
Au16 0.00036 -0.00029 0.00220
Au17 0.00008 -0.00002 -0.00054
Au18 0.00021 -0.00032 -0.00014
Au19 0.00009 -0.00037 -0.00022
Au20 -0.00034 -0.00021 -0.00018
Au21 -0.00002 0.00036 0.00107
Au22 0.00028 0.00024 0.00134
Au23 -0.00011 0.00013 -0.00144
Au24 0.00016 -0.00005 -0.00132

Rb2 moved by 0.00750 -0.01299 -0.00009
Rb1 0.00023 -0.00136 0.00423
Rb2 0.00006 0.00116 0.00093
Rb3 0.00082 -0.00051 0.00534
Rb4 0.00019 0.00081 -0.00210
Rb5 -0.00004 -0.00056 -0.00040
Rb6 -0.00058 0.00035 -0.00647
Rb7 0.00012 -0.00019 0.00009
Rb8 -0.00049 -0.00019 0.00036
Yb1 0.00012 -0.00007 -0.00275
Yb2 0.00006 -0.00007 0.00191
Yb3 -0.00014 0.00001 -0.00517
Yb4 0.00001 -0.00003 0.00524
Yb5 0.00010 -0.00009 -0.00070
Yb6 -0.00015 -0.00033 0.00138
Yb7 -0.00007 -0.00005 -0.00229
Yb8 0.00007 0.00023 0.00212
Au1 0.00001 -0.00026 0.00016
Au2 -0.00026 0.00010 0.00024
Au3 -0.00010 0.00024 -0.00007
Au4 0.00004 -0.00015 0.00000
Au5 -0.00005 0.00061 -0.00142
Au6 0.00003 0.00026 -0.00137
Au7 0.00031 0.00005 0.00060
Au8 -0.00014 0.00046 0.00006
Au9 -0.00028 -0.00015 -0.00179
Au10 -0.00019 -0.00027 -0.00161
Au11 -0.00036 0.00019 0.00012
Au12 -0.00031 0.00008 0.00030
Au13 0.00011 -0.00004 -0.00012
Au14 0.00004 0.00024 0.00003
Au15 0.00012 0.00003 0.00241
Au16 0.00036 -0.00029 0.00221
Au17 0.00008 -0.00002 -0.00055
Au18 0.00021 -0.00032 -0.00016
Au19 0.00009 -0.00037 -0.00021
Au20 -0.00034 -0.00021 -0.00018
Au21 -0.00002 0.00036 0.00106
Au22 0.00028 0.00024 0.00133
Au23 -0.00011 0.00013 -0.00142
Au24 0.00016 -0.00005 -0.00131

Rb2 moved by -0.00004 -0.00011 0.01500
Rb1 0.00012 -0.00124 0.00678
Rb2 0.00032 0.00080 -0.00533
Rb3 0.00082 -0.00051 0.00534
Rb4 0.00019 0.00081 -0.00208
Rb5 -0.00019 -0.00032 0.00335
Rb6 -0.00058 0.00035 -0.00648
Rb7 0.00012 -0.00019 0.00011
Rb8 -0.00049 -0.00019 0.00037
Yb1 0.00012 -0.00007 -0.00272
Yb2 0.00005 -0.00007 0.00182
Yb3 -0.00014 0.00001 -0.00516
Yb4 0.00001 -0.00003 0.00524
Yb5 0.00010 -0.00009 -0.00070
Yb6 -0.00015 -0.00033 0.00138
Yb7 -0.00007 -0.00005 -0.00229
Yb8 0.00007 0.00023 0.00211
Au1 0.00001 -0.00025 0.00019
Au2 -0.00025 0.00010 0.00027
Au3 -0.00010 0.00024 -0.00008
Au4 0.00004 -0.00015 -0.00001
Au5 -0.00005 0.00061 -0.00147
Au6 0.00004 0.00025 -0.00133
Au7 0.00031 0.00005 0.00059
Au8 -0.00014 0.00046 0.00005
Au9 -0.00028 -0.00015 -0.00181
Au10 -0.00019 -0.00027 -0.00163
Au11 -0.00035 0.00019 0.00011
Au12 -0.00031 0.00008 0.00030
Au13 0.00011 -0.00004 -0.00013
Au14 0.00004 0.00024 0.00002
Au15 0.00012 0.00003 0.00242
Au16 0.00036 -0.00029 0.00221
Au17 0.00008 -0.00002 -0.00057
Au18 0.00021 -0.00032 -0.00017
Au19 0.00009 -0.00037 -0.00023
Au20 -0.00034 -0.00021 -0.00019
Au21 -0.00002 0.00036 0.00106
Au22 0.00028 0.00024 0.00132
Au23 -0.00011 0.00013 -0.00144
Au24 0.00016 -0.00005 -0.00133

Rb2 moved by 0.00004 0.00011 -0.01500
Rb1 0.00013 -0.00118 0.00170
Rb2 0.00031 0.00069 0.00722
Rb3 0.00082 -0.00051 0.00534
Rb4 0.00019 0.00081 -0.00215
Rb5 -0.00019 -0.00026 -0.00427
Rb6 -0.00058 0.00035 -0.00647
Rb7 0.00012 -0.00019 0.00011
Rb8 -0.00049 -0.00019 0.00036
Yb1 0.00012 -0.00007 -0.00278
Yb2 0.00005 -0.00007 0.00201
Yb3 -0.00014 0.00001 -0.00519
Yb4 0.00001 -0.00003 0.00525
Yb5 0.00010 -0.00009 -0.00071
Yb6 -0.00015 -0.00033 0.00138
Yb7 -0.00007 -0.00005 -0.00229
Yb8 0.00007 0.00023 0.00212
Au1 0.00001 -0.00025 0.00012
Au2 -0.00025 0.00010 0.00019
Au3 -0.00010 0.00024 -0.00009
Au4 0.00004 -0.00015 -0.00002
Au5 -0.00005 0.00061 -0.00137
Au6 0.00004 0.00024 -0.00139
Au7 0.00031 0.00005 0.00061
Au8 -0.00014 0.00046 0.00007
Au9 -0.00028 -0.00015 -0.00174
Au10 -0.00019 -0.00027 -0.00156
Au11 -0.00035 0.00019 0.00013
Au12 -0.00031 0.00008 0.00031
Au13 0.00011 -0.00004 -0.00011
Au14 0.00004 0.00024 0.00004
Au15 0.00012 0.00003 0.00242
Au16 0.00036 -0.00029 0.00221
Au17 0.00008 -0.00002 -0.00055
Au18 0.00021 -0.00032 -0.00015
Au19 0.00009 -0.00037 -0.00022
Au20 -0.00034 -0.00021 -0.00019
Au21 -0.00002 0.00036 0.00106
Au22 0.00028 0.00024 0.00133
Au23 -0.00011 0.00013 -0.00143
Au24 0.00016 -0.00005 -0.00132

Rb3 moved by 0.01500 0.00000 0.00002
Rb1 0.00012 -0.00121 0.00423
Rb2 0.00031 0.00075 0.00094
Rb3 -0.00916 -0.00050 0.00515
Rb4 0.00021 0.00081 -0.00212
Rb5 -0.00019 -0.00029 -0.00041
Rb6 -0.00047 0.00035 -0.00648
Rb7 0.00012 -0.00019 0.00012
Rb8 -0.00049 -0.00019 0.00037
Yb1 0.00012 -0.00007 -0.00275
Yb2 0.00005 -0.00007 0.00191
Yb3 -0.00002 0.00001 -0.00517
Yb4 -0.00067 -0.00003 0.00523
Yb5 0.00010 -0.00009 -0.00070
Yb6 -0.00015 -0.00033 0.00138
Yb7 -0.00007 -0.00005 -0.00229
Yb8 0.00007 0.00023 0.00212
Au1 0.00001 -0.00025 0.00016
Au2 -0.00025 0.00010 0.00023
Au3 -0.00010 0.00024 -0.00008
Au4 0.00004 -0.00015 -0.00001
Au5 -0.00005 0.00061 -0.00142
Au6 0.00004 0.00025 -0.00137
Au7 0.00026 0.00005 0.00061
Au8 -0.00019 0.00046 0.00007
Au9 -0.00026 -0.00015 -0.00178
Au10 -0.00018 -0.00027 -0.00160
Au11 0.00491 0.00025 0.00022
Au12 0.00491 0.00002 0.00041
Au13 0.00011 -0.00004 -0.00012
Au14 0.00004 0.00024 0.00003
Au15 0.00011 0.00003 0.00243
Au16 0.00037 -0.00029 0.00222
Au17 0.00008 -0.00002 -0.00056
Au18 0.00021 -0.00032 -0.00016
Au19 0.00009 -0.00037 -0.00023
Au20 -0.00034 -0.00021 -0.00019
Au21 -0.00002 0.00036 0.00106
Au22 0.00028 0.00024 0.00132
Au23 -0.00011 0.00013 -0.00144
Au24 0.00016 -0.00005 -0.00132

Rb3 moved by -0.01500 0.00000 -0.00002
Rb1 0.00012 -0.00121 0.00422
Rb2 0.00031 0.00075 0.00093
Rb3 0.01079 -0.00051 0.00514
Rb4 0.00018 0.00081 -0.00212
Rb5 -0.00019 -0.00029 -0.00042
Rb6 -0.00070 0.00035 -0.00648
Rb7 0.00012 -0.00019 0.00011
Rb8 -0.00049 -0.00019 0.00037
Yb1 0.00012 -0.00007 -0.00275
Yb2 0.00005 -0.00007 0.00191
Yb3 -0.00027 0.00001 -0.00517
Yb4 0.00069 -0.00003 0.00523
Yb5 0.00010 -0.00009 -0.00071
Yb6 -0.00015 -0.00033 0.00138
Yb7 -0.00007 -0.00005 -0.00229
Yb8 0.00007 0.00023 0.00212
Au1 0.00001 -0.00025 0.00016
Au2 -0.00025 0.00010 0.00023
Au3 -0.00010 0.00024 -0.00008
Au4 0.00004 -0.00015 -0.00001
Au5 -0.00005 0.00061 -0.00142
Au6 0.00004 0.00025 -0.00136
Au7 0.00036 0.00005 0.00060
Au8 -0.00009 0.00046 0.00005
Au9 -0.00029 -0.00015 -0.00178
Au10 -0.00021 -0.00027 -0.00160
Au11 -0.00562 0.00027 0.00022
Au12 -0.00552 0.00000 0.00040
Au13 0.00011 -0.00004 -0.00011
Au14 0.00004 0.00024 0.00003
Au15 0.00013 0.00003 0.00242
Au16 0.00036 -0.00029 0.00221
Au17 0.00008 -0.00002 -0.00056
Au18 0.00021 -0.00032 -0.00016
Au19 0.00009 -0.00037 -0.00023
Au20 -0.00034 -0.00021 -0.00019
Au21 -0.00002 0.00036 0.00106
Au22 0.00028 0.00024 0.00132
Au23 -0.00011 0.00013 -0.00143
Au24 0.00016 -0.00005 -0.00131

Rb3 moved by -0.00750 0.01299 0.00009
Rb1 0.00012 -0.00121 0.00421
Rb2 0.00031 0.00075 0.00093
Rb3 0.00581 -0.00916 0.00505
Rb4 0.00018 0.00082 -0.00209
Rb5 -0.00019 -0.00029 -0.00040
Rb6 -0.00064 0.00046 -0.00647
Rb7 0.00012 -0.00019 0.00010
Rb8 -0.00049 -0.00019 0.00037
Yb1 0.00012 -0.00007 -0.00275
Yb2 0.00005 -0.00007 0.00192
Yb3 -0.00021 0.00012 -0.00517
Yb4 0.00035 -0.00062 0.00522
Yb5 0.00010 -0.00008 -0.00071
Yb6 -0.00015 -0.00033 0.00138
Yb7 -0.00007 -0.00005 -0.00229
Yb8 0.00007 0.00023 0.00212
Au1 0.00001 -0.00025 0.00016
Au2 -0.00025 0.00010 0.00023
Au3 -0.00010 0.00024 -0.00008
Au4 0.00004 -0.00015 -0.00001
Au5 -0.00005 0.00061 -0.00140
Au6 0.00004 0.00025 -0.00135
Au7 0.00033 0.00001 0.00062
Au8 -0.00011 0.00042 0.00008
Au9 -0.00028 -0.00014 -0.00179
Au10 -0.00020 -0.00025 -0.00161
Au11 -0.00306 0.00470 0.00028
Au12 -0.00285 0.00465 0.00046
Au13 0.00011 -0.00004 -0.00012
Au14 0.00004 0.00024 0.00003
Au15 0.00012 0.00002 0.00241
Au16 0.00036 -0.00029 0.00220
Au17 0.00008 -0.00002 -0.00055
Au18 0.00021 -0.00032 -0.00016
Au19 0.00009 -0.00037 -0.00022
Au20 -0.00034 -0.00021 -0.00018
Au21 -0.00002 0.00036 0.00105
Au22 0.00028 0.00024 0.00132
Au23 -0.00011 0.00013 -0.00142
Au24 0.00016 -0.00005 -0.00131

Rb3 moved by 0.00750 -0.01299 -0.00009
Rb1 0.00012 -0.00121 0.00422
Rb2 0.00031 0.00075 0.00093
Rb3 -0.00417 0.00815 0.00525
Rb4 0.00020 0.00080 -0.00211
Rb5 -0.00019 -0.00029 -0.00041
Rb6 -0.00052 0.00023 -0.00649
Rb7 0.00012 -0.00019 0.00010
Rb8 -0.00049 -0.00019 0.00038
Yb1 0.00012 -0.00007 -0.00275
Yb2 0.00005 -0.00007 0.00191
Yb3 -0.00008 -0.00009 -0.00517
Yb4 -0.00033 0.00055 0.00524
Yb5 0.00010 -0.00009 -0.00071
Yb6 -0.00015 -0.00033 0.00138
Yb7 -0.00007 -0.00005 -0.00229
Yb8 0.00007 0.00023 0.00212
Au1 0.00001 -0.00025 0.00016
Au2 -0.00025 0.00010 0.00023
Au3 -0.00010 0.00024 -0.00008
Au4 0.00004 -0.00015 -0.00001
Au5 -0.00005 0.00061 -0.00142
Au6 0.00004 0.00025 -0.00136
Au7 0.00028 0.00009 0.00062
Au8 -0.00016 0.00051 0.00008
Au9 -0.00027 -0.00016 -0.00178
Au10 -0.00019 -0.00028 -0.00160
Au11 0.00222 -0.00439 0.00017
Au12 0.00235 -0.00442 0.00036
Au13 0.00011 -0.00004 -0.00012
Au14 0.00004 0.00024 0.00003
Au15 0.00011 0.00004 0.00243
Au16 0.00037 -0.00029 0.00222
Au17 0.00008 -0.00002 -0.00057
Au18 0.00021 -0.00032 -0.00017
Au19 0.00009 -0.00037 -0.00022
Au20 -0.00034 -0.00021 -0.00019
Au21 -0.00002 0.00036 0.00105
Au22 0.00028 0.00024 0.00131
Au23 -0.00011 0.00013 -0.00143
Au24 0.00016 -0.00005 -0.00132

Rb3 moved by -0.00004 -0.00011 0.01500
Rb1 0.00012 -0.00121 0.00421
Rb2 0.00031 0.00075 0.00092
Rb3 0.00088 -0.00032 -0.02495
Rb4 0.00019 0.00081 -0.00202
Rb5 -0.00019 -0.00029 -0.00042
Rb6 -0.00058 0.00035 -0.00521
Rb7 0.00012 -0.00019 0.00009
Rb8 -0.00049 -0.00019 0.00036
Yb1 0.00012 -0.00007 -0.00276
Yb2 0.00005 -0.00007 0.00192
Yb3 -0.00014 0.00001 -0.00543
Yb4 0.00000 -0.00011 0.01553
Yb5 0.00010 -0.00009 -0.00079
Yb6 -0.00015 -0.00033 0.00141
Yb7 -0.00007 -0.00005 -0.00229
Yb8 0.00007 0.00023 0.00212
Au1 0.00001 -0.00025 0.00017
Au2 -0.00025 0.00010 0.00024
Au3 -0.00010 0.00024 -0.00007
Au4 0.00004 -0.00015 0.00000
Au5 -0.00005 0.00061 -0.00139
Au6 0.00004 0.00025 -0.00134
Au7 0.00031 0.00005 0.00054
Au8 -0.00014 0.00046 -0.00001
Au9 -0.00028 -0.00015 -0.00189
Au10 -0.00019 -0.00027 -0.00169
Au11 -0.00039 0.00014 0.00939
Au12 -0.00034 0.00003 0.00953
Au13 0.00011 -0.00004 -0.00001
Au14 0.00004 0.00024 0.00013
Au15 0.00012 0.00003 0.00270
Au16 0.00036 -0.00029 0.00245
Au17 0.00008 -0.00002 -0.00056
Au18 0.00021 -0.00032 -0.00017
Au19 0.00009 -0.00037 -0.00021
Au20 -0.00034 -0.00021 -0.00018
Au21 -0.00002 0.00036 0.00106
Au22 0.00028 0.00024 0.00133
Au23 -0.00011 0.00013 -0.00142
Au24 0.00016 -0.00005 -0.00131

Rb3 moved by 0.00004 0.00011 -0.01500
Rb1 0.00012 -0.00121 0.00423
Rb2 0.00031 0.00075 0.00094
Rb3 0.00075 -0.00069 0.03491
Rb4 0.00019 0.00081 -0.00221
Rb5 -0.00019 -0.00029 -0.00042
Rb6 -0.00058 0.00035 -0.00776
Rb7 0.00012 -0.00019 0.00011
Rb8 -0.00049 -0.00019 0.00037
Yb1 0.00012 -0.00007 -0.00275
Yb2 0.00005 -0.00007 0.00190
Yb3 -0.00014 0.00001 -0.00493
Yb4 0.00002 0.00005 -0.00482
Yb5 0.00010 -0.00009 -0.00061
Yb6 -0.00015 -0.00033 0.00136
Yb7 -0.00007 -0.00005 -0.00228
Yb8 0.00007 0.00023 0.00212
Au1 0.00001 -0.00025 0.00017
Au2 -0.00025 0.00010 0.00024
Au3 -0.00010 0.00024 -0.00007
Au4 0.00004 -0.00015 0.00000
Au5 -0.00005 0.00061 -0.00143
Au6 0.00004 0.00025 -0.00137
Au7 0.00031 0.00005 0.00068
Au8 -0.00014 0.00046 0.00014
Au9 -0.00028 -0.00015 -0.00167
Au10 -0.00019 -0.00027 -0.00150
Au11 -0.00032 0.00024 -0.00889
Au12 -0.00028 0.00013 -0.00866
Au13 0.00011 -0.00004 -0.00024
Au14 0.00004 0.00024 -0.00008
Au15 0.00012 0.00004 0.00211
Au16 0.00036 -0.00029 0.00195
Au17 0.00008 -0.00002 -0.00056
Au18 0.00021 -0.00032 -0.00015
Au19 0.00009 -0.00037 -0.00023
Au20 -0.00034 -0.00021 -0.00020
Au21 -0.00002 0.00036 0.00105
Au22 0.00028 0.00024 0.00132
Au23 -0.00011 0.00013 -0.00143
Au24 0.00016 -0.00005 -0.00132

Rb4 moved by 0.01500 0.00000 0.00002
Rb1 0.00012 -0.00121 0.00422
Rb2 0.00031 0.00075 0.00094
Rb3 0.00083 -0.00051 0.00534
Rb4 -0.01032 0.00080 -0.00196
Rb5 0.00000 -0.00029 -0.00041
Rb6 -0.00058 0.00035 -0.00647
Rb7 0.00012 -0.00019 0.00010
Rb8 -0.00049 -0.00019 0.00037
Yb1 0.00012 -0.00007 -0.00275
Yb2 0.00005 -0.00007 0.00191
Yb3 -0.00089 0.00001 -0.00516
Yb4 0.00012 -0.00003 0.00524
Yb5 0.00010 -0.00009 -0.00071
Yb6 -0.00015 -0.00033 0.00138
Yb7 -0.00007 -0.00005 -0.00229
Yb8 0.00007 0.00023 0.00212
Au1 0.00001 -0.00025 0.00016
Au2 -0.00025 0.00010 0.00023
Au3 -0.00010 0.00024 -0.00007
Au4 0.00004 -0.00015 0.00000
Au5 -0.00005 0.00061 -0.00142
Au6 0.00004 0.00025 -0.00136
Au7 0.00027 0.00005 0.00061
Au8 -0.00018 0.00046 0.00007
Au9 0.00525 -0.00008 -0.00186
Au10 0.00531 -0.00033 -0.00168
Au11 -0.00035 0.00019 0.00012
Au12 -0.00030 0.00008 0.00031
Au13 0.00011 -0.00004 -0.00012
Au14 0.00004 0.00024 0.00003
Au15 0.00012 0.00003 0.00242
Au16 0.00036 -0.00029 0.00221
Au17 0.00008 -0.00002 -0.00056
Au18 0.00021 -0.00032 -0.00016
Au19 0.00009 -0.00037 -0.00022
Au20 -0.00034 -0.00021 -0.00019
Au21 -0.00002 0.00036 0.00106
Au22 0.00028 0.00024 0.00132
Au23 -0.00011 0.00013 -0.00143
Au24 0.00016 -0.00005 -0.00131

Rb4 moved by -0.01500 0.00000 -0.00002
Rb1 0.00012 -0.00121 0.00420
Rb2 0.00031 0.00075 0.00092
Rb3 0.00080 -0.00051 0.00535
Rb4 0.01071 0.00081 -0.00190
Rb5 -0.00038 -0.00029 -0.00043
Rb6 -0.00058 0.00035 -0.00647
Rb7 0.00012 -0.00019 0.00011
Rb8 -0.00049 -0.00019 0.00039
Yb1 0.00012 -0.00007 -0.00275
Yb2 0.00005 -0.00007 0.00191
Yb3 0.00060 0.00001 -0.00516
Yb4 -0.00010 -0.00003 0.00524
Yb5 0.00010 -0.00009 -0.00070
Yb6 -0.00015 -0.00033 0.00138
Yb7 -0.00007 -0.00005 -0.00229
Yb8 0.00007 0.00023 0.00212
Au1 0.00001 -0.00025 0.00017
Au2 -0.00025 0.00010 0.00024
Au3 -0.00010 0.00024 -0.00008
Au4 0.00004 -0.00015 -0.00001
Au5 -0.00005 0.00061 -0.00141
Au6 0.00004 0.00025 -0.00135
Au7 0.00035 0.00005 0.00061
Au8 -0.00009 0.00046 0.00007
Au9 -0.00581 -0.00007 -0.00188
Au10 -0.00569 -0.00034 -0.00170
Au11 -0.00036 0.00019 0.00012
Au12 -0.00031 0.00008 0.00030
Au13 0.00011 -0.00004 -0.00012
Au14 0.00004 0.00024 0.00003
Au15 0.00012 0.00003 0.00242
Au16 0.00036 -0.00029 0.00221
Au17 0.00008 -0.00002 -0.00057
Au18 0.00021 -0.00032 -0.00018
Au19 0.00009 -0.00037 -0.00023
Au20 -0.00034 -0.00021 -0.00020
Au21 -0.00002 0.00036 0.00104
Au22 0.00028 0.00024 0.00131
Au23 -0.00011 0.00013 -0.00144
Au24 0.00016 -0.00005 -0.00132

Rb4 moved by -0.00750 0.01299 0.00009
Rb1 0.00012 -0.00121 0.00422
Rb2 0.00031 0.00075 0.00093
Rb3 0.00081 -0.00049 0.00534
Rb4 0.00545 -0.00831 -0.00200
Rb5 -0.00028 -0.00012 -0.00042
Rb6 -0.00058 0.00035 -0.00647
Rb7 0.00012 -0.00019 0.00009
Rb8 -0.00049 -0.00019 0.00039
Yb1 0.00012 -0.00007 -0.00275
Yb2 0.00005 -0.00007 0.00191
Yb3 0.00023 -0.00063 -0.00516
Yb4 -0.00005 0.00006 0.00524
Yb5 0.00010 -0.00009 -0.00071
Yb6 -0.00015 -0.00033 0.00138
Yb7 -0.00007 -0.00005 -0.00229
Yb8 0.00007 0.00023 0.00212
Au1 0.00001 -0.00025 0.00017
Au2 -0.00025 0.00010 0.00025
Au3 -0.00010 0.00024 -0.00006
Au4 0.00004 -0.00015 0.00001
Au5 -0.00005 0.00061 -0.00142
Au6 0.00004 0.00025 -0.00136
Au7 0.00033 0.00001 0.00061
Au8 -0.00011 0.00042 0.00006
Au9 -0.00311 0.00462 -0.00183
Au10 -0.00287 0.00452 -0.00165
Au11 -0.00035 0.00019 0.00012
Au12 -0.00031 0.00008 0.00030
Au13 0.00011 -0.00004 -0.00013
Au14 0.00004 0.00024 0.00002
Au15 0.00012 0.00003 0.00242
Au16 0.00036 -0.00029 0.00221
Au17 0.00008 -0.00002 -0.00058
Au18 0.00021 -0.00032 -0.00018
Au19 0.00009 -0.00037 -0.00022
Au20 -0.00034 -0.00021 -0.00019
Au21 -0.00002 0.00036 0.00104
Au22 0.00028 0.00024 0.00130
Au23 -0.00011 0.00013 -0.00142
Au24 0.00016 -0.00005 -0.00130

Rb4 moved by 0.00750 -0.01299 -0.00009
Rb1 0.00012 -0.00121 0.00422
Rb2 0.00031 0.00075 0.00093
Rb3 0.00082 -0.00052 0.00533
Rb4 -0.00506 0.00992 -0.00186
Rb5 -0.00010 -0.00046 -0.00041
Rb6 -0.00058 0.00035 -0.00647
Rb7 0.00012 -0.00019 0.00012
Rb8 -0.00049 -0.00019 0.00037
Yb1 0.00012 -0.00007 -0.00275
Yb2 0.00005 -0.00007 0.00191
Yb3 -0.00052 0.00066 -0.00516
Yb4 0.00006 -0.00013 0.00524
Yb5 0.00010 -0.00009 -0.00071
Yb6 -0.00015 -0.00033 0.00138
Yb7 -0.00007 -0.00005 -0.00229
Yb8 0.00007 0.00023 0.00212
Au1 0.00001 -0.00025 0.00016
Au2 -0.00025 0.00010 0.00023
Au3 -0.00010 0.00024 -0.00009
Au4 0.00004 -0.00015 -0.00002
Au5 -0.00005 0.00061 -0.00141
Au6 0.00004 0.00025 -0.00136
Au7 0.00029 0.00009 0.00062
Au8 -0.00016 0.00050 0.00007
Au9 0.00243 -0.00499 -0.00191
Au10 0.00261 -0.00498 -0.00173
Au11 -0.00035 0.00019 0.00012
Au12 -0.00031 0.00007 0.00031
Au13 0.00011 -0.00004 -0.00012
Au14 0.00004 0.00024 0.00003
Au15 0.00012 0.00003 0.00242
Au16 0.00036 -0.00029 0.00221
Au17 0.00008 -0.00002 -0.00056
Au18 0.00021 -0.00032 -0.00016
Au19 0.00009 -0.00037 -0.00022
Au20 -0.00034 -0.00021 -0.00019
Au21 -0.00002 0.00036 0.00106
Au22 0.00028 0.00024 0.00132
Au23 -0.00011 0.00013 -0.00144
Au24 0.00016 -0.00005 -0.00133

Rb4 moved by -0.00004 -0.00011 0.01500
Rb1 0.00012 -0.00121 0.00423
Rb2 0.00031 0.00075 0.00097
Rb3 0.00082 -0.00051 0.00542
Rb4 0.00022 0.00103 -0.03370
Rb5 -0.00019 -0.00032 0.00218
Rb6 -0.00058 0.00035 -0.00647
Rb7 0.00012 -0.00019 0.00011
Rb8 -0.00049 -0.00019 0.00038
Yb1 0.00012 -0.00007 -0.00274
Yb2 0.00005 -0.00007 0.00189
Yb3 -0.00016 -0.00007 0.00520
Yb4 0.00001 -0.00003 0.00492
Yb5 0.00010 -0.00009 -0.00070
Yb6 -0.00015 -0.00033 0.00138
Yb7 -0.00007 -0.00005 -0.00228
Yb8 0.00007 0.00023 0.00211
Au1 0.00001 -0.00025 0.00018
Au2 -0.00025 0.00010 0.00025
Au3 -0.00010 0.00024 -0.00007
Au4 0.00004 -0.00015 0.00000
Au5 -0.00005 0.00061 -0.00142
Au6 0.00004 0.00025 -0.00137
Au7 0.00031 0.00005 0.00067
Au8 -0.00014 0.00046 0.00011
Au9 -0.00028 -0.00021 0.00771
Au10 -0.00020 -0.00033 0.00780
Au11 -0.00035 0.00019 0.00002
Au12 -0.00031 0.00008 0.00021
Au13 0.00011 -0.00004 -0.00011
Au14 0.00004 0.00024 0.00004
Au15 0.00012 0.00003 0.00243
Au16 0.00036 -0.00029 0.00222
Au17 0.00008 -0.00002 -0.00057
Au18 0.00021 -0.00032 -0.00017
Au19 0.00009 -0.00037 -0.00022
Au20 -0.00034 -0.00021 -0.00019
Au21 -0.00002 0.00036 0.00106
Au22 0.00028 0.00024 0.00132
Au23 -0.00011 0.00013 -0.00143
Au24 0.00016 -0.00005 -0.00132

Rb4 moved by 0.00004 0.00011 -0.01500
Rb1 0.00012 -0.00121 0.00421
Rb2 0.00031 0.00075 0.00090
Rb3 0.00082 -0.00050 0.00524
Rb4 0.00016 0.00058 0.03022
Rb5 -0.00019 -0.00027 -0.00294
Rb6 -0.00058 0.00035 -0.00648
Rb7 0.00012 -0.00019 0.00011
Rb8 -0.00049 -0.00019 0.00037
Yb1 0.00012 -0.00007 -0.00277
Yb2 0.00005 -0.00007 0.00193
Yb3 -0.00013 0.00010 -0.01578
Yb4 0.00001 -0.00004 0.00558
Yb5 0.00010 -0.00009 -0.00071
Yb6 -0.00015 -0.00033 0.00139
Yb7 -0.00007 -0.00005 -0.00229
Yb8 0.00007 0.00023 0.00212
Au1 0.00001 -0.00025 0.00015
Au2 -0.00025 0.00010 0.00022
Au3 -0.00010 0.00024 -0.00009
Au4 0.00004 -0.00015 -0.00003
Au5 -0.00005 0.00061 -0.00141
Au6 0.00004 0.00025 -0.00135
Au7 0.00031 0.00005 0.00057
Au8 -0.00014 0.00046 0.00003
Au9 -0.00027 -0.00009 -0.01155
Au10 -0.00018 -0.00020 -0.01127
Au11 -0.00035 0.00019 0.00023
Au12 -0.00031 0.00008 0.00041
Au13 0.00011 -0.00004 -0.00013
Au14 0.00004 0.00024 0.00002
Au15 0.00012 0.00003 0.00240
Au16 0.00036 -0.00029 0.00220
Au17 0.00008 -0.00002 -0.00055
Au18 0.00021 -0.00032 -0.00015
Au19 0.00009 -0.00037 -0.00022
Au20 -0.00034 -0.00021 -0.00019
Au21 -0.00002 0.00036 0.00105
Au22 0.00028 0.00024 0.00131
Au23 -0.00011 0.00013 -0.00142
Au24 0.00016 -0.00005 -0.00131

Rb5 moved by 0.01500 0.00000 0.00002
Rb1 0.00012 -0.00121 0.00423
Rb2 0.00063 0.00076 0.00095
Rb3 0.00082 -0.00051 0.00532
Rb4 0.00038 0.00081 -0.00210
Rb5 -0.00069 -0.00031 -0.00041
Rb6 -0.00058 0.00035 -0.00648
Rb7 0.00012 -0.00019 0.00009
Rb8 -0.00049 -0.00019 0.00038
Yb1 0.00012 -0.00007 -0.00276
Yb2 0.00005 -0.00007 0.00191
Yb3 -0.00014 0.00001 -0.00517
Yb4 0.00001 -0.00003 0.00524
Yb5 0.00010 -0.00009 -0.00071
Yb6 -0.00015 -0.00033 0.00139
Yb7 -0.00007 -0.00005 -0.00229
Yb8 0.00007 0.00023 0.00212
Au1 0.00000 -0.00025 0.00017
Au2 -0.00025 0.00010 0.00024
Au3 -0.00010 0.00024 -0.00006
Au4 0.00004 -0.00015 0.00000
Au5 -0.00005 0.00061 -0.00142
Au6 0.00004 0.00025 -0.00136
Au7 0.00031 0.00005 0.00061
Au8 -0.00014 0.00046 0.00006
Au9 -0.00027 -0.00015 -0.00179
Au10 -0.00021 -0.00027 -0.00161
Au11 -0.00035 0.00019 0.00013
Au12 -0.00031 0.00008 0.00032
Au13 0.00011 -0.00004 -0.00012
Au14 0.00004 0.00024 0.00002
Au15 0.00012 0.00003 0.00242
Au16 0.00036 -0.00029 0.00221
Au17 0.00008 -0.00002 -0.00057
Au18 0.00021 -0.00032 -0.00017
Au19 0.00009 -0.00037 -0.00022
Au20 -0.00034 -0.00021 -0.00018
Au21 -0.00002 0.00036 0.00105
Au22 0.00028 0.00024 0.00131
Au23 -0.00011 0.00013 -0.00141
Au24 0.00016 -0.00005 -0.00130

Rb5 moved by -0.01500 0.00000 -0.00002
Rb1 0.00012 -0.00121 0.00421
Rb2 0.00000 0.00074 0.00092
Rb3 0.00082 -0.00051 0.00534
Rb4 0.00000 0.00080 -0.00214
Rb5 0.00030 -0.00028 -0.00042
Rb6 -0.00058 0.00035 -0.00647
Rb7 0.00012 -0.00019 0.00011
Rb8 -0.00049 -0.00019 0.00039
Yb1 0.00012 -0.00007 -0.00275
Yb2 0.00005 -0.00007 0.00191
Yb3 -0.00015 0.00001 -0.00517
Yb4 0.00001 -0.00003 0.00524
Yb5 0.00010 -0.00009 -0.00070
Yb6 -0.00015 -0.00033 0.00138
Yb7 -0.00007 -0.00005 -0.00229
Yb8 0.00007 0.00023 0.00212
Au1 0.00001 -0.00025 0.00016
Au2 -0.00026 0.00010 0.00024
Au3 -0.00010 0.00024 -0.00008
Au4 0.00004 -0.00015 -0.00001
Au5 -0.00005 0.00061 -0.00141
Au6 0.00004 0.00025 -0.00136
Au7 0.00031 0.00005 0.00062
Au8 -0.00013 0.00046 0.00008
Au9 -0.00028 -0.00015 -0.00176
Au10 -0.00017 -0.00027 -0.00158
Au11 -0.00036 0.00019 0.00012
Au12 -0.00031 0.00008 0.00031
Au13 0.00011 -0.00004 -0.00014
Au14 0.00004 0.00024 0.00001
Au15 0.00012 0.00003 0.00241
Au16 0.00036 -0.00029 0.00221
Au17 0.00008 -0.00002 -0.00058
Au18 0.00021 -0.00032 -0.00018
Au19 0.00009 -0.00037 -0.00023
Au20 -0.00034 -0.00021 -0.00019
Au21 -0.00002 0.00036 0.00104
Au22 0.00028 0.00024 0.00130
Au23 -0.00011 0.00013 -0.00143
Au24 0.00016 -0.00005 -0.00132

Rb5 moved by -0.00750 0.01299 0.00009
Rb1 0.00012 -0.00121 0.00422
Rb2 0.00016 0.00102 0.00094
Rb3 0.00082 -0.00051 0.00533
Rb4 0.00010 0.00098 -0.00212
Rb5 0.00005 -0.00072 -0.00041
Rb6 -0.00058 0.00035 -0.00647
Rb7 0.00012 -0.00019 0.00010
Rb8 -0.00049 -0.00019 0.00038
Yb1 0.00012 -0.00007 -0.00276
Yb2 0.00005 -0.00007 0.00191
Yb3 -0.00015 0.00001 -0.00517
Yb4 0.00001 -0.00003 0.00524
Yb5 0.00010 -0.00009 -0.00071
Yb6 -0.00015 -0.00033 0.00138
Yb7 -0.00007 -0.00005 -0.00229
Yb8 0.00007 0.00023 0.00212
Au1 0.00001 -0.00026 0.00016
Au2 -0.00025 0.00010 0.00024
Au3 -0.00010 0.00024 -0.00008
Au4 0.00004 -0.00015 -0.00001
Au5 -0.00005 0.00061 -0.00141
Au6 0.00004 0.00025 -0.00136
Au7 0.00031 0.00005 0.00062
Au8 -0.00014 0.00046 0.00008
Au9 -0.00028 -0.00014 -0.00178
Au10 -0.00018 -0.00028 -0.00160
Au11 -0.00036 0.00019 0.00013
Au12 -0.00031 0.00008 0.00031
Au13 0.00011 -0.00004 -0.00012
Au14 0.00004 0.00024 0.00003
Au15 0.00012 0.00003 0.00241
Au16 0.00036 -0.00029 0.00221
Au17 0.00008 -0.00002 -0.00056
Au18 0.00021 -0.00032 -0.00016
Au19 0.00009 -0.00037 -0.00022
Au20 -0.00034 -0.00021 -0.00019
Au21 -0.00002 0.00036 0.00105
Au22 0.00028 0.00024 0.00131
Au23 -0.00011 0.00013 -0.00143
Au24 0.00016 -0.00005 -0.00131

Rb5 moved by 0.00750 -0.01299 -0.00009
Rb1 0.00012 -0.00121 0.00422
Rb2 0.00046 0.00047 0.00093
Rb3 0.00082 -0.00051 0.00535
Rb4 0.00028 0.00064 -0.00212
Rb5 -0.00043 0.00014 -0.00042
Rb6 -0.00058 0.00035 -0.00646
Rb7 0.00012 -0.00019 0.00010
Rb8 -0.00049 -0.00019 0.00037
Yb1 0.00012 -0.00007 -0.00275
Yb2 0.00005 -0.00007 0.00191
Yb3 -0.00014 0.00001 -0.00517
Yb4 0.00001 -0.00003 0.00524
Yb5 0.00010 -0.00009 -0.00071
Yb6 -0.00015 -0.00033 0.00138
Yb7 -0.00007 -0.00005 -0.00229
Yb8 0.00007 0.00023 0.00212
Au1 0.00000 -0.00025 0.00017
Au2 -0.00025 0.00010 0.00024
Au3 -0.00010 0.00024 -0.00007
Au4 0.00004 -0.00015 -0.00001
Au5 -0.00005 0.00061 -0.00141
Au6 0.00004 0.00025 -0.00136
Au7 0.00031 0.00005 0.00060
Au8 -0.00014 0.00046 0.00006
Au9 -0.00027 -0.00015 -0.00178
Au10 -0.00020 -0.00025 -0.00160
Au11 -0.00035 0.00019 0.00011
Au12 -0.00031 0.00008 0.00030
Au13 0.00011 -0.00004 -0.00012
Au14 0.00004 0.00024 0.00003
Au15 0.00012 0.00003 0.00241
Au16 0.00036 -0.00029 0.00220
Au17 0.00008 -0.00002 -0.00056
Au18 0.00021 -0.00032 -0.00016
Au19 0.00009 -0.00037 -0.00022
Au20 -0.00034 -0.00021 -0.00018
Au21 -0.00002 0.00036 0.00106
Au22 0.00028 0.00024 0.00132
Au23 -0.00011 0.00013 -0.00143
Au24 0.00016 -0.00005 -0.00131

Rb5 moved by -0.00004 -0.00011 0.01500
Rb1 0.00012 -0.00121 0.00425
Rb2 0.00032 0.00072 0.00477
Rb3 0.00082 -0.00051 0.00535
Rb4 0.00019 0.00079 0.00041
Rb5 -0.00019 -0.00024 -0.00674
Rb6 -0.00058 0.00035 -0.00647
Rb7 0.00012 -0.00019 0.00009
Rb8 -0.00049 -0.00019 0.00040
Yb1 0.00012 -0.00007 -0.00276
Yb2 0.00005 -0.00007 0.00193
Yb3 -0.00014 0.00001 -0.00527
Yb4 0.00001 -0.00003 0.00528
Yb5 0.00010 -0.00009 -0.00071
Yb6 -0.00015 -0.00033 0.00138
Yb7 -0.00007 -0.00005 -0.00229
Yb8 0.00007 0.00023 0.00212
Au1 0.00001 -0.00025 0.00017
Au2 -0.00025 0.00010 0.00025
Au3 -0.00010 0.00024 -0.00006
Au4 0.00004 -0.00015 0.00000
Au5 -0.00005 0.00061 -0.00144
Au6 0.00004 0.00025 -0.00139
Au7 0.00031 0.00005 0.00065
Au8 -0.00014 0.00046 0.00010
Au9 -0.00028 -0.00015 -0.00183
Au10 -0.00019 -0.00027 -0.00157
Au11 -0.00035 0.00019 0.00013
Au12 -0.00031 0.00008 0.00031
Au13 0.00011 -0.00004 -0.00013
Au14 0.00004 0.00024 0.00002
Au15 0.00012 0.00003 0.00241
Au16 0.00036 -0.00029 0.00220
Au17 0.00008 -0.00002 -0.00058
Au18 0.00021 -0.00032 -0.00018
Au19 0.00009 -0.00037 -0.00023
Au20 -0.00034 -0.00021 -0.00019
Au21 -0.00002 0.00036 0.00104
Au22 0.00028 0.00024 0.00130
Au23 -0.00011 0.00013 -0.00142
Au24 0.00016 -0.00005 -0.00131

Rb5 moved by 0.00004 0.00011 -0.01500
Rb1 0.00012 -0.00121 0.00419
Rb2 0.00031 0.00078 -0.00282
Rb3 0.00082 -0.00051 0.00533
Rb4 0.00019 0.00083 -0.00468
Rb5 -0.00019 -0.00034 0.00588
Rb6 -0.00058 0.00035 -0.00648
Rb7 0.00012 -0.00019 0.00010
Rb8 -0.00049 -0.00019 0.00037
Yb1 0.00012 -0.00007 -0.00275
Yb2 0.00005 -0.00007 0.00189
Yb3 -0.00014 0.00001 -0.00507
Yb4 0.00001 -0.00003 0.00521
Yb5 0.00010 -0.00009 -0.00071
Yb6 -0.00015 -0.00033 0.00139
Yb7 -0.00007 -0.00005 -0.00229
Yb8 0.00007 0.00023 0.00212
Au1 0.00001 -0.00025 0.00018
Au2 -0.00025 0.00010 0.00026
Au3 -0.00010 0.00024 -0.00007
Au4 0.00004 -0.00015 -0.00001
Au5 -0.00005 0.00061 -0.00138
Au6 0.00004 0.00025 -0.00132
Au7 0.00031 0.00005 0.00058
Au8 -0.00014 0.00046 0.00004
Au9 -0.00028 -0.00015 -0.00173
Au10 -0.00019 -0.00027 -0.00163
Au11 -0.00035 0.00019 0.00012
Au12 -0.00031 0.00008 0.00031
Au13 0.00011 -0.00004 -0.00011
Au14 0.00004 0.00024 0.00003
Au15 0.00012 0.00003 0.00243
Au16 0.00036 -0.00029 0.00222
Au17 0.00008 -0.00002 -0.00056
Au18 0.00021 -0.00032 -0.00016
Au19 0.00009 -0.00037 -0.00023
Au20 -0.00034 -0.00021 -0.00019
Au21 -0.00002 0.00036 0.00106
Au22 0.00028 0.00024 0.00132
Au23 -0.00011 0.00013 -0.00143
Au24 0.00016 -0.00005 -0.00132

Rb6 moved by 0.01500 0.00000 0.00002
Rb1 0.00012 -0.00121 0.00422
Rb2 0.00031 0.00075 0.00094
Rb3 0.00093 -0.00051 0.00533
Rb4 0.00019 0.00081 -0.00211
Rb5 -0.00019 -0.00029 -0.00041
Rb6 -0.01072 0.00036 -0.00629
Rb7 0.00012 -0.00019 0.00009
Rb8 -0.00050 -0.00019 0.00038
Yb1 0.00012 -0.00007 -0.00275
Yb2 0.00005 -0.00007 0.00191
Yb3 -0.00014 0.00001 -0.00517
Yb4 0.00001 -0.00003 0.00524
Yb5 -0.00060 -0.00009 -0.00069
Yb6 -0.00001 -0.00033 0.00139
Yb7 -0.00007 -0.00005 -0.00229
Yb8 0.00007 0.00023 0.00212
Au1 0.00001 -0.00025 0.00017
Au2 -0.00025 0.00010 0.00024
Au3 -0.00010 0.00024 -0.00007
Au4 0.00004 -0.00015 0.00000
Au5 -0.00005 0.00061 -0.00142
Au6 0.00004 0.00025 -0.00136
Au7 0.00031 0.00005 0.00061
Au8 -0.00014 0.00046 0.00007
Au9 -0.00028 -0.00015 -0.00178
Au10 -0.00019 -0.00027 -0.00160
Au11 -0.00035 0.00019 0.00013
Au12 -0.00032 0.00008 0.00031
Au13 0.00007 -0.00004 -0.00013
Au14 0.00001 0.00024 0.00002
Au15 0.00541 0.00011 0.00232
Au16 0.00571 -0.00037 0.00211
Au17 0.00009 -0.00002 -0.00057
Au18 0.00022 -0.00032 -0.00017
Au19 0.00009 -0.00037 -0.00022
Au20 -0.00034 -0.00021 -0.00018
Au21 -0.00002 0.00036 0.00105
Au22 0.00028 0.00024 0.00131
Au23 -0.00011 0.00013 -0.00142
Au24 0.00016 -0.00005 -0.00131

Rb6 moved by -0.01500 0.00000 -0.00002
Rb1 0.00012 -0.00121 0.00422
Rb2 0.00031 0.00075 0.00093
Rb3 0.00070 -0.00050 0.00534
Rb4 0.00019 0.00081 -0.00211
Rb5 -0.00019 -0.00029 -0.00041
Rb6 0.00955 0.00034 -0.00629
Rb7 0.00012 -0.00019 0.00008
Rb8 -0.00049 -0.00019 0.00038
Yb1 0.00012 -0.00007 -0.00275
Yb2 0.00005 -0.00007 0.00191
Yb3 -0.00014 0.00001 -0.00517
Yb4 0.00001 -0.00003 0.00524
Yb5 0.00080 -0.00009 -0.00069
Yb6 -0.00029 -0.00033 0.00138
Yb7 -0.00007 -0.00005 -0.00229
Yb8 0.00007 0.00023 0.00212
Au1 0.00001 -0.00025 0.00017
Au2 -0.00025 0.00010 0.00025
Au3 -0.00010 0.00024 -0.00006
Au4 0.00004 -0.00015 0.00001
Au5 -0.00005 0.00061 -0.00141
Au6 0.00004 0.00025 -0.00136
Au7 0.00031 0.00005 0.00060
Au8 -0.00013 0.00046 0.00006
Au9 -0.00028 -0.00015 -0.00178
Au10 -0.00019 -0.00027 -0.00160
Au11 -0.00036 0.00019 0.00012
Au12 -0.00030 0.00008 0.00030
Au13 0.00015 -0.00004 -0.00012
Au14 0.00008 0.00024 0.00002
Au15 -0.00518 0.00010 0.00232
Au16 -0.00498 -0.00035 0.00211
Au17 0.00007 -0.00002 -0.00057
Au18 0.00020 -0.00032 -0.00017
Au19 0.00009 -0.00037 -0.00022
Au20 -0.00034 -0.00021 -0.00018
Au21 -0.00002 0.00036 0.00105
Au22 0.00028 0.00024 0.00131
Au23 -0.00011 0.00013 -0.00142
Au24 0.00016 -0.00005 -0.00130

Rb6 moved by -0.00750 0.01299 0.00009
Rb1 0.00012 -0.00121 0.00423
Rb2 0.00031 0.00075 0.00094
Rb3 0.00076 -0.00039 0.00535
Rb4 0.00019 0.00081 -0.00211
Rb5 -0.00019 -0.00029 -0.00041
Rb6 0.00449 -0.00845 -0.00638
Rb7 0.00012 -0.00019 0.00011
Rb8 -0.00049 -0.00019 0.00036
Yb1 0.00012 -0.00007 -0.00275
Yb2 0.00005 -0.00007 0.00191
Yb3 -0.00014 0.00001 -0.00517
Yb4 0.00001 -0.00003 0.00524
Yb5 0.00045 -0.00069 -0.00070
Yb6 -0.00022 -0.00021 0.00139
Yb7 -0.00007 -0.00005 -0.00229
Yb8 0.00007 0.00023 0.00212
Au1 0.00001 -0.00025 0.00017
Au2 -0.00025 0.00010 0.00024
Au3 -0.00010 0.00024 -0.00008
Au4 0.00004 -0.00015 -0.00001
Au5 -0.00005 0.00061 -0.00142
Au6 0.00004 0.00025 -0.00136
Au7 0.00031 0.00005 0.00062
Au8 -0.00014 0.00046 0.00007
Au9 -0.00028 -0.00015 -0.00178
Au10 -0.00019 -0.00027 -0.00160
Au11 -0.00036 0.00019 0.00012
Au12 -0.00030 0.00007 0.00031
Au13 0.00013 -0.00007 -0.00012
Au14 0.00006 0.00021 0.00003
Au15 -0.00259 0.00460 0.00237
Au16 -0.00225 0.00436 0.00216
Au17 0.00007 -0.00001 -0.00055
Au18 0.00020 -0.00031 -0.00015
Au19 0.00009 -0.00037 -0.00022
Au20 -0.00034 -0.00021 -0.00018
Au21 -0.00002 0.00036 0.00106
Au22 0.00028 0.00024 0.00133
Au23 -0.00011 0.00013 -0.00143
Au24 0.00016 -0.00005 -0.00132

Rb6 moved by 0.00750 -0.01299 -0.00009
Rb1 0.00012 -0.00121 0.00423
Rb2 0.00031 0.00075 0.00094
Rb3 0.00088 -0.00062 0.00535
Rb4 0.00019 0.00081 -0.00212
Rb5 -0.00019 -0.00029 -0.00041
Rb6 -0.00565 0.00914 -0.00618
Rb7 0.00012 -0.00019 0.00009
Rb8 -0.00050 -0.00018 0.00037
Yb1 0.00012 -0.00007 -0.00276
Yb2 0.00005 -0.00007 0.00191
Yb3 -0.00014 0.00001 -0.00517
Yb4 0.00001 -0.00003 0.00524
Yb5 -0.00025 0.00052 -0.00068
Yb6 -0.00008 -0.00045 0.00139
Yb7 -0.00007 -0.00005 -0.00229
Yb8 0.00007 0.00023 0.00212
Au1 0.00001 -0.00025 0.00018
Au2 -0.00025 0.00010 0.00025
Au3 -0.00010 0.00024 -0.00006
Au4 0.00004 -0.00015 0.00001
Au5 -0.00005 0.00061 -0.00142
Au6 0.00004 0.00025 -0.00137
Au7 0.00031 0.00005 0.00061
Au8 -0.00014 0.00046 0.00007
Au9 -0.00028 -0.00015 -0.00177
Au10 -0.00019 -0.00027 -0.00159
Au11 -0.00035 0.00019 0.00011
Au12 -0.00031 0.00009 0.00030
Au13 0.00009 -0.00001 -0.00014
Au14 0.00003 0.00027 0.00001
Au15 0.00270 -0.00460 0.00227
Au16 0.00310 -0.00487 0.00206
Au17 0.00008 -0.00003 -0.00057
Au18 0.00021 -0.00032 -0.00017
Au19 0.00009 -0.00037 -0.00022
Au20 -0.00034 -0.00021 -0.00018
Au21 -0.00002 0.00036 0.00106
Au22 0.00028 0.00024 0.00132
Au23 -0.00011 0.00013 -0.00142
Au24 0.00016 -0.00005 -0.00130

Rb6 moved by -0.00004 -0.00011 0.01500
Rb1 0.00012 -0.00121 0.00418
Rb2 0.00031 0.00075 0.00092
Rb3 0.00082 -0.00051 0.00664
Rb4 0.00019 0.00081 -0.00210
Rb5 -0.00019 -0.00029 -0.00043
Rb6 -0.00052 0.00054 -0.03624
Rb7 0.00012 -0.00019 0.00008
Rb8 -0.00049 -0.00019 0.00052
Yb1 0.00012 -0.00007 -0.00274
Yb2 0.00005 -0.00007 0.00191
Yb3 -0.00014 0.00001 -0.00516
Yb4 0.00001 -0.00003 0.00512
Yb5 0.00009 -0.00017 0.00924
Yb6 -0.00015 -0.00033 0.00120
Yb7 -0.00007 -0.00005 -0.00228
Yb8 0.00007 0.00023 0.00212
Au1 0.00001 -0.00025 0.00017
Au2 -0.00025 0.00010 0.00024
Au3 -0.00010 0.00024 -0.00005
Au4 0.00004 -0.00015 0.00001
Au5 -0.00005 0.00061 -0.00140
Au6 0.00004 0.00025 -0.00135
Au7 0.00031 0.00005 0.00073
Au8 -0.00014 0.00046 0.00019
Au9 -0.00028 -0.00015 -0.00178
Au10 -0.00019 -0.00027 -0.00161
Au11 -0.00035 0.00019 0.00040
Au12 -0.00031 0.00007 0.00062
Au13 0.00011 -0.00004 -0.00016
Au14 0.00004 0.00024 -0.00001
Au15 0.00009 -0.00002 0.01145
Au16 0.00034 -0.00034 0.01130
Au17 0.00008 -0.00002 -0.00068
Au18 0.00021 -0.00032 -0.00029
Au19 0.00009 -0.00037 -0.00022
Au20 -0.00034 -0.00021 -0.00019
Au21 -0.00002 0.00036 0.00102
Au22 0.00028 0.00024 0.00128
Au23 -0.00011 0.00013 -0.00141
Au24 0.00016 -0.00005 -0.00130

Rb6 moved by 0.00004 0.00011 -0.01500
Rb1 0.00012 -0.00121 0.00423
Rb2 0.00031 0.00075 0.00094
Rb3 0.00082 -0.00050 0.00411
Rb4 0.00019 0.00081 -0.00212
Rb5 -0.00019 -0.00029 -0.00040
Rb6 -0.00064 0.00015 0.02404
Rb7 0.00012 -0.00019 0.00008
Rb8 -0.00049 -0.00019 0.00027
Yb1 0.00012 -0.00007 -0.00276
Yb2 0.00005 -0.00007 0.00192
Yb3 -0.00014 0.00001 -0.00518
Yb4 0.00001 -0.00003 0.00536
Yb5 0.00011 -0.00001 -0.01088
Yb6 -0.00015 -0.00033 0.00158
Yb7 -0.00007 -0.00005 -0.00230
Yb8 0.00007 0.00023 0.00212
Au1 0.00001 -0.00025 0.00017
Au2 -0.00025 0.00010 0.00025
Au3 -0.00010 0.00024 -0.00007
Au4 0.00004 -0.00015 0.00000
Au5 -0.00005 0.00061 -0.00141
Au6 0.00004 0.00025 -0.00135
Au7 0.00031 0.00005 0.00048
Au8 -0.00014 0.00046 -0.00006
Au9 -0.00028 -0.00015 -0.00178
Au10 -0.00019 -0.00027 -0.00160
Au11 -0.00035 0.00019 -0.00017
Au12 -0.00031 0.00008 -0.00002
Au13 0.00011 -0.00004 -0.00011
Au14 0.00004 0.00024 0.00003
Au15 0.00014 0.00009 -0.00690
Au16 0.00039 -0.00023 -0.00717
Au17 0.00008 -0.00002 -0.00047
Au18 0.00021 -0.00032 -0.00007
Au19 0.00009 -0.00037 -0.00022
Au20 -0.00034 -0.00021 -0.00018
Au21 -0.00002 0.00036 0.00107
Au22 0.00028 0.00024 0.00133
Au23 -0.00011 0.00013 -0.00141
Au24 0.00016 -0.00005 -0.00130

Rb7 moved by 0.01500 0.00000 0.00002
Rb1 0.00013 -0.00121 0.00422
Rb2 0.00031 0.00075 0.00093
Rb3 0.00082 -0.00051 0.00534
Rb4 0.00019 0.00081 -0.00213
Rb5 -0.00019 -0.00029 -0.00042
Rb6 -0.00058 0.00035 -0.00647
Rb7 -0.01298 -0.00019 0.00007
Rb8 -0.00050 -0.00019 0.00039
Yb1 -0.00027 -0.00007 -0.00274
Yb2 0.00012 -0.00007 0.00191
Yb3 -0.00014 0.00001 -0.00517
Yb4 0.00001 -0.00003 0.00524
Yb5 0.00010 -0.00009 -0.00070
Yb6 -0.00015 -0.00033 0.00138
Yb7 0.00001 -0.00005 -0.00229
Yb8 -0.00035 0.00023 0.00211
Au1 -0.00002 -0.00025 0.00016
Au2 -0.00028 0.00010 0.00023
Au3 0.00332 0.00029 -0.00013
Au4 0.00345 -0.00020 -0.00007
Au5 -0.00006 0.00061 -0.00142
Au6 0.00004 0.00025 -0.00136
Au7 0.00031 0.00005 0.00062
Au8 -0.00014 0.00046 0.00008
Au9 -0.00028 -0.00015 -0.00177
Au10 -0.00019 -0.00027 -0.00159
Au11 -0.00035 0.00019 0.00012
Au12 -0.00031 0.00008 0.00031
Au13 0.00011 -0.00004 -0.00012
Au14 0.00004 0.00024 0.00002
Au15 0.00012 0.00003 0.00242
Au16 0.00036 -0.00029 0.00221
Au17 0.00008 -0.00002 -0.00057
Au18 0.00021 -0.00032 -0.00017
Au19 0.00007 -0.00037 -0.00023
Au20 -0.00036 -0.00021 -0.00019
Au21 -0.00002 0.00036 0.00104
Au22 0.00027 0.00024 0.00131
Au23 0.00341 0.00018 -0.00136
Au24 0.00368 -0.00010 -0.00124

Rb7 moved by -0.01500 0.00000 -0.00002
Rb1 0.00012 -0.00121 0.00421
Rb2 0.00031 0.00075 0.00092
Rb3 0.00082 -0.00051 0.00534
Rb4 0.00019 0.00081 -0.00213
Rb5 -0.00019 -0.00029 -0.00042
Rb6 -0.00058 0.00035 -0.00647
Rb7 0.01321 -0.00019 0.00012
Rb8 -0.00049 -0.00019 0.00040
Yb1 0.00051 -0.00007 -0.00274
Yb2 -0.00002 -0.00007 0.00191
Yb3 -0.00014 0.00001 -0.00517
Yb4 0.00001 -0.00003 0.00524
Yb5 0.00010 -0.00009 -0.00070
Yb6 -0.00015 -0.00033 0.00138
Yb7 -0.00015 -0.00005 -0.00229
Yb8 0.00048 0.00023 0.00211
Au1 0.00003 -0.00025 0.00016
Au2 -0.00023 0.00010 0.00024
Au3 -0.00352 0.00029 -0.00014
Au4 -0.00337 -0.00020 -0.00007
Au5 -0.00005 0.00061 -0.00141
Au6 0.00005 0.00025 -0.00135
Au7 0.00031 0.00005 0.00061
Au8 -0.00014 0.00046 0.00007
Au9 -0.00028 -0.00015 -0.00177
Au10 -0.00019 -0.00027 -0.00159
Au11 -0.00035 0.00019 0.00012
Au12 -0.00031 0.00008 0.00030
Au13 0.00011 -0.00004 -0.00013
Au14 0.00004 0.00024 0.00002
Au15 0.00012 0.00003 0.00242
Au16 0.00036 -0.00029 0.00221
Au17 0.00008 -0.00002 -0.00058
Au18 0.00021 -0.00032 -0.00018
Au19 0.00011 -0.00037 -0.00023
Au20 -0.00032 -0.00021 -0.00019
Au21 -0.00001 0.00036 0.00104
Au22 0.00029 0.00024 0.00130
Au23 -0.00363 0.00018 -0.00136
Au24 -0.00336 -0.00009 -0.00125

Rb7 moved by -0.00750 0.01299 0.00009
Rb1 0.00012 -0.00121 0.00422
Rb2 0.00031 0.00075 0.00093
Rb3 0.00082 -0.00051 0.00535
Rb4 0.00019 0.00081 -0.00212
Rb5 -0.00019 -0.00029 -0.00042
Rb6 -0.00058 0.00035 -0.00647
Rb7 0.00667 -0.01153 0.00003
Rb8 -0.00049 -0.00019 0.00038
Yb1 0.00031 -0.00040 -0.00274
Yb2 0.00002 -0.00001 0.00191
Yb3 -0.00014 0.00001 -0.00518
Yb4 0.00001 -0.00003 0.00524
Yb5 0.00010 -0.00009 -0.00070
Yb6 -0.00015 -0.00033 0.00138
Yb7 -0.00011 0.00002 -0.00229
Yb8 0.00027 -0.00013 0.00210
Au1 0.00002 -0.00028 0.00016
Au2 -0.00024 0.00007 0.00023
Au3 -0.00185 0.00318 -0.00013
Au4 -0.00162 0.00283 -0.00006
Au5 -0.00005 0.00061 -0.00142
Au6 0.00005 0.00024 -0.00136
Au7 0.00031 0.00005 0.00061
Au8 -0.00014 0.00046 0.00007
Au9 -0.00028 -0.00015 -0.00177
Au10 -0.00019 -0.00027 -0.00159
Au11 -0.00035 0.00019 0.00011
Au12 -0.00031 0.00008 0.00030
Au13 0.00011 -0.00004 -0.00012
Au14 0.00004 0.00024 0.00003
Au15 0.00012 0.00003 0.00242
Au16 0.00036 -0.00029 0.00221
Au17 0.00008 -0.00002 -0.00056
Au18 0.00021 -0.00032 -0.00017
Au19 0.00010 -0.00039 -0.00022
Au20 -0.00033 -0.00023 -0.00018
Au21 -0.00001 0.00036 0.00105
Au22 0.00028 0.00023 0.00132
Au23 -0.00191 0.00316 -0.00134
Au24 -0.00156 0.00303 -0.00123

Rb7 moved by 0.00750 -0.01299 -0.00009
Rb1 0.00013 -0.00121 0.00422
Rb2 0.00031 0.00075 0.00093
Rb3 0.00082 -0.00051 0.00535
Rb4 0.00019 0.00081 -0.00212
Rb5 -0.00019 -0.00029 -0.00042
Rb6 -0.00058 0.00035 -0.00647
Rb7 -0.00643 0.01115 0.00017
Rb8 -0.00050 -0.00018 0.00037
Yb1 -0.00007 0.00027 -0.00274
Yb2 0.00009 -0.00013 0.00191
Yb3 -0.00014 0.00001 -0.00517
Yb4 0.00001 -0.00003 0.00524
Yb5 0.00010 -0.00009 -0.00070
Yb6 -0.00015 -0.00033 0.00138
Yb7 -0.00003 -0.00012 -0.00229
Yb8 -0.00014 0.00059 0.00211
Au1 -0.00001 -0.00023 0.00018
Au2 -0.00027 0.00012 0.00025
Au3 0.00158 -0.00274 -0.00015
Au4 0.00179 -0.00309 -0.00009
Au5 -0.00006 0.00062 -0.00141
Au6 0.00004 0.00025 -0.00135
Au7 0.00031 0.00005 0.00061
Au8 -0.00014 0.00046 0.00006
Au9 -0.00028 -0.00015 -0.00178
Au10 -0.00019 -0.00027 -0.00160
Au11 -0.00035 0.00019 0.00012
Au12 -0.00031 0.00008 0.00030
Au13 0.00011 -0.00004 -0.00014
Au14 0.00004 0.00024 0.00001
Au15 0.00012 0.00003 0.00241
Au16 0.00036 -0.00029 0.00220
Au17 0.00008 -0.00002 -0.00055
Au18 0.00021 -0.00032 -0.00015
Au19 0.00008 -0.00035 -0.00022
Au20 -0.00035 -0.00019 -0.00019
Au21 -0.00002 0.00037 0.00105
Au22 0.00028 0.00024 0.00132
Au23 0.00161 -0.00294 -0.00138
Au24 0.00196 -0.00308 -0.00126

Rb7 moved by -0.00004 -0.00011 0.01500
Rb1 0.00012 -0.00121 0.00435
Rb2 0.00031 0.00075 0.00094
Rb3 0.00082 -0.00051 0.00534
Rb4 0.00019 0.00081 -0.00213
Rb5 -0.00019 -0.00029 -0.00043
Rb6 -0.00058 0.00035 -0.00648
Rb7 0.00017 0.00012 -0.04057
Rb8 -0.00049 -0.00019 0.00045
Yb1 0.00011 -0.00013 0.00480
Yb2 0.00005 -0.00007 0.00174
Yb3 -0.00014 0.00001 -0.00517
Yb4 0.00001 -0.00003 0.00525
Yb5 0.00010 -0.00009 -0.00070
Yb6 -0.00015 -0.00033 0.00139
Yb7 -0.00007 -0.00005 -0.00220
Yb8 0.00006 0.00017 0.00970
Au1 0.00001 -0.00025 0.00015
Au2 -0.00025 0.00010 0.00022
Au3 -0.00011 0.00019 0.00632
Au4 0.00003 -0.00020 0.00637
Au5 -0.00005 0.00061 -0.00161
Au6 0.00004 0.00025 -0.00155
Au7 0.00031 0.00005 0.00062
Au8 -0.00014 0.00046 0.00007
Au9 -0.00028 -0.00015 -0.00177
Au10 -0.00019 -0.00027 -0.00159
Au11 -0.00035 0.00019 0.00012
Au12 -0.00031 0.00008 0.00031
Au13 0.00011 -0.00004 -0.00012
Au14 0.00004 0.00024 0.00003
Au15 0.00012 0.00003 0.00242
Au16 0.00036 -0.00029 0.00221
Au17 0.00008 -0.00002 -0.00057
Au18 0.00021 -0.00032 -0.00017
Au19 0.00009 -0.00037 -0.00023
Au20 -0.00034 -0.00021 -0.00019
Au21 -0.00002 0.00036 0.00085
Au22 0.00028 0.00024 0.00112
Au23 -0.00012 0.00008 0.00530
Au24 0.00015 -0.00010 0.00542

Rb7 moved by 0.00004 0.00011 -0.01500
Rb1 0.00012 -0.00121 0.00410
Rb2 0.00031 0.00075 0.00092
Rb3 0.00082 -0.00051 0.00533
Rb4 0.00019 0.00081 -0.00213
Rb5 -0.00019 -0.00029 -0.00042
Rb6 -0.00058 0.00035 -0.00646
Rb7 0.00006 -0.00050 0.04080
Rb8 -0.00049 -0.00019 0.00031
Yb1 0.00013 -0.00001 -0.01050
Yb2 0.00005 -0.00007 0.00209
Yb3 -0.00014 0.00001 -0.00518
Yb4 0.00001 -0.00003 0.00524
Yb5 0.00010 -0.00009 -0.00071
Yb6 -0.00015 -0.00033 0.00137
Yb7 -0.00007 -0.00005 -0.00239
Yb8 0.00007 0.00029 -0.00528
Au1 0.00000 -0.00025 0.00016
Au2 -0.00025 0.00010 0.00023
Au3 -0.00009 0.00030 -0.00669
Au4 0.00005 -0.00010 -0.00661
Au5 -0.00005 0.00061 -0.00123
Au6 0.00004 0.00024 -0.00118
Au7 0.00031 0.00005 0.00062
Au8 -0.00014 0.00046 0.00008
Au9 -0.00028 -0.00015 -0.00176
Au10 -0.00019 -0.00027 -0.00158
Au11 -0.00036 0.00019 0.00012
Au12 -0.00031 0.00008 0.00030
Au13 0.00011 -0.00004 -0.00011
Au14 0.00004 0.00024 0.00004
Au15 0.00012 0.00003 0.00242
Au16 0.00036 -0.00029 0.00221
Au17 0.00008 -0.00002 -0.00057
Au18 0.00021 -0.00032 -0.00017
Au19 0.00009 -0.00037 -0.00021
Au20 -0.00034 -0.00021 -0.00018
Au21 -0.00002 0.00036 0.00125
Au22 0.00028 0.00023 0.00152
Au23 -0.00009 0.00018 -0.00795
Au24 0.00017 0.00000 -0.00785

Rb8 moved by 0.01500 0.00000 0.00002
Rb1 0.00012 -0.00121 0.00422
Rb2 0.00031 0.00075 0.00093
Rb3 0.00082 -0.00051 0.00533
Rb4 0.00019 0.00081 -0.00212
Rb5 -0.00019 -0.00029 -0.00042
Rb6 -0.00058 0.00035 -0.00648
Rb7 0.00011 -0.00019 0.00011
Rb8 -0.01365 -0.00018 0.00036
Yb1 0.00012 -0.00007 -0.00275
Yb2 0.00005 -0.00007 0.00191
Yb3 -0.00014 0.00001 -0.00517
Yb4 0.00001 -0.00003 0.00524
Yb5 0.00017 -0.00009 -0.00071
Yb6 -0.00054 -0.00033 0.00137
Yb7 -0.00049 -0.00005 -0.00228
Yb8 0.00014 0.00023 0.00212
Au1 0.00001 -0.00025 0.00016
Au2 -0.00025 0.00010 0.00024
Au3 -0.00010 0.00024 -0.00008
Au4 0.00004 -0.00015 -0.00001
Au5 -0.00005 0.00061 -0.00142
Au6 0.00004 0.00025 -0.00137
Au7 0.00031 0.00005 0.00062
Au8 -0.00014 0.00046 0.00008
Au9 -0.00028 -0.00015 -0.00177
Au10 -0.00019 -0.00027 -0.00159
Au11 -0.00035 0.00019 0.00012
Au12 -0.00031 0.00008 0.00031
Au13 0.00009 -0.00004 -0.00012
Au14 0.00002 0.00024 0.00003
Au15 0.00011 0.00003 0.00243
Au16 0.00036 -0.00029 0.00222
Au17 0.00351 0.00003 -0.00049
Au18 0.00364 -0.00037 -0.00009
Au19 0.00007 -0.00037 -0.00023
Au20 -0.00036 -0.00021 -0.00019
Au21 0.00352 0.00041 0.00098
Au22 0.00381 0.00019 0.00125
Au23 -0.00011 0.00013 -0.00143
Au24 0.00015 -0.00005 -0.00132

Rb8 moved by -0.01500 0.00000 -0.00002
Rb1 0.00012 -0.00121 0.00421
Rb2 0.00031 0.00075 0.00091
Rb3 0.00082 -0.00051 0.00536
Rb4 0.00019 0.00081 -0.00213
Rb5 -0.00019 -0.00029 -0.00043
Rb6 -0.00058 0.00035 -0.00645
Rb7 0.00012 -0.00019 0.00009
Rb8 0.01266 -0.00019 0.00043
Yb1 0.00012 -0.00007 -0.00275
Yb2 0.00005 -0.00007 0.00191
Yb3 -0.00014 0.00001 -0.00517
Yb4 0.00001 -0.00003 0.00524
Yb5 0.00003 -0.00009 -0.00070
Yb6 0.00024 -0.00033 0.00138
Yb7 0.00034 -0.00005 -0.00228
Yb8 -0.00001 0.00023 0.00212
Au1 0.00001 -0.00025 0.00017
Au2 -0.00025 0.00010 0.00025
Au3 -0.00010 0.00024 -0.00006
Au4 0.00004 -0.00015 0.00001
Au5 -0.00005 0.00061 -0.00141
Au6 0.00004 0.00025 -0.00135
Au7 0.00031 0.00005 0.00061
Au8 -0.00014 0.00046 0.00007
Au9 -0.00028 -0.00015 -0.00177
Au10 -0.00019 -0.00027 -0.00159
Au11 -0.00035 0.00019 0.00011
Au12 -0.00031 0.00008 0.00029
Au13 0.00013 -0.00004 -0.00014
Au14 0.00006 0.00024 0.00001
Au15 0.00012 0.00003 0.00240
Au16 0.00037 -0.00029 0.00219
Au17 -0.00335 0.00002 -0.00053
Au18 -0.00322 -0.00035 -0.00013
Au19 0.00011 -0.00037 -0.00021
Au20 -0.00032 -0.00021 -0.00018
Au21 -0.00356 0.00041 0.00098
Au22 -0.00325 0.00019 0.00124
Au23 -0.00010 0.00013 -0.00142
Au24 0.00017 -0.00005 -0.00131

Rb8 moved by -0.00750 0.01299 0.00009
Rb1 0.00012 -0.00121 0.00421
Rb2 0.00031 0.00075 0.00093
Rb3 0.00082 -0.00051 0.00535
Rb4 0.00019 0.00081 -0.00212
Rb5 -0.00019 -0.00029 -0.00042
Rb6 -0.00058 0.00035 -0.00646
Rb7 0.00012 -0.00019 0.00010
Rb8 0.00608 -0.01158 0.00031
Yb1 0.00012 -0.00007 -0.00276
Yb2 0.00005 -0.00007 0.00191
Yb3 -0.00014 0.00001 -0.00517
Yb4 0.00001 -0.00003 0.00524
Yb5 0.00007 -0.00003 -0.00071
Yb6 0.00005 -0.00067 0.00137
Yb7 0.00013 -0.00041 -0.00228
Yb8 0.00003 0.00030 0.00212
Au1 0.00001 -0.00025 0.00018
Au2 -0.00025 0.00010 0.00025
Au3 -0.00010 0.00024 -0.00007
Au4 0.00004 -0.00015 0.00000
Au5 -0.00005 0.00061 -0.00140
Au6 0.00004 0.00025 -0.00134
Au7 0.00031 0.00005 0.00060
Au8 -0.00014 0.00046 0.00006
Au9 -0.00028 -0.00015 -0.00178
Au10 -0.00019 -0.00027 -0.00160
Au11 -0.00035 0.00019 0.00011
Au12 -0.00031 0.00008 0.00029
Au13 0.00012 -0.00006 -0.00012
Au14 0.00005 0.00022 0.00002
Au15 0.00012 0.00003 0.00240
Au16 0.00037 -0.00029 0.00219
Au17 -0.00167 0.00292 -0.00047
Au18 -0.00147 0.00268 -0.00008
Au19 0.00010 -0.00039 -0.00023
Au20 -0.00033 -0.00023 -0.00019
Au21 -0.00183 0.00340 0.00101
Au22 -0.00144 0.00332 0.00127
Au23 -0.00010 0.00013 -0.00143
Au24 0.00016 -0.00005 -0.00132

Rb8 moved by 0.00750 -0.01299 -0.00009
Rb1 0.00012 -0.00121 0.00421
Rb2 0.00031 0.00075 0.00092
Rb3 0.00082 -0.00051 0.00536
Rb4 0.00019 0.00081 -0.00212
Rb5 -0.00019 -0.00029 -0.00042
Rb6 -0.00058 0.00035 -0.00645
Rb7 0.00012 -0.00019 0.00010
Rb8 -0.00707 0.01121 0.00043
Yb1 0.00012 -0.00007 -0.00275
Yb2 0.00005 -0.00007 0.00191
Yb3 -0.00014 0.00001 -0.00517
Yb4 0.00001 -0.00003 0.00524
Yb5 0.00014 -0.00015 -0.00071
Yb6 -0.00035 0.00001 0.00137
Yb7 -0.00028 0.00031 -0.00228
Yb8 0.00011 0.00016 0.00212
Au1 0.00001 -0.00025 0.00016
Au2 -0.00025 0.00010 0.00023
Au3 -0.00010 0.00024 -0.00007
Au4 0.00004 -0.00015 0.00000
Au5 -0.00005 0.00061 -0.00141
Au6 0.00004 0.00025 -0.00135
Au7 0.00031 0.00005 0.00061
Au8 -0.00014 0.00046 0.00006
Au9 -0.00028 -0.00015 -0.00178
Au10 -0.00019 -0.00027 -0.00160
Au11 -0.00035 0.00019 0.00011
Au12 -0.00031 0.00008 0.00030
Au13 0.00010 -0.00002 -0.00012
Au14 0.00003 0.00026 0.00003
Au15 0.00011 0.00004 0.00240
Au16 0.00036 -0.00028 0.00220
Au17 0.00175 -0.00301 -0.00051
Au18 0.00197 -0.00327 -0.00011
Au19 0.00008 -0.00035 -0.00022
Au20 -0.00035 -0.00019 -0.00018
Au21 0.00171 -0.00272 0.00097
Au22 0.00208 -0.00280 0.00123
Au23 -0.00011 0.00014 -0.00142
Au24 0.00015 -0.00004 -0.00131

Rb8 moved by -0.00004 -0.00011 0.01500
Rb1 0.00012 -0.00121 0.00421
Rb2 0.00031 0.00075 0.00094
Rb3 0.00082 -0.00051 0.00532
Rb4 0.00019 0.00081 -0.00210
Rb5 -0.00019 -0.00029 -0.00041
Rb6 -0.00058 0.00035 -0.00636
Rb7 0.00012 -0.00019 0.00019
Rb8 -0.00045 0.00014 -0.04043
Yb1 0.00012 -0.00007 -0.00275
Yb2 0.00005 -0.00007 0.00192
Yb3 -0.00014 0.00001 -0.00518
Yb4 0.00001 -0.00003 0.00523
Yb5 0.00010 -0.00009 -0.00088
Yb6 -0.00016 -0.00039 0.00912
Yb7 -0.00008 -0.00010 0.00511
Yb8 0.00007 0.00023 0.00222
Au1 0.00001 -0.00025 0.00017
Au2 -0.00025 0.00010 0.00024
Au3 -0.00010 0.00024 -0.00009
Au4 0.00004 -0.00015 -0.00002
Au5 -0.00005 0.00061 -0.00141
Au6 0.00004 0.00025 -0.00135
Au7 0.00031 0.00005 0.00062
Au8 -0.00014 0.00046 0.00008
Au9 -0.00028 -0.00015 -0.00178
Au10 -0.00019 -0.00027 -0.00160
Au11 -0.00035 0.00019 0.00014
Au12 -0.00031 0.00008 0.00032
Au13 0.00011 -0.00004 -0.00012
Au14 0.00004 0.00024 0.00003
Au15 0.00012 0.00003 0.00226
Au16 0.00036 -0.00029 0.00205
Au17 0.00008 -0.00007 0.00606
Au18 0.00021 -0.00037 0.00647
Au19 0.00009 -0.00037 -0.00025
Au20 -0.00034 -0.00021 -0.00022
Au21 -0.00003 0.00031 0.00759
Au22 0.00027 0.00018 0.00784
Au23 -0.00011 0.00013 -0.00163
Au24 0.00016 -0.00005 -0.00152

Rb8 moved by 0.00004 0.00011 -0.01500
Rb1 0.00012 -0.00121 0.00424
Rb2 0.00031 0.00075 0.00095
Rb3 0.00082 -0.00051 0.00537
Rb4 0.00019 0.00081 -0.00211
Rb5 -0.00019 -0.00029 -0.00041
Rb6 -0.00058 0.00035 -0.00659
Rb7 0.00012 -0.00019 0.00000
Rb8 -0.00054 -0.00051 0.04118
Yb1 0.00012 -0.00007 -0.00276
Yb2 0.00005 -0.00007 0.00191
Yb3 -0.00014 0.00001 -0.00517
Yb4 0.00001 -0.00003 0.00526
Yb5 0.00010 -0.00009 -0.00054
Yb6 -0.00014 -0.00027 -0.00617
Yb7 -0.00006 0.00001 -0.00988
Yb8 0.00007 0.00023 0.00202
Au1 0.00001 -0.00025 0.00016
Au2 -0.00025 0.00010 0.00023
Au3 -0.00010 0.00024 -0.00005
Au4 0.00004 -0.00015 0.00002
Au5 -0.00005 0.00061 -0.00143
Au6 0.00004 0.00025 -0.00137
Au7 0.00031 0.00005 0.00061
Au8 -0.00014 0.00046 0.00006
Au9 -0.00028 -0.00015 -0.00178
Au10 -0.00019 -0.00027 -0.00160
Au11 -0.00035 0.00019 0.00010
Au12 -0.00031 0.00008 0.00029
Au13 0.00011 -0.00004 -0.00009
Au14 0.00004 0.00024 0.00005
Au15 0.00012 0.00003 0.00258
Au16 0.00036 -0.00029 0.00238
Au17 0.00008 0.00003 -0.00697
Au18 0.00021 -0.00027 -0.00658
Au19 0.00009 -0.00037 -0.00020
Au20 -0.00034 -0.00021 -0.00016
Au21 -0.00001 0.00042 -0.00571
Au22 0.00029 0.00029 -0.00543
Au23 -0.00011 0.00013 -0.00121
Au24 0.00016 -0.00005 -0.00110

Yb1 moved by 0.01500 0.00000 0.00002
Rb1 0.00025 -0.00121 0.00420
Rb2 0.00031 0.00075 0.00093
Rb3 0.00082 -0.00051 0.00535
Rb4 0.00019 0.00081 -0.00211
Rb5 -0.00019 -0.00029 -0.00041
Rb6 -0.00058 0.00035 -0.00645
Rb7 -0.00027 -0.00019 0.00008
Rb8 -0.00049 -0.00019 0.00038
Yb1 -0.06398 -0.00005 -0.00320
Yb2 -0.00190 -0.00007 0.00197
Yb3 -0.00014 0.00001 -0.00517
Yb4 0.00001 -0.00003 0.00524
Yb5 0.00010 -0.00009 -0.00071
Yb6 -0.00015 -0.00033 0.00138
Yb7 -0.00007 -0.00005 -0.00229
Yb8 0.00007 0.00023 0.00212
Au1 0.00989 -0.00044 -0.00005
Au2 0.00965 0.00028 0.00003
Au3 0.02306 0.00062 0.00036
Au4 0.02325 -0.00055 0.00044
Au5 0.00002 0.00061 -0.00141
Au6 0.00012 0.00025 -0.00135
Au7 0.00031 0.00005 0.00061
Au8 -0.00014 0.00046 0.00006
Au9 -0.00028 -0.00015 -0.00178
Au10 -0.00019 -0.00027 -0.00160
Au11 -0.00035 0.00019 0.00012
Au12 -0.00031 0.00008 0.00030
Au13 0.00011 -0.00004 -0.00011
Au14 0.00004 0.00024 0.00004
Au15 0.00012 0.00003 0.00240
Au16 0.00036 -0.00029 0.00219
Au17 0.00008 -0.00002 -0.00056
Au18 0.00021 -0.00032 -0.00017
Au19 0.00009 -0.00037 -0.00023
Au20 -0.00034 -0.00021 -0.00019
Au21 -0.00002 0.00036 0.00105
Au22 0.00028 0.00024 0.00131
Au23 -0.00010 0.00013 -0.00141
Au24 0.00016 -0.00005 -0.00130

Yb1 moved by -0.01500 0.00000 -0.00002
Rb1 0.00000 -0.00121 0.00422
Rb2 0.00031 0.00075 0.00093
Rb3 0.00082 -0.00051 0.00536
Rb4 0.00019 0.00081 -0.00213
Rb5 -0.00019 -0.00029 -0.00042
Rb6 -0.00058 0.00035 -0.00645
Rb7 0.00051 -0.00019 0.00009
Rb8 -0.00049 -0.00019 0.00037
Yb1 0.06423 -0.00008 -0.00304
Yb2 0.00200 -0.00007 0.00197
Yb3 -0.00014 0.00001 -0.00517
Yb4 0.00001 -0.00003 0.00524
Yb5 0.00010 -0.00009 -0.00071
Yb6 -0.00015 -0.00033 0.00138
Yb7 -0.00007 -0.00005 -0.00229
Yb8 0.00007 0.00023 0.00212
Au1 -0.00988 -0.00044 -0.00009
Au2 -0.01016 0.00029 -0.00002
Au3 -0.02326 0.00063 0.00031
Au4 -0.02317 -0.00054 0.00036
Au5 -0.00013 0.00061 -0.00142
Au6 -0.00004 0.00025 -0.00137
Au7 0.00031 0.00005 0.00062
Au8 -0.00014 0.00046 0.00008
Au9 -0.00028 -0.00015 -0.00177
Au10 -0.00019 -0.00027 -0.00159
Au11 -0.00035 0.00019 0.00011
Au12 -0.00031 0.00008 0.00029
Au13 0.00011 -0.00004 -0.00012
Au14 0.00004 0.00024 0.00003
Au15 0.00012 0.00003 0.00240
Au16 0.00036 -0.00029 0.00220
Au17 0.00008 -0.00002 -0.00056
Au18 0.00021 -0.00032 -0.00016
Au19 0.00009 -0.00037 -0.00022
Au20 -0.00034 -0.00021 -0.00019
Au21 -0.00002 0.00036 0.00106
Au22 0.00028 0.00024 0.00132
Au23 -0.00011 0.00013 -0.00143
Au24 0.00015 -0.00005 -0.00132

Yb1 moved by -0.00750 0.01299 0.00009
Rb1 0.00006 -0.00110 0.00422
Rb2 0.00031 0.00075 0.00094
Rb3 0.00082 -0.00051 0.00533
Rb4 0.00019 0.00081 -0.00209
Rb5 -0.00019 -0.00029 -0.00040
Rb6 -0.00058 0.00035 -0.00648
Rb7 0.00031 -0.00053 0.00010
Rb8 -0.00049 -0.00019 0.00037
Yb1 0.03217 -0.05558 -0.00350
Yb2 0.00103 -0.00176 0.00196
Yb3 -0.00014 0.00001 -0.00517
Yb4 0.00001 -0.00003 0.00524
Yb5 0.00010 -0.00009 -0.00071
Yb6 -0.00015 -0.00033 0.00138
Yb7 -0.00007 -0.00005 -0.00229
Yb8 0.00007 0.00023 0.00212
Au1 -0.00477 0.00840 -0.00001
Au2 -0.00537 0.00858 0.00006
Au3 -0.01201 0.02010 0.00047
Au4 -0.01123 0.02014 0.00053
Au5 -0.00009 0.00068 -0.00142
Au6 0.00000 0.00031 -0.00136
Au7 0.00031 0.00005 0.00061
Au8 -0.00014 0.00046 0.00006
Au9 -0.00028 -0.00015 -0.00179
Au10 -0.00019 -0.00027 -0.00161
Au11 -0.00035 0.00019 0.00013
Au12 -0.00031 0.00008 0.00031
Au13 0.00011 -0.00004 -0.00012
Au14 0.00004 0.00024 0.00003
Au15 0.00012 0.00003 0.00242
Au16 0.00036 -0.00029 0.00221
Au17 0.00008 -0.00002 -0.00056
Au18 0.00021 -0.00032 -0.00016
Au19 0.00009 -0.00037 -0.00022
Au20 -0.00034 -0.00021 -0.00018
Au21 -0.00002 0.00036 0.00106
Au22 0.00028 0.00024 0.00132
Au23 -0.00011 0.00014 -0.00143
Au24 0.00016 -0.00004 -0.00132

Yb1 moved by 0.00750 -0.01299 -0.00009
Rb1 0.00019 -0.00131 0.00421
Rb2 0.00031 0.00075 0.00094
Rb3 0.00082 -0.00051 0.00533
Rb4 0.00019 0.00081 -0.00210
Rb5 -0.00019 -0.00029 -0.00041
Rb6 -0.00058 0.00035 -0.00648
Rb7 -0.00008 0.00015 0.00010
Rb8 -0.00049 -0.00019 0.00038
Yb1 -0.03193 0.05545 -0.00274
Yb2 -0.00092 0.00162 0.00198
Yb3 -0.00014 0.00001 -0.00518
Yb4 0.00001 -0.00003 0.00524
Yb5 0.00010 -0.00009 -0.00071
Yb6 -0.00015 -0.00033 0.00138
Yb7 -0.00007 -0.00005 -0.00229
Yb8 0.00007 0.00023 0.00212
Au1 0.00510 -0.00873 -0.00013
Au2 0.00454 -0.00857 -0.00006
Au3 0.01114 -0.02001 0.00017
Au4 0.01198 -0.02006 0.00025
Au5 -0.00001 0.00055 -0.00142
Au6 0.00008 0.00018 -0.00136
Au7 0.00031 0.00005 0.00062
Au8 -0.00014 0.00046 0.00007
Au9 -0.00028 -0.00015 -0.00178
Au10 -0.00019 -0.00027 -0.00160
Au11 -0.00035 0.00019 0.00013
Au12 -0.00031 0.00008 0.00031
Au13 0.00011 -0.00004 -0.00011
Au14 0.00004 0.00024 0.00004
Au15 0.00012 0.00003 0.00242
Au16 0.00036 -0.00029 0.00221
Au17 0.00008 -0.00002 -0.00056
Au18 0.00021 -0.00032 -0.00016
Au19 0.00009 -0.00037 -0.00021
Au20 -0.00034 -0.00021 -0.00018
Au21 -0.00002 0.00036 0.00105
Au22 0.00028 0.00024 0.00132
Au23 -0.00011 0.00013 -0.00143
Au24 0.00016 -0.00005 -0.00132

Yb1 moved by -0.00004 -0.00011 0.01500
Rb1 0.00012 -0.00121 0.00394
Rb2 0.00031 0.00075 0.00095
Rb3 0.00082 -0.00051 0.00534
Rb4 0.00019 0.00081 -0.00210
Rb5 -0.00019 -0.00029 -0.00043
Rb6 -0.00058 0.00035 -0.00645
Rb7 0.00011 -0.00025 0.00783
Rb8 -0.00049 -0.00019 0.00039
Yb1 0.00028 0.00052 -0.08129
Yb2 0.00003 -0.00023 0.02294
Yb3 -0.00014 0.00001 -0.00519
Yb4 0.00001 -0.00003 0.00524
Yb5 0.00010 -0.00009 -0.00070
Yb6 -0.00015 -0.00033 0.00138
Yb7 -0.00007 -0.00005 -0.00227
Yb8 0.00007 0.00023 0.00215
Au1 -0.00002 -0.00033 0.01048
Au2 -0.00027 0.00002 0.01059
Au3 -0.00015 0.00014 0.01474
Au4 0.00000 -0.00026 0.01484
Au5 -0.00005 0.00061 -0.00127
Au6 0.00004 0.00024 -0.00124
Au7 0.00031 0.00005 0.00060
Au8 -0.00014 0.00046 0.00006
Au9 -0.00028 -0.00015 -0.00178
Au10 -0.00019 -0.00027 -0.00160
Au11 -0.00035 0.00019 0.00012
Au12 -0.00031 0.00008 0.00030
Au13 0.00011 -0.00004 -0.00013
Au14 0.00004 0.00024 0.00002
Au15 0.00012 0.00003 0.00240
Au16 0.00036 -0.00029 0.00220
Au17 0.00008 -0.00002 -0.00057
Au18 0.00021 -0.00032 -0.00018
Au19 0.00009 -0.00037 -0.00027
Au20 -0.00034 -0.00021 -0.00023
Au21 -0.00002 0.00036 0.00103
Au22 0.00028 0.00024 0.00129
Au23 -0.00011 0.00013 -0.00164
Au24 0.00016 -0.00005 -0.00153

Yb1 moved by 0.00004 0.00011 -0.01500
Rb1 0.00012 -0.00121 0.00448
Rb2 0.00031 0.00075 0.00090
Rb3 0.00082 -0.00051 0.00536
Rb4 0.00019 0.00081 -0.00213
Rb5 -0.00019 -0.00029 -0.00041
Rb6 -0.00058 0.00035 -0.00646
Rb7 0.00013 -0.00013 -0.00748
Rb8 -0.00049 -0.00019 0.00037
Yb1 -0.00004 -0.00066 0.07624
Yb2 0.00008 0.00009 -0.01955
Yb3 -0.00014 0.00001 -0.00516
Yb4 0.00001 -0.00003 0.00524
Yb5 0.00010 -0.00009 -0.00071
Yb6 -0.00015 -0.00033 0.00138
Yb7 -0.00007 -0.00005 -0.00231
Yb8 0.00007 0.00023 0.00209
Au1 0.00003 -0.00017 -0.01039
Au2 -0.00024 0.00018 -0.01035
Au3 -0.00005 0.00035 -0.01468
Au4 0.00008 -0.00004 -0.01464
Au5 -0.00005 0.00061 -0.00156
Au6 0.00004 0.00025 -0.00149
Au7 0.00031 0.00005 0.00062
Au8 -0.00014 0.00046 0.00007
Au9 -0.00028 -0.00015 -0.00178
Au10 -0.00019 -0.00027 -0.00160
Au11 -0.00035 0.00019 0.00012
Au12 -0.00031 0.00008 0.00030
Au13 0.00011 -0.00004 -0.00013
Au14 0.00004 0.00024 0.00002
Au15 0.00012 0.00003 0.00240
Au16 0.00036 -0.00029 0.00219
Au17 0.00008 -0.00002 -0.00056
Au18 0.00021 -0.00032 -0.00016
Au19 0.00009 -0.00037 -0.00017
Au20 -0.00034 -0.00021 -0.00013
Au21 -0.00002 0.00036 0.00107
Au22 0.00028 0.00024 0.00133
Au23 -0.00011 0.00013 -0.00120
Au24 0.00016 -0.00005 -0.00109

Yb2 moved by 0.01500 0.00000 0.00002
Rb1 -0.00064 -0.00121 0.00424
Rb2 0.00032 0.00075 0.00094
Rb3 0.00082 -0.00051 0.00532
Rb4 0.00019 0.00081 -0.00212
Rb5 -0.00019 -0.00029 -0.00041
Rb6 -0.00058 0.00035 -0.00647
Rb7 0.00019 -0.00019 0.00010
Rb8 -0.00049 -0.00019 0.00039
Yb1 -0.00183 -0.00007 -0.00282
Yb2 -0.06304 -0.00005 0.00211
Yb3 -0.00015 0.00001 -0.00517
Yb4 0.00001 -0.00003 0.00524
Yb5 0.00010 -0.00009 -0.00071
Yb6 -0.00015 -0.00033 0.00139
Yb7 -0.00007 -0.00005 -0.00229
Yb8 0.00007 0.00023 0.00212
Au1 0.01135 -0.00046 0.00045
Au2 0.01105 0.00030 0.00051
Au3 0.00010 0.00024 -0.00006
Au4 0.00024 -0.00015 0.00001
Au5 0.02119 0.00097 -0.00176
Au6 0.02149 -0.00013 -0.00173
Au7 0.00031 0.00005 0.00060
Au8 -0.00014 0.00046 0.00006
Au9 -0.00028 -0.00015 -0.00178
Au10 -0.00019 -0.00027 -0.00160
Au11 -0.00036 0.00019 0.00013
Au12 -0.00031 0.00008 0.00031
Au13 0.00011 -0.00004 -0.00013
Au14 0.00004 0.00024 0.00002
Au15 0.00012 0.00003 0.00241
Au16 0.00037 -0.00029 0.00221
Au17 0.00008 -0.00002 -0.00057
Au18 0.00021 -0.00032 -0.00017
Au19 0.00009 -0.00037 -0.00022
Au20 -0.00034 -0.00021 -0.00019
Au21 -0.00002 0.00036 0.00104
Au22 0.00028 0.00024 0.00131
Au23 -0.00011 0.00013 -0.00142
Au24 0.00016 -0.00005 -0.00130

Yb2 moved by -0.01500 0.00000 -0.00002
Rb1 0.00088 -0.00121 0.00424
Rb2 0.00031 0.00075 0.00093
Rb3 0.00082 -0.00051 0.00534
Rb4 0.00019 0.00081 -0.00211
Rb5 -0.00019 -0.00029 -0.00041
Rb6 -0.00058 0.00035 -0.00648
Rb7 0.00005 -0.00019 0.00011
Rb8 -0.00049 -0.00019 0.00038
Yb1 0.00207 -0.00007 -0.00281
Yb2 0.06314 -0.00009 0.00225
Yb3 -0.00014 0.00001 -0.00517
Yb4 0.00001 -0.00003 0.00524
Yb5 0.00010 -0.00009 -0.00071
Yb6 -0.00015 -0.00033 0.00138
Yb7 -0.00007 -0.00005 -0.00229
Yb8 0.00007 0.00023 0.00212
Au1 -0.01134 -0.00046 0.00041
Au2 -0.01156 0.00030 0.00049
Au3 -0.00029 0.00024 -0.00007
Au4 -0.00015 -0.00015 0.00000
Au5 -0.02129 0.00099 -0.00182
Au6 -0.02140 -0.00012 -0.00176
Au7 0.00031 0.00005 0.00061
Au8 -0.00014 0.00046 0.00007
Au9 -0.00028 -0.00015 -0.00178
Au10 -0.00019 -0.00027 -0.00160
Au11 -0.00035 0.00019 0.00013
Au12 -0.00031 0.00008 0.00031
Au13 0.00011 -0.00004 -0.00012
Au14 0.00004 0.00024 0.00003
Au15 0.00012 0.00003 0.00242
Au16 0.00036 -0.00029 0.00221
Au17 0.00008 -0.00002 -0.00056
Au18 0.00021 -0.00032 -0.00016
Au19 0.00009 -0.00037 -0.00023
Au20 -0.00034 -0.00021 -0.00019
Au21 -0.00002 0.00036 0.00105
Au22 0.00028 0.00024 0.00131
Au23 -0.00011 0.00013 -0.00143
Au24 0.00016 -0.00005 -0.00132

Yb2 moved by -0.00750 0.01299 0.00009
Rb1 0.00050 -0.00187 0.00423
Rb2 0.00031 0.00075 0.00093
Rb3 0.00082 -0.00051 0.00534
Rb4 0.00019 0.00081 -0.00212
Rb5 -0.00019 -0.00029 -0.00042
Rb6 -0.00058 0.00035 -0.00647
Rb7 0.00008 -0.00013 0.00009
Rb8 -0.00049 -0.00019 0.00040
Yb1 0.00110 -0.00176 -0.00282
Yb2 0.03159 -0.05471 0.00181
Yb3 -0.00014 0.00001 -0.00517
Yb4 0.00001 -0.00003 0.00524
Yb5 0.00010 -0.00009 -0.00070
Yb6 -0.00015 -0.00033 0.00138
Yb7 -0.00007 -0.00005 -0.00229
Yb8 0.00007 0.00023 0.00212
Au1 -0.00549 0.00966 0.00049
Au2 -0.00608 0.00979 0.00057
Au3 -0.00020 0.00041 -0.00005
Au4 -0.00006 0.00002 0.00001
Au5 -0.01099 0.01882 -0.00167
Au6 -0.01035 0.01901 -0.00161
Au7 0.00031 0.00005 0.00061
Au8 -0.00014 0.00046 0.00007
Au9 -0.00028 -0.00015 -0.00178
Au10 -0.00019 -0.00027 -0.00160
Au11 -0.00035 0.00019 0.00012
Au12 -0.00031 0.00008 0.00031
Au13 0.00011 -0.00004 -0.00013
Au14 0.00004 0.00024 0.00002
Au15 0.00012 0.00003 0.00242
Au16 0.00036 -0.00029 0.00221
Au17 0.00008 -0.00002 -0.00058
Au18 0.00021 -0.00032 -0.00018
Au19 0.00009 -0.00037 -0.00023
Au20 -0.00034 -0.00021 -0.00019
Au21 -0.00002 0.00036 0.00104
Au22 0.00028 0.00024 0.00130
Au23 -0.00011 0.00013 -0.00142
Au24 0.00016 -0.00005 -0.00130

Yb2 moved by 0.00750 -0.01299 -0.00009
Rb1 -0.00026 -0.00055 0.00425
Rb2 0.00032 0.00074 0.00093
Rb3 0.00082 -0.00051 0.00535
Rb4 0.00019 0.00081 -0.00212
Rb5 -0.00019 -0.00029 -0.00041
Rb6 -0.00058 0.00035 -0.00647
Rb7 0.00015 -0.00025 0.00012
Rb8 -0.00049 -0.00019 0.00036
Yb1 -0.00085 0.00162 -0.00280
Yb2 -0.03149 0.05456 0.00255
Yb3 -0.00014 0.00001 -0.00517
Yb4 0.00001 -0.00003 0.00524
Yb5 0.00010 -0.00009 -0.00070
Yb6 -0.00015 -0.00033 0.00138
Yb7 -0.00007 -0.00005 -0.00229
Yb8 0.00007 0.00023 0.00212
Au1 0.00585 -0.00997 0.00038
Au2 0.00522 -0.00981 0.00044
Au3 0.00000 0.00007 -0.00007
Au4 0.00014 -0.00032 -0.00001
Au5 0.01025 -0.01795 -0.00191
Au6 0.01109 -0.01814 -0.00187
Au7 0.00031 0.00005 0.00061
Au8 -0.00014 0.00046 0.00007
Au9 -0.00028 -0.00015 -0.00178
Au10 -0.00019 -0.00027 -0.00160
Au11 -0.00036 0.00019 0.00012
Au12 -0.00031 0.00008 0.00030
Au13 0.00011 -0.00004 -0.00012
Au14 0.00004 0.00024 0.00003
Au15 0.00012 0.00003 0.00241
Au16 0.00036 -0.00029 0.00220
Au17 0.00008 -0.00002 -0.00055
Au18 0.00021 -0.00032 -0.00015
Au19 0.00009 -0.00037 -0.00022
Au20 -0.00034 -0.00021 -0.00019
Au21 -0.00002 0.00036 0.00107
Au22 0.00028 0.00024 0.00133
Au23 -0.00011 0.00013 -0.00144
Au24 0.00016 -0.00005 -0.00133

Yb2 moved by -0.00004 -0.00011 0.01500
Rb1 0.00011 -0.00129 0.01451
Rb2 0.00031 0.00075 0.00083
Rb3 0.00082 -0.00051 0.00538
Rb4 0.00019 0.00081 -0.00212
Rb5 -0.00019 -0.00029 -0.00039
Rb6 -0.00058 0.00035 -0.00646
Rb7 0.00012 -0.00019 -0.00009
Rb8 -0.00049 -0.00019 0.00037
Yb1 0.00010 -0.00023 0.01872
Yb2 0.00022 0.00056 -0.07999
Yb3 -0.00014 0.00001 -0.00519
Yb4 0.00001 -0.00003 0.00522
Yb5 0.00010 -0.00009 -0.00071
Yb6 -0.00015 -0.00033 0.00138
Yb7 -0.00007 -0.00005 -0.00230
Yb8 0.00007 0.00023 0.00213
Au1 -0.00002 -0.00035 0.01167
Au2 -0.00029 0.00001 0.01174
Au3 -0.00010 0.00024 0.00008
Au4 0.00004 -0.00015 0.00012
Au5 -0.00009 0.00051 0.01209
Au6 0.00000 0.00015 0.01221
Au7 0.00031 0.00005 0.00061
Au8 -0.00014 0.00046 0.00007
Au9 -0.00028 -0.00015 -0.00176
Au10 -0.00019 -0.00027 -0.00158
Au11 -0.00036 0.00019 0.00009
Au12 -0.00031 0.00008 0.00028
Au13 0.00011 -0.00004 -0.00011
Au14 0.00004 0.00024 0.00004
Au15 0.00012 0.00003 0.00240
Au16 0.00036 -0.00029 0.00219
Au17 0.00008 -0.00002 -0.00056
Au18 0.00021 -0.00032 -0.00016
Au19 0.00009 -0.00037 -0.00019
Au20 -0.00034 -0.00021 -0.00015
Au21 -0.00002 0.00036 0.00105
Au22 0.00028 0.00024 0.00131
Au23 -0.00011 0.00013 -0.00139
Au24 0.00016 -0.00005 -0.00127

Yb2 moved by 0.00004 0.00011 -0.01500
Rb1 0.00014 -0.00113 -0.00630
Rb2 0.00031 0.00075 0.00102
Rb3 0.00082 -0.00051 0.00533
Rb4 0.00019 0.00081 -0.00210
Rb5 -0.00019 -0.00029 -0.00045
Rb6 -0.00058 0.00035 -0.00645
Rb7 0.00012 -0.00019 0.00029
Rb8 -0.00049 -0.00019 0.00037
Yb1 0.00014 0.00009 -0.02377
Yb2 -0.00012 -0.00070 0.08341
Yb3 -0.00014 0.00001 -0.00516
Yb4 0.00001 -0.00003 0.00526
Yb5 0.00010 -0.00009 -0.00071
Yb6 -0.00015 -0.00033 0.00138
Yb7 -0.00007 -0.00005 -0.00228
Yb8 0.00007 0.00023 0.00210
Au1 0.00003 -0.00016 -0.01109
Au2 -0.00022 0.00019 -0.01102
Au3 -0.00010 0.00024 -0.00020
Au4 0.00004 -0.00015 -0.00010
Au5 -0.00001 0.00072 -0.01511
Au6 0.00009 0.00035 -0.01512
Au7 0.00031 0.00005 0.00062
Au8 -0.00014 0.00046 0.00007
Au9 -0.00028 -0.00015 -0.00179
Au10 -0.00019 -0.00027 -0.00161
Au11 -0.00035 0.00019 0.00013
Au12 -0.00031 0.00008 0.00031
Au13 0.00011 -0.00004 -0.00012
Au14 0.00004 0.00024 0.00003
Au15 0.00012 0.00003 0.00241
Au16 0.00036 -0.00029 0.00220
Au17 0.00008 -0.00002 -0.00056
Au18 0.00021 -0.00032 -0.00016
Au19 0.00009 -0.00037 -0.00025
Au20 -0.00034 -0.00021 -0.00021
Au21 -0.00002 0.00036 0.00107
Au22 0.00028 0.00024 0.00133
Au23 -0.00011 0.00013 -0.00147
Au24 0.00016 -0.00005 -0.00135

Yb3 moved by 0.01500 0.00000 0.00002
Rb1 0.00012 -0.00121 0.00421
Rb2 0.00031 0.00075 0.00093
Rb3 0.00094 -0.00051 0.00532
Rb4 -0.00055 0.00081 -0.00214
Rb5 -0.00019 -0.00029 -0.00042
Rb6 -0.00058 0.00035 -0.00648
Rb7 0.00012 -0.00019 0.00011
Rb8 -0.00049 -0.00019 0.00039
Yb1 0.00012 -0.00007 -0.00275
Yb2 0.00005 -0.00007 0.00191
Yb3 -0.06339 0.00004 -0.00553
Yb4 -0.00213 -0.00003 0.00530
Yb5 0.00010 -0.00009 -0.00071
Yb6 -0.00015 -0.00033 0.00138
Yb7 -0.00007 -0.00005 -0.00229
Yb8 0.00007 0.00023 0.00212
Au1 0.00001 -0.00025 0.00016
Au2 -0.00025 0.00010 0.00023
Au3 -0.00010 0.00024 -0.00008
Au4 0.00004 -0.00015 -0.00001
Au5 -0.00005 0.00061 -0.00141
Au6 0.00004 0.00025 -0.00136
Au7 0.01136 -0.00015 0.00037
Au8 0.01091 0.00066 -0.00017
Au9 0.02149 0.00022 -0.00136
Au10 0.02177 -0.00065 -0.00118
Au11 -0.00027 0.00019 0.00012
Au12 -0.00022 0.00008 0.00031
Au13 0.00011 -0.00004 -0.00012
Au14 0.00004 0.00024 0.00003
Au15 0.00012 0.00003 0.00242
Au16 0.00036 -0.00029 0.00221
Au17 0.00008 -0.00002 -0.00057
Au18 0.00021 -0.00032 -0.00017
Au19 0.00009 -0.00037 -0.00023
Au20 -0.00034 -0.00021 -0.00020
Au21 -0.00002 0.00036 0.00104
Au22 0.00028 0.00024 0.00131
Au23 -0.00011 0.00013 -0.00143
Au24 0.00016 -0.00005 -0.00132

Yb3 moved by -0.01500 0.00000 -0.00002
Rb1 0.00012 -0.00121 0.00422
Rb2 0.00031 0.00075 0.00093
Rb3 0.00069 -0.00051 0.00533
Rb4 0.00093 0.00081 -0.00213
Rb5 -0.00019 -0.00029 -0.00042
Rb6 -0.00058 0.00035 -0.00647
Rb7 0.00012 -0.00019 0.00009
Rb8 -0.00049 -0.00019 0.00039
Yb1 0.00012 -0.00007 -0.00275
Yb2 0.00005 -0.00007 0.00191
Yb3 0.06310 0.00000 -0.00541
Yb4 0.00215 -0.00003 0.00530
Yb5 0.00010 -0.00009 -0.00070
Yb6 -0.00015 -0.00033 0.00138
Yb7 -0.00007 -0.00005 -0.00229
Yb8 0.00007 0.00023 0.00212
Au1 0.00001 -0.00025 0.00017
Au2 -0.00025 0.00010 0.00024
Au3 -0.00010 0.00024 -0.00007
Au4 0.00004 -0.00015 0.00000
Au5 -0.00005 0.00061 -0.00141
Au6 0.00004 0.00025 -0.00136
Au7 -0.01074 -0.00014 0.00036
Au8 -0.01118 0.00066 -0.00018
Au9 -0.02205 0.00023 -0.00140
Au10 -0.02215 -0.00064 -0.00123
Au11 -0.00044 0.00019 0.00012
Au12 -0.00040 0.00008 0.00030
Au13 0.00011 -0.00004 -0.00013
Au14 0.00004 0.00024 0.00002
Au15 0.00012 0.00003 0.00242
Au16 0.00037 -0.00029 0.00221
Au17 0.00008 -0.00002 -0.00058
Au18 0.00021 -0.00032 -0.00018
Au19 0.00009 -0.00037 -0.00022
Au20 -0.00034 -0.00021 -0.00019
Au21 -0.00002 0.00036 0.00104
Au22 0.00028 0.00024 0.00130
Au23 -0.00011 0.00013 -0.00142
Au24 0.00016 -0.00005 -0.00131

Yb3 moved by -0.00750 0.01299 0.00009
Rb1 0.00012 -0.00121 0.00423
Rb2 0.00031 0.00075 0.00094
Rb3 0.00076 -0.00040 0.00535
Rb4 0.00056 0.00016 -0.00213
Rb5 -0.00019 -0.00029 -0.00041
Rb6 -0.00058 0.00035 -0.00646
Rb7 0.00012 -0.00019 0.00009
Rb8 -0.00049 -0.00019 0.00037
Yb1 0.00012 -0.00007 -0.00275
Yb2 0.00005 -0.00007 0.00191
Yb3 0.03148 -0.05476 -0.00587
Yb4 0.00108 -0.00188 0.00529
Yb5 0.00010 -0.00009 -0.00070
Yb6 -0.00015 -0.00033 0.00138
Yb7 -0.00007 -0.00005 -0.00229
Yb8 0.00007 0.00023 0.00212
Au1 0.00001 -0.00025 0.00017
Au2 -0.00025 0.00010 0.00025
Au3 -0.00010 0.00024 -0.00006
Au4 0.00004 -0.00015 0.00001
Au5 -0.00005 0.00061 -0.00141
Au6 0.00004 0.00025 -0.00136
Au7 -0.00505 0.00972 0.00043
Au8 -0.00583 0.00993 -0.00012
Au9 -0.01148 0.01851 -0.00126
Au10 -0.01084 0.01894 -0.00108
Au11 -0.00040 0.00026 0.00011
Au12 -0.00035 0.00016 0.00029
Au13 0.00011 -0.00004 -0.00013
Au14 0.00004 0.00024 0.00002
Au15 0.00012 0.00003 0.00241
Au16 0.00036 -0.00029 0.00220
Au17 0.00008 -0.00002 -0.00056
Au18 0.00021 -0.00032 -0.00016
Au19 0.00009 -0.00037 -0.00021
Au20 -0.00034 -0.00021 -0.00018
Au21 -0.00002 0.00036 0.00106
Au22 0.00028 0.00024 0.00132
Au23 -0.00011 0.00013 -0.00141
Au24 0.00016 -0.00005 -0.00130

Yb3 moved by 0.00750 -0.01299 -0.00009
Rb1 0.00012 -0.00121 0.00421
Rb2 0.00031 0.00075 0.00092
Rb3 0.00088 -0.00061 0.00533
Rb4 -0.00018 0.00145 -0.00213
Rb5 -0.00019 -0.00029 -0.00042
Rb6 -0.00058 0.00035 -0.00648
Rb7 0.00012 -0.00019 0.00011
Rb8 -0.00049 -0.00019 0.00039
Yb1 0.00012 -0.00007 -0.00275
Yb2 0.00005 -0.00007 0.00191
Yb3 -0.03177 0.05479 -0.00508
Yb4 -0.00106 0.00182 0.00532
Yb5 0.00010 -0.00009 -0.00070
Yb6 -0.00015 -0.00033 0.00138
Yb7 -0.00007 -0.00005 -0.00229
Yb8 0.00007 0.00023 0.00212
Au1 0.00001 -0.00025 0.00016
Au2 -0.00025 0.00010 0.00024
Au3 -0.00010 0.00024 -0.00008
Au4 0.00004 -0.00015 -0.00001
Au5 -0.00005 0.00061 -0.00141
Au6 0.00004 0.00025 -0.00135
Au7 0.00601 -0.00941 0.00029
Au8 0.00521 -0.00920 -0.00025
Au9 0.01028 -0.01919 -0.00153
Au10 0.01111 -0.01910 -0.00134
Au11 -0.00031 0.00011 0.00012
Au12 -0.00026 0.00000 0.00030
Au13 0.00011 -0.00004 -0.00013
Au14 0.00004 0.00024 0.00002
Au15 0.00012 0.00003 0.00242
Au16 0.00036 -0.00029 0.00221
Au17 0.00008 -0.00002 -0.00057
Au18 0.00021 -0.00032 -0.00018
Au19 0.00009 -0.00037 -0.00023
Au20 -0.00034 -0.00021 -0.00019
Au21 -0.00002 0.00036 0.00104
Au22 0.00028 0.00024 0.00131
Au23 -0.00011 0.00013 -0.00143
Au24 0.00016 -0.00005 -0.00132

Yb3 moved by -0.00004 -0.00011 0.01500
Rb1 0.00012 -0.00121 0.00420
Rb2 0.00031 0.00075 0.00095
Rb3 0.00082 -0.00050 0.00510
Rb4 0.00018 0.00073 0.00847
Rb5 -0.00019 -0.00029 -0.00052
Rb6 -0.00058 0.00035 -0.00647
Rb7 0.00012 -0.00019 0.00010
Rb8 -0.00049 -0.00019 0.00038
Yb1 0.00012 -0.00007 -0.00277
Yb2 0.00005 -0.00007 0.00190
Yb3 0.00003 0.00061 -0.08646
Yb4 -0.00001 -0.00020 0.02714
Yb5 0.00010 -0.00009 -0.00066
Yb6 -0.00015 -0.00033 0.00140
Yb7 -0.00007 -0.00005 -0.00229
Yb8 0.00007 0.00023 0.00212
Au1 0.00001 -0.00025 0.00017
Au2 -0.00025 0.00010 0.00025
Au3 -0.00010 0.00024 -0.00008
Au4 0.00004 -0.00015 -0.00001
Au5 -0.00005 0.00061 -0.00140
Au6 0.00004 0.00025 -0.00134
Au7 0.00028 -0.00002 0.01147
Au8 -0.00016 0.00038 0.01095
Au9 -0.00032 -0.00024 0.01199
Au10 -0.00023 -0.00036 0.01222
Au11 -0.00035 0.00019 0.00001
Au12 -0.00031 0.00008 0.00017
Au13 0.00011 -0.00004 -0.00013
Au14 0.00004 0.00024 0.00002
Au15 0.00012 0.00003 0.00242
Au16 0.00036 -0.00029 0.00221
Au17 0.00008 -0.00002 -0.00057
Au18 0.00021 -0.00032 -0.00017
Au19 0.00009 -0.00037 -0.00022
Au20 -0.00034 -0.00021 -0.00019
Au21 -0.00002 0.00036 0.00105
Au22 0.00028 0.00024 0.00131
Au23 -0.00011 0.00013 -0.00143
Au24 0.00016 -0.00005 -0.00132

Yb3 moved by 0.00004 0.00011 -0.01500
Rb1 0.00012 -0.00121 0.00424
Rb2 0.00031 0.00075 0.00092
Rb3 0.00082 -0.00051 0.00559
Rb4 0.00020 0.00089 -0.01250
Rb5 -0.00019 -0.00029 -0.00031
Rb6 -0.00058 0.00035 -0.00649
Rb7 0.00012 -0.00019 0.00011
Rb8 -0.00049 -0.00019 0.00037
Yb1 0.00012 -0.00007 -0.00274
Yb2 0.00005 -0.00007 0.00193
Yb3 -0.00032 -0.00059 0.07653
Yb4 0.00003 0.00014 -0.01715
Yb5 0.00010 -0.00009 -0.00075
Yb6 -0.00015 -0.00033 0.00136
Yb7 -0.00007 -0.00005 -0.00229
Yb8 0.00007 0.00023 0.00211
Au1 0.00001 -0.00025 0.00016
Au2 -0.00025 0.00010 0.00024
Au3 -0.00010 0.00024 -0.00007
Au4 0.00004 -0.00015 -0.00001
Au5 -0.00005 0.00061 -0.00144
Au6 0.00004 0.00025 -0.00138
Au7 0.00034 0.00013 -0.01050
Au8 -0.00011 0.00054 -0.01107
Au9 -0.00023 -0.00005 -0.01534
Au10 -0.00015 -0.00017 -0.01522
Au11 -0.00035 0.00019 0.00021
Au12 -0.00031 0.00008 0.00042
Au13 0.00011 -0.00004 -0.00011
Au14 0.00004 0.00024 0.00004
Au15 0.00012 0.00003 0.00243
Au16 0.00036 -0.00029 0.00222
Au17 0.00008 -0.00002 -0.00056
Au18 0.00021 -0.00032 -0.00016
Au19 0.00009 -0.00037 -0.00022
Au20 -0.00034 -0.00021 -0.00019
Au21 -0.00002 0.00036 0.00105
Au22 0.00028 0.00024 0.00131
Au23 -0.00011 0.00013 -0.00142
Au24 0.00016 -0.00005 -0.00131

Yb4 moved by 0.01500 0.00000 0.00002
Rb1 0.00012 -0.00121 0.00423
Rb2 0.00031 0.00075 0.00094
Rb3 0.00014 -0.00051 0.00535
Rb4 0.00030 0.00081 -0.00210
Rb5 -0.00019 -0.00029 -0.00041
Rb6 -0.00058 0.00035 -0.00648
Rb7 0.00012 -0.00019 0.00012
Rb8 -0.00049 -0.00019 0.00036
Yb1 0.00012 -0.00007 -0.00275
Yb2 0.00005 -0.00007 0.00191
Yb3 -0.00228 0.00001 -0.00523
Yb4 -0.06289 -0.00001 0.00547
Yb5 0.00010 -0.00009 -0.00070
Yb6 -0.00015 -0.00033 0.00138
Yb7 -0.00007 -0.00005 -0.00229
Yb8 0.00007 0.00023 0.00212
Au1 0.00001 -0.00025 0.00015
Au2 -0.00025 0.00010 0.00023
Au3 -0.00010 0.00024 -0.00009
Au4 0.00004 -0.00015 -0.00002
Au5 -0.00005 0.00061 -0.00142
Au6 0.00004 0.00025 -0.00137
Au7 0.01132 -0.00015 0.00088
Au8 0.01089 0.00066 0.00034
Au9 -0.00018 -0.00015 -0.00177
Au10 -0.00009 -0.00027 -0.00159
Au11 0.02127 0.00056 -0.00023
Au12 0.02145 -0.00030 -0.00006
Au13 0.00011 -0.00004 -0.00011
Au14 0.00004 0.00024 0.00004
Au15 0.00012 0.00003 0.00243
Au16 0.00037 -0.00029 0.00222
Au17 0.00008 -0.00002 -0.00056
Au18 0.00021 -0.00032 -0.00016
Au19 0.00009 -0.00037 -0.00022
Au20 -0.00034 -0.00021 -0.00019
Au21 -0.00002 0.00036 0.00106
Au22 0.00028 0.00024 0.00132
Au23 -0.00011 0.00013 -0.00144
Au24 0.00016 -0.00005 -0.00133

Yb4 moved by -0.01500 0.00000 -0.00002
Rb1 0.00012 -0.00121 0.00422
Rb2 0.00031 0.00075 0.00093
Rb3 0.00149 -0.00051 0.00537
Rb4 0.00008 0.00081 -0.00212
Rb5 -0.00019 -0.00029 -0.00042
Rb6 -0.00058 0.00035 -0.00646
Rb7 0.00012 -0.00019 0.00011
Rb8 -0.00049 -0.00019 0.00036
Yb1 0.00012 -0.00007 -0.00276
Yb2 0.00005 -0.00007 0.00191
Yb3 0.00199 0.00001 -0.00523
Yb4 0.06291 -0.00005 0.00561
Yb5 0.00010 -0.00009 -0.00070
Yb6 -0.00015 -0.00033 0.00138
Yb7 -0.00007 -0.00005 -0.00229
Yb8 0.00007 0.00023 0.00212
Au1 0.00001 -0.00025 0.00017
Au2 -0.00025 0.00010 0.00024
Au3 -0.00010 0.00024 -0.00007
Au4 0.00004 -0.00015 0.00000
Au5 -0.00005 0.00061 -0.00142
Au6 0.00004 0.00025 -0.00136
Au7 -0.01070 -0.00015 0.00084
Au8 -0.01116 0.00066 0.00030
Au9 -0.00037 -0.00015 -0.00176
Au10 -0.00029 -0.00027 -0.00158
Au11 -0.02198 0.00057 -0.00030
Au12 -0.02206 -0.00029 -0.00012
Au13 0.00011 -0.00004 -0.00013
Au14 0.00004 0.00024 0.00002
Au15 0.00012 0.00003 0.00241
Au16 0.00036 -0.00029 0.00220
Au17 0.00008 -0.00002 -0.00056
Au18 0.00021 -0.00032 -0.00016
Au19 0.00009 -0.00037 -0.00022
Au20 -0.00034 -0.00021 -0.00018
Au21 -0.00002 0.00036 0.00107
Au22 0.00028 0.00024 0.00133
Au23 -0.00011 0.00013 -0.00143
Au24 0.00016 -0.00005 -0.00132

Yb4 moved by -0.00750 0.01299 0.00009
Rb1 0.00012 -0.00121 0.00422
Rb2 0.00031 0.00075 0.00094
Rb3 0.00115 -0.00109 0.00534
Rb4 0.00014 0.00090 -0.00211
Rb5 -0.00019 -0.00029 -0.00041
Rb6 -0.00058 0.00035 -0.00648
Rb7 0.00012 -0.00019 0.00013
Rb8 -0.00049 -0.00019 0.00036
Yb1 0.00012 -0.00007 -0.00275
Yb2 0.00005 -0.00007 0.00191
Yb3 0.00092 -0.00184 -0.00525
Yb4 0.03146 -0.05451 0.00512
Yb5 0.00010 -0.00009 -0.00071
Yb6 -0.00015 -0.00033 0.00138
Yb7 -0.00007 -0.00005 -0.00229
Yb8 0.00007 0.00023 0.00212
Au1 0.00001 -0.00025 0.00016
Au2 -0.00025 0.00010 0.00023
Au3 -0.00010 0.00024 -0.00009
Au4 0.00004 -0.00015 -0.00002
Au5 -0.00005 0.00061 -0.00142
Au6 0.00004 0.00025 -0.00136
Au7 -0.00502 0.00970 0.00094
Au8 -0.00582 0.00989 0.00040
Au9 -0.00032 -0.00007 -0.00177
Au10 -0.00024 -0.00018 -0.00159
Au11 -0.01149 0.01875 -0.00013
Au12 -0.01086 0.01909 0.00007
Au13 0.00011 -0.00004 -0.00011
Au14 0.00004 0.00024 0.00004
Au15 0.00012 0.00003 0.00242
Au16 0.00036 -0.00029 0.00222
Au17 0.00008 -0.00002 -0.00055
Au18 0.00021 -0.00032 -0.00015
Au19 0.00009 -0.00037 -0.00023
Au20 -0.00034 -0.00021 -0.00020
Au21 -0.00002 0.00036 0.00106
Au22 0.00028 0.00024 0.00132
Au23 -0.00011 0.00013 -0.00144
Au24 0.00016 -0.00005 -0.00133

Yb4 moved by 0.00750 -0.01299 -0.00009
Rb1 0.00012 -0.00121 0.00422
Rb2 0.00031 0.00075 0.00093
Rb3 0.00048 0.00008 0.00536
Rb4 0.00025 0.00071 -0.00212
Rb5 -0.00019 -0.00029 -0.00042
Rb6 -0.00058 0.00035 -0.00646
Rb7 0.00012 -0.00019 0.00009
Rb8 -0.00049 -0.00019 0.00040
Yb1 0.00012 -0.00007 -0.00275
Yb2 0.00005 -0.00007 0.00191
Yb3 -0.00121 0.00186 -0.00522
Yb4 -0.03144 0.05444 0.00596
Yb5 0.00010 -0.00009 -0.00071
Yb6 -0.00015 -0.00033 0.00138
Yb7 -0.00007 -0.00005 -0.00229
Yb8 0.00007 0.00023 0.00212
Au1 0.00001 -0.00025 0.00017
Au2 -0.00025 0.00010 0.00024
Au3 -0.00010 0.00024 -0.00007
Au4 0.00004 -0.00015 0.00000
Au5 -0.00005 0.00061 -0.00141
Au6 0.00004 0.00025 -0.00136
Au7 0.00599 -0.00940 0.00080
Au8 0.00520 -0.00917 0.00025
Au9 -0.00023 -0.00023 -0.00176
Au10 -0.00014 -0.00035 -0.00158
Au11 0.01013 -0.01874 -0.00040
Au12 0.01089 -0.01855 -0.00022
Au13 0.00011 -0.00004 -0.00013
Au14 0.00004 0.00024 0.00002
Au15 0.00012 0.00003 0.00241
Au16 0.00036 -0.00029 0.00220
Au17 0.00008 -0.00002 -0.00058
Au18 0.00021 -0.00032 -0.00018
Au19 0.00009 -0.00037 -0.00023
Au20 -0.00034 -0.00021 -0.00019
Au21 -0.00002 0.00036 0.00103
Au22 0.00028 0.00024 0.00130
Au23 -0.00011 0.00013 -0.00142
Au24 0.00016 -0.00005 -0.00131

Yb4 moved by -0.00004 -0.00011 0.01500
Rb1 0.00012 -0.00121 0.00426
Rb2 0.00031 0.00075 0.00094
Rb3 0.00081 -0.00059 0.01542
Rb4 0.00019 0.00081 -0.00246
Rb5 -0.00019 -0.00029 -0.00038
Rb6 -0.00058 0.00035 -0.00659
Rb7 0.00012 -0.00019 0.00010
Rb8 -0.00049 -0.00019 0.00036
Yb1 0.00012 -0.00007 -0.00276
Yb2 0.00005 -0.00007 0.00189
Yb3 -0.00017 -0.00016 0.01721
Yb4 0.00018 0.00053 -0.07569
Yb5 0.00010 -0.00009 -0.00065
Yb6 -0.00015 -0.00033 0.00143
Yb7 -0.00007 -0.00005 -0.00229
Yb8 0.00007 0.00023 0.00212
Au1 0.00001 -0.00025 0.00017
Au2 -0.00025 0.00010 0.00024
Au3 -0.00010 0.00024 -0.00007
Au4 0.00004 -0.00015 0.00000
Au5 -0.00005 0.00061 -0.00142
Au6 0.00004 0.00025 -0.00137
Au7 0.00028 -0.00002 0.01155
Au8 -0.00017 0.00040 0.01103
Au9 -0.00028 -0.00015 -0.00177
Au10 -0.00019 -0.00027 -0.00162
Au11 -0.00039 0.00010 0.01360
Au12 -0.00035 -0.00001 0.01383
Au13 0.00011 -0.00004 -0.00015
Au14 0.00004 0.00024 0.00000
Au15 0.00012 0.00003 0.00240
Au16 0.00036 -0.00029 0.00219
Au17 0.00008 -0.00002 -0.00055
Au18 0.00021 -0.00032 -0.00015
Au19 0.00009 -0.00037 -0.00022
Au20 -0.00034 -0.00021 -0.00019
Au21 -0.00002 0.00036 0.00105
Au22 0.00028 0.00024 0.00132
Au23 -0.00011 0.00013 -0.00142
Au24 0.00016 -0.00005 -0.00131

Yb4 moved by 0.00004 0.00011 -0.01500
Rb1 0.00012 -0.00121 0.00419
Rb2 0.00031 0.00075 0.00092
Rb3 0.00083 -0.00042 -0.00493
Rb4 0.00019 0.00081 -0.00180
Rb5 -0.00019 -0.00029 -0.00047
Rb6 -0.00058 0.00035 -0.00635
Rb7 0.00012 -0.00019 0.00010
Rb8 -0.00049 -0.00019 0.00041
Yb1 0.00012 -0.00007 -0.00275
Yb2 0.00005 -0.00007 0.00193
Yb3 -0.00012 0.00018 -0.02707
Yb4 -0.00016 -0.00059 0.08574
Yb5 0.00010 -0.00009 -0.00076
Yb6 -0.00015 -0.00033 0.00134
Yb7 -0.00007 -0.00005 -0.00229
Yb8 0.00007 0.00023 0.00212
Au1 0.00001 -0.00025 0.00017
Au2 -0.00025 0.00010 0.00025
Au3 -0.00010 0.00024 -0.00007
Au4 0.00004 -0.00015 0.00000
Au5 -0.00005 0.00061 -0.00140
Au6 0.00004 0.00025 -0.00135
Au7 0.00033 0.00012 -0.01007
Au8 -0.00011 0.00053 -0.01063
Au9 -0.00028 -0.00015 -0.00175
Au10 -0.00019 -0.00027 -0.00154
Au11 -0.00031 0.00028 -0.01356
Au12 -0.00026 0.00016 -0.01342
Au13 0.00011 -0.00004 -0.00012
Au14 0.00004 0.00024 0.00003
Au15 0.00012 0.00003 0.00243
Au16 0.00036 -0.00029 0.00222
Au17 0.00008 -0.00002 -0.00059
Au18 0.00021 -0.00032 -0.00019
Au19 0.00009 -0.00037 -0.00023
Au20 -0.00034 -0.00021 -0.00020
Au21 -0.00002 0.00036 0.00104
Au22 0.00028 0.00024 0.00130
Au23 -0.00011 0.00013 -0.00143
Au24 0.00016 -0.00005 -0.00132

Yb5 moved by 0.01500 0.00000 0.00002
Rb1 0.00012 -0.00121 0.00423
Rb2 0.00031 0.00075 0.00094
Rb3 0.00082 -0.00051 0.00534
Rb4 0.00019 0.00081 -0.00212
Rb5 -0.00019 -0.00029 -0.00041
Rb6 -0.00128 0.00035 -0.00649
Rb7 0.00012 -0.00019 0.00012
Rb8 -0.00042 -0.00019 0.00036
Yb1 0.00012 -0.00007 -0.00275
Yb2 0.00005 -0.00007 0.00191
Yb3 -0.00014 0.00001 -0.00517
Yb4 0.00001 -0.00003 0.00524
Yb5 -0.06257 -0.00007 -0.00105
Yb6 -0.00204 -0.00033 0.00144
Yb7 -0.00007 -0.00005 -0.00229
Yb8 0.00007 0.00023 0.00212
Au1 0.00001 -0.00025 0.00017
Au2 -0.00025 0.00010 0.00025
Au3 -0.00010 0.00024 -0.00008
Au4 0.00004 -0.00015 -0.00001
Au5 -0.00005 0.00061 -0.00142
Au6 0.00004 0.00025 -0.00137
Au7 0.00031 0.00005 0.00062
Au8 -0.00014 0.00046 0.00008
Au9 -0.00028 -0.00015 -0.00177
Au10 -0.00019 -0.00027 -0.00159
Au11 -0.00035 0.00019 0.00012
Au12 -0.00031 0.00008 0.00031
Au13 0.01135 -0.00024 -0.00038
Au14 0.01129 0.00044 -0.00022
Au15 0.02135 0.00039 0.00282
Au16 0.02146 -0.00066 0.00261
Au17 0.00027 -0.00002 -0.00057
Au18 0.00040 -0.00032 -0.00017
Au19 0.00009 -0.00037 -0.00022
Au20 -0.00034 -0.00021 -0.00019
Au21 -0.00002 0.00036 0.00106
Au22 0.00028 0.00024 0.00132
Au23 -0.00011 0.00013 -0.00144
Au24 0.00016 -0.00005 -0.00132

Yb5 moved by -0.01500 0.00000 -0.00002
Rb1 0.00012 -0.00121 0.00421
Rb2 0.00031 0.00075 0.00092
Rb3 0.00082 -0.00051 0.00534
Rb4 0.00019 0.00081 -0.00214
Rb5 -0.00019 -0.00029 -0.00043
Rb6 0.00012 0.00035 -0.00650
Rb7 0.00012 -0.00019 0.00009
Rb8 -0.00056 -0.00019 0.00040
Yb1 0.00012 -0.00007 -0.00275
Yb2 0.00005 -0.00007 0.00191
Yb3 -0.00015 0.00001 -0.00517
Yb4 0.00001 -0.00003 0.00524
Yb5 0.06278 -0.00011 -0.00090
Yb6 0.00174 -0.00033 0.00144
Yb7 -0.00007 -0.00005 -0.00229
Yb8 0.00007 0.00023 0.00212
Au1 0.00001 -0.00025 0.00016
Au2 -0.00025 0.00010 0.00023
Au3 -0.00010 0.00024 -0.00007
Au4 0.00004 -0.00015 0.00000
Au5 -0.00005 0.00061 -0.00141
Au6 0.00004 0.00025 -0.00135
Au7 0.00031 0.00005 0.00061
Au8 -0.00014 0.00046 0.00007
Au9 -0.00028 -0.00015 -0.00177
Au10 -0.00019 -0.00027 -0.00159
Au11 -0.00036 0.00019 0.00013
Au12 -0.00031 0.00008 0.00031
Au13 -0.01113 -0.00024 -0.00040
Au14 -0.01121 0.00045 -0.00026
Au15 -0.02111 0.00040 0.00278
Au16 -0.02073 -0.00065 0.00256
Au17 -0.00011 -0.00002 -0.00059
Au18 0.00002 -0.00032 -0.00019
Au19 0.00009 -0.00037 -0.00024
Au20 -0.00034 -0.00021 -0.00020
Au21 -0.00002 0.00036 0.00103
Au22 0.00028 0.00024 0.00130
Au23 -0.00011 0.00013 -0.00143
Au24 0.00016 -0.00005 -0.00131

Yb5 moved by -0.00750 0.01299 0.00009
Rb1 0.00012 -0.00121 0.00421
Rb2 0.00031 0.00075 0.00091
Rb3 0.00082 -0.00050 0.00535
Rb4 0.00019 0.00081 -0.00214
Rb5 -0.00019 -0.00029 -0.00043
Rb6 -0.00023 -0.00025 -0.00648
Rb7 0.00012 -0.00019 0.00010
Rb8 -0.00053 -0.00013 0.00039
Yb1 0.00012 -0.00007 -0.00275
Yb2 0.00005 -0.00007 0.00191
Yb3 -0.00014 0.00001 -0.00517
Yb4 0.00001 -0.00003 0.00524
Yb5 0.03144 -0.05436 -0.00138
Yb6 0.00080 -0.00197 0.00142
Yb7 -0.00007 -0.00005 -0.00229
Yb8 0.00007 0.00023 0.00212
Au1 0.00001 -0.00025 0.00017
Au2 -0.00025 0.00010 0.00025
Au3 -0.00010 0.00024 -0.00006
Au4 0.00004 -0.00015 0.00000
Au5 -0.00005 0.00061 -0.00140
Au6 0.00004 0.00025 -0.00135
Au7 0.00031 0.00005 0.00061
Au8 -0.00014 0.00046 0.00007
Au9 -0.00028 -0.00015 -0.00176
Au10 -0.00019 -0.00027 -0.00158
Au11 -0.00036 0.00019 0.00011
Au12 -0.00031 0.00008 0.00029
Au13 -0.00533 0.00978 -0.00032
Au14 -0.00576 0.00990 -0.00018
Au15 -0.01082 0.01822 0.00292
Au16 -0.00987 0.01818 0.00271
Au17 -0.00002 0.00014 -0.00059
Au18 0.00011 -0.00015 -0.00019
Au19 0.00009 -0.00037 -0.00023
Au20 -0.00034 -0.00021 -0.00019
Au21 -0.00002 0.00036 0.00104
Au22 0.00028 0.00024 0.00131
Au23 -0.00011 0.00013 -0.00143
Au24 0.00016 -0.00005 -0.00132

Yb5 moved by 0.00750 -0.01299 -0.00009
Rb1 0.00012 -0.00121 0.00423
Rb2 0.00031 0.00075 0.00093
Rb3 0.00082 -0.00051 0.00535
Rb4 0.00019 0.00081 -0.00213
Rb5 -0.00019 -0.00029 -0.00042
Rb6 -0.00093 0.00095 -0.00647
Rb7 0.00012 -0.00019 0.00011
Rb8 -0.00046 -0.00025 0.00037
Yb1 0.00012 -0.00007 -0.00275
Yb2 0.00005 -0.00007 0.00191
Yb3 -0.00014 0.00001 -0.00517
Yb4 0.00001 -0.00003 0.00524
Yb5 -0.03123 0.05420 -0.00057
Yb6 -0.00110 0.00131 0.00145
Yb7 -0.00007 -0.00005 -0.00229
Yb8 0.00007 0.00023 0.00212
Au1 0.00001 -0.00025 0.00016
Au2 -0.00025 0.00010 0.00023
Au3 -0.00010 0.00024 -0.00008
Au4 0.00004 -0.00015 -0.00001
Au5 -0.00005 0.00061 -0.00142
Au6 0.00004 0.00025 -0.00137
Au7 0.00031 0.00005 0.00062
Au8 -0.00014 0.00046 0.00008
Au9 -0.00028 -0.00015 -0.00176
Au10 -0.00019 -0.00027 -0.00158
Au11 -0.00035 0.00019 0.00011
Au12 -0.00031 0.00008 0.00029
Au13 0.00590 -0.00965 -0.00044
Au14 0.00549 -0.00962 -0.00029
Au15 0.01041 -0.01852 0.00265
Au16 0.01123 -0.01840 0.00245
Au17 0.00017 -0.00019 -0.00056
Au18 0.00030 -0.00048 -0.00017
Au19 0.00009 -0.00037 -0.00023
Au20 -0.00034 -0.00021 -0.00019
Au21 -0.00002 0.00036 0.00106
Au22 0.00028 0.00024 0.00132
Au23 -0.00011 0.00013 -0.00144
Au24 0.00016 -0.00005 -0.00132

Yb5 moved by -0.00004 -0.00011 0.01500
Rb1 0.00012 -0.00121 0.00420
Rb2 0.00031 0.00075 0.00092
Rb3 0.00082 -0.00050 0.00526
Rb4 0.00019 0.00081 -0.00212
Rb5 -0.00019 -0.00029 -0.00042
Rb6 -0.00059 0.00027 0.00370
Rb7 0.00012 -0.00019 0.00010
Rb8 -0.00049 -0.00018 0.00022
Yb1 0.00012 -0.00007 -0.00275
Yb2 0.00005 -0.00007 0.00191
Yb3 -0.00014 0.00001 -0.00513
Yb4 0.00001 -0.00003 0.00530
Yb5 0.00026 0.00048 -0.08156
Yb6 -0.00017 -0.00049 0.02240
Yb7 -0.00007 -0.00005 -0.00227
Yb8 0.00007 0.00023 0.00210
Au1 0.00001 -0.00025 0.00017
Au2 -0.00025 0.00010 0.00025
Au3 -0.00010 0.00024 -0.00007
Au4 0.00004 -0.00015 0.00000
Au5 -0.00005 0.00061 -0.00140
Au6 0.00004 0.00025 -0.00135
Au7 0.00031 0.00005 0.00060
Au8 -0.00014 0.00046 0.00006
Au9 -0.00028 -0.00015 -0.00177
Au10 -0.00019 -0.00027 -0.00159
Au11 -0.00035 0.00019 0.00011
Au12 -0.00031 0.00008 0.00029
Au13 0.00009 -0.00011 0.01097
Au14 0.00002 0.00017 0.01113
Au15 0.00007 -0.00005 0.01607
Au16 0.00033 -0.00038 0.01584
Au17 0.00008 -0.00002 -0.00042
Au18 0.00021 -0.00032 -0.00001
Au19 0.00009 -0.00037 -0.00021
Au20 -0.00034 -0.00021 -0.00018
Au21 -0.00002 0.00036 0.00106
Au22 0.00028 0.00024 0.00132
Au23 -0.00011 0.00013 -0.00143
Au24 0.00016 -0.00005 -0.00131

Yb5 moved by 0.00004 0.00011 -0.01500
Rb1 0.00012 -0.00121 0.00422
Rb2 0.00031 0.00075 0.00093
Rb3 0.00082 -0.00051 0.00543
Rb4 0.00019 0.00081 -0.00211
Rb5 -0.00019 -0.00029 -0.00041
Rb6 -0.00057 0.00043 -0.01642
Rb7 0.00012 -0.00019 0.00010
Rb8 -0.00049 -0.00019 0.00054
Yb1 0.00012 -0.00007 -0.00275
Yb2 0.00005 -0.00007 0.00191
Yb3 -0.00014 0.00001 -0.00522
Yb4 0.00001 -0.00003 0.00519
Yb5 -0.00006 -0.00066 0.08055
Yb6 -0.00013 -0.00016 -0.02007
Yb7 -0.00007 -0.00005 -0.00230
Yb8 0.00007 0.00023 0.00213
Au1 0.00001 -0.00025 0.00016
Au2 -0.00025 0.00010 0.00023
Au3 -0.00010 0.00024 -0.00007
Au4 0.00004 -0.00015 -0.00001
Au5 -0.00005 0.00061 -0.00141
Au6 0.00004 0.00025 -0.00136
Au7 0.00031 0.00005 0.00063
Au8 -0.00014 0.00046 0.00008
Au9 -0.00028 -0.00015 -0.00179
Au10 -0.00019 -0.00027 -0.00161
Au11 -0.00035 0.00019 0.00014
Au12 -0.00031 0.00008 0.00032
Au13 0.00014 0.00003 -0.01147
Au14 0.00006 0.00031 -0.01134
Au15 0.00016 0.00012 -0.01104
Au16 0.00040 -0.00020 -0.01122
Au17 0.00008 -0.00002 -0.00075
Au18 0.00021 -0.00032 -0.00036
Au19 0.00009 -0.00037 -0.00023
Au20 -0.00034 -0.00021 -0.00020
Au21 -0.00002 0.00036 0.00104
Au22 0.00028 0.00024 0.00130
Au23 -0.00011 0.00013 -0.00141
Au24 0.00016 -0.00005 -0.00130

Yb6 moved by 0.01500 0.00000 0.00002
Rb1 0.00012 -0.00121 0.00423
Rb2 0.00031 0.00075 0.00094
Rb3 0.00082 -0.00051 0.00533
Rb4 0.00019 0.00081 -0.00213
Rb5 -0.00019 -0.00029 -0.00041
Rb6 -0.00044 0.00035 -0.00648
Rb7 0.00012 -0.00019 0.00010
Rb8 -0.00089 -0.00019 0.00039
Yb1 0.00012 -0.00007 -0.00276
Yb2 0.00005 -0.00007 0.00191
Yb3 -0.00015 0.00001 -0.00517
Yb4 0.00001 -0.00003 0.00524
Yb5 -0.00179 -0.00009 -0.00077
Yb6 -0.06416 -0.00031 0.00166
Yb7 -0.00007 -0.00005 -0.00229
Yb8 0.00007 0.00023 0.00212
Au1 0.00001 -0.00025 0.00017
Au2 -0.00025 0.00010 0.00025
Au3 -0.00010 0.00024 -0.00007
Au4 0.00004 -0.00015 0.00000
Au5 -0.00005 0.00061 -0.00142
Au6 0.00004 0.00025 -0.00137
Au7 0.00031 0.00005 0.00061
Au8 -0.00014 0.00046 0.00007
Au9 -0.00028 -0.00015 -0.00177
Au10 -0.00019 -0.00027 -0.00159
Au11 -0.00035 0.00019 0.00013
Au12 -0.00031 0.00008 0.00031
Au13 0.00998 -0.00023 0.00012
Au14 0.00991 0.00042 0.00027
Au15 0.00018 0.00003 0.00243
Au16 0.00043 -0.00029 0.00222
Au17 0.02323 0.00036 -0.00094
Au18 0.02334 -0.00070 -0.00056
Au19 0.00009 -0.00037 -0.00023
Au20 -0.00034 -0.00021 -0.00019
Au21 -0.00001 0.00036 0.00105
Au22 0.00028 0.00024 0.00131
Au23 -0.00011 0.00013 -0.00143
Au24 0.00016 -0.00005 -0.00132

Yb6 moved by -0.01500 0.00000 -0.00002
Rb1 0.00012 -0.00121 0.00421
Rb2 0.00031 0.00075 0.00092
Rb3 0.00082 -0.00051 0.00534
Rb4 0.00019 0.00081 -0.00213
Rb5 -0.00019 -0.00029 -0.00043
Rb6 -0.00072 0.00035 -0.00646
Rb7 0.00012 -0.00019 0.00010
Rb8 -0.00010 -0.00019 0.00041
Yb1 0.00012 -0.00007 -0.00275
Yb2 0.00005 -0.00007 0.00191
Yb3 -0.00014 0.00001 -0.00517
Yb4 0.00001 -0.00003 0.00524
Yb5 0.00199 -0.00009 -0.00076
Yb6 0.06386 -0.00035 0.00183
Yb7 -0.00007 -0.00005 -0.00229
Yb8 0.00007 0.00023 0.00212
Au1 0.00001 -0.00025 0.00016
Au2 -0.00025 0.00010 0.00023
Au3 -0.00010 0.00024 -0.00007
Au4 0.00004 -0.00015 0.00000
Au5 -0.00005 0.00061 -0.00141
Au6 0.00004 0.00025 -0.00135
Au7 0.00031 0.00005 0.00062
Au8 -0.00014 0.00046 0.00008
Au9 -0.00028 -0.00015 -0.00177
Au10 -0.00019 -0.00027 -0.00159
Au11 -0.00035 0.00019 0.00012
Au12 -0.00031 0.00008 0.00030
Au13 -0.00976 -0.00022 0.00009
Au14 -0.00983 0.00042 0.00024
Au15 0.00005 0.00003 0.00242
Au16 0.00030 -0.00029 0.00221
Au17 -0.02307 0.00038 -0.00101
Au18 -0.02293 -0.00070 -0.00061
Au19 0.00009 -0.00037 -0.00023
Au20 -0.00034 -0.00021 -0.00020
Au21 -0.00002 0.00036 0.00104
Au22 0.00028 0.00024 0.00130
Au23 -0.00011 0.00013 -0.00142
Au24 0.00016 -0.00005 -0.00131

Yb6 moved by -0.00750 0.01299 0.00009
Rb1 0.00012 -0.00121 0.00422
Rb2 0.00031 0.00075 0.00093
Rb3 0.00082 -0.00051 0.00536
Rb4 0.00019 0.00081 -0.00212
Rb5 -0.00019 -0.00029 -0.00042
Rb6 -0.00065 0.00047 -0.00645
Rb7 0.00012 -0.00019 0.00010
Rb8 -0.00030 -0.00052 0.00037
Yb1 0.00012 -0.00007 -0.00276
Yb2 0.00005 -0.00007 0.00191
Yb3 -0.00014 0.00001 -0.00517
Yb4 0.00001 -0.00003 0.00524
Yb5 0.00105 -0.00173 -0.00078
Yb6 0.03185 -0.05577 0.00134
Yb7 -0.00007 -0.00005 -0.00229
Yb8 0.00007 0.00023 0.00212
Au1 0.00001 -0.00025 0.00017
Au2 -0.00025 0.00010 0.00024
Au3 -0.00010 0.00024 -0.00007
Au4 0.00004 -0.00015 -0.00001
Au5 -0.00005 0.00061 -0.00141
Au6 0.00004 0.00025 -0.00136
Au7 0.00031 0.00005 0.00061
Au8 -0.00014 0.00046 0.00007
Au9 -0.00028 -0.00015 -0.00178
Au10 -0.00019 -0.00027 -0.00160
Au11 -0.00035 0.00019 0.00011
Au12 -0.00031 0.00008 0.00030
Au13 -0.00467 0.00862 0.00018
Au14 -0.00505 0.00867 0.00033
Au15 0.00008 0.00009 0.00241
Au16 0.00033 -0.00023 0.00220
Au17 -0.01183 0.01984 -0.00082
Au18 -0.01102 0.01991 -0.00041
Au19 0.00009 -0.00037 -0.00022
Au20 -0.00034 -0.00021 -0.00018
Au21 -0.00002 0.00037 0.00106
Au22 0.00028 0.00024 0.00133
Au23 -0.00011 0.00013 -0.00143
Au24 0.00016 -0.00005 -0.00132

Yb6 moved by 0.00750 -0.01299 -0.00009
Rb1 0.00012 -0.00121 0.00420
Rb2 0.00031 0.00075 0.00092
Rb3 0.00082 -0.00051 0.00535
Rb4 0.00019 0.00081 -0.00212
Rb5 -0.00019 -0.00029 -0.00042
Rb6 -0.00051 0.00023 -0.00646
Rb7 0.00012 -0.00019 0.00010
Rb8 -0.00069 0.00015 0.00040
Yb1 0.00012 -0.00007 -0.00275
Yb2 0.00005 -0.00007 0.00191
Yb3 -0.00014 0.00001 -0.00517
Yb4 0.00001 -0.00003 0.00524
Yb5 -0.00085 0.00155 -0.00075
Yb6 -0.03215 0.05510 0.00216
Yb7 -0.00007 -0.00005 -0.00229
Yb8 0.00007 0.00023 0.00212
Au1 0.00001 -0.00025 0.00018
Au2 -0.00025 0.00010 0.00025
Au3 -0.00010 0.00024 -0.00007
Au4 0.00004 -0.00015 0.00000
Au5 -0.00005 0.00061 -0.00140
Au6 0.00004 0.00025 -0.00135
Au7 0.00031 0.00005 0.00062
Au8 -0.00014 0.00046 0.00007
Au9 -0.00028 -0.00015 -0.00177
Au10 -0.00019 -0.00027 -0.00159
Au11 -0.00035 0.00019 0.00012
Au12 -0.00031 0.00008 0.00030
Au13 0.00521 -0.00852 0.00004
Au14 0.00481 -0.00838 0.00018
Au15 0.00015 -0.00002 0.00241
Au16 0.00040 -0.00034 0.00220
Au17 0.01132 -0.02027 -0.00111
Au18 0.01211 -0.02015 -0.00072
Au19 0.00009 -0.00037 -0.00022
Au20 -0.00034 -0.00021 -0.00019
Au21 -0.00002 0.00036 0.00105
Au22 0.00028 0.00023 0.00131
Au23 -0.00011 0.00013 -0.00143
Au24 0.00016 -0.00005 -0.00131

Yb6 moved by -0.00004 -0.00011 0.01500
Rb1 0.00012 -0.00121 0.00422
Rb2 0.00031 0.00075 0.00091
Rb3 0.00082 -0.00051 0.00539
Rb4 0.00019 0.00081 -0.00215
Rb5 -0.00019 -0.00029 -0.00043
Rb6 -0.00058 0.00035 -0.00665
Rb7 0.00012 -0.00019 0.00012
Rb8 -0.00050 -0.00024 0.00796
Yb1 0.00012 -0.00007 -0.00275
Yb2 0.00005 -0.00007 0.00191
Yb3 -0.00014 0.00001 -0.00516
Yb4 0.00001 -0.00003 0.00528
Yb5 0.00008 -0.00026 0.02075
Yb6 0.00000 0.00022 -0.07774
Yb7 -0.00007 -0.00005 -0.00226
Yb8 0.00007 0.00023 0.00214
Au1 0.00001 -0.00025 0.00016
Au2 -0.00025 0.00010 0.00023
Au3 -0.00010 0.00024 -0.00008
Au4 0.00004 -0.00015 -0.00001
Au5 -0.00005 0.00061 -0.00141
Au6 0.00004 0.00025 -0.00135
Au7 0.00031 0.00005 0.00062
Au8 -0.00014 0.00046 0.00007
Au9 -0.00028 -0.00015 -0.00177
Au10 -0.00019 -0.00027 -0.00159
Au11 -0.00035 0.00019 0.00011
Au12 -0.00031 0.00008 0.00029
Au13 0.00010 -0.00010 0.01051
Au14 0.00002 0.00018 0.01064
Au15 0.00012 0.00003 0.00251
Au16 0.00036 -0.00029 0.00231
Au17 0.00004 -0.00012 0.01405
Au18 0.00016 -0.00042 0.01444
Au19 0.00009 -0.00037 -0.00027
Au20 -0.00034 -0.00021 -0.00023
Au21 -0.00002 0.00036 0.00084
Au22 0.00028 0.00024 0.00110
Au23 -0.00011 0.00013 -0.00145
Au24 0.00016 -0.00005 -0.00134

Yb6 moved by 0.00004 0.00011 -0.01500
Rb1 0.00012 -0.00121 0.00421
Rb2 0.00031 0.00075 0.00093
Rb3 0.00082 -0.00050 0.00531
Rb4 0.00019 0.00081 -0.00211
Rb5 -0.00019 -0.00029 -0.00042
Rb6 -0.00058 0.00035 -0.00629
Rb7 0.00012 -0.00019 0.00011
Rb8 -0.00048 -0.00013 -0.00734
Yb1 0.00012 -0.00007 -0.00275
Yb2 0.00005 -0.00007 0.00191
Yb3 -0.00014 0.00001 -0.00519
Yb4 0.00001 -0.00003 0.00520
Yb5 0.00012 0.00008 -0.02172
Yb6 -0.00030 -0.00088 0.08005
Yb7 -0.00007 -0.00005 -0.00232
Yb8 0.00007 0.00023 0.00209
Au1 0.00001 -0.00025 0.00017
Au2 -0.00025 0.00010 0.00024
Au3 -0.00010 0.00024 -0.00008
Au4 0.00004 -0.00015 -0.00001
Au5 -0.00005 0.00061 -0.00141
Au6 0.00004 0.00025 -0.00136
Au7 0.00031 0.00005 0.00063
Au8 -0.00014 0.00046 0.00009
Au9 -0.00028 -0.00015 -0.00177
Au10 -0.00019 -0.00027 -0.00159
Au11 -0.00035 0.00019 0.00014
Au12 -0.00031 0.00008 0.00032
Au13 0.00012 0.00002 -0.01051
Au14 0.00006 0.00030 -0.01034
Au15 0.00012 0.00003 0.00235
Au16 0.00036 -0.00029 0.00213
Au17 0.00012 0.00008 -0.01540
Au18 0.00026 -0.00022 -0.01499
Au19 0.00009 -0.00037 -0.00019
Au20 -0.00034 -0.00021 -0.00015
Au21 -0.00002 0.00036 0.00126
Au22 0.00028 0.00023 0.00152
Au23 -0.00011 0.00013 -0.00142
Au24 0.00016 -0.00005 -0.00131

Yb7 moved by 0.01500 0.00000 0.00002
Rb1 0.00012 -0.00121 0.00423
Rb2 0.00031 0.00075 0.00094
Rb3 0.00082 -0.00051 0.00535
Rb4 0.00019 0.00081 -0.00210
Rb5 -0.00019 -0.00029 -0.00040
Rb6 -0.00058 0.00035 -0.00646
Rb7 0.00020 -0.00019 0.00009
Rb8 -0.00091 -0.00019 0.00035
Yb1 0.00012 -0.00007 -0.00275
Yb2 0.00005 -0.00007 0.00191
Yb3 -0.00014 0.00001 -0.00517
Yb4 0.00001 -0.00003 0.00524
Yb5 0.00010 -0.00009 -0.00071
Yb6 -0.00015 -0.00033 0.00138
Yb7 -0.06365 -0.00002 -0.00271
Yb8 -0.00157 0.00023 0.00217
Au1 0.00000 -0.00025 0.00017
Au2 -0.00026 0.00010 0.00025
Au3 -0.00010 0.00024 -0.00007
Au4 0.00004 -0.00015 0.00000
Au5 -0.00005 0.00061 -0.00142
Au6 0.00004 0.00025 -0.00136
Au7 0.00031 0.00005 0.00061
Au8 -0.00014 0.00046 0.00006
Au9 -0.00028 -0.00015 -0.00178
Au10 -0.00019 -0.00027 -0.00160
Au11 -0.00035 0.00019 0.00012
Au12 -0.00031 0.00008 0.00030
Au13 0.00011 -0.00004 -0.00012
Au14 0.00004 0.00024 0.00003
Au15 0.00012 0.00003 0.00241
Au16 0.00036 -0.00029 0.00220
Au17 0.00008 -0.00002 -0.00055
Au18 0.00021 -0.00032 -0.00016
Au19 0.01016 -0.00056 -0.00045
Au20 0.00968 -0.00003 -0.00040
Au21 0.02251 0.00073 0.00148
Au22 0.02285 -0.00015 0.00175
Au23 0.00007 0.00013 -0.00142
Au24 0.00033 -0.00005 -0.00130

Yb7 moved by -0.01500 0.00000 -0.00002
Rb1 0.00012 -0.00121 0.00423
Rb2 0.00031 0.00075 0.00094
Rb3 0.00082 -0.00051 0.00534
Rb4 0.00019 0.00081 -0.00211
Rb5 -0.00019 -0.00029 -0.00041
Rb6 -0.00058 0.00035 -0.00648
Rb7 0.00004 -0.00019 0.00009
Rb8 -0.00008 -0.00019 0.00037
Yb1 0.00012 -0.00007 -0.00275
Yb2 0.00005 -0.00007 0.00191
Yb3 -0.00014 0.00001 -0.00517
Yb4 0.00001 -0.00003 0.00524
Yb5 0.00010 -0.00009 -0.00071
Yb6 -0.00015 -0.00033 0.00138
Yb7 0.06351 -0.00006 -0.00254
Yb8 0.00170 0.00023 0.00217
Au1 0.00001 -0.00025 0.00016
Au2 -0.00025 0.00010 0.00024
Au3 -0.00010 0.00024 -0.00007
Au4 0.00004 -0.00015 0.00000
Au5 -0.00005 0.00061 -0.00142
Au6 0.00004 0.00025 -0.00136
Au7 0.00031 0.00005 0.00061
Au8 -0.00014 0.00046 0.00007
Au9 -0.00028 -0.00015 -0.00177
Au10 -0.00019 -0.00027 -0.00159
Au11 -0.00036 0.00019 0.00012
Au12 -0.00031 0.00008 0.00030
Au13 0.00011 -0.00004 -0.00012
Au14 0.00004 0.00024 0.00003
Au15 0.00012 0.00003 0.00242
Au16 0.00036 -0.00029 0.00221
Au17 0.00008 -0.00002 -0.00057
Au18 0.00021 -0.00032 -0.00017
Au19 -0.00998 -0.00055 -0.00048
Au20 -0.01036 -0.00002 -0.00044
Au21 -0.02255 0.00074 0.00142
Au22 -0.02229 -0.00013 0.00167
Au23 -0.00028 0.00013 -0.00142
Au24 -0.00002 -0.00005 -0.00131

Yb7 moved by -0.00750 0.01299 0.00009
Rb1 0.00012 -0.00121 0.00420
Rb2 0.00031 0.00075 0.00092
Rb3 0.00082 -0.00051 0.00534
Rb4 0.00019 0.00081 -0.00212
Rb5 -0.00019 -0.00029 -0.00043
Rb6 -0.00058 0.00035 -0.00647
Rb7 0.00008 -0.00012 0.00010
Rb8 -0.00029 -0.00054 0.00038
Yb1 0.00012 -0.00007 -0.00275
Yb2 0.00005 -0.00007 0.00191
Yb3 -0.00014 0.00001 -0.00517
Yb4 0.00001 -0.00003 0.00524
Yb5 0.00010 -0.00009 -0.00071
Yb6 -0.00015 -0.00033 0.00138
Yb7 0.03172 -0.05511 -0.00303
Yb8 0.00088 -0.00119 0.00216
Au1 0.00001 -0.00026 0.00016
Au2 -0.00025 0.00010 0.00023
Au3 -0.00010 0.00025 -0.00008
Au4 0.00004 -0.00015 -0.00001
Au5 -0.00005 0.00061 -0.00141
Au6 0.00004 0.00025 -0.00135
Au7 0.00031 0.00005 0.00062
Au8 -0.00014 0.00046 0.00007
Au9 -0.00028 -0.00015 -0.00178
Au10 -0.00019 -0.00027 -0.00160
Au11 -0.00035 0.00019 0.00013
Au12 -0.00031 0.00008 0.00031
Au13 0.00011 -0.00004 -0.00012
Au14 0.00004 0.00024 0.00003
Au15 0.00012 0.00003 0.00241
Au16 0.00036 -0.00029 0.00221
Au17 0.00008 -0.00002 -0.00057
Au18 0.00021 -0.00031 -0.00018
Au19 -0.00478 0.00844 -0.00040
Au20 -0.00551 0.00839 -0.00038
Au21 -0.01161 0.01967 0.00157
Au22 -0.01068 0.01998 0.00183
Au23 -0.00019 0.00028 -0.00143
Au24 0.00007 0.00010 -0.00131

Yb7 moved by 0.00750 -0.01299 -0.00009
Rb1 0.00012 -0.00121 0.00420
Rb2 0.00031 0.00075 0.00092
Rb3 0.00082 -0.00051 0.00534
Rb4 0.00019 0.00081 -0.00212
Rb5 -0.00019 -0.00029 -0.00042
Rb6 -0.00058 0.00035 -0.00646
Rb7 0.00016 -0.00026 0.00009
Rb8 -0.00070 0.00017 0.00039
Yb1 0.00012 -0.00007 -0.00275
Yb2 0.00005 -0.00007 0.00191
Yb3 -0.00014 0.00001 -0.00517
Yb4 0.00001 -0.00003 0.00524
Yb5 0.00010 -0.00009 -0.00071
Yb6 -0.00015 -0.00033 0.00138
Yb7 -0.03186 0.05502 -0.00222
Yb8 -0.00075 0.00164 0.00218
Au1 0.00000 -0.00025 0.00017
Au2 -0.00025 0.00010 0.00024
Au3 -0.00010 0.00024 -0.00007
Au4 0.00004 -0.00015 0.00000
Au5 -0.00005 0.00061 -0.00140
Au6 0.00004 0.00025 -0.00134
Au7 0.00031 0.00005 0.00061
Au8 -0.00014 0.00046 0.00007
Au9 -0.00028 -0.00015 -0.00178
Au10 -0.00019 -0.00027 -0.00160
Au11 -0.00035 0.00019 0.00012
Au12 -0.00031 0.00008 0.00030
Au13 0.00011 -0.00004 -0.00014
Au14 0.00004 0.00024 0.00001
Au15 0.00012 0.00003 0.00241
Au16 0.00036 -0.00029 0.00220
Au17 0.00008 -0.00002 -0.00058
Au18 0.00021 -0.00032 -0.00018
Au19 0.00529 -0.00899 -0.00053
Au20 0.00451 -0.00898 -0.00050
Au21 0.01092 -0.01933 0.00129
Au22 0.01190 -0.01914 0.00156
Au23 -0.00002 -0.00002 -0.00142
Au24 0.00024 -0.00020 -0.00131

Yb7 moved by -0.00004 -0.00011 0.01500
Rb1 0.00012 -0.00121 0.00424
Rb2 0.00031 0.00075 0.00094
Rb3 0.00082 -0.00051 0.00533
Rb4 0.00019 0.00081 -0.00211
Rb5 -0.00019 -0.00029 -0.00041
Rb6 -0.00058 0.00035 -0.00648
Rb7 0.00012 -0.00019 0.00018
Rb8 -0.00050 -0.00024 0.00796
Yb1 0.00012 -0.00007 -0.00273
Yb2 0.00005 -0.00007 0.00190
Yb3 -0.00014 0.00001 -0.00518
Yb4 0.00001 -0.00003 0.00524
Yb5 0.00010 -0.00009 -0.00069
Yb6 -0.00015 -0.00033 0.00141
Yb7 0.00008 0.00050 -0.08042
Yb8 0.00005 0.00008 0.02171
Au1 0.00001 -0.00025 0.00016
Au2 -0.00025 0.00010 0.00023
Au3 -0.00010 0.00024 -0.00007
Au4 0.00004 -0.00015 -0.00001
Au5 -0.00005 0.00061 -0.00145
Au6 0.00004 0.00025 -0.00140
Au7 0.00031 0.00005 0.00061
Au8 -0.00014 0.00046 0.00007
Au9 -0.00028 -0.00015 -0.00177
Au10 -0.00019 -0.00027 -0.00159
Au11 -0.00035 0.00019 0.00011
Au12 -0.00031 0.00008 0.00030
Au13 0.00011 -0.00004 -0.00014
Au14 0.00004 0.00024 0.00001
Au15 0.00012 0.00003 0.00242
Au16 0.00036 -0.00029 0.00222
Au17 0.00008 -0.00002 -0.00077
Au18 0.00021 -0.00032 -0.00037
Au19 0.00007 -0.00044 0.01056
Au20 -0.00036 -0.00028 0.01056
Au21 -0.00006 0.00027 0.01562
Au22 0.00024 0.00014 0.01588
Au23 -0.00011 0.00013 -0.00107
Au24 0.00016 -0.00005 -0.00097

Yb7 moved by 0.00004 0.00011 -0.01500
Rb1 0.00012 -0.00121 0.00421
Rb2 0.00031 0.00075 0.00091
Rb3 0.00082 -0.00051 0.00536
Rb4 0.00019 0.00081 -0.00214
Rb5 -0.00019 -0.00029 -0.00043
Rb6 -0.00058 0.00035 -0.00645
Rb7 0.00012 -0.00019 -0.00001
Rb8 -0.00049 -0.00013 -0.00702
Yb1 0.00012 -0.00007 -0.00277
Yb2 0.00005 -0.00007 0.00192
Yb3 -0.00014 0.00001 -0.00517
Yb4 0.00001 -0.00003 0.00524
Yb5 0.00010 -0.00009 -0.00072
Yb6 -0.00015 -0.00033 0.00135
Yb7 -0.00022 -0.00060 0.07629
Yb8 0.00009 0.00038 -0.01788
Au1 0.00001 -0.00025 0.00015
Au2 -0.00025 0.00010 0.00023
Au3 -0.00010 0.00024 -0.00005
Au4 0.00004 -0.00015 0.00002
Au5 -0.00005 0.00061 -0.00139
Au6 0.00004 0.00025 -0.00134
Au7 0.00031 0.00005 0.00063
Au8 -0.00014 0.00046 0.00008
Au9 -0.00028 -0.00015 -0.00176
Au10 -0.00019 -0.00027 -0.00158
Au11 -0.00035 0.00019 0.00011
Au12 -0.00031 0.00008 0.00030
Au13 0.00011 -0.00004 -0.00009
Au14 0.00004 0.00024 0.00006
Au15 0.00012 0.00003 0.00241
Au16 0.00036 -0.00029 0.00221
Au17 0.00008 -0.00002 -0.00039
Au18 0.00021 -0.00032 0.00001
Au19 0.00012 -0.00030 -0.01127
Au20 -0.00032 -0.00013 -0.01120
Au21 0.00003 0.00046 -0.01330
Au22 0.00032 0.00033 -0.01303
Au23 -0.00011 0.00014 -0.00182
Au24 0.00016 -0.00005 -0.00170

Yb8 moved by 0.01500 0.00000 0.00002
Rb1 0.00012 -0.00121 0.00422
Rb2 0.00031 0.00075 0.00094
Rb3 0.00082 -0.00051 0.00532
Rb4 0.00019 0.00081 -0.00210
Rb5 -0.00019 -0.00029 -0.00041
Rb6 -0.00058 0.00035 -0.00648
Rb7 -0.00030 -0.00019 0.00012
Rb8 -0.00042 -0.00019 0.00038
Yb1 0.00012 -0.00007 -0.00275
Yb2 0.00006 -0.00007 0.00191
Yb3 -0.00014 0.00001 -0.00517
Yb4 0.00001 -0.00003 0.00524
Yb5 0.00010 -0.00009 -0.00070
Yb6 -0.00015 -0.00033 0.00138
Yb7 -0.00171 -0.00005 -0.00234
Yb8 -0.06349 0.00024 0.00239
Au1 0.00000 -0.00025 0.00017
Au2 -0.00026 0.00010 0.00024
Au3 -0.00010 0.00024 -0.00008
Au4 0.00005 -0.00015 -0.00001
Au5 -0.00005 0.00061 -0.00142
Au6 0.00004 0.00025 -0.00136
Au7 0.00031 0.00005 0.00061
Au8 -0.00014 0.00046 0.00007
Au9 -0.00028 -0.00015 -0.00178
Au10 -0.00019 -0.00027 -0.00160
Au11 -0.00036 0.00019 0.00013
Au12 -0.00031 0.00008 0.00032
Au13 0.00011 -0.00004 -0.00012
Au14 0.00004 0.00024 0.00003
Au15 0.00012 0.00003 0.00242
Au16 0.00036 -0.00029 0.00222
Au17 0.00008 -0.00002 -0.00056
Au18 0.00021 -0.00032 -0.00016
Au19 0.01011 -0.00056 0.00003
Au20 0.00972 -0.00003 0.00006
Au21 0.00016 0.00036 0.00105
Au22 0.00046 0.00024 0.00132
Au23 0.02246 0.00051 -0.00179
Au24 0.02268 -0.00043 -0.00169

Yb8 moved by -0.01500 0.00000 -0.00002
Rb1 0.00012 -0.00121 0.00420
Rb2 0.00031 0.00075 0.00092
Rb3 0.00082 -0.00051 0.00534
Rb4 0.00019 0.00081 -0.00211
Rb5 -0.00019 -0.00029 -0.00042
Rb6 -0.00058 0.00035 -0.00647
Rb7 0.00053 -0.00019 0.00013
Rb8 -0.00057 -0.00019 0.00038
Yb1 0.00012 -0.00007 -0.00275
Yb2 0.00005 -0.00007 0.00191
Yb3 -0.00014 0.00001 -0.00517
Yb4 0.00001 -0.00003 0.00524
Yb5 0.00010 -0.00009 -0.00071
Yb6 -0.00015 -0.00033 0.00138
Yb7 0.00156 -0.00005 -0.00234
Yb8 0.06362 0.00021 0.00252
Au1 0.00001 -0.00025 0.00016
Au2 -0.00025 0.00010 0.00023
Au3 -0.00010 0.00024 -0.00008
Au4 0.00004 -0.00015 -0.00002
Au5 -0.00005 0.00061 -0.00140
Au6 0.00004 0.00025 -0.00135
Au7 0.00031 0.00005 0.00062
Au8 -0.00014 0.00046 0.00008
Au9 -0.00028 -0.00015 -0.00178
Au10 -0.00019 -0.00027 -0.00160
Au11 -0.00035 0.00019 0.00012
Au12 -0.00031 0.00008 0.00030
Au13 0.00011 -0.00004 -0.00012
Au14 0.00004 0.00024 0.00003
Au15 0.00012 0.00003 0.00241
Au16 0.00036 -0.00029 0.00220
Au17 0.00008 -0.00002 -0.00056
Au18 0.00021 -0.00032 -0.00016
Au19 -0.00993 -0.00055 0.00001
Au20 -0.01039 -0.00002 0.00005
Au21 -0.00019 0.00036 0.00105
Au22 0.00010 0.00024 0.00132
Au23 -0.02268 0.00052 -0.00186
Au24 -0.02237 -0.00042 -0.00174

Yb8 moved by -0.00750 0.01299 0.00009
Rb1 0.00012 -0.00121 0.00421
Rb2 0.00031 0.00075 0.00093
Rb3 0.00082 -0.00051 0.00533
Rb4 0.00019 0.00081 -0.00210
Rb5 -0.00019 -0.00029 -0.00041
Rb6 -0.00058 0.00035 -0.00647
Rb7 0.00032 -0.00055 0.00010
Rb8 -0.00053 -0.00012 0.00040
Yb1 0.00012 -0.00007 -0.00275
Yb2 0.00005 -0.00007 0.00191
Yb3 -0.00014 0.00001 -0.00517
Yb4 0.00001 -0.00003 0.00524
Yb5 0.00010 -0.00009 -0.00071
Yb6 -0.00015 -0.00033 0.00138
Yb7 0.00074 -0.00146 -0.00235
Yb8 0.03185 -0.05482 0.00208
Au1 0.00001 -0.00026 0.00017
Au2 -0.00025 0.00010 0.00024
Au3 -0.00010 0.00025 -0.00007
Au4 0.00004 -0.00015 0.00000
Au5 -0.00005 0.00061 -0.00141
Au6 0.00004 0.00025 -0.00135
Au7 0.00031 0.00005 0.00062
Au8 -0.00014 0.00046 0.00007
Au9 -0.00028 -0.00015 -0.00179
Au10 -0.00019 -0.00027 -0.00161
Au11 -0.00035 0.00019 0.00013
Au12 -0.00031 0.00008 0.00031
Au13 0.00011 -0.00004 -0.00013
Au14 0.00004 0.00024 0.00002
Au15 0.00012 0.00003 0.00241
Au16 0.00036 -0.00029 0.00221
Au17 0.00008 -0.00002 -0.00058
Au18 0.00021 -0.00032 -0.00018
Au19 -0.00476 0.00839 0.00008
Au20 -0.00553 0.00841 0.00012
Au21 -0.00010 0.00051 0.00104
Au22 0.00019 0.00039 0.00131
Au23 -0.01172 0.01949 -0.00168
Au24 -0.01078 0.01965 -0.00155

Yb8 moved by 0.00750 -0.01299 -0.00009
Rb1 0.00012 -0.00121 0.00419
Rb2 0.00031 0.00075 0.00092
Rb3 0.00082 -0.00051 0.00535
Rb4 0.00019 0.00081 -0.00211
Rb5 -0.00019 -0.00029 -0.00042
Rb6 -0.00058 0.00035 -0.00645
Rb7 -0.00009 0.00017 0.00011
Rb8 -0.00046 -0.00025 0.00039
Yb1 0.00012 -0.00007 -0.00275
Yb2 0.00005 -0.00007 0.00191
Yb3 -0.00014 0.00001 -0.00517
Yb4 0.00001 -0.00003 0.00524
Yb5 0.00010 -0.00009 -0.00071
Yb6 -0.00015 -0.00033 0.00138
Yb7 -0.00089 0.00137 -0.00233
Yb8 -0.03171 0.05527 0.00283
Au1 0.00000 -0.00025 0.00016
Au2 -0.00025 0.00010 0.00024
Au3 -0.00010 0.00024 -0.00007
Au4 0.00004 -0.00015 -0.00001
Au5 -0.00005 0.00061 -0.00140
Au6 0.00004 0.00025 -0.00135
Au7 0.00031 0.00005 0.00061
Au8 -0.00014 0.00046 0.00007
Au9 -0.00028 -0.00015 -0.00178
Au10 -0.00019 -0.00027 -0.00160
Au11 -0.00036 0.00019 0.00011
Au12 -0.00031 0.00008 0.00029
Au13 0.00011 -0.00004 -0.00013
Au14 0.00004 0.00024 0.00002
Au15 0.00012 0.00003 0.00241
Au16 0.00036 -0.00029 0.00220
Au17 0.00008 -0.00002 -0.00057
Au18 0.00021 -0.00032 -0.00017
Au19 0.00526 -0.00895 -0.00003
Au20 0.00453 -0.00902 0.00000
Au21 0.00007 0.00021 0.00105
Au22 0.00037 0.00008 0.00131
Au23 0.01085 -0.01960 -0.00196
Au24 0.01175 -0.01936 -0.00185

Yb8 moved by -0.00004 -0.00011 0.01500
Rb1 0.00012 -0.00121 0.00421
Rb2 0.00031 0.00075 0.00091
Rb3 0.00082 -0.00051 0.00535
Rb4 0.00019 0.00081 -0.00213
Rb5 -0.00019 -0.00029 -0.00042
Rb6 -0.00058 0.00035 -0.00646
Rb7 0.00011 -0.00025 0.00750
Rb8 -0.00049 -0.00019 0.00051
Yb1 0.00012 -0.00007 -0.00273
Yb2 0.00005 -0.00007 0.00193
Yb3 -0.00014 0.00001 -0.00517
Yb4 0.00001 -0.00003 0.00524
Yb5 0.00010 -0.00009 -0.00072
Yb6 -0.00015 -0.00033 0.00141
Yb7 -0.00009 -0.00020 0.01770
Yb8 0.00024 0.00082 -0.07645
Au1 0.00001 -0.00025 0.00013
Au2 -0.00025 0.00010 0.00020
Au3 -0.00010 0.00025 -0.00026
Au4 0.00004 -0.00015 -0.00019
Au5 -0.00005 0.00061 -0.00142
Au6 0.00004 0.00025 -0.00136
Au7 0.00031 0.00005 0.00062
Au8 -0.00014 0.00046 0.00008
Au9 -0.00028 -0.00015 -0.00177
Au10 -0.00019 -0.00027 -0.00159
Au11 -0.00035 0.00019 0.00012
Au12 -0.00031 0.00008 0.00030
Au13 0.00011 -0.00004 -0.00013
Au14 0.00004 0.00024 0.00002
Au15 0.00012 0.00003 0.00239
Au16 0.00036 -0.00029 0.00219
Au17 0.00008 -0.00002 -0.00060
Au18 0.00021 -0.00032 -0.00020
Au19 0.00007 -0.00046 0.01079
Au20 -0.00037 -0.00030 0.01086
Au21 -0.00002 0.00036 0.00143
Au22 0.00028 0.00023 0.00170
Au23 -0.00015 0.00003 0.01291
Au24 0.00011 -0.00015 0.01302

Yb8 moved by 0.00004 0.00011 -0.01500
Rb1 0.00012 -0.00121 0.00419
Rb2 0.00031 0.00075 0.00092
Rb3 0.00082 -0.00051 0.00534
Rb4 0.00019 0.00081 -0.00213
Rb5 -0.00019 -0.00029 -0.00044
Rb6 -0.00058 0.00035 -0.00647
Rb7 0.00013 -0.00013 -0.00745
Rb8 -0.00049 -0.00019 0.00031
Yb1 0.00012 -0.00007 -0.00278
Yb2 0.00005 -0.00007 0.00190
Yb3 -0.00014 0.00001 -0.00518
Yb4 0.00001 -0.00003 0.00524
Yb5 0.00010 -0.00009 -0.00069
Yb6 -0.00015 -0.00033 0.00136
Yb7 -0.00005 0.00010 -0.02189
Yb8 -0.00010 -0.00036 0.08024
Au1 0.00001 -0.00025 0.00020
Au2 -0.00025 0.00010 0.00028
Au3 -0.00010 0.00024 0.00011
Au4 0.00004 -0.00015 0.00017
Au5 -0.00005 0.00061 -0.00138
Au6 0.00004 0.00025 -0.00133
Au7 0.00031 0.00005 0.00062
Au8 -0.00014 0.00046 0.00008
Au9 -0.00028 -0.00015 -0.00176
Au10 -0.00019 -0.00027 -0.00158
Au11 -0.00035 0.00019 0.00012
Au12 -0.00031 0.00008 0.00030
Au13 0.00011 -0.00004 -0.00014
Au14 0.00004 0.00024 0.00001
Au15 0.00012 0.00003 0.00242
Au16 0.00036 -0.00029 0.00222
Au17 0.00008 -0.00002 -0.00056
Au18 0.00021 -0.00032 -0.00016
Au19 0.00012 -0.00028 -0.01097
Au20 -0.00031 -0.00012 -0.01098
Au21 -0.00002 0.00037 0.00068
Au22 0.00028 0.00024 0.00093
Au23 -0.00007 0.00024 -0.01599
Au24 0.00021 0.00005 -0.01588

Au1 moved by 0.01500 0.00000 0.00002
Rb1 0.00008 -0.00121 0.00422
Rb2 0.00032 0.00075 0.00094
Rb3 0.00082 -0.00051 0.00534
Rb4 0.00019 0.00081 -0.00211
Rb5 -0.00019 -0.00029 -0.00041
Rb6 -0.00058 0.00035 -0.00647
Rb7 0.00009 -0.00019 0.00011
Rb8 -0.00049 -0.00019 0.00037
Yb1 0.01000 0.00010 -0.00243
Yb2 0.01140 0.00012 0.00159
Yb3 -0.00014 0.00001 -0.00517
Yb4 0.00001 -0.00003 0.00524
Yb5 0.00010 -0.00009 -0.00071
Yb6 -0.00015 -0.00033 0.00138
Yb7 -0.00007 -0.00005 -0.00229
Yb8 0.00007 0.00023 0.00212
Au1 -0.11342 0.00205 0.00008
Au2 0.08949 -0.00256 0.00032
Au3 0.00199 0.00023 -0.00007
Au4 -0.00094 -0.00014 0.00000
Au5 0.00206 0.00059 -0.00142
Au6 -0.00065 0.00026 -0.00137
Au7 0.00030 0.00005 0.00062
Au8 -0.00013 0.00046 0.00007
Au9 -0.00028 -0.00015 -0.00178
Au10 -0.00019 -0.00027 -0.00160
Au11 -0.00036 0.00019 0.00013
Au12 -0.00031 0.00008 0.00031
Au13 0.00011 -0.00004 -0.00012
Au14 0.00004 0.00024 0.00003
Au15 0.00012 0.00003 0.00242
Au16 0.00037 -0.00029 0.00221
Au17 0.00008 -0.00002 -0.00056
Au18 0.00021 -0.00032 -0.00016
Au19 0.00010 -0.00037 -0.00022
Au20 -0.00035 -0.00021 -0.00019
Au21 -0.00003 0.00036 0.00105
Au22 0.00029 0.00024 0.00132
Au23 -0.00012 0.00013 -0.00143
Au24 0.00017 -0.00005 -0.00132

Au1 moved by -0.01500 0.00000 -0.00002
Rb1 0.00016 -0.00121 0.00422
Rb2 0.00031 0.00075 0.00094
Rb3 0.00082 -0.00051 0.00533
Rb4 0.00019 0.00081 -0.00211
Rb5 -0.00019 -0.00029 -0.00041
Rb6 -0.00058 0.00035 -0.00648
Rb7 0.00015 -0.00019 0.00011
Rb8 -0.00049 -0.00019 0.00038
Yb1 -0.00976 0.00010 -0.00245
Yb2 -0.01129 0.00012 0.00156
Yb3 -0.00014 0.00001 -0.00517
Yb4 0.00001 -0.00003 0.00524
Yb5 0.00010 -0.00009 -0.00071
Yb6 -0.00015 -0.00033 0.00138
Yb7 -0.00007 -0.00005 -0.00229
Yb8 0.00007 0.00023 0.00212
Au1 0.11344 0.00204 0.00033
Au2 -0.09000 -0.00256 0.00011
Au3 -0.00218 0.00023 -0.00008
Au4 0.00102 -0.00014 0.00000
Au5 -0.00217 0.00059 -0.00143
Au6 0.00073 0.00026 -0.00137
Au7 0.00031 0.00005 0.00062
Au8 -0.00014 0.00046 0.00008
Au9 -0.00027 -0.00015 -0.00178
Au10 -0.00020 -0.00027 -0.00160
Au11 -0.00035 0.00019 0.00013
Au12 -0.00031 0.00008 0.00032
Au13 0.00011 -0.00004 -0.00011
Au14 0.00004 0.00024 0.00004
Au15 0.00012 0.00003 0.00242
Au16 0.00036 -0.00029 0.00221
Au17 0.00008 -0.00002 -0.00056
Au18 0.00021 -0.00032 -0.00016
Au19 0.00008 -0.00037 -0.00023
Au20 -0.00033 -0.00021 -0.00019
Au21 -0.00001 0.00036 0.00105
Au22 0.00027 0.00024 0.00131
Au23 -0.00009 0.00013 -0.00143
Au24 0.00014 -0.00005 -0.00132

Au1 moved by -0.00750 0.01299 0.00009
Rb1 0.00014 -0.00124 0.00421
Rb2 0.00031 0.00075 0.00094
Rb3 0.00082 -0.00051 0.00532
Rb4 0.00019 0.00081 -0.00210
Rb5 -0.00019 -0.00029 -0.00041
Rb6 -0.00058 0.00035 -0.00648
Rb7 0.00013 -0.00021 0.00012
Rb8 -0.00049 -0.00019 0.00037
Yb1 -0.00496 0.00841 -0.00239
Yb2 -0.00578 0.00965 0.00164
Yb3 -0.00014 0.00001 -0.00517
Yb4 0.00001 -0.00003 0.00524
Yb5 0.00010 -0.00009 -0.00071
Yb6 -0.00015 -0.00033 0.00139
Yb7 -0.00007 -0.00005 -0.00229
Yb8 0.00007 0.00023 0.00212
Au1 0.05470 -0.09965 -0.00050
Au2 -0.04280 0.07916 0.00081
Au3 -0.00113 0.00206 -0.00007
Au4 0.00052 -0.00101 -0.00001
Au5 -0.00110 0.00245 -0.00141
Au6 0.00037 -0.00036 -0.00137
Au7 0.00031 0.00005 0.00062
Au8 -0.00014 0.00046 0.00007
Au9 -0.00027 -0.00015 -0.00178
Au10 -0.00019 -0.00026 -0.00160
Au11 -0.00035 0.00019 0.00014
Au12 -0.00031 0.00008 0.00032
Au13 0.00011 -0.00004 -0.00012
Au14 0.00004 0.00024 0.00003
Au15 0.00012 0.00003 0.00242
Au16 0.00036 -0.00029 0.00221
Au17 0.00008 -0.00002 -0.00056
Au18 0.00021 -0.00032 -0.00016
Au19 0.00009 -0.00036 -0.00023
Au20 -0.00033 -0.00022 -0.00020
Au21 -0.00001 0.00036 0.00105
Au22 0.00028 0.00024 0.00132
Au23 -0.00010 0.00012 -0.00144
Au24 0.00015 -0.00004 -0.00133

Au1 moved by 0.00750 -0.01299 -0.00009
Rb1 0.00010 -0.00117 0.00421
Rb2 0.00032 0.00074 0.00093
Rb3 0.00082 -0.00051 0.00536
Rb4 0.00019 0.00081 -0.00212
Rb5 -0.00019 -0.00029 -0.00042
Rb6 -0.00058 0.00035 -0.00645
Rb7 0.00010 -0.00016 0.00010
Rb8 -0.00049 -0.00019 0.00037
Yb1 0.00491 -0.00872 -0.00250
Yb2 0.00556 -0.00998 0.00152
Yb3 -0.00014 0.00001 -0.00517
Yb4 0.00001 -0.00003 0.00524
Yb5 0.00010 -0.00009 -0.00071
Yb6 -0.00015 -0.00033 0.00138
Yb7 -0.00007 -0.00005 -0.00229
Yb8 0.00007 0.00023 0.00212
Au1 -0.05868 0.09684 0.00088
Au2 0.04689 -0.07631 -0.00028
Au3 0.00096 -0.00156 -0.00007
Au4 -0.00046 0.00069 0.00002
Au5 0.00102 -0.00121 -0.00143
Au6 -0.00031 0.00083 -0.00136
Au7 0.00031 0.00006 0.00059
Au8 -0.00013 0.00046 0.00005
Au9 -0.00028 -0.00014 -0.00177
Au10 -0.00019 -0.00027 -0.00159
Au11 -0.00036 0.00019 0.00011
Au12 -0.00031 0.00008 0.00029
Au13 0.00011 -0.00004 -0.00013
Au14 0.00004 0.00024 0.00002
Au15 0.00012 0.00003 0.00240
Au16 0.00036 -0.00029 0.00219
Au17 0.00008 -0.00002 -0.00056
Au18 0.00021 -0.00032 -0.00016
Au19 0.00010 -0.00038 -0.00021
Au20 -0.00034 -0.00020 -0.00018
Au21 -0.00002 0.00037 0.00106
Au22 0.00028 0.00023 0.00133
Au23 -0.00012 0.00015 -0.00142
Au24 0.00017 -0.00006 -0.00131

Au1 moved by -0.00004 -0.00011 0.01500
Rb1 0.00012 -0.00121 0.00430
Rb2 0.00031 0.00075 0.00097
Rb3 0.00082 -0.00051 0.00535
Rb4 0.00019 0.00081 -0.00209
Rb5 -0.00019 -0.00029 -0.00042
Rb6 -0.00058 0.00035 -0.00645
Rb7 0.00012 -0.00019 0.00009
Rb8 -0.00049 -0.00019 0.00035
Yb1 0.00010 -0.00015 0.00782
Yb2 0.00003 -0.00016 0.01315
Yb3 -0.00014 0.00001 -0.00517
Yb4 0.00001 -0.00003 0.00524
Yb5 0.00010 -0.00009 -0.00070
Yb6 -0.00015 -0.00033 0.00138
Yb7 -0.00007 -0.00005 -0.00228
Yb8 0.00007 0.00023 0.00208
Au1 0.00017 -0.00006 -0.02878
Au2 -0.00035 0.00024 -0.01415
Au3 -0.00011 0.00018 0.00801
Au4 0.00004 -0.00017 0.00251
Au5 -0.00006 0.00055 0.00636
Au6 0.00004 0.00022 0.00141
Au7 0.00031 0.00005 0.00060
Au8 -0.00014 0.00046 0.00006
Au9 -0.00028 -0.00015 -0.00180
Au10 -0.00019 -0.00027 -0.00162
Au11 -0.00035 0.00019 0.00011
Au12 -0.00031 0.00008 0.00030
Au13 0.00011 -0.00004 -0.00013
Au14 0.00004 0.00024 0.00001
Au15 0.00012 0.00003 0.00240
Au16 0.00036 -0.00029 0.00220
Au17 0.00008 -0.00002 -0.00056
Au18 0.00021 -0.00032 -0.00016
Au19 0.00009 -0.00037 -0.00017
Au20 -0.00034 -0.00021 -0.00010
Au21 -0.00002 0.00036 0.00108
Au22 0.00028 0.00024 0.00136
Au23 -0.00011 0.00013 -0.00125
Au24 0.00016 -0.00005 -0.00124

Au1 moved by 0.00004 0.00011 -0.01500
Rb1 0.00012 -0.00121 0.00415
Rb2 0.00031 0.00075 0.00090
Rb3 0.00082 -0.00051 0.00535
Rb4 0.00019 0.00081 -0.00214
Rb5 -0.00019 -0.00029 -0.00041
Rb6 -0.00058 0.00035 -0.00648
Rb7 0.00012 -0.00019 0.00013
Rb8 -0.00049 -0.00019 0.00037
Yb1 0.00014 0.00001 -0.01305
Yb2 0.00008 0.00002 -0.00959
Yb3 -0.00014 0.00001 -0.00518
Yb4 0.00001 -0.00003 0.00524
Yb5 0.00010 -0.00009 -0.00071
Yb6 -0.00015 -0.00033 0.00139
Yb7 -0.00007 -0.00005 -0.00230
Yb8 0.00007 0.00023 0.00216
Au1 -0.00016 -0.00045 0.02915
Au2 -0.00016 -0.00005 0.01462
Au3 -0.00009 0.00030 -0.00808
Au4 0.00004 -0.00014 -0.00194
Au5 -0.00004 0.00067 -0.00926
Au6 0.00005 0.00027 -0.00477
Au7 0.00031 0.00005 0.00063
Au8 -0.00014 0.00046 0.00009
Au9 -0.00028 -0.00015 -0.00175
Au10 -0.00019 -0.00027 -0.00158
Au11 -0.00035 0.00019 0.00012
Au12 -0.00031 0.00008 0.00030
Au13 0.00011 -0.00004 -0.00012
Au14 0.00004 0.00024 0.00003
Au15 0.00012 0.00003 0.00242
Au16 0.00036 -0.00029 0.00221
Au17 0.00008 -0.00002 -0.00055
Au18 0.00021 -0.00032 -0.00016
Au19 0.00009 -0.00037 -0.00026
Au20 -0.00034 -0.00021 -0.00026
Au21 -0.00002 0.00036 0.00105
Au22 0.00028 0.00024 0.00130
Au23 -0.00011 0.00013 -0.00160
Au24 0.00016 -0.00005 -0.00140

Au2 moved by 0.01500 0.00000 0.00002
Rb1 0.00008 -0.00121 0.00422
Rb2 0.00031 0.00075 0.00093
Rb3 0.00082 -0.00051 0.00535
Rb4 0.00019 0.00081 -0.00213
Rb5 -0.00019 -0.00029 -0.00042
Rb6 -0.00058 0.00035 -0.00647
Rb7 0.00009 -0.00019 0.00011
Rb8 -0.00049 -0.00019 0.00037
Yb1 0.01003 -0.00024 -0.00242
Yb2 0.01136 -0.00026 0.00158
Yb3 -0.00014 0.00001 -0.00517
Yb4 0.00001 -0.00003 0.00524
Yb5 0.00010 -0.00009 -0.00070
Yb6 -0.00015 -0.00033 0.00138
Yb7 -0.00007 -0.00005 -0.00229
Yb8 0.00007 0.00023 0.00212
Au1 0.08975 0.00240 0.00027
Au2 -0.11369 -0.00219 0.00011
Au3 -0.00108 0.00023 -0.00007
Au4 0.00213 -0.00014 0.00000
Au5 -0.00072 0.00059 -0.00143
Au6 0.00216 0.00026 -0.00137
Au7 0.00031 0.00005 0.00062
Au8 -0.00014 0.00046 0.00008
Au9 -0.00027 -0.00015 -0.00177
Au10 -0.00020 -0.00027 -0.00159
Au11 -0.00035 0.00019 0.00012
Au12 -0.00031 0.00008 0.00030
Au13 0.00011 -0.00004 -0.00011
Au14 0.00004 0.00024 0.00003
Au15 0.00012 0.00003 0.00241
Au16 0.00036 -0.00029 0.00220
Au17 0.00008 -0.00002 -0.00056
Au18 0.00021 -0.00032 -0.00016
Au19 0.00009 -0.00037 -0.00022
Au20 -0.00033 -0.00021 -0.00019
Au21 -0.00001 0.00036 0.00106
Au22 0.00027 0.00024 0.00132
Au23 -0.00009 0.00013 -0.00144
Au24 0.00014 -0.00005 -0.00132

Au2 moved by -0.01500 0.00000 -0.00002
Rb1 0.00017 -0.00121 0.00422
Rb2 0.00032 0.00075 0.00094
Rb3 0.00082 -0.00051 0.00534
Rb4 0.00019 0.00081 -0.00209
Rb5 -0.00019 -0.00029 -0.00040
Rb6 -0.00058 0.00035 -0.00647
Rb7 0.00015 -0.00019 0.00008
Rb8 -0.00049 -0.00019 0.00038
Yb1 -0.00979 -0.00023 -0.00246
Yb2 -0.01125 -0.00025 0.00157
Yb3 -0.00014 0.00001 -0.00517
Yb4 0.00001 -0.00003 0.00524
Yb5 0.00010 -0.00009 -0.00071
Yb6 -0.00015 -0.00033 0.00138
Yb7 -0.00007 -0.00005 -0.00229
Yb8 0.00007 0.00023 0.00212
Au1 -0.08974 0.00240 0.00009
Au2 0.11318 -0.00222 0.00039
Au3 0.00088 0.00023 -0.00004
Au4 -0.00204 -0.00014 0.00002
Au5 0.00061 0.00059 -0.00142
Au6 -0.00207 0.00026 -0.00137
Au7 0.00030 0.00005 0.00061
Au8 -0.00013 0.00046 0.00007
Au9 -0.00028 -0.00015 -0.00180
Au10 -0.00019 -0.00027 -0.00162
Au11 -0.00036 0.00019 0.00013
Au12 -0.00031 0.00008 0.00031
Au13 0.00011 -0.00004 -0.00013
Au14 0.00004 0.00024 0.00002
Au15 0.00012 0.00003 0.00241
Au16 0.00037 -0.00029 0.00220
Au17 0.00008 -0.00002 -0.00056
Au18 0.00021 -0.00032 -0.00017
Au19 0.00010 -0.00037 -0.00022
Au20 -0.00035 -0.00021 -0.00018
Au21 -0.00003 0.00036 0.00106
Au22 0.00029 0.00024 0.00132
Au23 -0.00012 0.00013 -0.00141
Au24 0.00018 -0.00005 -0.00130

Au2 moved by -0.00750 0.01299 0.00009
Rb1 0.00015 -0.00125 0.00421
Rb2 0.00032 0.00074 0.00093
Rb3 0.00082 -0.00051 0.00534
Rb4 0.00019 0.00081 -0.00212
Rb5 -0.00019 -0.00029 -0.00042
Rb6 -0.00058 0.00035 -0.00647
Rb7 0.00013 -0.00021 0.00011
Rb8 -0.00049 -0.00019 0.00038
Yb1 -0.00469 0.00859 -0.00239
Yb2 -0.00544 0.00983 0.00165
Yb3 -0.00014 0.00001 -0.00517
Yb4 0.00001 -0.00003 0.00524
Yb5 0.00010 -0.00009 -0.00071
Yb6 -0.00015 -0.00033 0.00138
Yb7 -0.00007 -0.00005 -0.00229
Yb8 0.00007 0.00023 0.00212
Au1 -0.04714 0.07615 0.00070
Au2 0.05844 -0.09701 -0.00041
Au3 0.00040 -0.00060 -0.00007
Au4 -0.00101 0.00164 0.00001
Au5 0.00029 0.00005 -0.00143
Au6 -0.00103 0.00207 -0.00136
Au7 0.00031 0.00006 0.00062
Au8 -0.00013 0.00046 0.00007
Au9 -0.00028 -0.00014 -0.00177
Au10 -0.00019 -0.00027 -0.00159
Au11 -0.00036 0.00019 0.00012
Au12 -0.00031 0.00008 0.00031
Au13 0.00011 -0.00004 -0.00013
Au14 0.00004 0.00024 0.00002
Au15 0.00012 0.00003 0.00241
Au16 0.00036 -0.00029 0.00220
Au17 0.00008 -0.00002 -0.00057
Au18 0.00021 -0.00032 -0.00017
Au19 0.00010 -0.00038 -0.00022
Au20 -0.00034 -0.00020 -0.00019
Au21 -0.00002 0.00037 0.00105
Au22 0.00028 0.00023 0.00131
Au23 -0.00011 0.00015 -0.00143
Au24 0.00017 -0.00006 -0.00132

Au2 moved by 0.00750 -0.01299 -0.00009
Rb1 0.00010 -0.00117 0.00421
Rb2 0.00031 0.00075 0.00093
Rb3 0.00082 -0.00051 0.00536
Rb4 0.00019 0.00081 -0.00212
Rb5 -0.00019 -0.00029 -0.00043
Rb6 -0.00058 0.00035 -0.00646
Rb7 0.00010 -0.00016 0.00009
Rb8 -0.00049 -0.00019 0.00040
Yb1 0.00522 -0.00856 -0.00249
Yb2 0.00587 -0.00978 0.00151
Yb3 -0.00014 0.00001 -0.00517
Yb4 0.00001 -0.00003 0.00524
Yb5 0.00010 -0.00009 -0.00071
Yb6 -0.00015 -0.00033 0.00138
Yb7 -0.00007 -0.00005 -0.00229
Yb8 0.00007 0.00023 0.00212
Au1 0.04255 -0.07932 -0.00039
Au2 -0.05496 0.09951 0.00097
Au3 -0.00058 0.00110 -0.00004
Au4 0.00107 -0.00196 0.00000
Au5 -0.00037 0.00119 -0.00142
Au6 0.00109 -0.00160 -0.00138
Au7 0.00031 0.00005 0.00061
Au8 -0.00014 0.00046 0.00007
Au9 -0.00027 -0.00015 -0.00177
Au10 -0.00019 -0.00026 -0.00159
Au11 -0.00035 0.00019 0.00011
Au12 -0.00031 0.00008 0.00030
Au13 0.00011 -0.00004 -0.00013
Au14 0.00004 0.00024 0.00002
Au15 0.00012 0.00003 0.00241
Au16 0.00036 -0.00029 0.00220
Au17 0.00008 -0.00002 -0.00058
Au18 0.00021 -0.00032 -0.00018
Au19 0.00009 -0.00036 -0.00022
Au20 -0.00033 -0.00022 -0.00019
Au21 -0.00001 0.00036 0.00104
Au22 0.00028 0.00024 0.00130
Au23 -0.00010 0.00012 -0.00142
Au24 0.00015 -0.00003 -0.00131

Au2 moved by -0.00004 -0.00011 0.01500
Rb1 0.00012 -0.00121 0.00427
Rb2 0.00031 0.00075 0.00096
Rb3 0.00082 -0.00051 0.00536
Rb4 0.00019 0.00081 -0.00210
Rb5 -0.00019 -0.00029 -0.00044
Rb6 -0.00058 0.00035 -0.00646
Rb7 0.00012 -0.00019 0.00009
Rb8 -0.00049 -0.00019 0.00038
Yb1 0.00010 -0.00015 0.00786
Yb2 0.00002 -0.00016 0.01315
Yb3 -0.00014 0.00001 -0.00516
Yb4 0.00001 -0.00003 0.00524
Yb5 0.00010 -0.00009 -0.00070
Yb6 -0.00015 -0.00033 0.00138
Yb7 -0.00007 -0.00005 -0.00228
Yb8 0.00007 0.00023 0.00208
Au1 -0.00009 -0.00011 -0.01421
Au2 -0.00009 0.00029 -0.02848
Au3 -0.00010 0.00023 0.00243
Au4 0.00003 -0.00021 0.00808
Au5 -0.00005 0.00059 0.00115
Au6 0.00003 0.00019 0.00642
Au7 0.00031 0.00005 0.00060
Au8 -0.00014 0.00046 0.00006
Au9 -0.00028 -0.00015 -0.00179
Au10 -0.00019 -0.00027 -0.00161
Au11 -0.00035 0.00019 0.00011
Au12 -0.00031 0.00008 0.00029
Au13 0.00011 -0.00004 -0.00014
Au14 0.00004 0.00024 0.00001
Au15 0.00012 0.00003 0.00241
Au16 0.00036 -0.00029 0.00220
Au17 0.00008 -0.00002 -0.00057
Au18 0.00021 -0.00032 -0.00018
Au19 0.00009 -0.00037 -0.00014
Au20 -0.00034 -0.00021 -0.00015
Au21 -0.00002 0.00036 0.00107
Au22 0.00028 0.00024 0.00132
Au23 -0.00011 0.00013 -0.00135
Au24 0.00016 -0.00005 -0.00114

Au2 moved by 0.00004 0.00011 -0.01500
Rb1 0.00012 -0.00121 0.00415
Rb2 0.00031 0.00075 0.00089
Rb3 0.00082 -0.00051 0.00534
Rb4 0.00019 0.00081 -0.00214
Rb5 -0.00019 -0.00029 -0.00041
Rb6 -0.00058 0.00035 -0.00648
Rb7 0.00012 -0.00019 0.00013
Rb8 -0.00049 -0.00019 0.00038
Yb1 0.00014 0.00001 -0.01309
Yb2 0.00009 0.00002 -0.00960
Yb3 -0.00014 0.00001 -0.00518
Yb4 0.00001 -0.00003 0.00524
Yb5 0.00010 -0.00009 -0.00071
Yb6 -0.00015 -0.00033 0.00139
Yb7 -0.00007 -0.00005 -0.00230
Yb8 0.00007 0.00023 0.00216
Au1 0.00010 -0.00040 0.01456
Au2 -0.00042 -0.00009 0.02898
Au3 -0.00010 0.00026 -0.00200
Au4 0.00005 -0.00009 -0.00802
Au5 -0.00005 0.00064 -0.00459
Au6 0.00006 0.00031 -0.00919
Au7 0.00031 0.00005 0.00063
Au8 -0.00014 0.00046 0.00009
Au9 -0.00028 -0.00015 -0.00176
Au10 -0.00019 -0.00027 -0.00157
Au11 -0.00035 0.00019 0.00012
Au12 -0.00031 0.00008 0.00031
Au13 0.00011 -0.00004 -0.00013
Au14 0.00004 0.00024 0.00002
Au15 0.00012 0.00003 0.00241
Au16 0.00036 -0.00029 0.00221
Au17 0.00008 -0.00002 -0.00056
Au18 0.00021 -0.00032 -0.00016
Au19 0.00009 -0.00037 -0.00030
Au20 -0.00034 -0.00021 -0.00022
Au21 -0.00002 0.00036 0.00103
Au22 0.00028 0.00024 0.00131
Au23 -0.00011 0.00013 -0.00151
Au24 0.00016 -0.00005 -0.00149

Au3 moved by 0.01500 0.00000 0.00002
Rb1 0.00013 -0.00121 0.00422
Rb2 0.00031 0.00075 0.00094
Rb3 0.00082 -0.00051 0.00533
Rb4 0.00019 0.00081 -0.00211
Rb5 -0.00019 -0.00029 -0.00041
Rb6 -0.00058 0.00035 -0.00647
Rb7 0.00354 -0.00023 0.00018
Rb8 -0.00049 -0.00019 0.00038
Yb1 0.02328 -0.00046 -0.00318
Yb2 0.00025 -0.00007 0.00193
Yb3 -0.00014 0.00001 -0.00517
Yb4 0.00001 -0.00003 0.00524
Yb5 0.00010 -0.00009 -0.00071
Yb6 -0.00015 -0.00033 0.00138
Yb7 -0.00007 -0.00005 -0.00229
Yb8 0.00007 0.00023 0.00212
Au1 0.00209 -0.00025 0.00015
Au2 -0.00124 0.00009 0.00024
Au3 -0.10886 -0.00186 0.00013
Au4 0.08111 0.00239 0.00015
Au5 -0.00043 0.00061 -0.00142
Au6 0.00017 0.00025 -0.00136
Au7 0.00031 0.00005 0.00062
Au8 -0.00014 0.00046 0.00007
Au9 -0.00028 -0.00015 -0.00178
Au10 -0.00019 -0.00027 -0.00160
Au11 -0.00035 0.00019 0.00012
Au12 -0.00031 0.00008 0.00031
Au13 0.00011 -0.00004 -0.00011
Au14 0.00004 0.00024 0.00004
Au15 0.00012 0.00003 0.00241
Au16 0.00036 -0.00029 0.00221
Au17 0.00008 -0.00002 -0.00056
Au18 0.00021 -0.00032 -0.00016
Au19 0.00008 -0.00037 -0.00022
Au20 -0.00033 -0.00021 -0.00019
Au21 0.00000 0.00036 0.00105
Au22 0.00027 0.00024 0.00131
Au23 -0.00011 0.00013 -0.00142
Au24 0.00023 -0.00005 -0.00131

Au3 moved by -0.01500 0.00000 -0.00002
Rb1 0.00012 -0.00121 0.00422
Rb2 0.00031 0.00075 0.00093
Rb3 0.00082 -0.00051 0.00535
Rb4 0.00019 0.00081 -0.00213
Rb5 -0.00019 -0.00029 -0.00042
Rb6 -0.00058 0.00035 -0.00646
Rb7 -0.00331 -0.00023 0.00018
Rb8 -0.00049 -0.00019 0.00037
Yb1 -0.02304 -0.00045 -0.00323
Yb2 -0.00014 -0.00007 0.00193
Yb3 -0.00014 0.00001 -0.00517
Yb4 0.00001 -0.00003 0.00524
Yb5 0.00010 -0.00009 -0.00071
Yb6 -0.00015 -0.00033 0.00138
Yb7 -0.00007 -0.00005 -0.00229
Yb8 0.00006 0.00023 0.00212
Au1 -0.00208 -0.00025 0.00014
Au2 0.00073 0.00009 0.00023
Au3 0.10866 -0.00189 0.00037
Au4 -0.08102 0.00240 -0.00003
Au5 0.00032 0.00061 -0.00142
Au6 -0.00008 0.00025 -0.00137
Au7 0.00031 0.00005 0.00062
Au8 -0.00013 0.00046 0.00008
Au9 -0.00028 -0.00015 -0.00176
Au10 -0.00019 -0.00027 -0.00158
Au11 -0.00036 0.00019 0.00011
Au12 -0.00030 0.00008 0.00030
Au13 0.00011 -0.00004 -0.00013
Au14 0.00004 0.00024 0.00002
Au15 0.00012 0.00003 0.00241
Au16 0.00037 -0.00029 0.00221
Au17 0.00008 -0.00002 -0.00057
Au18 0.00021 -0.00032 -0.00017
Au19 0.00010 -0.00037 -0.00023
Au20 -0.00035 -0.00021 -0.00019
Au21 -0.00003 0.00036 0.00105
Au22 0.00029 0.00024 0.00131
Au23 -0.00010 0.00013 -0.00143
Au24 0.00009 -0.00005 -0.00132

Au3 moved by -0.00750 0.01299 0.00009
Rb1 0.00012 -0.00121 0.00421
Rb2 0.00031 0.00075 0.00093
Rb3 0.00082 -0.00051 0.00536
Rb4 0.00019 0.00081 -0.00212
Rb5 -0.00019 -0.00029 -0.00042
Rb6 -0.00058 0.00035 -0.00645
Rb7 -0.00156 0.00279 0.00018
Rb8 -0.00049 -0.00019 0.00038
Yb1 -0.01112 0.02019 -0.00306
Yb2 -0.00004 0.00010 0.00193
Yb3 -0.00014 0.00001 -0.00517
Yb4 0.00001 -0.00003 0.00524
Yb5 0.00010 -0.00009 -0.00071
Yb6 -0.00015 -0.00033 0.00138
Yb7 -0.00007 -0.00005 -0.00229
Yb8 0.00007 0.00023 0.00212
Au1 -0.00104 0.00155 0.00017
Au2 0.00024 -0.00075 0.00025
Au3 0.05609 -0.09291 -0.00038
Au4 -0.04268 0.06880 0.00054
Au5 0.00014 0.00029 -0.00141
Au6 -0.00002 0.00035 -0.00135
Au7 0.00031 0.00005 0.00061
Au8 -0.00014 0.00046 0.00007
Au9 -0.00028 -0.00015 -0.00178
Au10 -0.00019 -0.00027 -0.00160
Au11 -0.00036 0.00019 0.00011
Au12 -0.00031 0.00008 0.00029
Au13 0.00011 -0.00004 -0.00013
Au14 0.00004 0.00024 0.00002
Au15 0.00012 0.00003 0.00239
Au16 0.00036 -0.00029 0.00219
Au17 0.00008 -0.00002 -0.00057
Au18 0.00021 -0.00032 -0.00017
Au19 0.00010 -0.00038 -0.00022
Au20 -0.00034 -0.00020 -0.00019
Au21 -0.00003 0.00038 0.00105
Au22 0.00029 0.00022 0.00131
Au23 -0.00011 0.00013 -0.00142
Au24 0.00012 0.00001 -0.00130

Au3 moved by 0.00750 -0.01299 -0.00009
Rb1 0.00013 -0.00121 0.00420
Rb2 0.00031 0.00075 0.00092
Rb3 0.00082 -0.00051 0.00534
Rb4 0.00019 0.00081 -0.00212
Rb5 -0.00019 -0.00029 -0.00042
Rb6 -0.00058 0.00035 -0.00647
Rb7 0.00187 -0.00313 0.00018
Rb8 -0.00049 -0.00019 0.00038
Yb1 0.01203 -0.01992 -0.00334
Yb2 0.00015 -0.00024 0.00192
Yb3 -0.00014 0.00001 -0.00517
Yb4 0.00001 -0.00003 0.00524
Yb5 0.00010 -0.00009 -0.00071
Yb6 -0.00015 -0.00033 0.00138
Yb7 -0.00007 -0.00005 -0.00229
Yb8 0.00007 0.00023 0.00212
Au1 0.00104 -0.00206 0.00014
Au2 -0.00074 0.00095 0.00024
Au3 -0.05263 0.09551 0.00093
Au4 0.03835 -0.07165 -0.00048
Au5 -0.00024 0.00094 -0.00141
Au6 0.00011 0.00014 -0.00135
Au7 0.00031 0.00005 0.00061
Au8 -0.00014 0.00046 0.00007
Au9 -0.00028 -0.00015 -0.00177
Au10 -0.00019 -0.00027 -0.00159
Au11 -0.00035 0.00019 0.00012
Au12 -0.00031 0.00008 0.00030
Au13 0.00011 -0.00004 -0.00012
Au14 0.00004 0.00024 0.00002
Au15 0.00012 0.00003 0.00241
Au16 0.00036 -0.00029 0.00220
Au17 0.00008 -0.00002 -0.00056
Au18 0.00021 -0.00032 -0.00017
Au19 0.00009 -0.00036 -0.00023
Au20 -0.00033 -0.00022 -0.00020
Au21 -0.00001 0.00035 0.00105
Au22 0.00027 0.00025 0.00131
Au23 -0.00011 0.00014 -0.00144
Au24 0.00019 -0.00011 -0.00133

Au3 moved by -0.00004 -0.00011 0.01500
Rb1 0.00012 -0.00121 0.00412
Rb2 0.00031 0.00075 0.00093
Rb3 0.00082 -0.00051 0.00533
Rb4 0.00019 0.00081 -0.00212
Rb5 -0.00019 -0.00029 -0.00042
Rb6 -0.00058 0.00035 -0.00645
Rb7 0.00011 -0.00024 0.00670
Rb8 -0.00049 -0.00019 0.00036
Yb1 0.00007 -0.00017 0.01191
Yb2 0.00005 -0.00007 0.00205
Yb3 -0.00014 0.00001 -0.00518
Yb4 0.00001 -0.00003 0.00524
Yb5 0.00010 -0.00009 -0.00070
Yb6 -0.00015 -0.00033 0.00138
Yb7 -0.00007 -0.00005 -0.00231
Yb8 0.00007 0.00023 0.00192
Au1 -0.00001 -0.00032 0.00818
Au2 -0.00026 0.00008 0.00216
Au3 0.00006 0.00038 -0.02269
Au4 -0.00005 -0.00006 -0.00863
Au5 -0.00005 0.00063 -0.00334
Au6 0.00004 0.00023 0.00036
Au7 0.00031 0.00005 0.00063
Au8 -0.00014 0.00046 0.00008
Au9 -0.00028 -0.00015 -0.00178
Au10 -0.00019 -0.00027 -0.00160
Au11 -0.00035 0.00019 0.00013
Au12 -0.00031 0.00008 0.00031
Au13 0.00011 -0.00004 -0.00014
Au14 0.00004 0.00024 0.00002
Au15 0.00012 0.00003 0.00241
Au16 0.00036 -0.00029 0.00220
Au17 0.00008 -0.00002 -0.00057
Au18 0.00021 -0.00032 -0.00017
Au19 0.00009 -0.00037 -0.00006
Au20 -0.00034 -0.00021 -0.00012
Au21 -0.00002 0.00036 0.00111
Au22 0.00028 0.00024 0.00137
Au23 -0.00011 0.00013 -0.00160
Au24 0.00016 -0.00005 -0.00103

Au3 moved by 0.00004 0.00011 -0.01500
Rb1 0.00012 -0.00121 0.00432
Rb2 0.00031 0.00075 0.00093
Rb3 0.00082 -0.00051 0.00534
Rb4 0.00019 0.00081 -0.00213
Rb5 -0.00019 -0.00029 -0.00042
Rb6 -0.00058 0.00035 -0.00649
Rb7 0.00013 -0.00014 -0.00631
Rb8 -0.00049 -0.00019 0.00040
Yb1 0.00017 0.00004 -0.01752
Yb2 0.00005 -0.00007 0.00179
Yb3 -0.00014 0.00001 -0.00517
Yb4 0.00001 -0.00003 0.00525
Yb5 0.00010 -0.00009 -0.00071
Yb6 -0.00015 -0.00033 0.00139
Yb7 -0.00007 -0.00005 -0.00227
Yb8 0.00007 0.00023 0.00231
Au1 0.00002 -0.00019 -0.00790
Au2 -0.00025 0.00012 -0.00225
Au3 -0.00026 0.00010 0.02289
Au4 0.00013 -0.00025 0.00874
Au5 -0.00006 0.00060 0.00055
Au6 0.00005 0.00026 -0.00307
Au7 0.00031 0.00005 0.00062
Au8 -0.00014 0.00046 0.00007
Au9 -0.00028 -0.00015 -0.00177
Au10 -0.00019 -0.00027 -0.00159
Au11 -0.00035 0.00019 0.00013
Au12 -0.00031 0.00008 0.00031
Au13 0.00011 -0.00004 -0.00012
Au14 0.00004 0.00024 0.00003
Au15 0.00012 0.00003 0.00242
Au16 0.00036 -0.00029 0.00221
Au17 0.00008 -0.00002 -0.00056
Au18 0.00021 -0.00032 -0.00017
Au19 0.00009 -0.00037 -0.00039
Au20 -0.00034 -0.00021 -0.00026
Au21 -0.00002 0.00036 0.00098
Au22 0.00028 0.00024 0.00125
Au23 -0.00011 0.00013 -0.00127
Au24 0.00016 -0.00005 -0.00161

Au4 moved by 0.01500 0.00000 0.00002
Rb1 0.00013 -0.00121 0.00421
Rb2 0.00032 0.00075 0.00092
Rb3 0.00082 -0.00051 0.00534
Rb4 0.00019 0.00081 -0.00213
Rb5 -0.00019 -0.00029 -0.00043
Rb6 -0.00058 0.00035 -0.00647
Rb7 0.00353 -0.00015 0.00020
Rb8 -0.00049 -0.00019 0.00040
Yb1 0.02333 0.00032 -0.00317
Yb2 0.00025 -0.00007 0.00193
Yb3 -0.00014 0.00001 -0.00517
Yb4 0.00001 -0.00003 0.00524
Yb5 0.00010 -0.00009 -0.00071
Yb6 -0.00015 -0.00033 0.00138
Yb7 -0.00007 -0.00005 -0.00229
Yb8 0.00007 0.00023 0.00212
Au1 -0.00098 -0.00025 0.00017
Au2 0.00183 0.00009 0.00023
Au3 0.08096 -0.00231 0.00004
Au4 -0.10876 0.00197 0.00021
Au5 0.00007 0.00061 -0.00141
Au6 -0.00033 0.00025 -0.00136
Au7 0.00031 0.00005 0.00062
Au8 -0.00013 0.00046 0.00008
Au9 -0.00028 -0.00015 -0.00177
Au10 -0.00019 -0.00027 -0.00159
Au11 -0.00036 0.00019 0.00013
Au12 -0.00031 0.00008 0.00031
Au13 0.00011 -0.00004 -0.00013
Au14 0.00004 0.00024 0.00002
Au15 0.00012 0.00003 0.00241
Au16 0.00037 -0.00029 0.00220
Au17 0.00008 -0.00002 -0.00057
Au18 0.00021 -0.00032 -0.00018
Au19 0.00010 -0.00037 -0.00023
Au20 -0.00035 -0.00021 -0.00020
Au21 -0.00003 0.00036 0.00104
Au22 0.00030 0.00024 0.00130
Au23 -0.00004 0.00013 -0.00143
Au24 0.00016 -0.00005 -0.00132

Au4 moved by -0.01500 0.00000 -0.00002
Rb1 0.00012 -0.00121 0.00424
Rb2 0.00031 0.00075 0.00094
Rb3 0.00082 -0.00051 0.00535
Rb4 0.00019 0.00081 -0.00211
Rb5 -0.00019 -0.00029 -0.00041
Rb6 -0.00058 0.00035 -0.00646
Rb7 -0.00329 -0.00015 0.00017
Rb8 -0.00049 -0.00019 0.00036
Yb1 -0.02309 0.00033 -0.00323
Yb2 -0.00014 -0.00007 0.00192
Yb3 -0.00014 0.00001 -0.00517
Yb4 0.00001 -0.00003 0.00524
Yb5 0.00010 -0.00009 -0.00070
Yb6 -0.00015 -0.00033 0.00138
Yb7 -0.00007 -0.00005 -0.00229
Yb8 0.00006 0.00023 0.00212
Au1 0.00099 -0.00025 0.00018
Au2 -0.00234 0.00009 0.00023
Au3 -0.08116 -0.00230 -0.00013
Au4 0.10885 0.00195 0.00048
Au5 -0.00018 0.00061 -0.00143
Au6 0.00042 0.00025 -0.00137
Au7 0.00031 0.00005 0.00061
Au8 -0.00014 0.00046 0.00007
Au9 -0.00028 -0.00015 -0.00178
Au10 -0.00019 -0.00027 -0.00160
Au11 -0.00035 0.00019 0.00011
Au12 -0.00031 0.00008 0.00029
Au13 0.00011 -0.00004 -0.00012
Au14 0.00004 0.00024 0.00003
Au15 0.00012 0.00003 0.00241
Au16 0.00036 -0.00029 0.00220
Au17 0.00008 -0.00002 -0.00056
Au18 0.00021 -0.00032 -0.00016
Au19 0.00009 -0.00037 -0.00021
Au20 -0.00033 -0.00021 -0.00018
Au21 0.00000 0.00036 0.00107
Au22 0.00027 0.00024 0.00133
Au23 -0.00018 0.00013 -0.00142
Au24 0.00016 -0.00005 -0.00131

Au4 moved by -0.00750 0.01299 0.00009
Rb1 0.00012 -0.00120 0.00421
Rb2 0.00031 0.00075 0.00092
Rb3 0.00082 -0.00051 0.00536
Rb4 0.00019 0.00081 -0.00213
Rb5 -0.00019 -0.00029 -0.00043
Rb6 -0.00058 0.00035 -0.00645
Rb7 -0.00162 0.00275 0.00019
Rb8 -0.00049 -0.00019 0.00039
Yb1 -0.01182 0.01984 -0.00307
Yb2 -0.00004 0.00010 0.00193
Yb3 -0.00014 0.00001 -0.00517
Yb4 0.00001 -0.00003 0.00524
Yb5 0.00010 -0.00009 -0.00070
Yb6 -0.00015 -0.00033 0.00138
Yb7 -0.00007 -0.00005 -0.00229
Yb8 0.00007 0.00023 0.00212
Au1 0.00049 -0.00111 0.00017
Au2 -0.00129 0.00190 0.00024
Au3 -0.03840 0.07174 0.00049
Au4 0.05259 -0.09546 -0.00033
Au5 -0.00012 0.00072 -0.00140
Au6 0.00023 -0.00008 -0.00135
Au7 0.00031 0.00005 0.00062
Au8 -0.00014 0.00046 0.00008
Au9 -0.00028 -0.00015 -0.00177
Au10 -0.00019 -0.00027 -0.00159
Au11 -0.00035 0.00019 0.00011
Au12 -0.00031 0.00008 0.00029
Au13 0.00011 -0.00004 -0.00014
Au14 0.00004 0.00024 0.00001
Au15 0.00012 0.00003 0.00240
Au16 0.00036 -0.00029 0.00219
Au17 0.00008 -0.00002 -0.00057
Au18 0.00021 -0.00032 -0.00018
Au19 0.00009 -0.00036 -0.00022
Au20 -0.00033 -0.00022 -0.00019
Au21 -0.00001 0.00035 0.00105
Au22 0.00027 0.00025 0.00131
Au23 -0.00014 0.00019 -0.00142
Au24 0.00016 -0.00005 -0.00131

Au4 moved by 0.00750 -0.01299 -0.00009
Rb1 0.00013 -0.00121 0.00423
Rb2 0.00032 0.00075 0.00094
Rb3 0.00082 -0.00051 0.00534
Rb4 0.00019 0.00081 -0.00211
Rb5 -0.00019 -0.00029 -0.00041
Rb6 -0.00058 0.00035 -0.00647
Rb7 0.00178 -0.00317 0.00016
Rb8 -0.00049 -0.00019 0.00038
Yb1 0.01139 -0.02036 -0.00334
Yb2 0.00015 -0.00024 0.00192
Yb3 -0.00014 0.00001 -0.00517
Yb4 0.00001 -0.00003 0.00524
Yb5 0.00010 -0.00009 -0.00071
Yb6 -0.00015 -0.00033 0.00138
Yb7 -0.00007 -0.00005 -0.00229
Yb8 0.00007 0.00023 0.00212
Au1 -0.00049 0.00059 0.00018
Au2 0.00079 -0.00170 0.00022
Au3 0.04262 -0.06870 -0.00050
Au4 -0.05617 0.09304 0.00098
Au5 0.00001 0.00050 -0.00142
Au6 -0.00014 0.00057 -0.00136
Au7 0.00031 0.00005 0.00061
Au8 -0.00014 0.00046 0.00006
Au9 -0.00028 -0.00015 -0.00178
Au10 -0.00019 -0.00027 -0.00160
Au11 -0.00036 0.00019 0.00012
Au12 -0.00031 0.00008 0.00031
Au13 0.00011 -0.00004 -0.00012
Au14 0.00004 0.00024 0.00002
Au15 0.00012 0.00003 0.00242
Au16 0.00037 -0.00029 0.00221
Au17 0.00008 -0.00002 -0.00056
Au18 0.00021 -0.00032 -0.00016
Au19 0.00010 -0.00038 -0.00022
Au20 -0.00034 -0.00020 -0.00018
Au21 -0.00002 0.00038 0.00105
Au22 0.00029 0.00022 0.00132
Au23 -0.00007 0.00007 -0.00142
Au24 0.00016 -0.00005 -0.00131

Au4 moved by -0.00004 -0.00011 0.01500
Rb1 0.00012 -0.00121 0.00410
Rb2 0.00031 0.00075 0.00092
Rb3 0.00082 -0.00051 0.00533
Rb4 0.00019 0.00081 -0.00210
Rb5 -0.00019 -0.00029 -0.00041
Rb6 -0.00058 0.00035 -0.00645
Rb7 0.00011 -0.00024 0.00669
Rb8 -0.00049 -0.00019 0.00035
Yb1 0.00008 -0.00018 0.01194
Yb2 0.00005 -0.00007 0.00202
Yb3 -0.00014 0.00001 -0.00518
Yb4 0.00001 -0.00003 0.00524
Yb5 0.00010 -0.00009 -0.00071
Yb6 -0.00015 -0.00033 0.00138
Yb7 -0.00007 -0.00005 -0.00231
Yb8 0.00007 0.00023 0.00193
Au1 0.00000 -0.00027 0.00207
Au2 -0.00027 0.00004 0.00822
Au3 -0.00019 0.00034 -0.00870
Au4 0.00019 -0.00001 -0.02261
Au5 -0.00006 0.00060 0.00031
Au6 0.00005 0.00026 -0.00328
Au7 0.00031 0.00005 0.00062
Au8 -0.00014 0.00046 0.00007
Au9 -0.00028 -0.00015 -0.00179
Au10 -0.00019 -0.00027 -0.00161
Au11 -0.00035 0.00019 0.00013
Au12 -0.00031 0.00008 0.00031
Au13 0.00011 -0.00004 -0.00011
Au14 0.00004 0.00024 0.00004
Au15 0.00012 0.00003 0.00241
Au16 0.00036 -0.00029 0.00220
Au17 0.00008 -0.00002 -0.00056
Au18 0.00021 -0.00032 -0.00016
Au19 0.00009 -0.00037 -0.00016
Au20 -0.00034 -0.00021 -0.00003
Au21 -0.00002 0.00036 0.00111
Au22 0.00028 0.00024 0.00138
Au23 -0.00011 0.00013 -0.00114
Au24 0.00016 -0.00005 -0.00148

Au4 moved by 0.00004 0.00011 -0.01500
Rb1 0.00012 -0.00121 0.00433
Rb2 0.00031 0.00075 0.00093
Rb3 0.00082 -0.00051 0.00535
Rb4 0.00019 0.00081 -0.00213
Rb5 -0.00019 -0.00029 -0.00042
Rb6 -0.00058 0.00035 -0.00648
Rb7 0.00013 -0.00014 -0.00628
Rb8 -0.00049 -0.00019 0.00039
Yb1 0.00016 0.00004 -0.01755
Yb2 0.00005 -0.00007 0.00182
Yb3 -0.00014 0.00001 -0.00517
Yb4 0.00001 -0.00003 0.00525
Yb5 0.00010 -0.00009 -0.00070
Yb6 -0.00015 -0.00033 0.00139
Yb7 -0.00007 -0.00005 -0.00227
Yb8 0.00007 0.00023 0.00231
Au1 0.00001 -0.00024 -0.00233
Au2 -0.00024 0.00016 -0.00781
Au3 -0.00001 0.00015 0.00866
Au4 -0.00011 -0.00029 0.02293
Au5 -0.00005 0.00062 -0.00313
Au6 0.00004 0.00023 0.00060
Au7 0.00031 0.00005 0.00061
Au8 -0.00014 0.00046 0.00007
Au9 -0.00028 -0.00015 -0.00177
Au10 -0.00019 -0.00027 -0.00159
Au11 -0.00035 0.00019 0.00012
Au12 -0.00031 0.00008 0.00031
Au13 0.00011 -0.00004 -0.00012
Au14 0.00004 0.00024 0.00003
Au15 0.00012 0.00003 0.00242
Au16 0.00036 -0.00029 0.00221
Au17 0.00008 -0.00002 -0.00056
Au18 0.00021 -0.00032 -0.00016
Au19 0.00009 -0.00037 -0.00028
Au20 -0.00034 -0.00021 -0.00034
Au21 -0.00002 0.00036 0.00099
Au22 0.00028 0.00024 0.00125
Au23 -0.00011 0.00014 -0.00172
Au24 0.00016 -0.00005 -0.00115

Au5 moved by 0.01500 0.00000 0.00002
Rb1 0.00575 -0.00128 0.00411
Rb2 0.00032 0.00075 0.00094
Rb3 0.00082 -0.00051 0.00533
Rb4 0.00019 0.00081 -0.00211
Rb5 -0.00019 -0.00029 -0.00041
Rb6 -0.00058 0.00035 -0.00648
Rb7 0.00011 -0.00019 0.00011
Rb8 -0.00049 -0.00019 0.00036
Yb1 0.00020 -0.00007 -0.00277
Yb2 0.02129 -0.00045 0.00237
Yb3 -0.00014 0.00001 -0.00517
Yb4 0.00001 -0.00003 0.00524
Yb5 0.00010 -0.00009 -0.00071
Yb6 -0.00015 -0.00033 0.00138
Yb7 -0.00007 -0.00005 -0.00229
Yb8 0.00007 0.00023 0.00212
Au1 0.00212 -0.00025 0.00017
Au2 -0.00092 0.00009 0.00023
Au3 -0.00047 0.00024 -0.00007
Au4 0.00017 -0.00015 -0.00001
Au5 -0.11046 -0.00150 -0.00183
Au6 0.08231 0.00281 -0.00128
Au7 0.00031 0.00005 0.00061
Au8 -0.00013 0.00046 0.00006
Au9 -0.00028 -0.00015 -0.00179
Au10 -0.00019 -0.00027 -0.00161
Au11 -0.00035 0.00019 0.00013
Au12 -0.00031 0.00008 0.00031
Au13 0.00011 -0.00004 -0.00011
Au14 0.00004 0.00024 0.00004
Au15 0.00012 0.00003 0.00241
Au16 0.00036 -0.00029 0.00220
Au17 0.00008 -0.00002 -0.00054
Au18 0.00021 -0.00032 -0.00015
Au19 0.00009 -0.00037 -0.00022
Au20 -0.00033 -0.00021 -0.00019
Au21 -0.00001 0.00036 0.00106
Au22 0.00027 0.00024 0.00133
Au23 -0.00009 0.00013 -0.00143
Au24 0.00015 -0.00005 -0.00132

Au5 moved by -0.01500 0.00000 -0.00002
Rb1 -0.00550 -0.00128 0.00410
Rb2 0.00031 0.00075 0.00094
Rb3 0.00082 -0.00051 0.00533
Rb4 0.00019 0.00081 -0.00212
Rb5 -0.00019 -0.00029 -0.00041
Rb6 -0.00058 0.00035 -0.00648
Rb7 0.00012 -0.00019 0.00010
Rb8 -0.00049 -0.00019 0.00038
Yb1 0.00004 -0.00007 -0.00277
Yb2 -0.02119 -0.00044 0.00232
Yb3 -0.00014 0.00001 -0.00517
Yb4 0.00001 -0.00003 0.00524
Yb5 0.00010 -0.00009 -0.00070
Yb6 -0.00015 -0.00033 0.00139
Yb7 -0.00007 -0.00005 -0.00229
Yb8 0.00007 0.00023 0.00212
Au1 -0.00211 -0.00025 0.00017
Au2 0.00041 0.00009 0.00024
Au3 0.00028 0.00024 -0.00006
Au4 -0.00008 -0.00015 0.00000
Au5 0.11036 -0.00153 -0.00159
Au6 -0.08223 0.00282 -0.00148
Au7 0.00031 0.00005 0.00061
Au8 -0.00014 0.00046 0.00006
Au9 -0.00027 -0.00015 -0.00178
Au10 -0.00019 -0.00027 -0.00160
Au11 -0.00036 0.00019 0.00013
Au12 -0.00031 0.00008 0.00031
Au13 0.00011 -0.00004 -0.00013
Au14 0.00004 0.00024 0.00002
Au15 0.00012 0.00003 0.00243
Au16 0.00037 -0.00029 0.00222
Au17 0.00008 -0.00002 -0.00057
Au18 0.00021 -0.00032 -0.00017
Au19 0.00010 -0.00037 -0.00023
Au20 -0.00034 -0.00021 -0.00019
Au21 -0.00002 0.00036 0.00104
Au22 0.00029 0.00024 0.00130
Au23 -0.00012 0.00013 -0.00142
Au24 0.00017 -0.00005 -0.00130

Au5 moved by -0.00750 0.01299 0.00009
Rb1 -0.00263 0.00369 0.00415
Rb2 0.00031 0.00075 0.00093
Rb3 0.00082 -0.00051 0.00534
Rb4 0.00019 0.00081 -0.00212
Rb5 -0.00019 -0.00029 -0.00041
Rb6 -0.00058 0.00035 -0.00647
Rb7 0.00012 -0.00019 0.00009
Rb8 -0.00049 -0.00019 0.00039
Yb1 0.00008 0.00000 -0.00276
Yb2 -0.01025 0.01849 0.00247
Yb3 -0.00014 0.00001 -0.00517
Yb4 0.00001 -0.00003 0.00524
Yb5 0.00010 -0.00009 -0.00070
Yb6 -0.00015 -0.00033 0.00138
Yb7 -0.00007 -0.00005 -0.00229
Yb8 0.00007 0.00023 0.00212
Au1 -0.00106 0.00158 0.00018
Au2 0.00009 -0.00047 0.00023
Au3 0.00009 -0.00008 -0.00006
Au4 -0.00002 -0.00004 0.00001
Au5 0.05698 -0.09395 -0.00237
Au6 -0.04330 0.07024 -0.00092
Au7 0.00031 0.00005 0.00063
Au8 -0.00014 0.00046 0.00008
Au9 -0.00028 -0.00015 -0.00177
Au10 -0.00019 -0.00026 -0.00159
Au11 -0.00036 0.00019 0.00012
Au12 -0.00031 0.00008 0.00030
Au13 0.00011 -0.00004 -0.00013
Au14 0.00004 0.00024 0.00002
Au15 0.00012 0.00003 0.00242
Au16 0.00037 -0.00029 0.00221
Au17 0.00008 -0.00002 -0.00058
Au18 0.00021 -0.00032 -0.00018
Au19 0.00010 -0.00038 -0.00022
Au20 -0.00034 -0.00020 -0.00018
Au21 -0.00002 0.00037 0.00104
Au22 0.00028 0.00023 0.00131
Au23 -0.00011 0.00014 -0.00142
Au24 0.00016 -0.00006 -0.00130

Au5 moved by 0.00750 -0.01299 -0.00009
Rb1 0.00300 -0.00603 0.00407
Rb2 0.00032 0.00074 0.00094
Rb3 0.00082 -0.00051 0.00534
Rb4 0.00019 0.00081 -0.00210
Rb5 -0.00019 -0.00029 -0.00041
Rb6 -0.00058 0.00035 -0.00647
Rb7 0.00011 -0.00018 0.00008
Rb8 -0.00049 -0.00019 0.00038
Yb1 0.00016 -0.00013 -0.00276
Yb2 0.01099 -0.01828 0.00223
Yb3 -0.00014 0.00001 -0.00517
Yb4 0.00001 -0.00003 0.00524
Yb5 0.00010 -0.00009 -0.00071
Yb6 -0.00015 -0.00033 0.00138
Yb7 -0.00007 -0.00005 -0.00229
Yb8 0.00007 0.00023 0.00212
Au1 0.00106 -0.00209 0.00015
Au2 -0.00058 0.00068 0.00023
Au3 -0.00029 0.00057 -0.00005
Au4 0.00010 -0.00026 0.00000
Au5 -0.05340 0.09730 -0.00102
Au6 0.03894 -0.07231 -0.00192
Au7 0.00031 0.00005 0.00062
Au8 -0.00013 0.00046 0.00007
Au9 -0.00028 -0.00015 -0.00178
Au10 -0.00019 -0.00027 -0.00160
Au11 -0.00035 0.00019 0.00012
Au12 -0.00031 0.00008 0.00030
Au13 0.00011 -0.00004 -0.00012
Au14 0.00004 0.00024 0.00003
Au15 0.00012 0.00003 0.00242
Au16 0.00036 -0.00029 0.00221
Au17 0.00008 -0.00002 -0.00056
Au18 0.00021 -0.00032 -0.00017
Au19 0.00009 -0.00036 -0.00021
Au20 -0.00034 -0.00021 -0.00018
Au21 -0.00001 0.00036 0.00105
Au22 0.00028 0.00024 0.00131
Au23 -0.00010 0.00012 -0.00141
Au24 0.00015 -0.00004 -0.00130

Au5 moved by -0.00004 -0.00011 0.01500
Rb1 0.00011 -0.00127 0.01379
Rb2 0.00031 0.00075 0.00087
Rb3 0.00082 -0.00051 0.00534
Rb4 0.00019 0.00081 -0.00213
Rb5 -0.00019 -0.00029 -0.00046
Rb6 -0.00058 0.00035 -0.00650
Rb7 0.00012 -0.00019 -0.00008
Rb8 -0.00049 -0.00019 0.00040
Yb1 0.00012 -0.00007 -0.00262
Yb2 0.00002 -0.00018 0.01560
Yb3 -0.00014 0.00001 -0.00516
Yb4 0.00001 -0.00003 0.00524
Yb5 0.00010 -0.00009 -0.00070
Yb6 -0.00015 -0.00033 0.00138
Yb7 -0.00007 -0.00005 -0.00230
Yb8 0.00007 0.00023 0.00210
Au1 -0.00001 -0.00031 0.00799
Au2 -0.00026 0.00007 0.00340
Au3 -0.00010 0.00026 -0.00203
Au4 0.00004 -0.00017 0.00170
Au5 0.00010 0.00075 -0.02461
Au6 -0.00004 0.00036 -0.01213
Au7 0.00031 0.00005 0.00061
Au8 -0.00014 0.00046 0.00006
Au9 -0.00028 -0.00015 -0.00178
Au10 -0.00019 -0.00027 -0.00160
Au11 -0.00035 0.00019 0.00013
Au12 -0.00031 0.00008 0.00031
Au13 0.00011 -0.00004 -0.00013
Au14 0.00004 0.00024 0.00002
Au15 0.00012 0.00003 0.00243
Au16 0.00036 -0.00029 0.00222
Au17 0.00008 -0.00002 -0.00058
Au18 0.00021 -0.00032 -0.00018
Au19 0.00009 -0.00037 -0.00021
Au20 -0.00034 -0.00021 -0.00016
Au21 -0.00002 0.00036 0.00103
Au22 0.00028 0.00024 0.00129
Au23 -0.00011 0.00013 -0.00137
Au24 0.00016 -0.00005 -0.00125

Au5 moved by 0.00004 0.00011 -0.01500
Rb1 0.00014 -0.00114 -0.00561
Rb2 0.00031 0.00075 0.00098
Rb3 0.00082 -0.00051 0.00535
Rb4 0.00019 0.00081 -0.00213
Rb5 -0.00019 -0.00029 -0.00039
Rb6 -0.00058 0.00035 -0.00644
Rb7 0.00012 -0.00019 0.00029
Rb8 -0.00049 -0.00019 0.00037
Yb1 0.00012 -0.00007 -0.00290
Yb2 0.00009 0.00003 -0.01159
Yb3 -0.00014 0.00001 -0.00519
Yb4 0.00001 -0.00003 0.00524
Yb5 0.00010 -0.00009 -0.00071
Yb6 -0.00015 -0.00033 0.00139
Yb7 -0.00007 -0.00005 -0.00228
Yb8 0.00007 0.00023 0.00213
Au1 0.00002 -0.00020 -0.00762
Au2 -0.00025 0.00012 -0.00233
Au3 -0.00010 0.00023 0.00185
Au4 0.00005 -0.00014 -0.00172
Au5 -0.00021 0.00047 0.02133
Au6 0.00013 0.00013 0.00931
Au7 0.00031 0.00005 0.00062
Au8 -0.00014 0.00046 0.00008
Au9 -0.00028 -0.00015 -0.00175
Au10 -0.00019 -0.00027 -0.00158
Au11 -0.00035 0.00019 0.00011
Au12 -0.00031 0.00008 0.00030
Au13 0.00011 -0.00004 -0.00013
Au14 0.00004 0.00024 0.00002
Au15 0.00012 0.00003 0.00240
Au16 0.00036 -0.00029 0.00219
Au17 0.00008 -0.00002 -0.00056
Au18 0.00021 -0.00032 -0.00016
Au19 0.00009 -0.00037 -0.00024
Au20 -0.00034 -0.00021 -0.00022
Au21 -0.00002 0.00036 0.00106
Au22 0.00028 0.00024 0.00132
Au23 -0.00011 0.00013 -0.00148
Au24 0.00016 -0.00005 -0.00138

Au6 moved by 0.01500 0.00000 0.00002
Rb1 0.00569 -0.00114 0.00412
Rb2 0.00029 0.00075 0.00094
Rb3 0.00082 -0.00051 0.00534
Rb4 0.00019 0.00081 -0.00211
Rb5 -0.00019 -0.00029 -0.00041
Rb6 -0.00058 0.00035 -0.00648
Rb7 0.00011 -0.00019 0.00011
Rb8 -0.00049 -0.00019 0.00037
Yb1 0.00020 -0.00007 -0.00276
Yb2 0.02149 0.00029 0.00237
Yb3 -0.00014 0.00001 -0.00517
Yb4 0.00001 -0.00003 0.00524
Yb5 0.00010 -0.00009 -0.00071
Yb6 -0.00015 -0.00033 0.00138
Yb7 -0.00007 -0.00005 -0.00229
Yb8 0.00007 0.00023 0.00212
Au1 -0.00068 -0.00024 0.00015
Au2 0.00186 0.00009 0.00024
Au3 0.00003 0.00024 -0.00008
Au4 -0.00033 -0.00015 -0.00001
Au5 0.08222 -0.00196 -0.00140
Au6 -0.11046 0.00239 -0.00175
Au7 0.00031 0.00005 0.00062
Au8 -0.00014 0.00046 0.00007
Au9 -0.00028 -0.00015 -0.00178
Au10 -0.00019 -0.00027 -0.00160
Au11 -0.00036 0.00019 0.00013
Au12 -0.00030 0.00008 0.00031
Au13 0.00011 -0.00004 -0.00011
Au14 0.00004 0.00024 0.00004
Au15 0.00011 0.00003 0.00242
Au16 0.00037 -0.00029 0.00222
Au17 0.00008 -0.00002 -0.00056
Au18 0.00021 -0.00032 -0.00016
Au19 0.00010 -0.00037 -0.00022
Au20 -0.00035 -0.00021 -0.00018
Au21 -0.00003 0.00036 0.00106
Au22 0.00029 0.00024 0.00132
Au23 -0.00012 0.00013 -0.00143
Au24 0.00017 -0.00005 -0.00132

Au6 moved by -0.01500 0.00000 -0.00002
Rb1 -0.00544 -0.00114 0.00409
Rb2 0.00034 0.00075 0.00093
Rb3 0.00082 -0.00051 0.00533
Rb4 0.00019 0.00081 -0.00212
Rb5 -0.00019 -0.00029 -0.00042
Rb6 -0.00058 0.00035 -0.00647
Rb7 0.00012 -0.00019 0.00009
Rb8 -0.00049 -0.00019 0.00039
Yb1 0.00004 -0.00007 -0.00277
Yb2 -0.02139 0.00030 0.00233
Yb3 -0.00014 0.00001 -0.00517
Yb4 0.00001 -0.00003 0.00524
Yb5 0.00010 -0.00009 -0.00070
Yb6 -0.00015 -0.00033 0.00138
Yb7 -0.00007 -0.00005 -0.00229
Yb8 0.00007 0.00023 0.00212
Au1 0.00070 -0.00024 0.00017
Au2 -0.00237 0.00009 0.00024
Au3 -0.00022 0.00024 -0.00007
Au4 0.00042 -0.00015 0.00001
Au5 -0.08232 -0.00195 -0.00157
Au6 0.11055 0.00236 -0.00149
Au7 0.00031 0.00005 0.00061
Au8 -0.00013 0.00046 0.00007
Au9 -0.00028 -0.00015 -0.00178
Au10 -0.00019 -0.00027 -0.00160
Au11 -0.00035 0.00019 0.00013
Au12 -0.00031 0.00008 0.00031
Au13 0.00011 -0.00004 -0.00013
Au14 0.00004 0.00024 0.00002
Au15 0.00012 0.00003 0.00242
Au16 0.00036 -0.00029 0.00221
Au17 0.00008 -0.00002 -0.00058
Au18 0.00021 -0.00032 -0.00018
Au19 0.00009 -0.00037 -0.00023
Au20 -0.00033 -0.00021 -0.00019
Au21 -0.00001 0.00036 0.00104
Au22 0.00027 0.00024 0.00130
Au23 -0.00009 0.00013 -0.00142
Au24 0.00015 -0.00005 -0.00130

Au6 moved by -0.00750 0.01299 0.00009
Rb1 -0.00272 0.00358 0.00412
Rb2 0.00033 0.00073 0.00093
Rb3 0.00082 -0.00051 0.00533
Rb4 0.00019 0.00081 -0.00208
Rb5 -0.00019 -0.00029 -0.00040
Rb6 -0.00058 0.00035 -0.00647
Rb7 0.00012 -0.00019 0.00010
Rb8 -0.00049 -0.00019 0.00038
Yb1 0.00008 0.00000 -0.00277
Yb2 -0.01099 0.01832 0.00248
Yb3 -0.00014 0.00001 -0.00517
Yb4 0.00001 -0.00003 0.00524
Yb5 0.00010 -0.00009 -0.00071
Yb6 -0.00015 -0.00033 0.00138
Yb7 -0.00007 -0.00005 -0.00229
Yb8 0.00007 0.00023 0.00212
Au1 0.00034 -0.00086 0.00017
Au2 -0.00131 0.00193 0.00027
Au3 -0.00016 0.00035 -0.00007
Au4 0.00023 -0.00048 0.00000
Au5 -0.03895 0.07317 -0.00094
Au6 0.05344 -0.09656 -0.00231
Au7 0.00031 0.00005 0.00060
Au8 -0.00013 0.00046 0.00006
Au9 -0.00028 -0.00015 -0.00180
Au10 -0.00019 -0.00027 -0.00162
Au11 -0.00035 0.00019 0.00013
Au12 -0.00031 0.00008 0.00031
Au13 0.00011 -0.00004 -0.00013
Au14 0.00004 0.00024 0.00002
Au15 0.00012 0.00003 0.00241
Au16 0.00036 -0.00029 0.00221
Au17 0.00008 -0.00002 -0.00057
Au18 0.00021 -0.00032 -0.00017
Au19 0.00009 -0.00036 -0.00022
Au20 -0.00034 -0.00021 -0.00018
Au21 -0.00001 0.00036 0.00105
Au22 0.00028 0.00024 0.00131
Au23 -0.00010 0.00012 -0.00142
Au24 0.00015 -0.00004 -0.00131

Au6 moved by 0.00750 -0.01299 -0.00009
Rb1 0.00285 -0.00607 0.00407
Rb2 0.00030 0.00076 0.00094
Rb3 0.00082 -0.00051 0.00534
Rb4 0.00019 0.00081 -0.00212
Rb5 -0.00019 -0.00029 -0.00041
Rb6 -0.00058 0.00035 -0.00647
Rb7 0.00011 -0.00018 0.00010
Rb8 -0.00049 -0.00019 0.00036
Yb1 0.00016 -0.00014 -0.00277
Yb2 0.01045 -0.01884 0.00222
Yb3 -0.00014 0.00001 -0.00517
Yb4 0.00001 -0.00003 0.00524
Yb5 0.00010 -0.00009 -0.00071
Yb6 -0.00015 -0.00033 0.00138
Yb7 -0.00007 -0.00005 -0.00229
Yb8 0.00007 0.00023 0.00212
Au1 -0.00035 0.00034 0.00016
Au2 0.00081 -0.00173 0.00022
Au3 -0.00004 0.00014 -0.00008
Au4 -0.00015 0.00017 0.00000
Au5 0.04329 -0.06938 -0.00197
Au6 -0.05703 0.09493 -0.00097
Au7 0.00031 0.00005 0.00063
Au8 -0.00014 0.00046 0.00008
Au9 -0.00028 -0.00015 -0.00178
Au10 -0.00019 -0.00026 -0.00160
Au11 -0.00036 0.00019 0.00012
Au12 -0.00031 0.00008 0.00030
Au13 0.00011 -0.00004 -0.00012
Au14 0.00004 0.00024 0.00003
Au15 0.00012 0.00003 0.00242
Au16 0.00037 -0.00029 0.00221
Au17 0.00008 -0.00002 -0.00056
Au18 0.00021 -0.00032 -0.00016
Au19 0.00010 -0.00038 -0.00022
Au20 -0.00034 -0.00020 -0.00019
Au21 -0.00002 0.00037 0.00106
Au22 0.00028 0.00023 0.00132
Au23 -0.00011 0.00014 -0.00143
Au24 0.00016 -0.00006 -0.00132

Au6 moved by -0.00004 -0.00011 0.01500
Rb1 0.00011 -0.00127 0.01367
Rb2 0.00031 0.00075 0.00095
Rb3 0.00082 -0.00051 0.00535
Rb4 0.00019 0.00081 -0.00213
Rb5 -0.00019 -0.00029 -0.00047
Rb6 -0.00058 0.00035 -0.00648
Rb7 0.00012 -0.00019 -0.00008
Rb8 -0.00049 -0.00019 0.00041
Yb1 0.00012 -0.00007 -0.00264
Yb2 0.00001 -0.00017 0.01566
Yb3 -0.00014 0.00001 -0.00515
Yb4 0.00001 -0.00003 0.00524
Yb5 0.00010 -0.00009 -0.00071
Yb6 -0.00015 -0.00033 0.00138
Yb7 -0.00007 -0.00005 -0.00230
Yb8 0.00007 0.00023 0.00210
Au1 0.00000 -0.00028 0.00358
Au2 -0.00027 0.00004 0.00807
Au3 -0.00010 0.00023 0.00165
Au4 0.00005 -0.00014 -0.00196
Au5 -0.00014 0.00072 -0.01216
Au6 0.00021 0.00038 -0.02480
Au7 0.00031 0.00005 0.00060
Au8 -0.00014 0.00046 0.00006
Au9 -0.00028 -0.00015 -0.00178
Au10 -0.00019 -0.00027 -0.00160
Au11 -0.00035 0.00019 0.00012
Au12 -0.00031 0.00008 0.00030
Au13 0.00011 -0.00004 -0.00014
Au14 0.00004 0.00024 0.00001
Au15 0.00012 0.00003 0.00241
Au16 0.00036 -0.00029 0.00220
Au17 0.00008 -0.00002 -0.00059
Au18 0.00021 -0.00032 -0.00019
Au19 0.00009 -0.00037 -0.00019
Au20 -0.00034 -0.00021 -0.00017
Au21 -0.00002 0.00036 0.00102
Au22 0.00028 0.00024 0.00129
Au23 -0.00011 0.00013 -0.00136
Au24 0.00016 -0.00005 -0.00125

Au6 moved by 0.00004 0.00011 -0.01500
Rb1 0.00014 -0.00114 -0.00549
Rb2 0.00032 0.00074 0.00090
Rb3 0.00082 -0.00051 0.00533
Rb4 0.00019 0.00081 -0.00210
Rb5 -0.00019 -0.00029 -0.00037
Rb6 -0.00058 0.00035 -0.00645
Rb7 0.00012 -0.00019 0.00030
Rb8 -0.00049 -0.00019 0.00036
Yb1 0.00012 -0.00007 -0.00288
Yb2 0.00010 0.00003 -0.01166
Yb3 -0.00014 0.00001 -0.00519
Yb4 0.00001 -0.00003 0.00524
Yb5 0.00010 -0.00009 -0.00070
Yb6 -0.00015 -0.00033 0.00139
Yb7 -0.00007 -0.00005 -0.00227
Yb8 0.00007 0.00023 0.00213
Au1 0.00001 -0.00023 -0.00261
Au2 -0.00024 0.00016 -0.00754
Au3 -0.00010 0.00026 -0.00181
Au4 0.00004 -0.00017 0.00191
Au5 0.00003 0.00050 0.00926
Au6 -0.00012 0.00011 0.02160
Au7 0.00031 0.00005 0.00064
Au8 -0.00014 0.00046 0.00010
Au9 -0.00028 -0.00015 -0.00177
Au10 -0.00019 -0.00027 -0.00159
Au11 -0.00035 0.00019 0.00013
Au12 -0.00031 0.00008 0.00031
Au13 0.00011 -0.00004 -0.00012
Au14 0.00004 0.00024 0.00003
Au15 0.00012 0.00003 0.00240
Au16 0.00036 -0.00029 0.00220
Au17 0.00008 -0.00002 -0.00055
Au18 0.00021 -0.00032 -0.00015
Au19 0.00009 -0.00037 -0.00026
Au20 -0.00034 -0.00021 -0.00021
Au21 -0.00002 0.00036 0.00107
Au22 0.00028 0.00024 0.00133
Au23 -0.00011 0.00013 -0.00150
Au24 0.00016 -0.00005 -0.00138

Au7 moved by 0.01500 0.00000 0.00002
Rb1 0.00012 -0.00121 0.00422
Rb2 0.00032 0.00075 0.00093
Rb3 0.00077 -0.00051 0.00535
Rb4 0.00015 0.00081 -0.00212
Rb5 -0.00019 -0.00029 -0.00042
Rb6 -0.00058 0.00035 -0.00646
Rb7 0.00012 -0.00019 0.00008
Rb8 -0.00049 -0.00019 0.00040
Yb1 0.00012 -0.00007 -0.00276
Yb2 0.00005 -0.00007 0.00191
Yb3 0.01090 0.00019 -0.00484
Yb4 0.01102 0.00015 0.00493
Yb5 0.00010 -0.00009 -0.00071
Yb6 -0.00015 -0.00033 0.00138
Yb7 -0.00007 -0.00005 -0.00229
Yb8 0.00007 0.00023 0.00212
Au1 0.00000 -0.00025 0.00017
Au2 -0.00025 0.00010 0.00024
Au3 -0.00010 0.00024 -0.00006
Au4 0.00004 -0.00015 0.00000
Au5 -0.00006 0.00061 -0.00141
Au6 0.00005 0.00025 -0.00135
Au7 -0.11434 0.00233 0.00051
Au8 0.08968 -0.00218 0.00016
Au9 0.00191 -0.00016 -0.00175
Au10 -0.00093 -0.00026 -0.00158
Au11 0.00188 0.00018 0.00010
Au12 -0.00111 0.00009 0.00028
Au13 0.00012 -0.00004 -0.00013
Au14 0.00003 0.00024 0.00002
Au15 0.00011 0.00003 0.00240
Au16 0.00037 -0.00029 0.00220
Au17 0.00007 -0.00002 -0.00057
Au18 0.00021 -0.00032 -0.00017
Au19 0.00009 -0.00037 -0.00022
Au20 -0.00034 -0.00021 -0.00018
Au21 -0.00002 0.00036 0.00104
Au22 0.00028 0.00024 0.00130
Au23 -0.00011 0.00013 -0.00141
Au24 0.00016 -0.00005 -0.00130

Au7 moved by -0.01500 0.00000 -0.00002
Rb1 0.00012 -0.00121 0.00420
Rb2 0.00031 0.00075 0.00092
Rb3 0.00087 -0.00050 0.00535
Rb4 0.00023 0.00081 -0.00211
Rb5 -0.00019 -0.00029 -0.00041
Rb6 -0.00058 0.00035 -0.00648
Rb7 0.00012 -0.00019 0.00010
Rb8 -0.00049 -0.00019 0.00038
Yb1 0.00012 -0.00007 -0.00275
Yb2 0.00005 -0.00007 0.00192
Yb3 -0.01119 0.00020 -0.00485
Yb4 -0.01100 0.00016 0.00490
Yb5 0.00010 -0.00009 -0.00071
Yb6 -0.00015 -0.00033 0.00138
Yb7 -0.00007 -0.00005 -0.00229
Yb8 0.00007 0.00023 0.00212
Au1 0.00001 -0.00025 0.00015
Au2 -0.00026 0.00010 0.00022
Au3 -0.00010 0.00024 -0.00008
Au4 0.00004 -0.00015 -0.00001
Au5 -0.00005 0.00061 -0.00140
Au6 0.00004 0.00025 -0.00135
Au7 0.11496 0.00231 0.00075
Au8 -0.08995 -0.00218 -0.00005
Au9 -0.00246 -0.00016 -0.00177
Au10 0.00055 -0.00026 -0.00159
Au11 -0.00259 0.00018 0.00010
Au12 0.00050 0.00009 0.00029
Au13 0.00010 -0.00004 -0.00012
Au14 0.00005 0.00024 0.00003
Au15 0.00012 0.00003 0.00242
Au16 0.00036 -0.00029 0.00221
Au17 0.00008 -0.00002 -0.00056
Au18 0.00020 -0.00032 -0.00017
Au19 0.00009 -0.00037 -0.00022
Au20 -0.00034 -0.00021 -0.00019
Au21 -0.00002 0.00036 0.00105
Au22 0.00028 0.00024 0.00131
Au23 -0.00011 0.00013 -0.00142
Au24 0.00016 -0.00005 -0.00131

Au7 moved by -0.00750 0.01299 0.00009
Rb1 0.00012 -0.00121 0.00423
Rb2 0.00031 0.00075 0.00094
Rb3 0.00084 -0.00055 0.00534
Rb4 0.00021 0.00077 -0.00211
Rb5 -0.00019 -0.00029 -0.00042
Rb6 -0.00058 0.00035 -0.00647
Rb7 0.00012 -0.00019 0.00009
Rb8 -0.00049 -0.00019 0.00038
Yb1 0.00012 -0.00007 -0.00275
Yb2 0.00005 -0.00007 0.00191
Yb3 -0.00583 0.00948 -0.00477
Yb4 -0.00565 0.00943 0.00499
Yb5 0.00010 -0.00009 -0.00070
Yb6 -0.00015 -0.00033 0.00138
Yb7 -0.00007 -0.00005 -0.00229
Yb8 0.00007 0.00023 0.00212
Au1 0.00001 -0.00026 0.00018
Au2 -0.00026 0.00010 0.00025
Au3 -0.00010 0.00024 -0.00006
Au4 0.00004 -0.00015 0.00001
Au5 -0.00005 0.00061 -0.00142
Au6 0.00004 0.00025 -0.00137
Au7 0.05565 -0.10041 -0.00011
Au8 -0.04273 0.07958 0.00063
Au9 -0.00136 0.00175 -0.00175
Au10 0.00017 -0.00091 -0.00159
Au11 -0.00146 0.00213 0.00012
Au12 0.00009 -0.00063 0.00028
Au13 0.00011 -0.00003 -0.00013
Au14 0.00005 0.00023 0.00002
Au15 0.00012 0.00003 0.00242
Au16 0.00036 -0.00029 0.00221
Au17 0.00008 -0.00003 -0.00057
Au18 0.00021 -0.00031 -0.00017
Au19 0.00009 -0.00037 -0.00022
Au20 -0.00034 -0.00021 -0.00018
Au21 -0.00002 0.00036 0.00105
Au22 0.00028 0.00024 0.00131
Au23 -0.00011 0.00013 -0.00142
Au24 0.00016 -0.00005 -0.00131

Au7 moved by 0.00750 -0.01299 -0.00009
Rb1 0.00012 -0.00121 0.00422
Rb2 0.00031 0.00075 0.00092
Rb3 0.00079 -0.00046 0.00535
Rb4 0.00017 0.00084 -0.00213
Rb5 -0.00019 -0.00029 -0.00043
Rb6 -0.00058 0.00035 -0.00647
Rb7 0.00012 -0.00019 0.00011
Rb8 -0.00049 -0.00019 0.00039
Yb1 0.00012 -0.00007 -0.00275
Yb2 0.00005 -0.00007 0.00191
Yb3 0.00522 -0.00965 -0.00492
Yb4 0.00535 -0.00967 0.00484
Yb5 0.00010 -0.00009 -0.00071
Yb6 -0.00015 -0.00033 0.00138
Yb7 -0.00007 -0.00005 -0.00229
Yb8 0.00007 0.00023 0.00212
Au1 0.00000 -0.00025 0.00016
Au2 -0.00025 0.00009 0.00023
Au3 -0.00010 0.00024 -0.00008
Au4 0.00004 -0.00015 -0.00001
Au5 -0.00005 0.00061 -0.00141
Au6 0.00005 0.00024 -0.00136
Au7 -0.05896 0.09824 0.00133
Au8 0.04703 -0.07602 -0.00045
Au9 0.00082 -0.00203 -0.00176
Au10 -0.00057 0.00037 -0.00157
Au11 0.00077 -0.00174 0.00009
Au12 -0.00072 0.00077 0.00029
Au13 0.00012 -0.00005 -0.00013
Au14 0.00004 0.00025 0.00002
Au15 0.00012 0.00003 0.00241
Au16 0.00037 -0.00029 0.00220
Au17 0.00008 -0.00002 -0.00057
Au18 0.00021 -0.00032 -0.00017
Au19 0.00009 -0.00037 -0.00022
Au20 -0.00034 -0.00021 -0.00019
Au21 -0.00002 0.00036 0.00105
Au22 0.00028 0.00024 0.00131
Au23 -0.00011 0.00013 -0.00144
Au24 0.00016 -0.00005 -0.00132

Au7 moved by -0.00004 -0.00011 0.01500
Rb1 0.00012 -0.00121 0.00423
Rb2 0.00031 0.00075 0.00091
Rb3 0.00082 -0.00050 0.00525
Rb4 0.00019 0.00081 -0.00207
Rb5 -0.00019 -0.00029 -0.00038
Rb6 -0.00058 0.00035 -0.00635
Rb7 0.00012 -0.00019 0.00012
Rb8 -0.00049 -0.00019 0.00040
Yb1 0.00012 -0.00007 -0.00275
Yb2 0.00005 -0.00007 0.00192
Yb3 -0.00018 -0.00007 0.00595
Yb4 -0.00001 -0.00010 0.01590
Yb5 0.00010 -0.00009 -0.00072
Yb6 -0.00015 -0.00033 0.00138
Yb7 -0.00007 -0.00005 -0.00229
Yb8 0.00007 0.00023 0.00212
Au1 0.00001 -0.00025 0.00016
Au2 -0.00025 0.00010 0.00023
Au3 -0.00010 0.00024 -0.00008
Au4 0.00004 -0.00015 -0.00002
Au5 -0.00005 0.00061 -0.00143
Au6 0.00004 0.00025 -0.00137
Au7 0.00048 0.00022 -0.02828
Au8 -0.00023 0.00060 -0.01390
Au9 -0.00029 -0.00020 0.00571
Au10 -0.00020 -0.00029 0.00190
Au11 -0.00037 0.00013 0.00743
Au12 -0.00031 0.00005 0.00316
Au13 0.00011 -0.00004 -0.00013
Au14 0.00004 0.00024 0.00001
Au15 0.00012 0.00003 0.00239
Au16 0.00036 -0.00029 0.00218
Au17 0.00008 -0.00002 -0.00058
Au18 0.00021 -0.00032 -0.00018
Au19 0.00009 -0.00037 -0.00024
Au20 -0.00034 -0.00021 -0.00020
Au21 -0.00002 0.00036 0.00103
Au22 0.00028 0.00024 0.00130
Au23 -0.00011 0.00013 -0.00144
Au24 0.00016 -0.00005 -0.00132

Au7 moved by 0.00004 0.00011 -0.01500
Rb1 0.00012 -0.00121 0.00419
Rb2 0.00031 0.00075 0.00094
Rb3 0.00082 -0.00051 0.00543
Rb4 0.00019 0.00081 -0.00217
Rb5 -0.00019 -0.00029 -0.00047
Rb6 -0.00058 0.00035 -0.00658
Rb7 0.00012 -0.00019 0.00009
Rb8 -0.00049 -0.00019 0.00037
Yb1 0.00012 -0.00007 -0.00276
Yb2 0.00005 -0.00007 0.00191
Yb3 -0.00011 0.00009 -0.01602
Yb4 0.00003 0.00004 -0.00570
Yb5 0.00010 -0.00009 -0.00069
Yb6 -0.00015 -0.00033 0.00139
Yb7 -0.00007 -0.00005 -0.00229
Yb8 0.00007 0.00023 0.00212
Au1 0.00001 -0.00025 0.00018
Au2 -0.00025 0.00010 0.00025
Au3 -0.00010 0.00024 -0.00008
Au4 0.00004 -0.00015 -0.00001
Au5 -0.00005 0.00061 -0.00138
Au6 0.00004 0.00025 -0.00133
Au7 0.00013 -0.00012 0.02951
Au8 -0.00004 0.00032 0.01404
Au9 -0.00027 -0.00009 -0.00918
Au10 -0.00019 -0.00024 -0.00448
Au11 -0.00034 0.00024 -0.00726
Au12 -0.00030 0.00011 -0.00315
Au13 0.00011 -0.00004 -0.00012
Au14 0.00004 0.00024 0.00003
Au15 0.00012 0.00003 0.00243
Au16 0.00036 -0.00029 0.00222
Au17 0.00008 -0.00002 -0.00055
Au18 0.00021 -0.00032 -0.00015
Au19 0.00009 -0.00037 -0.00021
Au20 -0.00034 -0.00021 -0.00018
Au21 -0.00002 0.00036 0.00105
Au22 0.00028 0.00024 0.00131
Au23 -0.00011 0.00013 -0.00141
Au24 0.00016 -0.00005 -0.00130

Au8 moved by 0.01500 0.00000 0.00002
Rb1 0.00012 -0.00121 0.00423
Rb2 0.00031 0.00075 0.00095
Rb3 0.00077 -0.00051 0.00533
Rb4 0.00015 0.00081 -0.00209
Rb5 -0.00019 -0.00029 -0.00040
Rb6 -0.00058 0.00035 -0.00648
Rb7 0.00012 -0.00019 0.00010
Rb8 -0.00049 -0.00019 0.00037
Yb1 0.00012 -0.00007 -0.00275
Yb2 0.00005 -0.00007 0.00191
Yb3 0.01090 -0.00017 -0.00483
Yb4 0.01103 -0.00022 0.00492
Yb5 0.00010 -0.00009 -0.00070
Yb6 -0.00015 -0.00033 0.00138
Yb7 -0.00007 -0.00005 -0.00229
Yb8 0.00007 0.00023 0.00212
Au1 0.00001 -0.00025 0.00016
Au2 -0.00026 0.00010 0.00024
Au3 -0.00010 0.00024 -0.00007
Au4 0.00004 -0.00015 0.00000
Au5 -0.00005 0.00061 -0.00143
Au6 0.00004 0.00025 -0.00137
Au7 0.09013 0.00269 0.00074
Au8 -0.11482 -0.00180 -0.00006
Au9 -0.00100 -0.00016 -0.00178
Au10 0.00199 -0.00026 -0.00158
Au11 -0.00115 0.00018 0.00011
Au12 0.00192 0.00009 0.00030
Au13 0.00010 -0.00004 -0.00011
Au14 0.00005 0.00024 0.00004
Au15 0.00012 0.00003 0.00243
Au16 0.00036 -0.00029 0.00222
Au17 0.00008 -0.00002 -0.00056
Au18 0.00020 -0.00032 -0.00016
Au19 0.00009 -0.00037 -0.00022
Au20 -0.00034 -0.00021 -0.00018
Au21 -0.00002 0.00036 0.00105
Au22 0.00028 0.00024 0.00132
Au23 -0.00011 0.00013 -0.00142
Au24 0.00016 -0.00005 -0.00131

Au8 moved by -0.01500 0.00000 -0.00002
Rb1 0.00012 -0.00121 0.00423
Rb2 0.00032 0.00075 0.00094
Rb3 0.00087 -0.00051 0.00535
Rb4 0.00024 0.00081 -0.00211
Rb5 -0.00019 -0.00029 -0.00041
Rb6 -0.00058 0.00035 -0.00646
Rb7 0.00012 -0.00019 0.00011
Rb8 -0.00049 -0.00019 0.00034
Yb1 0.00012 -0.00007 -0.00276
Yb2 0.00005 -0.00007 0.00191
Yb3 -0.01119 -0.00017 -0.00485
Yb4 -0.01101 -0.00021 0.00490
Yb5 0.00010 -0.00009 -0.00071
Yb6 -0.00015 -0.00033 0.00138
Yb7 -0.00007 -0.00005 -0.00229
Yb8 0.00007 0.00023 0.00212
Au1 0.00000 -0.00025 0.00016
Au2 -0.00025 0.00010 0.00023
Au3 -0.00010 0.00024 -0.00008
Au4 0.00004 -0.00015 -0.00001
Au5 -0.00006 0.00061 -0.00142
Au6 0.00005 0.00025 -0.00137
Au7 -0.08951 0.00269 0.00053
Au8 0.11455 -0.00181 0.00017
Au9 0.00044 -0.00016 -0.00177
Au10 -0.00238 -0.00026 -0.00159
Au11 0.00044 0.00018 0.00010
Au12 -0.00254 0.00009 0.00028
Au13 0.00012 -0.00004 -0.00011
Au14 0.00003 0.00024 0.00004
Au15 0.00011 0.00003 0.00241
Au16 0.00037 -0.00029 0.00220
Au17 0.00007 -0.00002 -0.00054
Au18 0.00021 -0.00032 -0.00014
Au19 0.00009 -0.00037 -0.00021
Au20 -0.00034 -0.00021 -0.00018
Au21 -0.00002 0.00036 0.00108
Au22 0.00028 0.00024 0.00134
Au23 -0.00011 0.00013 -0.00143
Au24 0.00016 -0.00005 -0.00132

Au8 moved by -0.00750 0.01299 0.00009
Rb1 0.00012 -0.00121 0.00422
Rb2 0.00031 0.00075 0.00093
Rb3 0.00084 -0.00055 0.00533
Rb4 0.00022 0.00077 -0.00212
Rb5 -0.00019 -0.00029 -0.00043
Rb6 -0.00058 0.00035 -0.00648
Rb7 0.00012 -0.00019 0.00012
Rb8 -0.00049 -0.00019 0.00039
Yb1 0.00012 -0.00007 -0.00275
Yb2 0.00005 -0.00007 0.00191
Yb3 -0.00550 0.00967 -0.00477
Yb4 -0.00534 0.00959 0.00500
Yb5 0.00010 -0.00009 -0.00070
Yb6 -0.00015 -0.00033 0.00138
Yb7 -0.00007 -0.00005 -0.00229
Yb8 0.00007 0.00023 0.00212
Au1 0.00000 -0.00025 0.00016
Au2 -0.00025 0.00009 0.00023
Au3 -0.00010 0.00024 -0.00009
Au4 0.00004 -0.00015 -0.00002
Au5 -0.00005 0.00061 -0.00142
Au6 0.00005 0.00024 -0.00137
Au7 -0.04686 0.07654 0.00115
Au8 0.05914 -0.09773 -0.00062
Au9 0.00009 -0.00077 -0.00176
Au10 -0.00129 0.00162 -0.00156
Au11 0.00005 -0.00050 0.00010
Au12 -0.00143 0.00201 0.00030
Au13 0.00012 -0.00005 -0.00011
Au14 0.00004 0.00025 0.00003
Au15 0.00012 0.00003 0.00242
Au16 0.00037 -0.00029 0.00222
Au17 0.00008 -0.00002 -0.00057
Au18 0.00021 -0.00032 -0.00017
Au19 0.00009 -0.00037 -0.00023
Au20 -0.00034 -0.00021 -0.00020
Au21 -0.00002 0.00036 0.00105
Au22 0.00028 0.00024 0.00131
Au23 -0.00011 0.00013 -0.00144
Au24 0.00016 -0.00005 -0.00133

Au8 moved by 0.00750 -0.01299 -0.00009
Rb1 0.00012 -0.00121 0.00422
Rb2 0.00031 0.00075 0.00094
Rb3 0.00079 -0.00046 0.00533
Rb4 0.00017 0.00085 -0.00211
Rb5 -0.00019 -0.00029 -0.00041
Rb6 -0.00058 0.00035 -0.00648
Rb7 0.00012 -0.00019 0.00011
Rb8 -0.00049 -0.00019 0.00037
Yb1 0.00012 -0.00007 -0.00275
Yb2 0.00005 -0.00007 0.00191
Yb3 0.00553 -0.00947 -0.00491
Yb4 0.00568 -0.00947 0.00483
Yb5 0.00010 -0.00009 -0.00070
Yb6 -0.00015 -0.00033 0.00138
Yb7 -0.00007 -0.00005 -0.00229
Yb8 0.00007 0.00023 0.00212
Au1 0.00001 -0.00026 0.00016
Au2 -0.00026 0.00010 0.00023
Au3 -0.00010 0.00024 -0.00008
Au4 0.00004 -0.00015 -0.00001
Au5 -0.00005 0.00061 -0.00142
Au6 0.00004 0.00025 -0.00136
Au7 0.04290 -0.07907 0.00005
Au8 -0.05548 0.10092 0.00079
Au9 -0.00063 0.00048 -0.00177
Au10 0.00089 -0.00216 -0.00160
Au11 -0.00074 0.00088 0.00012
Au12 0.00080 -0.00186 0.00028
Au13 0.00011 -0.00003 -0.00012
Au14 0.00005 0.00023 0.00003
Au15 0.00012 0.00003 0.00242
Au16 0.00036 -0.00029 0.00222
Au17 0.00008 -0.00003 -0.00056
Au18 0.00021 -0.00031 -0.00016
Au19 0.00009 -0.00037 -0.00022
Au20 -0.00034 -0.00021 -0.00018
Au21 -0.00002 0.00036 0.00106
Au22 0.00028 0.00024 0.00132
Au23 -0.00011 0.00013 -0.00143
Au24 0.00016 -0.00005 -0.00132

Au8 moved by -0.00004 -0.00011 0.01500
Rb1 0.00012 -0.00121 0.00424
Rb2 0.00031 0.00075 0.00092
Rb3 0.00082 -0.00050 0.00527
Rb4 0.00019 0.00081 -0.00207
Rb5 -0.00019 -0.00029 -0.00038
Rb6 -0.00058 0.00035 -0.00633
Rb7 0.00012 -0.00019 0.00010
Rb8 -0.00049 -0.00019 0.00038
Yb1 0.00012 -0.00007 -0.00275
Yb2 0.00005 -0.00007 0.00192
Yb3 -0.00017 -0.00007 0.00597
Yb4 -0.00002 -0.00010 0.01592
Yb5 0.00010 -0.00009 -0.00072
Yb6 -0.00015 -0.00033 0.00138
Yb7 -0.00007 -0.00005 -0.00229
Yb8 0.00007 0.00023 0.00212
Au1 0.00001 -0.00025 0.00015
Au2 -0.00025 0.00010 0.00023
Au3 -0.00010 0.00024 -0.00007
Au4 0.00004 -0.00015 0.00000
Au5 -0.00005 0.00061 -0.00144
Au6 0.00004 0.00025 -0.00139
Au7 0.00022 0.00019 -0.01336
Au8 0.00004 0.00063 -0.02857
Au9 -0.00028 -0.00017 0.00155
Au10 -0.00020 -0.00032 0.00587
Au11 -0.00036 0.00016 0.00288
Au12 -0.00032 0.00002 0.00759
Au13 0.00011 -0.00004 -0.00014
Au14 0.00004 0.00024 0.00001
Au15 0.00012 0.00003 0.00238
Au16 0.00036 -0.00029 0.00217
Au17 0.00008 -0.00002 -0.00057
Au18 0.00021 -0.00032 -0.00017
Au19 0.00009 -0.00037 -0.00022
Au20 -0.00034 -0.00021 -0.00018
Au21 -0.00002 0.00036 0.00106
Au22 0.00028 0.00024 0.00132
Au23 -0.00011 0.00013 -0.00142
Au24 0.00016 -0.00005 -0.00131

Au8 moved by 0.00004 0.00011 -0.01500
Rb1 0.00012 -0.00121 0.00421
Rb2 0.00031 0.00075 0.00095
Rb3 0.00082 -0.00051 0.00543
Rb4 0.00019 0.00081 -0.00216
Rb5 -0.00019 -0.00029 -0.00045
Rb6 -0.00058 0.00035 -0.00660
Rb7 0.00012 -0.00019 0.00008
Rb8 -0.00049 -0.00019 0.00038
Yb1 0.00012 -0.00007 -0.00275
Yb2 0.00005 -0.00007 0.00191
Yb3 -0.00012 0.00009 -0.01604
Yb4 0.00004 0.00003 -0.00572
Yb5 0.00010 -0.00009 -0.00069
Yb6 -0.00015 -0.00033 0.00139
Yb7 -0.00007 -0.00005 -0.00229
Yb8 0.00007 0.00023 0.00211
Au1 0.00001 -0.00025 0.00018
Au2 -0.00025 0.00010 0.00025
Au3 -0.00010 0.00024 -0.00006
Au4 0.00004 -0.00015 0.00001
Au5 -0.00005 0.00061 -0.00141
Au6 0.00004 0.00025 -0.00135
Au7 0.00040 -0.00009 0.01458
Au8 -0.00031 0.00029 0.02871
Au9 -0.00027 -0.00013 -0.00451
Au10 -0.00018 -0.00021 -0.00898
Au11 -0.00035 0.00022 -0.00324
Au12 -0.00030 0.00013 -0.00707
Au13 0.00011 -0.00004 -0.00010
Au14 0.00004 0.00024 0.00004
Au15 0.00012 0.00003 0.00246
Au16 0.00036 -0.00029 0.00225
Au17 0.00008 -0.00002 -0.00057
Au18 0.00021 -0.00032 -0.00017
Au19 0.00009 -0.00037 -0.00021
Au20 -0.00034 -0.00021 -0.00018
Au21 -0.00002 0.00036 0.00105
Au22 0.00028 0.00024 0.00132
Au23 -0.00011 0.00013 -0.00141
Au24 0.00016 -0.00005 -0.00130

Au9 moved by 0.01500 0.00000 0.00002
Rb1 0.00012 -0.00121 0.00421
Rb2 0.00031 0.00075 0.00092
Rb3 0.00083 -0.00051 0.00536
Rb4 0.00572 0.00073 -0.00199
Rb5 -0.00019 -0.00029 -0.00042
Rb6 -0.00058 0.00035 -0.00646
Rb7 0.00012 -0.00019 0.00011
Rb8 -0.00049 -0.00019 0.00037
Yb1 0.00012 -0.00007 -0.00276
Yb2 0.00005 -0.00007 0.00192
Yb3 0.02162 -0.00036 -0.00559
Yb4 0.00010 -0.00003 0.00525
Yb5 0.00010 -0.00009 -0.00071
Yb6 -0.00015 -0.00033 0.00138
Yb7 -0.00007 -0.00005 -0.00229
Yb8 0.00007 0.00023 0.00212
Au1 0.00000 -0.00025 0.00016
Au2 -0.00025 0.00010 0.00024
Au3 -0.00010 0.00024 -0.00008
Au4 0.00004 -0.00015 -0.00001
Au5 -0.00006 0.00061 -0.00140
Au6 0.00005 0.00025 -0.00135
Au7 0.00249 0.00006 0.00060
Au8 -0.00086 0.00045 0.00006
Au9 -0.11093 -0.00225 -0.00163
Au10 0.08184 0.00229 -0.00144
Au11 -0.00063 0.00019 0.00010
Au12 -0.00028 0.00008 0.00029
Au13 0.00011 -0.00004 -0.00012
Au14 0.00005 0.00024 0.00003
Au15 0.00012 0.00003 0.00240
Au16 0.00036 -0.00029 0.00220
Au17 0.00008 -0.00002 -0.00056
Au18 0.00021 -0.00032 -0.00016
Au19 0.00009 -0.00037 -0.00022
Au20 -0.00034 -0.00021 -0.00018
Au21 -0.00002 0.00036 0.00106
Au22 0.00028 0.00024 0.00132
Au23 -0.00011 0.00013 -0.00143
Au24 0.00016 -0.00005 -0.00132

Au9 moved by -0.01500 0.00000 -0.00002
Rb1 0.00012 -0.00121 0.00422
Rb2 0.00031 0.00075 0.00093
Rb3 0.00081 -0.00051 0.00533
Rb4 -0.00534 0.00074 -0.00202
Rb5 -0.00020 -0.00029 -0.00042
Rb6 -0.00058 0.00035 -0.00649
Rb7 0.00012 -0.00019 0.00010
Rb8 -0.00049 -0.00019 0.00041
Yb1 0.00012 -0.00007 -0.00275
Yb2 0.00005 -0.00007 0.00191
Yb3 -0.02191 -0.00035 -0.00563
Yb4 -0.00009 -0.00003 0.00525
Yb5 0.00010 -0.00009 -0.00071
Yb6 -0.00015 -0.00033 0.00138
Yb7 -0.00007 -0.00005 -0.00229
Yb8 0.00007 0.00023 0.00212
Au1 0.00001 -0.00025 0.00016
Au2 -0.00026 0.00010 0.00023
Au3 -0.00010 0.00024 -0.00007
Au4 0.00004 -0.00015 0.00000
Au5 -0.00005 0.00061 -0.00141
Au6 0.00004 0.00025 -0.00136
Au7 -0.00187 0.00006 0.00060
Au8 0.00059 0.00045 0.00007
Au9 0.11037 -0.00229 -0.00137
Au10 -0.08222 0.00231 -0.00162
Au11 -0.00008 0.00019 0.00012
Au12 -0.00033 0.00008 0.00032
Au13 0.00012 -0.00004 -0.00012
Au14 0.00004 0.00024 0.00003
Au15 0.00011 0.00003 0.00243
Au16 0.00037 -0.00029 0.00222
Au17 0.00008 -0.00002 -0.00058
Au18 0.00021 -0.00032 -0.00019
Au19 0.00010 -0.00037 -0.00023
Au20 -0.00034 -0.00021 -0.00019
Au21 -0.00002 0.00036 0.00103
Au22 0.00028 0.00024 0.00130
Au23 -0.00011 0.00013 -0.00143
Au24 0.00016 -0.00005 -0.00131

Au9 moved by -0.00750 0.01299 0.00009
Rb1 0.00012 -0.00121 0.00422
Rb2 0.00031 0.00075 0.00093
Rb3 0.00081 -0.00049 0.00534
Rb4 -0.00252 0.00565 -0.00197
Rb5 -0.00020 -0.00029 -0.00042
Rb6 -0.00058 0.00035 -0.00648
Rb7 0.00012 -0.00019 0.00010
Rb8 -0.00049 -0.00019 0.00038
Yb1 0.00012 -0.00007 -0.00275
Yb2 0.00005 -0.00007 0.00191
Yb3 -0.01070 0.01905 -0.00547
Yb4 -0.00004 0.00005 0.00525
Yb5 0.00010 -0.00009 -0.00070
Yb6 -0.00015 -0.00033 0.00138
Yb7 -0.00007 -0.00005 -0.00229
Yb8 0.00007 0.00023 0.00212
Au1 0.00001 -0.00026 0.00015
Au2 -0.00026 0.00010 0.00022
Au3 -0.00010 0.00024 -0.00007
Au4 0.00004 -0.00015 -0.00001
Au5 -0.00005 0.00061 -0.00142
Au6 0.00004 0.00025 -0.00137
Au7 -0.00079 0.00194 0.00061
Au8 0.00023 -0.00016 0.00006
Au9 0.05687 -0.09494 -0.00216
Au10 -0.04342 0.06950 -0.00106
Au11 -0.00022 -0.00005 0.00011
Au12 -0.00032 0.00010 0.00031
Au13 0.00011 -0.00004 -0.00012
Au14 0.00004 0.00024 0.00003
Au15 0.00012 0.00003 0.00242
Au16 0.00037 -0.00029 0.00222
Au17 0.00008 -0.00002 -0.00056
Au18 0.00021 -0.00032 -0.00017
Au19 0.00009 -0.00037 -0.00022
Au20 -0.00034 -0.00021 -0.00019
Au21 -0.00002 0.00037 0.00105
Au22 0.00028 0.00023 0.00131
Au23 -0.00011 0.00013 -0.00142
Au24 0.00016 -0.00005 -0.00131

Au9 moved by 0.00750 -0.01299 -0.00009
Rb1 0.00012 -0.00121 0.00421
Rb2 0.00031 0.00075 0.00092
Rb3 0.00082 -0.00052 0.00535
Rb4 0.00302 -0.00396 -0.00206
Rb5 -0.00019 -0.00030 -0.00043
Rb6 -0.00058 0.00035 -0.00646
Rb7 0.00012 -0.00019 0.00012
Rb8 -0.00049 -0.00019 0.00038
Yb1 0.00012 -0.00007 -0.00275
Yb2 0.00005 -0.00007 0.00191
Yb3 0.01106 -0.01865 -0.00574
Yb4 0.00006 -0.00012 0.00525
Yb5 0.00010 -0.00009 -0.00070
Yb6 -0.00015 -0.00033 0.00138
Yb7 -0.00007 -0.00005 -0.00229
Yb8 0.00007 0.00023 0.00212
Au1 0.00000 -0.00025 0.00017
Au2 -0.00025 0.00009 0.00024
Au3 -0.00010 0.00024 -0.00008
Au4 0.00004 -0.00015 -0.00002
Au5 -0.00005 0.00061 -0.00141
Au6 0.00004 0.00024 -0.00135
Au7 0.00140 -0.00184 0.00059
Au8 -0.00049 0.00109 0.00008
Au9 -0.05375 0.09675 -0.00078
Au10 0.03858 -0.07260 -0.00205
Au11 -0.00050 0.00043 0.00011
Au12 -0.00029 0.00006 0.00030
Au13 0.00011 -0.00004 -0.00013
Au14 0.00004 0.00024 0.00002
Au15 0.00012 0.00003 0.00240
Au16 0.00036 -0.00029 0.00220
Au17 0.00008 -0.00002 -0.00057
Au18 0.00021 -0.00032 -0.00017
Au19 0.00009 -0.00037 -0.00023
Au20 -0.00034 -0.00021 -0.00019
Au21 -0.00002 0.00036 0.00105
Au22 0.00028 0.00024 0.00132
Au23 -0.00011 0.00013 -0.00144
Au24 0.00016 -0.00005 -0.00133

Au9 moved by -0.00004 -0.00011 0.01500
Rb1 0.00012 -0.00121 0.00420
Rb2 0.00031 0.00075 0.00088
Rb3 0.00082 -0.00050 0.00521
Rb4 0.00018 0.00074 0.00764
Rb5 -0.00019 -0.00029 -0.00047
Rb6 -0.00058 0.00035 -0.00646
Rb7 0.00012 -0.00019 0.00011
Rb8 -0.00049 -0.00019 0.00039
Yb1 0.00012 -0.00007 -0.00275
Yb2 0.00005 -0.00007 0.00193
Yb3 -0.00019 -0.00008 0.00840
Yb4 0.00001 -0.00003 0.00524
Yb5 0.00010 -0.00009 -0.00070
Yb6 -0.00015 -0.00033 0.00138
Yb7 -0.00007 -0.00005 -0.00229
Yb8 0.00007 0.00023 0.00212
Au1 0.00001 -0.00025 0.00014
Au2 -0.00025 0.00010 0.00022
Au3 -0.00010 0.00024 -0.00008
Au4 0.00004 -0.00015 -0.00002
Au5 -0.00005 0.00061 -0.00142
Au6 0.00004 0.00025 -0.00136
Au7 0.00030 0.00000 0.00804
Au8 -0.00014 0.00044 0.00281
Au9 -0.00012 -0.00002 -0.02486
Au10 -0.00028 -0.00016 -0.01139
Au11 -0.00035 0.00020 -0.00161
Au12 -0.00031 0.00007 0.00172
Au13 0.00011 -0.00004 -0.00012
Au14 0.00004 0.00024 0.00003
Au15 0.00012 0.00003 0.00241
Au16 0.00036 -0.00029 0.00220
Au17 0.00008 -0.00002 -0.00057
Au18 0.00021 -0.00032 -0.00017
Au19 0.00009 -0.00037 -0.00024
Au20 -0.00034 -0.00021 -0.00020
Au21 -0.00002 0.00036 0.00104
Au22 0.00028 0.00024 0.00130
Au23 -0.00011 0.00013 -0.00143
Au24 0.00016 -0.00005 -0.00132

Au9 moved by 0.00004 0.00011 -0.01500
Rb1 0.00012 -0.00121 0.00423
Rb2 0.00031 0.00075 0.00098
Rb3 0.00082 -0.00051 0.00542
Rb4 0.00020 0.00087 -0.01161
Rb5 -0.00019 -0.00029 -0.00036
Rb6 -0.00058 0.00035 -0.00649
Rb7 0.00012 -0.00019 0.00011
Rb8 -0.00049 -0.00019 0.00037
Yb1 0.00012 -0.00007 -0.00276
Yb2 0.00005 -0.00007 0.00189
Yb3 -0.00010 0.00011 -0.01892
Yb4 0.00001 -0.00003 0.00526
Yb5 0.00010 -0.00009 -0.00071
Yb6 -0.00015 -0.00033 0.00139
Yb7 -0.00007 -0.00005 -0.00229
Yb8 0.00007 0.00023 0.00212
Au1 0.00001 -0.00025 0.00018
Au2 -0.00025 0.00010 0.00025
Au3 -0.00010 0.00024 -0.00008
Au4 0.00004 -0.00015 -0.00001
Au5 -0.00005 0.00061 -0.00140
Au6 0.00004 0.00025 -0.00135
Au7 0.00032 0.00011 -0.00684
Au8 -0.00013 0.00049 -0.00325
Au9 -0.00043 -0.00028 0.02170
Au10 -0.00010 -0.00037 0.00831
Au11 -0.00036 0.00018 0.00192
Au12 -0.00031 0.00009 -0.00109
Au13 0.00011 -0.00004 -0.00012
Au14 0.00004 0.00024 0.00003
Au15 0.00012 0.00003 0.00242
Au16 0.00036 -0.00029 0.00221
Au17 0.00008 -0.00002 -0.00056
Au18 0.00021 -0.00032 -0.00016
Au19 0.00009 -0.00037 -0.00022
Au20 -0.00034 -0.00021 -0.00019
Au21 -0.00002 0.00036 0.00105
Au22 0.00028 0.00024 0.00132
Au23 -0.00011 0.00013 -0.00143
Au24 0.00016 -0.00005 -0.00132

Au10 moved by 0.01500 0.00000 0.00002
Rb1 0.00012 -0.00121 0.00423
Rb2 0.00032 0.00075 0.00094
Rb3 0.00083 -0.00050 0.00534
Rb4 0.00569 0.00088 -0.00198
Rb5 -0.00021 -0.00029 -0.00041
Rb6 -0.00058 0.00035 -0.00647
Rb7 0.00012 -0.00019 0.00009
Rb8 -0.00049 -0.00019 0.00038
Yb1 0.00012 -0.00007 -0.00276
Yb2 0.00005 -0.00007 0.00191
Yb3 0.02181 0.00039 -0.00558
Yb4 0.00011 -0.00003 0.00525
Yb5 0.00010 -0.00009 -0.00071
Yb6 -0.00015 -0.00033 0.00138
Yb7 -0.00007 -0.00005 -0.00229
Yb8 0.00007 0.00023 0.00212
Au1 0.00001 -0.00025 0.00016
Au2 -0.00026 0.00010 0.00024
Au3 -0.00010 0.00024 -0.00007
Au4 0.00004 -0.00015 0.00000
Au5 -0.00005 0.00061 -0.00141
Au6 0.00004 0.00025 -0.00136
Au7 -0.00043 0.00006 0.00061
Au8 0.00205 0.00046 0.00006
Au9 0.08175 -0.00273 -0.00166
Au10 -0.11096 0.00186 -0.00144
Au11 -0.00033 0.00019 0.00012
Au12 -0.00059 0.00008 0.00030
Au13 0.00012 -0.00004 -0.00012
Au14 0.00004 0.00024 0.00003
Au15 0.00012 0.00003 0.00241
Au16 0.00037 -0.00029 0.00221
Au17 0.00008 -0.00002 -0.00056
Au18 0.00021 -0.00032 -0.00016
Au19 0.00010 -0.00037 -0.00022
Au20 -0.00034 -0.00021 -0.00018
Au21 -0.00002 0.00036 0.00105
Au22 0.00028 0.00024 0.00132
Au23 -0.00011 0.00013 -0.00142
Au24 0.00016 -0.00005 -0.00130

Au10 moved by -0.01500 0.00000 -0.00002
Rb1 0.00012 -0.00121 0.00422
Rb2 0.00031 0.00075 0.00093
Rb3 0.00080 -0.00050 0.00536
Rb4 -0.00531 0.00087 -0.00201
Rb5 -0.00017 -0.00029 -0.00042
Rb6 -0.00058 0.00035 -0.00645
Rb7 0.00012 -0.00019 0.00009
Rb8 -0.00049 -0.00019 0.00036
Yb1 0.00012 -0.00007 -0.00275
Yb2 0.00005 -0.00007 0.00191
Yb3 -0.02210 0.00040 -0.00564
Yb4 -0.00009 -0.00003 0.00525
Yb5 0.00010 -0.00009 -0.00071
Yb6 -0.00015 -0.00033 0.00138
Yb7 -0.00007 -0.00005 -0.00229
Yb8 0.00007 0.00023 0.00212
Au1 0.00000 -0.00025 0.00016
Au2 -0.00025 0.00010 0.00024
Au3 -0.00010 0.00024 -0.00006
Au4 0.00004 -0.00015 0.00000
Au5 -0.00005 0.00061 -0.00141
Au6 0.00005 0.00025 -0.00136
Au7 0.00105 0.00006 0.00061
Au8 -0.00232 0.00046 0.00005
Au9 -0.08231 -0.00271 -0.00184
Au10 0.11057 0.00184 -0.00117
Au11 -0.00038 0.00019 0.00011
Au12 -0.00003 0.00008 0.00029
Au13 0.00011 -0.00004 -0.00012
Au14 0.00005 0.00024 0.00003
Au15 0.00012 0.00003 0.00240
Au16 0.00036 -0.00029 0.00219
Au17 0.00008 -0.00002 -0.00056
Au18 0.00021 -0.00032 -0.00016
Au19 0.00009 -0.00037 -0.00021
Au20 -0.00034 -0.00021 -0.00017
Au21 -0.00002 0.00036 0.00106
Au22 0.00028 0.00024 0.00132
Au23 -0.00010 0.00013 -0.00141
Au24 0.00016 -0.00005 -0.00130

Au10 moved by -0.00750 0.01299 0.00009
Rb1 0.00012 -0.00121 0.00421
Rb2 0.00031 0.00075 0.00093
Rb3 0.00081 -0.00049 0.00535
Rb4 -0.00261 0.00552 -0.00196
Rb5 -0.00018 -0.00031 -0.00042
Rb6 -0.00058 0.00035 -0.00646
Rb7 0.00012 -0.00019 0.00010
Rb8 -0.00049 -0.00019 0.00037
Yb1 0.00012 -0.00007 -0.00275
Yb2 0.00005 -0.00007 0.00191
Yb3 -0.01145 0.01885 -0.00548
Yb4 -0.00004 0.00005 0.00525
Yb5 0.00010 -0.00009 -0.00071
Yb6 -0.00015 -0.00033 0.00138
Yb7 -0.00007 -0.00005 -0.00229
Yb8 0.00007 0.00023 0.00212
Au1 0.00000 -0.00025 0.00016
Au2 -0.00025 0.00009 0.00024
Au3 -0.00010 0.00024 -0.00008
Au4 0.00004 -0.00015 -0.00001
Au5 -0.00005 0.00061 -0.00141
Au6 0.00005 0.00024 -0.00135
Au7 0.00067 -0.00059 0.00061
Au8 -0.00122 0.00236 0.00007
Au9 -0.03905 0.07218 -0.00121
Au10 0.05333 -0.09725 -0.00201
Au11 -0.00037 0.00021 0.00012
Au12 -0.00017 -0.00017 0.00029
Au13 0.00011 -0.00004 -0.00012
Au14 0.00004 0.00024 0.00003
Au15 0.00012 0.00003 0.00241
Au16 0.00036 -0.00029 0.00220
Au17 0.00008 -0.00002 -0.00056
Au18 0.00021 -0.00032 -0.00016
Au19 0.00009 -0.00037 -0.00022
Au20 -0.00034 -0.00021 -0.00018
Au21 -0.00002 0.00036 0.00105
Au22 0.00028 0.00024 0.00132
Au23 -0.00011 0.00013 -0.00142
Au24 0.00016 -0.00005 -0.00131

Au10 moved by 0.00750 -0.01299 -0.00009
Rb1 0.00012 -0.00121 0.00422
Rb2 0.00031 0.00075 0.00093
Rb3 0.00082 -0.00052 0.00534
Rb4 0.00287 -0.00397 -0.00204
Rb5 -0.00020 -0.00027 -0.00041
Rb6 -0.00058 0.00035 -0.00647
Rb7 0.00012 -0.00019 0.00011
Rb8 -0.00049 -0.00019 0.00037
Yb1 0.00012 -0.00007 -0.00275
Yb2 0.00005 -0.00007 0.00191
Yb3 0.01051 -0.01920 -0.00575
Yb4 0.00006 -0.00012 0.00525
Yb5 0.00010 -0.00009 -0.00071
Yb6 -0.00015 -0.00033 0.00138
Yb7 -0.00007 -0.00005 -0.00229
Yb8 0.00007 0.00023 0.00212
Au1 0.00001 -0.00026 0.00016
Au2 -0.00026 0.00010 0.00023
Au3 -0.00010 0.00024 -0.00008
Au4 0.00004 -0.00015 -0.00001
Au5 -0.00005 0.00061 -0.00142
Au6 0.00004 0.00025 -0.00136
Au7 -0.00007 0.00069 0.00061
Au8 0.00096 -0.00143 0.00004
Au9 0.04295 -0.06991 -0.00221
Au10 -0.05739 0.09460 -0.00065
Au11 -0.00034 0.00017 0.00012
Au12 -0.00045 0.00032 0.00030
Au13 0.00011 -0.00004 -0.00012
Au14 0.00004 0.00024 0.00003
Au15 0.00012 0.00003 0.00242
Au16 0.00037 -0.00029 0.00221
Au17 0.00008 -0.00002 -0.00056
Au18 0.00021 -0.00032 -0.00016
Au19 0.00009 -0.00037 -0.00021
Au20 -0.00034 -0.00021 -0.00018
Au21 -0.00002 0.00036 0.00106
Au22 0.00028 0.00023 0.00132
Au23 -0.00011 0.00014 -0.00142
Au24 0.00016 -0.00005 -0.00131

Au10 moved by -0.00004 -0.00011 0.01500
Rb1 0.00012 -0.00121 0.00422
Rb2 0.00031 0.00075 0.00090
Rb3 0.00082 -0.00050 0.00523
Rb4 0.00018 0.00075 0.00754
Rb5 -0.00019 -0.00029 -0.00039
Rb6 -0.00058 0.00035 -0.00647
Rb7 0.00012 -0.00019 0.00011
Rb8 -0.00049 -0.00019 0.00037
Yb1 0.00012 -0.00007 -0.00275
Yb2 0.00005 -0.00007 0.00193
Yb3 -0.00018 -0.00008 0.00846
Yb4 0.00001 -0.00003 0.00521
Yb5 0.00010 -0.00009 -0.00070
Yb6 -0.00015 -0.00033 0.00138
Yb7 -0.00007 -0.00005 -0.00229
Yb8 0.00007 0.00023 0.00212
Au1 0.00001 -0.00025 0.00013
Au2 -0.00025 0.00010 0.00020
Au3 -0.00010 0.00024 -0.00008
Au4 0.00004 -0.00015 -0.00001
Au5 -0.00005 0.00061 -0.00143
Au6 0.00004 0.00025 -0.00138
Au7 0.00031 0.00003 0.00351
Au8 -0.00015 0.00040 0.00749
Au9 -0.00037 -0.00005 -0.01158
Au10 -0.00004 -0.00014 -0.02482
Au11 -0.00036 0.00018 0.00154
Au12 -0.00030 0.00009 -0.00145
Au13 0.00011 -0.00004 -0.00011
Au14 0.00004 0.00024 0.00004
Au15 0.00012 0.00003 0.00242
Au16 0.00036 -0.00029 0.00221
Au17 0.00008 -0.00002 -0.00056
Au18 0.00021 -0.00032 -0.00016
Au19 0.00009 -0.00037 -0.00022
Au20 -0.00034 -0.00021 -0.00019
Au21 -0.00002 0.00036 0.00106
Au22 0.00028 0.00024 0.00132
Au23 -0.00011 0.00013 -0.00144
Au24 0.00016 -0.00005 -0.00132

Au10 moved by 0.00004 0.00011 -0.01500
Rb1 0.00012 -0.00121 0.00421
Rb2 0.00031 0.00075 0.00096
Rb3 0.00082 -0.00051 0.00544
Rb4 0.00020 0.00087 -0.01155
Rb5 -0.00019 -0.00029 -0.00046
Rb6 -0.00058 0.00035 -0.00646
Rb7 0.00012 -0.00019 0.00011
Rb8 -0.00049 -0.00019 0.00039
Yb1 0.00012 -0.00007 -0.00275
Yb2 0.00005 -0.00007 0.00189
Yb3 -0.00011 0.00011 -0.01897
Yb4 0.00001 -0.00003 0.00529
Yb5 0.00010 -0.00009 -0.00071
Yb6 -0.00015 -0.00033 0.00139
Yb7 -0.00007 -0.00005 -0.00229
Yb8 0.00007 0.00023 0.00212
Au1 0.00001 -0.00025 0.00018
Au2 -0.00025 0.00010 0.00025
Au3 -0.00010 0.00024 -0.00008
Au4 0.00004 -0.00015 -0.00001
Au5 -0.00005 0.00061 -0.00140
Au6 0.00004 0.00025 -0.00135
Au7 0.00031 0.00008 -0.00287
Au8 -0.00012 0.00052 -0.00737
Au9 -0.00019 -0.00025 0.00814
Au10 -0.00034 -0.00040 0.02207
Au11 -0.00035 0.00020 -0.00130
Au12 -0.00031 0.00006 0.00210
Au13 0.00011 -0.00004 -0.00013
Au14 0.00004 0.00024 0.00002
Au15 0.00012 0.00003 0.00241
Au16 0.00036 -0.00029 0.00220
Au17 0.00008 -0.00002 -0.00057
Au18 0.00021 -0.00032 -0.00017
Au19 0.00009 -0.00037 -0.00023
Au20 -0.00034 -0.00021 -0.00020
Au21 -0.00002 0.00036 0.00104
Au22 0.00028 0.00024 0.00131
Au23 -0.00011 0.00013 -0.00144
Au24 0.00016 -0.00005 -0.00132

Au11 moved by 0.01500 0.00000 0.00002
Rb1 0.00012 -0.00121 0.00423
Rb2 0.00031 0.00075 0.00094
Rb3 0.00608 -0.00058 0.00522
Rb4 0.00019 0.00081 -0.00213
Rb5 -0.00019 -0.00029 -0.00042
Rb6 -0.00058 0.00035 -0.00646
Rb7 0.00012 -0.00019 0.00011
Rb8 -0.00049 -0.00019 0.00038
Yb1 0.00012 -0.00007 -0.00276
Yb2 0.00005 -0.00007 0.00191
Yb3 -0.00006 0.00001 -0.00518
Yb4 0.02163 -0.00041 0.00570
Yb5 0.00010 -0.00009 -0.00070
Yb6 -0.00015 -0.00033 0.00138
Yb7 -0.00007 -0.00005 -0.00229
Yb8 0.00007 0.00023 0.00212
Au1 0.00000 -0.00025 0.00017
Au2 -0.00025 0.00010 0.00024
Au3 -0.00010 0.00024 -0.00008
Au4 0.00004 -0.00015 -0.00001
Au5 -0.00005 0.00061 -0.00142
Au6 0.00004 0.00025 -0.00136
Au7 0.00254 0.00006 0.00065
Au8 -0.00093 0.00045 0.00009
Au9 -0.00056 -0.00015 -0.00176
Au10 -0.00017 -0.00027 -0.00159
Au11 -0.11022 -0.00191 -0.00029
Au12 0.08139 0.00263 0.00038
Au13 0.00011 -0.00004 -0.00013
Au14 0.00004 0.00024 0.00002
Au15 0.00013 0.00003 0.00241
Au16 0.00035 -0.00029 0.00221
Au17 0.00008 -0.00002 -0.00057
Au18 0.00021 -0.00032 -0.00017
Au19 0.00009 -0.00037 -0.00023
Au20 -0.00034 -0.00021 -0.00019
Au21 -0.00002 0.00036 0.00105
Au22 0.00028 0.00024 0.00131
Au23 -0.00011 0.00013 -0.00143
Au24 0.00016 -0.00005 -0.00132

Au11 moved by -0.01500 0.00000 -0.00002
Rb1 0.00012 -0.00121 0.00421
Rb2 0.00032 0.00075 0.00092
Rb3 -0.00445 -0.00056 0.00522
Rb4 0.00019 0.00081 -0.00212
Rb5 -0.00019 -0.00029 -0.00042
Rb6 -0.00058 0.00035 -0.00648
Rb7 0.00012 -0.00019 0.00011
Rb8 -0.00049 -0.00019 0.00039
Yb1 0.00012 -0.00007 -0.00275
Yb2 0.00005 -0.00007 0.00191
Yb3 -0.00023 0.00001 -0.00518
Yb4 -0.02162 -0.00040 0.00565
Yb5 0.00010 -0.00009 -0.00071
Yb6 -0.00015 -0.00033 0.00138
Yb7 -0.00007 -0.00005 -0.00229
Yb8 0.00007 0.00023 0.00212
Au1 0.00001 -0.00025 0.00015
Au2 -0.00026 0.00010 0.00022
Au3 -0.00010 0.00024 -0.00008
Au4 0.00005 -0.00015 -0.00001
Au5 -0.00006 0.00061 -0.00142
Au6 0.00005 0.00025 -0.00136
Au7 -0.00193 0.00006 0.00062
Au8 0.00066 0.00045 0.00006
Au9 0.00000 -0.00015 -0.00176
Au10 -0.00022 -0.00027 -0.00159
Au11 0.10951 -0.00195 -0.00006
Au12 -0.08201 0.00265 0.00019
Au13 0.00011 -0.00004 -0.00011
Au14 0.00004 0.00024 0.00003
Au15 0.00011 0.00003 0.00242
Au16 0.00037 -0.00029 0.00222
Au17 0.00008 -0.00002 -0.00057
Au18 0.00021 -0.00032 -0.00017
Au19 0.00009 -0.00037 -0.00023
Au20 -0.00034 -0.00021 -0.00020
Au21 -0.00002 0.00036 0.00104
Au22 0.00028 0.00024 0.00130
Au23 -0.00011 0.00013 -0.00143
Au24 0.00016 -0.00005 -0.00132

Au11 moved by -0.00750 0.01299 0.00009
Rb1 0.00012 -0.00121 0.00422
Rb2 0.00032 0.00075 0.00093
Rb3 -0.00176 0.00407 0.00528
Rb4 0.00019 0.00081 -0.00212
Rb5 -0.00019 -0.00029 -0.00042
Rb6 -0.00058 0.00035 -0.00647
Rb7 0.00012 -0.00019 0.00011
Rb8 -0.00049 -0.00019 0.00038
Yb1 0.00012 -0.00007 -0.00275
Yb2 0.00005 -0.00007 0.00191
Yb3 -0.00019 0.00009 -0.00518
Yb4 -0.01048 0.01890 0.00582
Yb5 0.00010 -0.00009 -0.00070
Yb6 -0.00015 -0.00033 0.00138
Yb7 -0.00007 -0.00005 -0.00229
Yb8 0.00007 0.00023 0.00212
Au1 0.00001 -0.00025 0.00017
Au2 -0.00025 0.00010 0.00024
Au3 -0.00010 0.00025 -0.00007
Au4 0.00004 -0.00015 -0.00001
Au5 -0.00005 0.00061 -0.00142
Au6 0.00005 0.00024 -0.00136
Au7 -0.00081 0.00198 0.00065
Au8 0.00027 -0.00022 0.00007
Au9 -0.00014 -0.00039 -0.00177
Au10 -0.00020 -0.00024 -0.00159
Au11 0.05640 -0.09390 -0.00084
Au12 -0.04336 0.06956 0.00075
Au13 0.00011 -0.00004 -0.00012
Au14 0.00004 0.00024 0.00003
Au15 0.00011 0.00004 0.00242
Au16 0.00037 -0.00030 0.00221
Au17 0.00008 -0.00002 -0.00057
Au18 0.00021 -0.00032 -0.00017
Au19 0.00009 -0.00037 -0.00023
Au20 -0.00034 -0.00021 -0.00019
Au21 -0.00002 0.00036 0.00105
Au22 0.00028 0.00024 0.00131
Au23 -0.00011 0.00013 -0.00143
Au24 0.00016 -0.00005 -0.00132

Au11 moved by 0.00750 -0.01299 -0.00009
Rb1 0.00012 -0.00121 0.00422
Rb2 0.00031 0.00075 0.00093
Rb3 0.00351 -0.00501 0.00518
Rb4 0.00019 0.00081 -0.00211
Rb5 -0.00019 -0.00029 -0.00042
Rb6 -0.00058 0.00035 -0.00645
Rb7 0.00012 -0.00019 0.00009
Rb8 -0.00049 -0.00019 0.00038
Yb1 0.00012 -0.00007 -0.00275
Yb2 0.00005 -0.00007 0.00191
Yb3 -0.00010 -0.00007 -0.00518
Yb4 0.01114 -0.01860 0.00554
Yb5 0.00010 -0.00009 -0.00071
Yb6 -0.00015 -0.00033 0.00138
Yb7 -0.00007 -0.00005 -0.00229
Yb8 0.00007 0.00023 0.00212
Au1 0.00001 -0.00025 0.00018
Au2 -0.00025 0.00010 0.00025
Au3 -0.00010 0.00024 -0.00006
Au4 0.00004 -0.00015 0.00001
Au5 -0.00005 0.00061 -0.00141
Au6 0.00004 0.00025 -0.00135
Au7 0.00142 -0.00189 0.00062
Au8 -0.00052 0.00116 0.00009
Au9 -0.00042 0.00009 -0.00177
Au10 -0.00018 -0.00029 -0.00160
Au11 -0.05344 0.09640 0.00053
Au12 0.03831 -0.07196 -0.00026
Au13 0.00011 -0.00004 -0.00012
Au14 0.00004 0.00024 0.00003
Au15 0.00012 0.00003 0.00240
Au16 0.00036 -0.00028 0.00220
Au17 0.00008 -0.00002 -0.00057
Au18 0.00021 -0.00032 -0.00017
Au19 0.00009 -0.00037 -0.00023
Au20 -0.00034 -0.00021 -0.00019
Au21 -0.00002 0.00036 0.00105
Au22 0.00028 0.00024 0.00131
Au23 -0.00011 0.00013 -0.00142
Au24 0.00016 -0.00005 -0.00131

Au11 moved by -0.00004 -0.00011 0.01500
Rb1 0.00012 -0.00121 0.00424
Rb2 0.00031 0.00075 0.00093
Rb3 0.00079 -0.00055 0.01435
Rb4 0.00019 0.00081 -0.00223
Rb5 -0.00019 -0.00029 -0.00042
Rb6 -0.00058 0.00035 -0.00620
Rb7 0.00012 -0.00019 0.00010
Rb8 -0.00049 -0.00019 0.00041
Yb1 0.00012 -0.00007 -0.00275
Yb2 0.00005 -0.00007 0.00191
Yb3 -0.00014 0.00001 -0.00529
Yb4 -0.00003 -0.00012 0.01890
Yb5 0.00010 -0.00009 -0.00072
Yb6 -0.00015 -0.00033 0.00138
Yb7 -0.00007 -0.00005 -0.00229
Yb8 0.00007 0.00023 0.00212
Au1 0.00001 -0.00025 0.00015
Au2 -0.00025 0.00010 0.00023
Au3 -0.00010 0.00024 -0.00008
Au4 0.00004 -0.00015 -0.00001
Au5 -0.00005 0.00061 -0.00142
Au6 0.00004 0.00025 -0.00137
Au7 0.00030 0.00000 0.00798
Au8 -0.00014 0.00043 0.00342
Au9 -0.00027 -0.00013 -0.00355
Au10 -0.00019 -0.00028 -0.00018
Au11 -0.00019 0.00031 -0.02333
Au12 -0.00039 0.00017 -0.00891
Au13 0.00011 -0.00004 -0.00016
Au14 0.00004 0.00024 -0.00001
Au15 0.00012 0.00003 0.00228
Au16 0.00036 -0.00029 0.00208
Au17 0.00008 -0.00002 -0.00058
Au18 0.00021 -0.00032 -0.00018
Au19 0.00009 -0.00037 -0.00024
Au20 -0.00034 -0.00021 -0.00020
Au21 -0.00002 0.00036 0.00103
Au22 0.00028 0.00024 0.00129
Au23 -0.00011 0.00013 -0.00143
Au24 0.00016 -0.00005 -0.00131

Au11 moved by 0.00004 0.00011 -0.01500
Rb1 0.00012 -0.00121 0.00422
Rb2 0.00031 0.00075 0.00094
Rb3 0.00085 -0.00045 -0.00395
Rb4 0.00019 0.00081 -0.00200
Rb5 -0.00019 -0.00029 -0.00041
Rb6 -0.00058 0.00035 -0.00677
Rb7 0.00012 -0.00019 0.00012
Rb8 -0.00049 -0.00019 0.00036
Yb1 0.00012 -0.00007 -0.00275
Yb2 0.00005 -0.00007 0.00192
Yb3 -0.00014 0.00001 -0.00508
Yb4 0.00005 0.00006 -0.00826
Yb5 0.00010 -0.00009 -0.00069
Yb6 -0.00015 -0.00033 0.00139
Yb7 -0.00007 -0.00005 -0.00229
Yb8 0.00007 0.00023 0.00211
Au1 0.00001 -0.00025 0.00016
Au2 -0.00025 0.00010 0.00023
Au3 -0.00010 0.00024 -0.00008
Au4 0.00004 -0.00015 -0.00001
Au5 -0.00005 0.00061 -0.00142
Au6 0.00004 0.00025 -0.00136
Au7 0.00032 0.00011 -0.00669
Au8 -0.00013 0.00048 -0.00270
Au9 -0.00028 -0.00016 -0.00004
Au10 -0.00019 -0.00026 -0.00301
Au11 -0.00052 0.00007 0.02325
Au12 -0.00022 -0.00002 0.00942
Au13 0.00011 -0.00004 -0.00007
Au14 0.00004 0.00024 0.00008
Au15 0.00012 0.00003 0.00257
Au16 0.00036 -0.00029 0.00236
Au17 0.00008 -0.00002 -0.00056
Au18 0.00021 -0.00032 -0.00016
Au19 0.00009 -0.00037 -0.00021
Au20 -0.00034 -0.00021 -0.00017
Au21 -0.00002 0.00036 0.00106
Au22 0.00028 0.00024 0.00133
Au23 -0.00011 0.00013 -0.00144
Au24 0.00016 -0.00005 -0.00133

Au12 moved by 0.01500 0.00000 0.00002
Rb1 0.00012 -0.00121 0.00422
Rb2 0.00032 0.00075 0.00094
Rb3 0.00603 -0.00043 0.00522
Rb4 0.00019 0.00081 -0.00210
Rb5 -0.00019 -0.00029 -0.00040
Rb6 -0.00059 0.00035 -0.00647
Rb7 0.00012 -0.00019 0.00011
Rb8 -0.00049 -0.00019 0.00036
Yb1 0.00012 -0.00007 -0.00275
Yb2 0.00005 -0.00007 0.00191
Yb3 -0.00005 0.00001 -0.00518
Yb4 0.02176 0.00033 0.00570
Yb5 0.00010 -0.00009 -0.00071
Yb6 -0.00015 -0.00033 0.00138
Yb7 -0.00007 -0.00005 -0.00229
Yb8 0.00007 0.00023 0.00212
Au1 0.00001 -0.00025 0.00016
Au2 -0.00026 0.00010 0.00024
Au3 -0.00010 0.00024 -0.00007
Au4 0.00004 -0.00015 -0.00001
Au5 -0.00005 0.00061 -0.00142
Au6 0.00005 0.00025 -0.00136
Au7 -0.00050 0.00006 0.00061
Au8 0.00210 0.00045 0.00009
Au9 -0.00025 -0.00015 -0.00179
Au10 -0.00047 -0.00027 -0.00160
Au11 0.08134 -0.00238 0.00014
Au12 -0.11023 0.00221 -0.00007
Au13 0.00011 -0.00004 -0.00011
Au14 0.00004 0.00024 0.00004
Au15 0.00011 0.00003 0.00242
Au16 0.00037 -0.00029 0.00221
Au17 0.00008 -0.00002 -0.00055
Au18 0.00021 -0.00032 -0.00015
Au19 0.00009 -0.00037 -0.00022
Au20 -0.00034 -0.00021 -0.00018
Au21 -0.00002 0.00036 0.00107
Au22 0.00028 0.00024 0.00133
Au23 -0.00011 0.00013 -0.00143
Au24 0.00016 -0.00005 -0.00132

Au12 moved by -0.01500 0.00000 -0.00002
Rb1 0.00012 -0.00121 0.00422
Rb2 0.00031 0.00075 0.00093
Rb3 -0.00440 -0.00045 0.00523
Rb4 0.00019 0.00081 -0.00212
Rb5 -0.00019 -0.00029 -0.00042
Rb6 -0.00057 0.00035 -0.00645
Rb7 0.00012 -0.00019 0.00010
Rb8 -0.00049 -0.00019 0.00038
Yb1 0.00012 -0.00007 -0.00276
Yb2 0.00005 -0.00007 0.00191
Yb3 -0.00024 0.00001 -0.00518
Yb4 -0.02174 0.00035 0.00566
Yb5 0.00010 -0.00009 -0.00071
Yb6 -0.00015 -0.00033 0.00138
Yb7 -0.00007 -0.00005 -0.00229
Yb8 0.00007 0.00023 0.00212
Au1 0.00000 -0.00025 0.00016
Au2 -0.00025 0.00010 0.00024
Au3 -0.00010 0.00024 -0.00007
Au4 0.00004 -0.00015 0.00000
Au5 -0.00005 0.00061 -0.00141
Au6 0.00004 0.00025 -0.00136
Au7 0.00112 0.00006 0.00062
Au8 -0.00237 0.00046 0.00009
Au9 -0.00030 -0.00015 -0.00177
Au10 0.00009 -0.00027 -0.00159
Au11 -0.08205 -0.00237 -0.00004
Au12 0.10962 0.00219 0.00015
Au13 0.00011 -0.00004 -0.00013
Au14 0.00004 0.00024 0.00002
Au15 0.00013 0.00003 0.00241
Au16 0.00036 -0.00029 0.00220
Au17 0.00008 -0.00002 -0.00057
Au18 0.00021 -0.00032 -0.00017
Au19 0.00009 -0.00037 -0.00022
Au20 -0.00034 -0.00021 -0.00018
Au21 -0.00002 0.00036 0.00105
Au22 0.00028 0.00024 0.00131
Au23 -0.00011 0.00013 -0.00142
Au24 0.00016 -0.00005 -0.00131

Au12 moved by -0.00750 0.01299 0.00009
Rb1 0.00012 -0.00121 0.00423
Rb2 0.00031 0.00075 0.00094
Rb3 -0.00184 0.00400 0.00527
Rb4 0.00019 0.00081 -0.00211
Rb5 -0.00019 -0.00029 -0.00041
Rb6 -0.00058 0.00034 -0.00647
Rb7 0.00012 -0.00019 0.00011
Rb8 -0.00049 -0.00019 0.00036
Yb1 0.00012 -0.00007 -0.00275
Yb2 0.00005 -0.00007 0.00191
Yb3 -0.00019 0.00009 -0.00518
Yb4 -0.01119 0.01860 0.00582
Yb5 0.00010 -0.00009 -0.00070
Yb6 -0.00015 -0.00033 0.00138
Yb7 -0.00007 -0.00005 -0.00229
Yb8 0.00007 0.00023 0.00212
Au1 0.00001 -0.00025 0.00016
Au2 -0.00025 0.00010 0.00023
Au3 -0.00010 0.00024 -0.00008
Au4 0.00004 -0.00015 -0.00001
Au5 -0.00005 0.00061 -0.00142
Au6 0.00004 0.00025 -0.00137
Au7 0.00070 -0.00065 0.00061
Au8 -0.00125 0.00240 0.00010
Au9 -0.00029 -0.00013 -0.00178
Au10 -0.00005 -0.00051 -0.00160
Au11 -0.03897 0.07223 0.00058
Au12 0.05280 -0.09618 -0.00068
Au13 0.00011 -0.00004 -0.00012
Au14 0.00004 0.00024 0.00003
Au15 0.00012 0.00002 0.00242
Au16 0.00036 -0.00028 0.00221
Au17 0.00008 -0.00002 -0.00056
Au18 0.00021 -0.00032 -0.00016
Au19 0.00009 -0.00037 -0.00022
Au20 -0.00034 -0.00021 -0.00018
Au21 -0.00002 0.00036 0.00106
Au22 0.00028 0.00024 0.00132
Au23 -0.00011 0.00013 -0.00143
Au24 0.00016 -0.00005 -0.00131

Au12 moved by 0.00750 -0.01299 -0.00009
Rb1 0.00012 -0.00121 0.00422
Rb2 0.00032 0.00075 0.00093
Rb3 0.00336 -0.00507 0.00520
Rb4 0.00019 0.00081 -0.00211
Rb5 -0.00019 -0.00029 -0.00041
Rb6 -0.00059 0.00036 -0.00645
Rb7 0.00012 -0.00019 0.00009
Rb8 -0.00049 -0.00019 0.00037
Yb1 0.00012 -0.00007 -0.00276
Yb2 0.00005 -0.00007 0.00191
Yb3 -0.00010 -0.00007 -0.00518
Yb4 0.01056 -0.01904 0.00553
Yb5 0.00010 -0.00009 -0.00071
Yb6 -0.00015 -0.00033 0.00138
Yb7 -0.00007 -0.00005 -0.00229
Yb8 0.00007 0.00023 0.00212
Au1 0.00001 -0.00025 0.00017
Au2 -0.00025 0.00010 0.00025
Au3 -0.00010 0.00025 -0.00006
Au4 0.00004 -0.00015 0.00001
Au5 -0.00005 0.00061 -0.00142
Au6 0.00005 0.00024 -0.00136
Au7 -0.00010 0.00074 0.00062
Au8 0.00099 -0.00147 0.00007
Au9 -0.00026 -0.00017 -0.00178
Au10 -0.00033 -0.00002 -0.00159
Au11 0.04270 -0.06929 -0.00043
Au12 -0.05708 0.09423 0.00070
Au13 0.00011 -0.00004 -0.00013
Au14 0.00004 0.00024 0.00002
Au15 0.00011 0.00004 0.00240
Au16 0.00037 -0.00030 0.00220
Au17 0.00008 -0.00002 -0.00056
Au18 0.00021 -0.00032 -0.00016
Au19 0.00009 -0.00037 -0.00021
Au20 -0.00034 -0.00021 -0.00017
Au21 -0.00002 0.00036 0.00106
Au22 0.00028 0.00024 0.00133
Au23 -0.00011 0.00013 -0.00142
Au24 0.00016 -0.00005 -0.00131

Au12 moved by -0.00004 -0.00011 0.01500
Rb1 0.00012 -0.00121 0.00422
Rb2 0.00031 0.00075 0.00092
Rb3 0.00079 -0.00055 0.01432
Rb4 0.00019 0.00081 -0.00222
Rb5 -0.00019 -0.00029 -0.00041
Rb6 -0.00058 0.00034 -0.00614
Rb7 0.00012 -0.00019 0.00011
Rb8 -0.00049 -0.00019 0.00039
Yb1 0.00012 -0.00007 -0.00276
Yb2 0.00005 -0.00007 0.00191
Yb3 -0.00014 0.00001 -0.00532
Yb4 -0.00004 -0.00012 0.01893
Yb5 0.00010 -0.00009 -0.00072
Yb6 -0.00015 -0.00033 0.00138
Yb7 -0.00007 -0.00005 -0.00229
Yb8 0.00007 0.00023 0.00212
Au1 0.00001 -0.00025 0.00017
Au2 -0.00025 0.00010 0.00024
Au3 -0.00010 0.00024 -0.00008
Au4 0.00004 -0.00015 -0.00001
Au5 -0.00005 0.00061 -0.00141
Au6 0.00004 0.00025 -0.00135
Au7 0.00031 0.00002 0.00406
Au8 -0.00015 0.00041 0.00743
Au9 -0.00028 -0.00016 -0.00037
Au10 -0.00019 -0.00025 -0.00340
Au11 -0.00044 0.00029 -0.00910
Au12 -0.00013 0.00020 -0.02323
Au13 0.00011 -0.00004 -0.00017
Au14 0.00004 0.00024 -0.00002
Au15 0.00012 0.00003 0.00227
Au16 0.00036 -0.00029 0.00206
Au17 0.00008 -0.00002 -0.00057
Au18 0.00021 -0.00032 -0.00018
Au19 0.00009 -0.00037 -0.00023
Au20 -0.00034 -0.00021 -0.00020
Au21 -0.00002 0.00036 0.00104
Au22 0.00028 0.00024 0.00130
Au23 -0.00011 0.00013 -0.00143
Au24 0.00016 -0.00005 -0.00132

Au12 moved by 0.00004 0.00011 -0.01500
Rb1 0.00012 -0.00121 0.00421
Rb2 0.00031 0.00075 0.00093
Rb3 0.00084 -0.00045 -0.00387
Rb4 0.00019 0.00081 -0.00202
Rb5 -0.00019 -0.00029 -0.00042
Rb6 -0.00058 0.00035 -0.00679
Rb7 0.00012 -0.00019 0.00010
Rb8 -0.00049 -0.00019 0.00035
Yb1 0.00012 -0.00007 -0.00276
Yb2 0.00005 -0.00007 0.00192
Yb3 -0.00014 0.00001 -0.00506
Yb4 0.00006 0.00005 -0.00830
Yb5 0.00010 -0.00009 -0.00069
Yb6 -0.00015 -0.00033 0.00139
Yb7 -0.00007 -0.00005 -0.00229
Yb8 0.00007 0.00023 0.00212
Au1 0.00001 -0.00025 0.00016
Au2 -0.00025 0.00010 0.00024
Au3 -0.00010 0.00024 -0.00007
Au4 0.00004 -0.00015 0.00000
Au5 -0.00005 0.00061 -0.00141
Au6 0.00004 0.00025 -0.00135
Au7 0.00031 0.00007 -0.00225
Au8 -0.00012 0.00052 -0.00724
Au9 -0.00027 -0.00014 -0.00318
Au10 -0.00019 -0.00028 0.00017
Au11 -0.00027 0.00009 0.00922
Au12 -0.00048 -0.00004 0.02347
Au13 0.00011 -0.00004 -0.00009
Au14 0.00004 0.00024 0.00006
Au15 0.00012 0.00003 0.00254
Au16 0.00036 -0.00029 0.00234
Au17 0.00008 -0.00002 -0.00055
Au18 0.00021 -0.00032 -0.00015
Au19 0.00009 -0.00037 -0.00021
Au20 -0.00034 -0.00021 -0.00018
Au21 -0.00002 0.00036 0.00107
Au22 0.00028 0.00024 0.00133
Au23 -0.00011 0.00013 -0.00143
Au24 0.00016 -0.00005 -0.00131

Au13 moved by 0.01500 0.00000 0.00002
Rb1 0.00012 -0.00121 0.00422
Rb2 0.00032 0.00075 0.00094
Rb3 0.00082 -0.00051 0.00534
Rb4 0.00019 0.00081 -0.00211
Rb5 -0.00019 -0.00029 -0.00041
Rb6 -0.00062 0.00035 -0.00646
Rb7 0.00012 -0.00019 0.00009
Rb8 -0.00052 -0.00019 0.00038
Yb1 0.00012 -0.00007 -0.00275
Yb2 0.00005 -0.00007 0.00191
Yb3 -0.00014 0.00001 -0.00517
Yb4 0.00001 -0.00003 0.00524
Yb5 0.01134 0.00010 -0.00036
Yb6 0.00972 -0.00017 0.00109
Yb7 -0.00007 -0.00005 -0.00229
Yb8 0.00007 0.00023 0.00212
Au1 0.00001 -0.00025 0.00017
Au2 -0.00025 0.00010 0.00024
Au3 -0.00010 0.00024 -0.00006
Au4 0.00004 -0.00015 0.00001
Au5 -0.00005 0.00061 -0.00141
Au6 0.00005 0.00025 -0.00135
Au7 0.00032 0.00005 0.00062
Au8 -0.00014 0.00046 0.00007
Au9 -0.00028 -0.00015 -0.00178
Au10 -0.00019 -0.00027 -0.00160
Au11 -0.00036 0.00019 0.00013
Au12 -0.00031 0.00008 0.00031
Au13 -0.11322 0.00228 -0.00027
Au14 0.08980 -0.00243 0.00010
Au15 0.00226 0.00001 0.00242
Au16 -0.00036 -0.00027 0.00221
Au17 0.00218 -0.00004 -0.00058
Au18 -0.00078 -0.00030 -0.00019
Au19 0.00010 -0.00037 -0.00022
Au20 -0.00034 -0.00021 -0.00019
Au21 -0.00003 0.00036 0.00105
Au22 0.00029 0.00024 0.00132
Au23 -0.00011 0.00013 -0.00143
Au24 0.00016 -0.00005 -0.00131

Au13 moved by -0.01500 0.00000 -0.00002
Rb1 0.00012 -0.00121 0.00423
Rb2 0.00031 0.00075 0.00093
Rb3 0.00082 -0.00051 0.00533
Rb4 0.00019 0.00081 -0.00212
Rb5 -0.00019 -0.00029 -0.00041
Rb6 -0.00054 0.00035 -0.00649
Rb7 0.00012 -0.00019 0.00011
Rb8 -0.00047 -0.00019 0.00038
Yb1 0.00012 -0.00007 -0.00276
Yb2 0.00005 -0.00007 0.00191
Yb3 -0.00014 0.00001 -0.00517
Yb4 0.00001 -0.00003 0.00524
Yb5 -0.01114 0.00010 -0.00039
Yb6 -0.01002 -0.00015 0.00105
Yb7 -0.00007 -0.00005 -0.00229
Yb8 0.00007 0.00023 0.00212
Au1 0.00000 -0.00025 0.00016
Au2 -0.00025 0.00010 0.00024
Au3 -0.00010 0.00024 -0.00007
Au4 0.00004 -0.00015 0.00000
Au5 -0.00005 0.00061 -0.00142
Au6 0.00004 0.00025 -0.00137
Au7 0.00030 0.00005 0.00061
Au8 -0.00013 0.00046 0.00007
Au9 -0.00027 -0.00015 -0.00177
Au10 -0.00020 -0.00027 -0.00159
Au11 -0.00035 0.00019 0.00013
Au12 -0.00031 0.00008 0.00031
Au13 0.11344 0.00225 0.00001
Au14 -0.08972 -0.00241 -0.00009
Au15 -0.00202 0.00001 0.00244
Au16 0.00109 -0.00027 0.00223
Au17 -0.00202 -0.00004 -0.00058
Au18 0.00120 -0.00030 -0.00019
Au19 0.00009 -0.00037 -0.00023
Au20 -0.00033 -0.00021 -0.00019
Au21 0.00000 0.00036 0.00105
Au22 0.00027 0.00024 0.00131
Au23 -0.00010 0.00013 -0.00143
Au24 0.00015 -0.00005 -0.00132

Au13 moved by -0.00750 0.01299 0.00009
Rb1 0.00012 -0.00121 0.00421
Rb2 0.00031 0.00075 0.00093
Rb3 0.00082 -0.00051 0.00535
Rb4 0.00019 0.00081 -0.00212
Rb5 -0.00019 -0.00029 -0.00042
Rb6 -0.00056 0.00032 -0.00646
Rb7 0.00012 -0.00019 0.00008
Rb8 -0.00048 -0.00021 0.00039
Yb1 0.00012 -0.00007 -0.00275
Yb2 0.00005 -0.00007 0.00191
Yb3 -0.00014 0.00001 -0.00518
Yb4 0.00001 -0.00003 0.00524
Yb5 -0.00568 0.00953 -0.00030
Yb6 -0.00523 0.00816 0.00113
Yb7 -0.00007 -0.00005 -0.00229
Yb8 0.00007 0.00023 0.00212
Au1 0.00001 -0.00025 0.00017
Au2 -0.00025 0.00010 0.00024
Au3 -0.00010 0.00024 -0.00006
Au4 0.00004 -0.00015 0.00001
Au5 -0.00005 0.00061 -0.00141
Au6 0.00004 0.00025 -0.00135
Au7 0.00030 0.00006 0.00063
Au8 -0.00013 0.00045 0.00008
Au9 -0.00027 -0.00015 -0.00177
Au10 -0.00019 -0.00026 -0.00159
Au11 -0.00035 0.00019 0.00011
Au12 -0.00031 0.00008 0.00029
Au13 0.05476 -0.09937 -0.00088
Au14 -0.04252 0.07932 0.00057
Au15 -0.00094 0.00190 0.00243
Au16 0.00071 -0.00092 0.00221
Au17 -0.00096 0.00181 -0.00057
Au18 0.00069 -0.00118 -0.00020
Au19 0.00009 -0.00036 -0.00022
Au20 -0.00034 -0.00021 -0.00019
Au21 -0.00001 0.00035 0.00104
Au22 0.00027 0.00025 0.00131
Au23 -0.00010 0.00013 -0.00142
Au24 0.00016 -0.00004 -0.00130

Au13 moved by 0.00750 -0.01299 -0.00009
Rb1 0.00012 -0.00121 0.00421
Rb2 0.00031 0.00075 0.00093
Rb3 0.00082 -0.00050 0.00534
Rb4 0.00019 0.00081 -0.00212
Rb5 -0.00019 -0.00029 -0.00042
Rb6 -0.00060 0.00038 -0.00647
Rb7 0.00012 -0.00019 0.00010
Rb8 -0.00051 -0.00017 0.00039
Yb1 0.00012 -0.00007 -0.00275
Yb2 0.00005 -0.00007 0.00191
Yb3 -0.00014 0.00001 -0.00517
Yb4 0.00001 -0.00003 0.00524
Yb5 0.00555 -0.00990 -0.00045
Yb6 0.00465 -0.00898 0.00100
Yb7 -0.00007 -0.00005 -0.00229
Yb8 0.00007 0.00023 0.00212
Au1 0.00001 -0.00025 0.00017
Au2 -0.00025 0.00010 0.00024
Au3 -0.00010 0.00025 -0.00007
Au4 0.00004 -0.00015 0.00000
Au5 -0.00005 0.00061 -0.00141
Au6 0.00004 0.00024 -0.00135
Au7 0.00031 0.00004 0.00061
Au8 -0.00014 0.00047 0.00007
Au9 -0.00028 -0.00014 -0.00178
Au10 -0.00019 -0.00027 -0.00160
Au11 -0.00036 0.00019 0.00012
Au12 -0.00031 0.00008 0.00031
Au13 -0.05854 0.09698 0.00054
Au14 0.04720 -0.07618 -0.00051
Au15 0.00120 -0.00181 0.00242
Au16 -0.00001 0.00033 0.00223
Au17 0.00114 -0.00183 -0.00059
Au18 -0.00030 0.00053 -0.00018
Au19 0.00010 -0.00038 -0.00023
Au20 -0.00034 -0.00020 -0.00019
Au21 -0.00002 0.00038 0.00104
Au22 0.00029 0.00023 0.00131
Au23 -0.00011 0.00014 -0.00142
Au24 0.00016 -0.00005 -0.00131

Au13 moved by -0.00004 -0.00011 0.01500
Rb1 0.00012 -0.00121 0.00421
Rb2 0.00031 0.00075 0.00093
Rb3 0.00082 -0.00051 0.00546
Rb4 0.00019 0.00081 -0.00212
Rb5 -0.00019 -0.00029 -0.00043
Rb6 -0.00058 0.00035 -0.00648
Rb7 0.00012 -0.00019 0.00009
Rb8 -0.00049 -0.00019 0.00039
Yb1 0.00012 -0.00007 -0.00276
Yb2 0.00005 -0.00007 0.00191
Yb3 -0.00014 0.00001 -0.00518
Yb4 0.00001 -0.00003 0.00522
Yb5 0.00007 -0.00016 0.01066
Yb6 -0.00016 -0.00039 0.01176
Yb7 -0.00007 -0.00005 -0.00233
Yb8 0.00007 0.00023 0.00212
Au1 0.00001 -0.00025 0.00016
Au2 -0.00025 0.00010 0.00024
Au3 -0.00010 0.00024 -0.00007
Au4 0.00004 -0.00015 0.00000
Au5 -0.00005 0.00061 -0.00141
Au6 0.00004 0.00025 -0.00136
Au7 0.00031 0.00005 0.00062
Au8 -0.00014 0.00046 0.00007
Au9 -0.00028 -0.00015 -0.00176
Au10 -0.00019 -0.00027 -0.00158
Au11 -0.00035 0.00019 0.00009
Au12 -0.00031 0.00008 0.00027
Au13 0.00027 0.00011 -0.02756
Au14 -0.00005 0.00039 -0.01543
Au15 0.00011 -0.00003 0.01092
Au16 0.00036 -0.00031 0.00458
Au17 0.00007 -0.00009 0.00802
Au18 0.00021 -0.00033 0.00111
Au19 0.00009 -0.00037 -0.00018
Au20 -0.00034 -0.00021 -0.00012
Au21 -0.00002 0.00036 0.00122
Au22 0.00028 0.00024 0.00135
Au23 -0.00011 0.00013 -0.00141
Au24 0.00016 -0.00005 -0.00129

Au13 moved by 0.00004 0.00011 -0.01500
Rb1 0.00012 -0.00121 0.00421
Rb2 0.00031 0.00075 0.00092
Rb3 0.00082 -0.00050 0.00524
Rb4 0.00019 0.00081 -0.00214
Rb5 -0.00019 -0.00029 -0.00043
Rb6 -0.00058 0.00035 -0.00642
Rb7 0.00012 -0.00019 0.00011
Rb8 -0.00049 -0.00019 0.00039
Yb1 0.00012 -0.00007 -0.00275
Yb2 0.00005 -0.00007 0.00191
Yb3 -0.00014 0.00001 -0.00517
Yb4 0.00001 -0.00003 0.00526
Yb5 0.00013 -0.00002 -0.01180
Yb6 -0.00014 -0.00026 -0.00926
Yb7 -0.00007 -0.00005 -0.00225
Yb8 0.00007 0.00023 0.00211
Au1 0.00001 -0.00025 0.00016
Au2 -0.00025 0.00010 0.00024
Au3 -0.00010 0.00024 -0.00008
Au4 0.00004 -0.00015 -0.00001
Au5 -0.00005 0.00061 -0.00140
Au6 0.00004 0.00025 -0.00135
Au7 0.00031 0.00005 0.00063
Au8 -0.00014 0.00046 0.00009
Au9 -0.00028 -0.00015 -0.00176
Au10 -0.00019 -0.00027 -0.00158
Au11 -0.00035 0.00019 0.00015
Au12 -0.00031 0.00008 0.00033
Au13 -0.00005 -0.00019 0.02728
Au14 0.00013 0.00009 0.01546
Au15 0.00013 0.00010 -0.00605
Au16 0.00037 -0.00027 0.00039
Au17 0.00009 0.00004 -0.00926
Au18 0.00021 -0.00030 -0.00203
Au19 0.00009 -0.00037 -0.00027
Au20 -0.00034 -0.00021 -0.00026
Au21 -0.00002 0.00036 0.00086
Au22 0.00028 0.00024 0.00126
Au23 -0.00011 0.00013 -0.00144
Au24 0.00016 -0.00005 -0.00133

Au14 moved by 0.01500 0.00000 0.00002
Rb1 0.00012 -0.00121 0.00424
Rb2 0.00031 0.00075 0.00094
Rb3 0.00082 -0.00051 0.00535
Rb4 0.00019 0.00081 -0.00211
Rb5 -0.00019 -0.00029 -0.00040
Rb6 -0.00062 0.00035 -0.00646
Rb7 0.00012 -0.00019 0.00008
Rb8 -0.00052 -0.00019 0.00036
Yb1 0.00012 -0.00007 -0.00275
Yb2 0.00005 -0.00007 0.00191
Yb3 -0.00014 0.00001 -0.00517
Yb4 0.00001 -0.00003 0.00524
Yb5 0.01135 -0.00028 -0.00036
Yb6 0.00972 -0.00049 0.00108
Yb7 -0.00007 -0.00005 -0.00229
Yb8 0.00007 0.00023 0.00212
Au1 0.00000 -0.00025 0.00016
Au2 -0.00025 0.00010 0.00024
Au3 -0.00010 0.00024 -0.00006
Au4 0.00004 -0.00015 0.00000
Au5 -0.00005 0.00061 -0.00142
Au6 0.00004 0.00025 -0.00137
Au7 0.00030 0.00005 0.00061
Au8 -0.00013 0.00046 0.00007
Au9 -0.00027 -0.00015 -0.00178
Au10 -0.00020 -0.00027 -0.00160
Au11 -0.00035 0.00019 0.00011
Au12 -0.00031 0.00008 0.00030
Au13 0.08987 0.00261 0.00001
Au14 -0.11330 -0.00206 -0.00014
Au15 -0.00062 0.00001 0.00242
Au16 0.00251 -0.00027 0.00222
Au17 -0.00091 -0.00004 -0.00057
Au18 0.00231 -0.00030 -0.00016
Au19 0.00009 -0.00037 -0.00021
Au20 -0.00033 -0.00021 -0.00017
Au21 -0.00001 0.00036 0.00107
Au22 0.00027 0.00024 0.00133
Au23 -0.00010 0.00013 -0.00141
Au24 0.00015 -0.00005 -0.00130

Au14 moved by -0.01500 0.00000 -0.00002
Rb1 0.00012 -0.00121 0.00422
Rb2 0.00032 0.00075 0.00094
Rb3 0.00082 -0.00051 0.00534
Rb4 0.00019 0.00081 -0.00211
Rb5 -0.00019 -0.00029 -0.00041
Rb6 -0.00055 0.00035 -0.00647
Rb7 0.00012 -0.00019 0.00010
Rb8 -0.00047 -0.00019 0.00036
Yb1 0.00012 -0.00007 -0.00275
Yb2 0.00005 -0.00007 0.00191
Yb3 -0.00014 0.00001 -0.00517
Yb4 0.00001 -0.00003 0.00524
Yb5 -0.01115 -0.00027 -0.00039
Yb6 -0.01002 -0.00049 0.00105
Yb7 -0.00007 -0.00005 -0.00229
Yb8 0.00007 0.00023 0.00212
Au1 0.00001 -0.00025 0.00016
Au2 -0.00025 0.00010 0.00023
Au3 -0.00010 0.00024 -0.00007
Au4 0.00004 -0.00015 -0.00001
Au5 -0.00005 0.00061 -0.00142
Au6 0.00005 0.00025 -0.00136
Au7 0.00032 0.00005 0.00061
Au8 -0.00014 0.00046 0.00006
Au9 -0.00028 -0.00015 -0.00178
Au10 -0.00019 -0.00027 -0.00160
Au11 -0.00036 0.00019 0.00012
Au12 -0.00030 0.00008 0.00031
Au13 -0.08965 0.00262 -0.00020
Au14 0.11338 -0.00208 0.00012
Au15 0.00085 0.00001 0.00243
Au16 -0.00178 -0.00027 0.00222
Au17 0.00107 -0.00004 -0.00056
Au18 -0.00189 -0.00030 -0.00016
Au19 0.00010 -0.00037 -0.00022
Au20 -0.00034 -0.00021 -0.00018
Au21 -0.00003 0.00036 0.00106
Au22 0.00029 0.00024 0.00133
Au23 -0.00011 0.00013 -0.00143
Au24 0.00016 -0.00005 -0.00131

Au14 moved by -0.00750 0.01299 0.00009
Rb1 0.00012 -0.00121 0.00422
Rb2 0.00031 0.00075 0.00093
Rb3 0.00082 -0.00051 0.00535
Rb4 0.00019 0.00081 -0.00212
Rb5 -0.00019 -0.00029 -0.00042
Rb6 -0.00056 0.00032 -0.00647
Rb7 0.00012 -0.00019 0.00011
Rb8 -0.00048 -0.00021 0.00036
Yb1 0.00012 -0.00007 -0.00275
Yb2 0.00005 -0.00007 0.00191
Yb3 -0.00014 0.00001 -0.00517
Yb4 0.00001 -0.00003 0.00524
Yb5 -0.00537 0.00976 -0.00030
Yb6 -0.00494 0.00828 0.00114
Yb7 -0.00007 -0.00005 -0.00229
Yb8 0.00007 0.00023 0.00212
Au1 0.00001 -0.00025 0.00016
Au2 -0.00025 0.00010 0.00023
Au3 -0.00010 0.00025 -0.00008
Au4 0.00004 -0.00015 -0.00001
Au5 -0.00005 0.00061 -0.00142
Au6 0.00004 0.00024 -0.00137
Au7 0.00031 0.00004 0.00061
Au8 -0.00014 0.00047 0.00007
Au9 -0.00028 -0.00014 -0.00177
Au10 -0.00019 -0.00027 -0.00159
Au11 -0.00036 0.00019 0.00012
Au12 -0.00031 0.00008 0.00030
Au13 -0.04705 0.07638 0.00042
Au14 0.05869 -0.09677 -0.00069
Au15 0.00050 -0.00059 0.00243
Au16 -0.00072 0.00156 0.00223
Au17 0.00059 -0.00087 -0.00058
Au18 -0.00086 0.00150 -0.00015
Au19 0.00010 -0.00037 -0.00022
Au20 -0.00034 -0.00020 -0.00018
Au21 -0.00002 0.00037 0.00106
Au22 0.00029 0.00022 0.00133
Au23 -0.00011 0.00014 -0.00144
Au24 0.00016 -0.00005 -0.00132

Au14 moved by 0.00750 -0.01299 -0.00009
Rb1 0.00012 -0.00121 0.00423
Rb2 0.00031 0.00075 0.00094
Rb3 0.00082 -0.00051 0.00534
Rb4 0.00019 0.00081 -0.00211
Rb5 -0.00019 -0.00029 -0.00041
Rb6 -0.00060 0.00038 -0.00647
Rb7 0.00012 -0.00019 0.00011
Rb8 -0.00051 -0.00017 0.00036
Yb1 0.00012 -0.00007 -0.00275
Yb2 0.00005 -0.00007 0.00191
Yb3 -0.00014 0.00001 -0.00517
Yb4 0.00001 -0.00003 0.00524
Yb5 0.00589 -0.00975 -0.00044
Yb6 0.00492 -0.00877 0.00100
Yb7 -0.00007 -0.00005 -0.00229
Yb8 0.00007 0.00023 0.00212
Au1 0.00001 -0.00025 0.00016
Au2 -0.00025 0.00010 0.00024
Au3 -0.00010 0.00024 -0.00008
Au4 0.00004 -0.00015 -0.00001
Au5 -0.00005 0.00061 -0.00142
Au6 0.00004 0.00025 -0.00137
Au7 0.00030 0.00006 0.00061
Au8 -0.00013 0.00045 0.00007
Au9 -0.00027 -0.00015 -0.00178
Au10 -0.00019 -0.00026 -0.00160
Au11 -0.00035 0.00019 0.00013
Au12 -0.00031 0.00008 0.00031
Au13 0.04267 -0.07912 -0.00068
Au14 -0.05461 0.09956 0.00072
Au15 -0.00023 0.00068 0.00244
Au16 0.00142 -0.00216 0.00221
Au17 -0.00040 0.00084 -0.00056
Au18 0.00125 -0.00215 -0.00017
Au19 0.00009 -0.00037 -0.00022
Au20 -0.00034 -0.00021 -0.00018
Au21 -0.00001 0.00035 0.00106
Au22 0.00027 0.00025 0.00133
Au23 -0.00010 0.00013 -0.00143
Au24 0.00016 -0.00004 -0.00132

Au14 moved by -0.00004 -0.00011 0.01500
Rb1 0.00012 -0.00121 0.00420
Rb2 0.00031 0.00075 0.00091
Rb3 0.00082 -0.00051 0.00545
Rb4 0.00019 0.00081 -0.00213
Rb5 -0.00019 -0.00029 -0.00044
Rb6 -0.00058 0.00035 -0.00648
Rb7 0.00012 -0.00019 0.00010
Rb8 -0.00049 -0.00019 0.00040
Yb1 0.00012 -0.00007 -0.00275
Yb2 0.00005 -0.00007 0.00191
Yb3 -0.00014 0.00001 -0.00518
Yb4 0.00001 -0.00003 0.00522
Yb5 0.00008 -0.00016 0.01067
Yb6 -0.00017 -0.00039 0.01174
Yb7 -0.00007 -0.00005 -0.00233
Yb8 0.00007 0.00023 0.00212
Au1 0.00001 -0.00025 0.00016
Au2 -0.00025 0.00010 0.00024
Au3 -0.00010 0.00024 -0.00007
Au4 0.00004 -0.00015 -0.00001
Au5 -0.00005 0.00061 -0.00140
Au6 0.00004 0.00025 -0.00135
Au7 0.00031 0.00005 0.00060
Au8 -0.00014 0.00046 0.00006
Au9 -0.00028 -0.00015 -0.00176
Au10 -0.00019 -0.00027 -0.00158
Au11 -0.00035 0.00019 0.00009
Au12 -0.00031 0.00008 0.00027
Au13 0.00002 0.00011 -0.01557
Au14 0.00020 0.00039 -0.02753
Au15 0.00011 0.00001 0.00492
Au16 0.00035 -0.00035 0.01072
Au17 0.00008 -0.00003 0.00070
Au18 0.00020 -0.00038 0.00841
Au19 0.00009 -0.00037 -0.00017
Au20 -0.00034 -0.00021 -0.00015
Au21 -0.00002 0.00036 0.00109
Au22 0.00028 0.00024 0.00148
Au23 -0.00011 0.00013 -0.00141
Au24 0.00016 -0.00005 -0.00130

Au14 moved by 0.00004 0.00011 -0.01500
Rb1 0.00012 -0.00121 0.00421
Rb2 0.00031 0.00075 0.00092
Rb3 0.00082 -0.00050 0.00523
Rb4 0.00019 0.00081 -0.00213
Rb5 -0.00019 -0.00029 -0.00042
Rb6 -0.00058 0.00035 -0.00646
Rb7 0.00012 -0.00019 0.00011
Rb8 -0.00049 -0.00019 0.00040
Yb1 0.00012 -0.00007 -0.00275
Yb2 0.00005 -0.00007 0.00191
Yb3 -0.00014 0.00001 -0.00517
Yb4 0.00001 -0.00003 0.00526
Yb5 0.00012 -0.00001 -0.01181
Yb6 -0.00013 -0.00027 -0.00924
Yb7 -0.00007 -0.00005 -0.00225
Yb8 0.00007 0.00023 0.00211
Au1 0.00001 -0.00025 0.00017
Au2 -0.00025 0.00010 0.00024
Au3 -0.00010 0.00024 -0.00008
Au4 0.00004 -0.00015 -0.00001
Au5 -0.00005 0.00061 -0.00141
Au6 0.00004 0.00025 -0.00135
Au7 0.00031 0.00005 0.00062
Au8 -0.00014 0.00046 0.00007
Au9 -0.00028 -0.00015 -0.00178
Au10 -0.00019 -0.00027 -0.00160
Au11 -0.00035 0.00019 0.00016
Au12 -0.00031 0.00008 0.00035
Au13 0.00020 -0.00019 0.01531
Au14 -0.00012 0.00009 0.02753
Au15 0.00012 0.00005 0.00051
Au16 0.00038 -0.00022 -0.00623
Au17 0.00008 0.00000 -0.00243
Au18 0.00022 -0.00025 -0.00887
Au19 0.00009 -0.00037 -0.00028
Au20 -0.00034 -0.00021 -0.00023
Au21 -0.00002 0.00036 0.00099
Au22 0.00028 0.00024 0.00112
Au23 -0.00011 0.00013 -0.00145
Au24 0.00016 -0.00005 -0.00133

Au15 moved by 0.01500 0.00000 0.00002
Rb1 0.00012 -0.00121 0.00423
Rb2 0.00031 0.00075 0.00094
Rb3 0.00081 -0.00051 0.00533
Rb4 0.00019 0.00081 -0.00209
Rb5 -0.00019 -0.00029 -0.00040
Rb6 0.00472 0.00029 -0.00636
Rb7 0.00012 -0.00019 0.00010
Rb8 -0.00050 -0.00019 0.00035
Yb1 0.00012 -0.00007 -0.00275
Yb2 0.00005 -0.00007 0.00191
Yb3 -0.00014 0.00001 -0.00517
Yb4 0.00001 -0.00003 0.00524
Yb5 0.02133 -0.00046 -0.00112
Yb6 -0.00008 -0.00033 0.00140
Yb7 -0.00007 -0.00005 -0.00229
Yb8 0.00007 0.00023 0.00212
Au1 0.00000 -0.00025 0.00017
Au2 -0.00025 0.00010 0.00025
Au3 -0.00010 0.00024 -0.00007
Au4 0.00004 -0.00015 0.00000
Au5 -0.00005 0.00061 -0.00142
Au6 0.00004 0.00025 -0.00137
Au7 0.00031 0.00005 0.00061
Au8 -0.00013 0.00046 0.00006
Au9 -0.00027 -0.00015 -0.00179
Au10 -0.00019 -0.00027 -0.00161
Au11 -0.00035 0.00019 0.00012
Au12 -0.00032 0.00008 0.00031
Au13 0.00225 -0.00003 -0.00013
Au14 -0.00069 0.00023 0.00003
Au15 -0.10960 -0.00209 0.00256
Au16 0.08235 0.00227 0.00237
Au17 -0.00031 -0.00002 -0.00056
Au18 0.00034 -0.00032 -0.00015
Au19 0.00009 -0.00037 -0.00021
Au20 -0.00034 -0.00021 -0.00017
Au21 -0.00001 0.00036 0.00107
Au22 0.00027 0.00024 0.00134
Au23 -0.00010 0.00013 -0.00142
Au24 0.00016 -0.00005 -0.00131

Au15 moved by -0.01500 0.00000 -0.00002
Rb1 0.00012 -0.00121 0.00422
Rb2 0.00032 0.00075 0.00093
Rb3 0.00083 -0.00051 0.00535
Rb4 0.00019 0.00081 -0.00212
Rb5 -0.00019 -0.00029 -0.00042
Rb6 -0.00588 0.00028 -0.00635
Rb7 0.00012 -0.00019 0.00013
Rb8 -0.00049 -0.00019 0.00035
Yb1 0.00012 -0.00007 -0.00276
Yb2 0.00005 -0.00007 0.00191
Yb3 -0.00014 0.00001 -0.00517
Yb4 0.00001 -0.00003 0.00524
Yb5 -0.02113 -0.00045 -0.00116
Yb6 -0.00022 -0.00033 0.00140
Yb7 -0.00007 -0.00005 -0.00229
Yb8 0.00007 0.00023 0.00212
Au1 0.00001 -0.00025 0.00016
Au2 -0.00026 0.00010 0.00023
Au3 -0.00010 0.00024 -0.00009
Au4 0.00004 -0.00015 -0.00002
Au5 -0.00005 0.00061 -0.00141
Au6 0.00005 0.00025 -0.00135
Au7 0.00031 0.00005 0.00062
Au8 -0.00014 0.00046 0.00007
Au9 -0.00028 -0.00015 -0.00178
Au10 -0.00019 -0.00027 -0.00160
Au11 -0.00036 0.00019 0.00012
Au12 -0.00030 0.00008 0.00030
Au13 -0.00203 -0.00003 -0.00014
Au14 0.00078 0.00023 0.00003
Au15 0.10983 -0.00210 0.00278
Au16 -0.08162 0.00228 0.00218
Au17 0.00046 -0.00002 -0.00055
Au18 0.00008 -0.00032 -0.00015
Au19 0.00010 -0.00037 -0.00021
Au20 -0.00034 -0.00021 -0.00018
Au21 -0.00003 0.00036 0.00107
Au22 0.00029 0.00024 0.00133
Au23 -0.00011 0.00013 -0.00144
Au24 0.00016 -0.00005 -0.00133

Au15 moved by -0.00750 0.01299 0.00009
Rb1 0.00012 -0.00121 0.00422
Rb2 0.00031 0.00075 0.00093
Rb3 0.00082 -0.00051 0.00533
Rb4 0.00019 0.00081 -0.00210
Rb5 -0.00019 -0.00029 -0.00041
Rb6 -0.00317 0.00498 -0.00630
Rb7 0.00012 -0.00019 0.00011
Rb8 -0.00049 -0.00019 0.00036
Yb1 0.00012 -0.00007 -0.00275
Yb2 0.00005 -0.00007 0.00191
Yb3 -0.00014 0.00001 -0.00518
Yb4 0.00001 -0.00003 0.00524
Yb5 -0.01020 0.01847 -0.00100
Yb6 -0.00018 -0.00027 0.00140
Yb7 -0.00007 -0.00005 -0.00229
Yb8 0.00007 0.00023 0.00212
Au1 0.00001 -0.00026 0.00016
Au2 -0.00026 0.00010 0.00023
Au3 -0.00010 0.00024 -0.00008
Au4 0.00004 -0.00015 -0.00001
Au5 -0.00005 0.00061 -0.00141
Au6 0.00005 0.00024 -0.00136
Au7 0.00031 0.00005 0.00064
Au8 -0.00014 0.00046 0.00010
Au9 -0.00028 -0.00015 -0.00178
Au10 -0.00019 -0.00027 -0.00160
Au11 -0.00036 0.00020 0.00013
Au12 -0.00030 0.00007 0.00031
Au13 -0.00097 0.00181 -0.00012
Au14 0.00042 -0.00039 0.00002
Au15 0.05679 -0.09393 0.00200
Au16 -0.04283 0.06944 0.00274
Au17 0.00027 -0.00035 -0.00057
Au18 0.00014 -0.00021 -0.00016
Au19 0.00009 -0.00037 -0.00022
Au20 -0.00034 -0.00021 -0.00018
Au21 -0.00002 0.00037 0.00107
Au22 0.00029 0.00023 0.00133
Au23 -0.00011 0.00014 -0.00144
Au24 0.00016 -0.00005 -0.00133

Au15 moved by 0.00750 -0.01299 -0.00009
Rb1 0.00012 -0.00121 0.00422
Rb2 0.00031 0.00075 0.00093
Rb3 0.00081 -0.00050 0.00533
Rb4 0.00019 0.00081 -0.00213
Rb5 -0.00019 -0.00029 -0.00042
Rb6 0.00212 -0.00422 -0.00640
Rb7 0.00012 -0.00019 0.00011
Rb8 -0.00050 -0.00018 0.00039
Yb1 0.00012 -0.00007 -0.00275
Yb2 0.00005 -0.00007 0.00191
Yb3 -0.00014 0.00001 -0.00518
Yb4 0.00001 -0.00003 0.00524
Yb5 0.01103 -0.01827 -0.00128
Yb6 -0.00012 -0.00039 0.00139
Yb7 -0.00007 -0.00005 -0.00229
Yb8 0.00007 0.00023 0.00212
Au1 0.00000 -0.00025 0.00016
Au2 -0.00025 0.00010 0.00023
Au3 -0.00010 0.00024 -0.00008
Au4 0.00004 -0.00015 -0.00001
Au5 -0.00005 0.00061 -0.00142
Au6 0.00004 0.00025 -0.00137
Au7 0.00031 0.00005 0.00062
Au8 -0.00013 0.00046 0.00008
Au9 -0.00028 -0.00015 -0.00176
Au10 -0.00019 -0.00026 -0.00158
Au11 -0.00035 0.00018 0.00013
Au12 -0.00031 0.00009 0.00031
Au13 0.00117 -0.00190 -0.00015
Au14 -0.00031 0.00088 0.00003
Au15 -0.05287 0.09612 0.00340
Au16 0.03911 -0.07258 0.00176
Au17 -0.00011 0.00031 -0.00058
Au18 0.00027 -0.00043 -0.00018
Au19 0.00009 -0.00037 -0.00023
Au20 -0.00034 -0.00021 -0.00020
Au21 -0.00001 0.00035 0.00104
Au22 0.00027 0.00025 0.00130
Au23 -0.00011 0.00013 -0.00143
Au24 0.00016 -0.00005 -0.00132

Au15 moved by -0.00004 -0.00011 0.01500
Rb1 0.00012 -0.00121 0.00421
Rb2 0.00031 0.00075 0.00093
Rb3 0.00082 -0.00051 0.00565
Rb4 0.00019 0.00081 -0.00212
Rb5 -0.00019 -0.00029 -0.00042
Rb6 -0.00060 0.00029 0.00284
Rb7 0.00012 -0.00019 0.00010
Rb8 -0.00049 -0.00018 0.00022
Yb1 0.00012 -0.00007 -0.00276
Yb2 0.00005 -0.00007 0.00191
Yb3 -0.00014 0.00001 -0.00517
Yb4 0.00001 -0.00003 0.00522
Yb5 0.00006 -0.00017 0.01278
Yb6 -0.00015 -0.00033 0.00148
Yb7 -0.00007 -0.00005 -0.00230
Yb8 0.00007 0.00023 0.00211
Au1 0.00001 -0.00025 0.00017
Au2 -0.00025 0.00010 0.00025
Au3 -0.00010 0.00024 -0.00007
Au4 0.00004 -0.00015 0.00000
Au5 -0.00005 0.00061 -0.00141
Au6 0.00004 0.00025 -0.00135
Au7 0.00031 0.00005 0.00057
Au8 -0.00014 0.00046 0.00003
Au9 -0.00028 -0.00015 -0.00177
Au10 -0.00019 -0.00027 -0.00159
Au11 -0.00035 0.00019 -0.00002
Au12 -0.00031 0.00008 0.00016
Au13 0.00010 -0.00010 0.00831
Au14 0.00004 0.00022 0.00194
Au15 0.00029 0.00015 -0.02025
Au16 0.00028 -0.00018 -0.00811
Au17 0.00008 -0.00001 -0.00191
Au18 0.00021 -0.00033 0.00098
Au19 0.00009 -0.00037 -0.00020
Au20 -0.00034 -0.00021 -0.00016
Au21 -0.00002 0.00036 0.00110
Au22 0.00028 0.00024 0.00135
Au23 -0.00011 0.00013 -0.00142
Au24 0.00016 -0.00005 -0.00131

Au15 moved by 0.00004 0.00011 -0.01500
Rb1 0.00012 -0.00121 0.00423
Rb2 0.00031 0.00075 0.00094
Rb3 0.00082 -0.00050 0.00503
Rb4 0.00019 0.00081 -0.00212
Rb5 -0.00019 -0.00029 -0.00041
Rb6 -0.00056 0.00040 -0.01553
Rb7 0.00012 -0.00019 0.00009
Rb8 -0.00049 -0.00019 0.00054
Yb1 0.00012 -0.00007 -0.00275
Yb2 0.00005 -0.00007 0.00191
Yb3 -0.00014 0.00001 -0.00517
Yb4 0.00001 -0.00003 0.00526
Yb5 0.00015 0.00000 -0.01434
Yb6 -0.00015 -0.00033 0.00130
Yb7 -0.00007 -0.00005 -0.00227
Yb8 0.00007 0.00023 0.00213
Au1 0.00001 -0.00025 0.00016
Au2 -0.00025 0.00010 0.00023
Au3 -0.00010 0.00024 -0.00006
Au4 0.00004 -0.00015 0.00000
Au5 -0.00005 0.00061 -0.00143
Au6 0.00004 0.00025 -0.00137
Au7 0.00031 0.00005 0.00065
Au8 -0.00014 0.00046 0.00011
Au9 -0.00028 -0.00015 -0.00178
Au10 -0.00019 -0.00027 -0.00160
Au11 -0.00035 0.00019 0.00026
Au12 -0.00031 0.00008 0.00044
Au13 0.00012 0.00002 -0.00863
Au14 0.00004 0.00026 -0.00247
Au15 -0.00005 -0.00009 0.02548
Au16 0.00045 -0.00040 0.01263
Au17 0.00008 -0.00003 0.00080
Au18 0.00021 -0.00031 -0.00131
Au19 0.00009 -0.00037 -0.00024
Au20 -0.00034 -0.00021 -0.00021
Au21 -0.00002 0.00036 0.00100
Au22 0.00028 0.00024 0.00128
Au23 -0.00011 0.00013 -0.00143
Au24 0.00016 -0.00005 -0.00131

Au16 moved by 0.01500 0.00000 0.00002
Rb1 0.00012 -0.00121 0.00422
Rb2 0.00032 0.00075 0.00094
Rb3 0.00082 -0.00050 0.00533
Rb4 0.00019 0.00081 -0.00210
Rb5 -0.00019 -0.00029 -0.00040
Rb6 0.00476 0.00041 -0.00635
Rb7 0.00012 -0.00019 0.00009
Rb8 -0.00050 -0.00019 0.00037
Yb1 0.00012 -0.00007 -0.00275
Yb2 0.00005 -0.00007 0.00191
Yb3 -0.00015 0.00001 -0.00517
Yb4 0.00001 -0.00003 0.00524
Yb5 0.02120 0.00028 -0.00111
Yb6 -0.00009 -0.00033 0.00140
Yb7 -0.00007 -0.00005 -0.00229
Yb8 0.00007 0.00023 0.00212
Au1 0.00001 -0.00025 0.00018
Au2 -0.00026 0.00010 0.00025
Au3 -0.00010 0.00024 -0.00007
Au4 0.00004 -0.00015 0.00000
Au5 -0.00006 0.00061 -0.00141
Au6 0.00005 0.00025 -0.00136
Au7 0.00031 0.00005 0.00061
Au8 -0.00014 0.00046 0.00007
Au9 -0.00028 -0.00015 -0.00179
Au10 -0.00019 -0.00027 -0.00161
Au11 -0.00036 0.00019 0.00013
Au12 -0.00030 0.00008 0.00031
Au13 -0.00061 -0.00003 -0.00013
Au14 0.00219 0.00023 0.00001
Au15 0.08210 -0.00253 0.00253
Au16 -0.10928 0.00185 0.00238
Au17 0.00021 -0.00002 -0.00056
Au18 -0.00018 -0.00031 -0.00017
Au19 0.00010 -0.00037 -0.00021
Au20 -0.00034 -0.00021 -0.00018
Au21 -0.00003 0.00036 0.00106
Au22 0.00029 0.00024 0.00132
Au23 -0.00011 0.00013 -0.00142
Au24 0.00016 -0.00005 -0.00131

Au16 moved by -0.01500 0.00000 -0.00002
Rb1 0.00012 -0.00121 0.00422
Rb2 0.00031 0.00075 0.00093
Rb3 0.00082 -0.00051 0.00533
Rb4 0.00019 0.00081 -0.00212
Rb5 -0.00019 -0.00029 -0.00042
Rb6 -0.00593 0.00042 -0.00636
Rb7 0.00012 -0.00019 0.00010
Rb8 -0.00049 -0.00019 0.00039
Yb1 0.00012 -0.00007 -0.00275
Yb2 0.00005 -0.00007 0.00191
Yb3 -0.00014 0.00001 -0.00517
Yb4 0.00001 -0.00003 0.00524
Yb5 -0.02100 0.00029 -0.00116
Yb6 -0.00021 -0.00033 0.00140
Yb7 -0.00007 -0.00005 -0.00229
Yb8 0.00007 0.00023 0.00212
Au1 0.00000 -0.00025 0.00016
Au2 -0.00025 0.00010 0.00023
Au3 -0.00010 0.00024 -0.00007
Au4 0.00004 -0.00015 0.00000
Au5 -0.00005 0.00061 -0.00141
Au6 0.00004 0.00025 -0.00136
Au7 0.00031 0.00005 0.00061
Au8 -0.00013 0.00046 0.00006
Au9 -0.00028 -0.00015 -0.00177
Au10 -0.00019 -0.00027 -0.00160
Au11 -0.00034 0.00019 0.00013
Au12 -0.00032 0.00008 0.00031
Au13 0.00083 -0.00003 -0.00012
Au14 -0.00210 0.00023 0.00001
Au15 -0.08186 -0.00253 0.00235
Au16 0.11001 0.00182 0.00263
Au17 -0.00005 -0.00002 -0.00057
Au18 0.00059 -0.00031 -0.00018
Au19 0.00009 -0.00037 -0.00022
Au20 -0.00033 -0.00021 -0.00019
Au21 -0.00001 0.00036 0.00104
Au22 0.00027 0.00024 0.00130
Au23 -0.00010 0.00013 -0.00142
Au24 0.00016 -0.00005 -0.00131

Au16 moved by -0.00750 0.01299 0.00009
Rb1 0.00012 -0.00121 0.00421
Rb2 0.00031 0.00075 0.00093
Rb3 0.00082 -0.00051 0.00533
Rb4 0.00019 0.00081 -0.00212
Rb5 -0.00019 -0.00029 -0.00042
Rb6 -0.00332 0.00493 -0.00631
Rb7 0.00012 -0.00019 0.00010
Rb8 -0.00049 -0.00019 0.00039
Yb1 0.00012 -0.00007 -0.00275
Yb2 0.00005 -0.00007 0.00191
Yb3 -0.00014 0.00001 -0.00517
Yb4 0.00001 -0.00003 0.00524
Yb5 -0.01076 0.01802 -0.00101
Yb6 -0.00018 -0.00027 0.00140
Yb7 -0.00007 -0.00005 -0.00229
Yb8 0.00007 0.00023 0.00212
Au1 0.00000 -0.00025 0.00017
Au2 -0.00025 0.00010 0.00024
Au3 -0.00010 0.00024 -0.00008
Au4 0.00004 -0.00015 -0.00001
Au5 -0.00005 0.00061 -0.00140
Au6 0.00004 0.00025 -0.00135
Au7 0.00031 0.00005 0.00062
Au8 -0.00013 0.00046 0.00008
Au9 -0.00028 -0.00015 -0.00177
Au10 -0.00019 -0.00026 -0.00159
Au11 -0.00035 0.00018 0.00012
Au12 -0.00031 0.00009 0.00031
Au13 0.00046 -0.00067 -0.00014
Au14 -0.00102 0.00210 0.00001
Au15 -0.03863 0.07233 0.00296
Au16 0.05333 -0.09633 0.00178
Au17 0.00001 0.00009 -0.00056
Au18 0.00040 -0.00065 -0.00018
Au19 0.00009 -0.00037 -0.00023
Au20 -0.00034 -0.00021 -0.00020
Au21 -0.00001 0.00035 0.00104
Au22 0.00027 0.00025 0.00130
Au23 -0.00011 0.00013 -0.00143
Au24 0.00016 -0.00005 -0.00131

Au16 moved by 0.00750 -0.01299 -0.00009
Rb1 0.00012 -0.00121 0.00421
Rb2 0.00031 0.00075 0.00092
Rb3 0.00082 -0.00051 0.00534
Rb4 0.00019 0.00081 -0.00212
Rb5 -0.00019 -0.00029 -0.00042
Rb6 0.00204 -0.00430 -0.00640
Rb7 0.00012 -0.00019 0.00012
Rb8 -0.00050 -0.00018 0.00037
Yb1 0.00012 -0.00007 -0.00275
Yb2 0.00005 -0.00007 0.00191
Yb3 -0.00014 0.00001 -0.00518
Yb4 0.00001 -0.00003 0.00524
Yb5 0.01033 -0.01855 -0.00127
Yb6 -0.00012 -0.00038 0.00140
Yb7 -0.00007 -0.00005 -0.00229
Yb8 0.00007 0.00023 0.00212
Au1 0.00001 -0.00026 0.00016
Au2 -0.00025 0.00010 0.00023
Au3 -0.00010 0.00024 -0.00008
Au4 0.00004 -0.00015 -0.00001
Au5 -0.00005 0.00061 -0.00141
Au6 0.00005 0.00024 -0.00136
Au7 0.00031 0.00005 0.00062
Au8 -0.00014 0.00046 0.00008
Au9 -0.00028 -0.00015 -0.00177
Au10 -0.00019 -0.00027 -0.00159
Au11 -0.00036 0.00020 0.00012
Au12 -0.00030 0.00007 0.00030
Au13 -0.00026 0.00058 -0.00011
Au14 0.00112 -0.00161 0.00000
Au15 0.04331 -0.06970 0.00197
Au16 -0.05629 0.09362 0.00316
Au17 0.00014 -0.00013 -0.00056
Au18 0.00001 0.00002 -0.00017
Au19 0.00009 -0.00037 -0.00023
Au20 -0.00034 -0.00021 -0.00019
Au21 -0.00002 0.00037 0.00106
Au22 0.00029 0.00023 0.00132
Au23 -0.00011 0.00014 -0.00144
Au24 0.00016 -0.00005 -0.00133

Au16 moved by -0.00004 -0.00011 0.01500
Rb1 0.00012 -0.00121 0.00422
Rb2 0.00031 0.00075 0.00094
Rb3 0.00082 -0.00051 0.00560
Rb4 0.00019 0.00081 -0.00210
Rb5 -0.00019 -0.00029 -0.00041
Rb6 -0.00061 0.00029 0.00288
Rb7 0.00012 -0.00019 0.00012
Rb8 -0.00049 -0.00018 0.00018
Yb1 0.00012 -0.00007 -0.00276
Yb2 0.00005 -0.00007 0.00191
Yb3 -0.00014 0.00001 -0.00518
Yb4 0.00001 -0.00003 0.00522
Yb5 0.00007 -0.00018 0.01275
Yb6 -0.00015 -0.00033 0.00149
Yb7 -0.00007 -0.00005 -0.00230
Yb8 0.00007 0.00023 0.00211
Au1 0.00001 -0.00025 0.00015
Au2 -0.00025 0.00010 0.00022
Au3 -0.00010 0.00024 -0.00009
Au4 0.00004 -0.00015 -0.00002
Au5 -0.00005 0.00061 -0.00141
Au6 0.00004 0.00025 -0.00136
Au7 0.00031 0.00005 0.00058
Au8 -0.00014 0.00046 0.00004
Au9 -0.00028 -0.00015 -0.00178
Au10 -0.00019 -0.00027 -0.00160
Au11 -0.00035 0.00019 -0.00001
Au12 -0.00031 0.00008 0.00017
Au13 0.00011 -0.00006 0.00170
Au14 0.00003 0.00017 0.00848
Au15 0.00003 0.00014 -0.00789
Au16 0.00053 -0.00017 -0.02034
Au17 0.00008 -0.00003 0.00061
Au18 0.00021 -0.00031 -0.00149
Au19 0.00009 -0.00037 -0.00019
Au20 -0.00034 -0.00021 -0.00016
Au21 -0.00002 0.00036 0.00111
Au22 0.00028 0.00024 0.00139
Au23 -0.00011 0.00013 -0.00144
Au24 0.00016 -0.00005 -0.00132

Au16 moved by 0.00004 0.00011 -0.01500
Rb1 0.00012 -0.00121 0.00423
Rb2 0.00031 0.00075 0.00093
Rb3 0.00082 -0.00050 0.00508
Rb4 0.00019 0.00081 -0.00213
Rb5 -0.00019 -0.00029 -0.00041
Rb6 -0.00056 0.00040 -0.01558
Rb7 0.00012 -0.00019 0.00009
Rb8 -0.00049 -0.00019 0.00056
Yb1 0.00012 -0.00007 -0.00275
Yb2 0.00005 -0.00007 0.00191
Yb3 -0.00014 0.00001 -0.00517
Yb4 0.00001 -0.00003 0.00526
Yb5 0.00014 0.00000 -0.01431
Yb6 -0.00015 -0.00033 0.00129
Yb7 -0.00007 -0.00005 -0.00228
Yb8 0.00007 0.00023 0.00213
Au1 0.00001 -0.00025 0.00017
Au2 -0.00025 0.00010 0.00025
Au3 -0.00010 0.00024 -0.00006
Au4 0.00004 -0.00015 0.00001
Au5 -0.00005 0.00061 -0.00142
Au6 0.00004 0.00025 -0.00137
Au7 0.00031 0.00005 0.00064
Au8 -0.00014 0.00046 0.00010
Au9 -0.00028 -0.00015 -0.00178
Au10 -0.00019 -0.00027 -0.00160
Au11 -0.00035 0.00019 0.00026
Au12 -0.00031 0.00008 0.00044
Au13 0.00011 -0.00002 -0.00250
Au14 0.00005 0.00030 -0.00849
Au15 0.00020 -0.00007 0.01285
Au16 0.00020 -0.00041 0.02514
Au17 0.00008 -0.00001 -0.00172
Au18 0.00021 -0.00033 0.00119
Au19 0.00009 -0.00037 -0.00024
Au20 -0.00034 -0.00021 -0.00020
Au21 -0.00002 0.00036 0.00101
Au22 0.00028 0.00024 0.00125
Au23 -0.00011 0.00013 -0.00141
Au24 0.00016 -0.00005 -0.00130

Au17 moved by 0.01500 0.00000 0.00002
Rb1 0.00012 -0.00121 0.00420
Rb2 0.00031 0.00075 0.00092
Rb3 0.00082 -0.00051 0.00534
Rb4 0.00019 0.00081 -0.00212
Rb5 -0.00019 -0.00029 -0.00042
Rb6 -0.00057 0.00035 -0.00647
Rb7 0.00012 -0.00019 0.00010
Rb8 0.00293 -0.00022 0.00032
Yb1 0.00012 -0.00007 -0.00276
Yb2 0.00005 -0.00007 0.00191
Yb3 -0.00014 0.00001 -0.00517
Yb4 0.00001 -0.00003 0.00524
Yb5 0.00029 -0.00009 -0.00072
Yb6 0.02300 -0.00073 0.00186
Yb7 -0.00007 -0.00005 -0.00229
Yb8 0.00007 0.00023 0.00212
Au1 0.00000 -0.00025 0.00017
Au2 -0.00025 0.00010 0.00024
Au3 -0.00010 0.00024 -0.00007
Au4 0.00004 -0.00015 -0.00001
Au5 -0.00005 0.00061 -0.00140
Au6 0.00004 0.00025 -0.00135
Au7 0.00030 0.00005 0.00062
Au8 -0.00013 0.00046 0.00007
Au9 -0.00028 -0.00015 -0.00177
Au10 -0.00019 -0.00027 -0.00159
Au11 -0.00035 0.00019 0.00012
Au12 -0.00031 0.00008 0.00030
Au13 0.00221 -0.00004 -0.00012
Au14 -0.00095 0.00023 0.00001
Au15 -0.00027 0.00003 0.00242
Au16 0.00049 -0.00029 0.00221
Au17 -0.10871 -0.00212 -0.00106
Au18 0.08130 0.00223 -0.00012
Au19 0.00008 -0.00037 -0.00023
Au20 -0.00033 -0.00021 -0.00019
Au21 -0.00002 0.00036 0.00104
Au22 0.00035 0.00024 0.00130
Au23 -0.00010 0.00013 -0.00143
Au24 0.00015 -0.00005 -0.00132

Au17 moved by -0.01500 0.00000 -0.00002
Rb1 0.00012 -0.00121 0.00420
Rb2 0.00032 0.00075 0.00092
Rb3 0.00082 -0.00051 0.00535
Rb4 0.00019 0.00081 -0.00211
Rb5 -0.00019 -0.00029 -0.00042
Rb6 -0.00059 0.00035 -0.00646
Rb7 0.00012 -0.00019 0.00010
Rb8 -0.00392 -0.00023 0.00029
Yb1 0.00012 -0.00007 -0.00275
Yb2 0.00005 -0.00007 0.00191
Yb3 -0.00014 0.00001 -0.00517
Yb4 0.00001 -0.00003 0.00524
Yb5 -0.00009 -0.00009 -0.00072
Yb6 -0.02330 -0.00071 0.00180
Yb7 -0.00007 -0.00005 -0.00229
Yb8 0.00007 0.00023 0.00212
Au1 0.00001 -0.00025 0.00016
Au2 -0.00026 0.00010 0.00024
Au3 -0.00010 0.00024 -0.00007
Au4 0.00004 -0.00015 0.00000
Au5 -0.00005 0.00061 -0.00140
Au6 0.00005 0.00025 -0.00135
Au7 0.00031 0.00005 0.00061
Au8 -0.00014 0.00046 0.00007
Au9 -0.00028 -0.00015 -0.00178
Au10 -0.00019 -0.00027 -0.00160
Au11 -0.00036 0.00019 0.00012
Au12 -0.00031 0.00008 0.00030
Au13 -0.00199 -0.00003 -0.00012
Au14 0.00103 0.00023 0.00002
Au15 0.00050 0.00003 0.00241
Au16 0.00023 -0.00029 0.00220
Au17 0.10887 -0.00214 -0.00079
Au18 -0.08088 0.00224 -0.00029
Au19 0.00010 -0.00037 -0.00022
Au20 -0.00035 -0.00021 -0.00018
Au21 -0.00001 0.00036 0.00105
Au22 0.00021 0.00024 0.00131
Au23 -0.00012 0.00013 -0.00142
Au24 0.00017 -0.00005 -0.00131

Au17 moved by -0.00750 0.01299 0.00009
Rb1 0.00012 -0.00121 0.00423
Rb2 0.00031 0.00075 0.00094
Rb3 0.00082 -0.00050 0.00535
Rb4 0.00019 0.00081 -0.00210
Rb5 -0.00019 -0.00029 -0.00040
Rb6 -0.00058 0.00036 -0.00646
Rb7 0.00012 -0.00019 0.00008
Rb8 -0.00217 0.00280 0.00030
Yb1 0.00012 -0.00007 -0.00275
Yb2 0.00005 -0.00007 0.00191
Yb3 -0.00014 0.00001 -0.00517
Yb4 0.00001 -0.00003 0.00524
Yb5 0.00000 0.00008 -0.00072
Yb6 -0.01139 0.01992 0.00198
Yb7 -0.00007 -0.00005 -0.00229
Yb8 0.00007 0.00023 0.00212
Au1 0.00001 -0.00026 0.00018
Au2 -0.00026 0.00010 0.00025
Au3 -0.00010 0.00024 -0.00006
Au4 0.00004 -0.00015 0.00001
Au5 -0.00005 0.00061 -0.00142
Au6 0.00004 0.00024 -0.00137
Au7 0.00031 0.00005 0.00061
Au8 -0.00014 0.00047 0.00007
Au9 -0.00028 -0.00015 -0.00178
Au10 -0.00019 -0.00027 -0.00160
Au11 -0.00036 0.00019 0.00012
Au12 -0.00031 0.00008 0.00030
Au13 -0.00094 0.00178 -0.00010
Au14 0.00054 -0.00061 0.00002
Au15 0.00031 -0.00030 0.00241
Au16 0.00030 -0.00018 0.00220
Au17 0.05628 -0.09320 -0.00154
Au18 -0.04253 0.06865 0.00027
Au19 0.00010 -0.00038 -0.00021
Au20 -0.00034 -0.00020 -0.00017
Au21 -0.00002 0.00036 0.00106
Au22 0.00025 0.00030 0.00132
Au23 -0.00011 0.00014 -0.00141
Au24 0.00016 -0.00006 -0.00129

Au17 moved by 0.00750 -0.01299 -0.00009
Rb1 0.00012 -0.00121 0.00422
Rb2 0.00031 0.00075 0.00093
Rb3 0.00082 -0.00051 0.00534
Rb4 0.00019 0.00081 -0.00213
Rb5 -0.00019 -0.00029 -0.00042
Rb6 -0.00058 0.00034 -0.00646
Rb7 0.00012 -0.00019 0.00011
Rb8 0.00125 -0.00313 0.00027
Yb1 0.00012 -0.00007 -0.00275
Yb2 0.00005 -0.00007 0.00191
Yb3 -0.00014 0.00001 -0.00517
Yb4 0.00001 -0.00003 0.00524
Yb5 0.00019 -0.00025 -0.00072
Yb6 0.01176 -0.02019 0.00170
Yb7 -0.00007 -0.00005 -0.00229
Yb8 0.00007 0.00023 0.00212
Au1 0.00000 -0.00025 0.00015
Au2 -0.00025 0.00010 0.00023
Au3 -0.00010 0.00024 -0.00008
Au4 0.00004 -0.00015 -0.00001
Au5 -0.00005 0.00061 -0.00142
Au6 0.00004 0.00025 -0.00136
Au7 0.00031 0.00006 0.00061
Au8 -0.00013 0.00046 0.00007
Au9 -0.00028 -0.00015 -0.00177
Au10 -0.00019 -0.00027 -0.00159
Au11 -0.00035 0.00019 0.00012
Au12 -0.00031 0.00008 0.00031
Au13 0.00116 -0.00186 -0.00011
Au14 -0.00045 0.00110 0.00004
Au15 -0.00008 0.00037 0.00242
Au16 0.00043 -0.00040 0.00220
Au17 -0.05246 0.09528 -0.00022
Au18 0.03853 -0.07184 -0.00071
Au19 0.00009 -0.00036 -0.00022
Au20 -0.00034 -0.00021 -0.00018
Au21 -0.00002 0.00037 0.00106
Au22 0.00032 0.00018 0.00132
Au23 -0.00010 0.00012 -0.00143
Au24 0.00015 -0.00004 -0.00132

Au17 moved by -0.00004 -0.00011 0.01500
Rb1 0.00012 -0.00121 0.00423
Rb2 0.00031 0.00075 0.00094
Rb3 0.00082 -0.00051 0.00532
Rb4 0.00019 0.00081 -0.00209
Rb5 -0.00019 -0.00029 -0.00040
Rb6 -0.00058 0.00035 -0.00659
Rb7 0.00012 -0.00019 0.00008
Rb8 -0.00050 -0.00024 0.00682
Yb1 0.00012 -0.00007 -0.00276
Yb2 0.00005 -0.00007 0.00191
Yb3 -0.00014 0.00001 -0.00517
Yb4 0.00001 -0.00003 0.00526
Yb5 0.00010 -0.00009 -0.00054
Yb6 -0.00019 -0.00043 0.01616
Yb7 -0.00007 -0.00005 -0.00248
Yb8 0.00007 0.00023 0.00210
Au1 0.00001 -0.00025 0.00017
Au2 -0.00025 0.00010 0.00025
Au3 -0.00010 0.00024 -0.00007
Au4 0.00004 -0.00015 0.00000
Au5 -0.00005 0.00061 -0.00142
Au6 0.00004 0.00025 -0.00136
Au7 0.00031 0.00005 0.00060
Au8 -0.00014 0.00046 0.00006
Au9 -0.00028 -0.00015 -0.00179
Au10 -0.00019 -0.00027 -0.00161
Au11 -0.00035 0.00019 0.00013
Au12 -0.00031 0.00008 0.00031
Au13 0.00010 -0.00011 0.00856
Au14 0.00004 0.00022 0.00188
Au15 0.00012 0.00004 0.00106
Au16 0.00036 -0.00030 0.00337
Au17 0.00022 0.00012 -0.02341
Au18 0.00012 -0.00022 -0.00911
Au19 0.00009 -0.00037 -0.00005
Au20 -0.00034 -0.00021 -0.00014
Au21 -0.00002 0.00036 0.00087
Au22 0.00028 0.00023 0.00160
Au23 -0.00011 0.00013 -0.00135
Au24 0.00016 -0.00005 -0.00127

Au17 moved by 0.00004 0.00011 -0.01500
Rb1 0.00012 -0.00121 0.00419
Rb2 0.00031 0.00075 0.00091
Rb3 0.00082 -0.00051 0.00534
Rb4 0.00019 0.00081 -0.00213
Rb5 -0.00019 -0.00029 -0.00043
Rb6 -0.00058 0.00035 -0.00632
Rb7 0.00012 -0.00019 0.00010
Rb8 -0.00049 -0.00014 -0.00622
Yb1 0.00012 -0.00007 -0.00275
Yb2 0.00005 -0.00007 0.00192
Yb3 -0.00014 0.00001 -0.00517
Yb4 0.00001 -0.00003 0.00522
Yb5 0.00010 -0.00009 -0.00088
Yb6 -0.00011 -0.00022 -0.01330
Yb7 -0.00007 -0.00005 -0.00210
Yb8 0.00007 0.00023 0.00214
Au1 0.00001 -0.00025 0.00018
Au2 -0.00025 0.00010 0.00025
Au3 -0.00010 0.00024 -0.00006
Au4 0.00004 -0.00015 0.00001
Au5 -0.00005 0.00061 -0.00139
Au6 0.00004 0.00025 -0.00134
Au7 0.00031 0.00005 0.00063
Au8 -0.00014 0.00046 0.00008
Au9 -0.00028 -0.00015 -0.00177
Au10 -0.00019 -0.00027 -0.00159
Au11 -0.00035 0.00019 0.00012
Au12 -0.00031 0.00008 0.00031
Au13 0.00012 0.00003 -0.00876
Au14 0.00004 0.00025 -0.00128
Au15 0.00011 0.00002 0.00372
Au16 0.00037 -0.00028 0.00102
Au17 -0.00006 -0.00016 0.02193
Au18 0.00030 -0.00041 0.00863
Au19 0.00009 -0.00037 -0.00041
Au20 -0.00034 -0.00021 -0.00024
Au21 -0.00002 0.00036 0.00121
Au22 0.00028 0.00024 0.00101
Au23 -0.00011 0.00013 -0.00149
Au24 0.00016 -0.00005 -0.00135

Au18 moved by 0.01500 0.00000 0.00002
Rb1 0.00012 -0.00121 0.00421
Rb2 0.00032 0.00075 0.00093
Rb3 0.00082 -0.00051 0.00534
Rb4 0.00019 0.00081 -0.00212
Rb5 -0.00019 -0.00029 -0.00042
Rb6 -0.00057 0.00035 -0.00647
Rb7 0.00012 -0.00019 0.00010
Rb8 0.00294 -0.00015 0.00033
Yb1 0.00012 -0.00007 -0.00276
Yb2 0.00005 -0.00007 0.00191
Yb3 -0.00014 0.00001 -0.00517
Yb4 0.00001 -0.00003 0.00524
Yb5 0.00029 -0.00009 -0.00072
Yb6 0.02298 0.00006 0.00186
Yb7 -0.00007 -0.00005 -0.00229
Yb8 0.00007 0.00023 0.00212
Au1 0.00001 -0.00025 0.00017
Au2 -0.00026 0.00010 0.00024
Au3 -0.00010 0.00024 -0.00007
Au4 0.00004 -0.00015 0.00000
Au5 -0.00005 0.00061 -0.00141
Au6 0.00005 0.00025 -0.00135
Au7 0.00031 0.00005 0.00062
Au8 -0.00014 0.00046 0.00008
Au9 -0.00028 -0.00015 -0.00177
Au10 -0.00019 -0.00027 -0.00159
Au11 -0.00036 0.00019 0.00012
Au12 -0.00031 0.00008 0.00031
Au13 -0.00088 -0.00003 -0.00014
Au14 0.00214 0.00023 0.00003
Au15 0.00025 0.00003 0.00242
Au16 -0.00002 -0.00029 0.00221
Au17 0.08117 -0.00258 -0.00056
Au18 -0.10857 0.00182 -0.00063
Au19 0.00010 -0.00037 -0.00023
Au20 -0.00035 -0.00021 -0.00019
Au21 0.00005 0.00036 0.00104
Au22 0.00028 0.00024 0.00131
Au23 -0.00012 0.00013 -0.00143
Au24 0.00017 -0.00005 -0.00131

Au18 moved by -0.01500 0.00000 -0.00002
Rb1 0.00012 -0.00121 0.00422
Rb2 0.00031 0.00075 0.00094
Rb3 0.00082 -0.00051 0.00533
Rb4 0.00019 0.00081 -0.00211
Rb5 -0.00019 -0.00029 -0.00041
Rb6 -0.00059 0.00035 -0.00648
Rb7 0.00012 -0.00019 0.00011
Rb8 -0.00393 -0.00014 0.00027
Yb1 0.00012 -0.00007 -0.00275
Yb2 0.00005 -0.00007 0.00191
Yb3 -0.00014 0.00001 -0.00517
Yb4 0.00001 -0.00003 0.00524
Yb5 -0.00009 -0.00009 -0.00072
Yb6 -0.02329 0.00006 0.00181
Yb7 -0.00007 -0.00005 -0.00229
Yb8 0.00007 0.00023 0.00212
Au1 0.00000 -0.00025 0.00016
Au2 -0.00025 0.00010 0.00023
Au3 -0.00010 0.00024 -0.00008
Au4 0.00004 -0.00015 -0.00001
Au5 -0.00005 0.00061 -0.00142
Au6 0.00004 0.00025 -0.00136
Au7 0.00030 0.00005 0.00060
Au8 -0.00013 0.00046 0.00006
Au9 -0.00028 -0.00015 -0.00178
Au10 -0.00019 -0.00027 -0.00160
Au11 -0.00035 0.00019 0.00013
Au12 -0.00031 0.00008 0.00031
Au13 0.00110 -0.00003 -0.00011
Au14 -0.00206 0.00023 0.00005
Au15 -0.00001 0.00003 0.00243
Au16 0.00075 -0.00029 0.00222
Au17 -0.08101 -0.00257 -0.00071
Au18 0.10899 0.00178 -0.00035
Au19 0.00009 -0.00037 -0.00022
Au20 -0.00033 -0.00021 -0.00018
Au21 -0.00009 0.00036 0.00106
Au22 0.00028 0.00024 0.00133
Au23 -0.00010 0.00013 -0.00143
Au24 0.00015 -0.00005 -0.00132

Au18 moved by -0.00750 0.01299 0.00009
Rb1 0.00012 -0.00121 0.00422
Rb2 0.00031 0.00075 0.00093
Rb3 0.00082 -0.00051 0.00533
Rb4 0.00019 0.00081 -0.00212
Rb5 -0.00019 -0.00029 -0.00042
Rb6 -0.00059 0.00036 -0.00647
Rb7 0.00012 -0.00019 0.00011
Rb8 -0.00225 0.00277 0.00032
Yb1 0.00012 -0.00007 -0.00276
Yb2 0.00005 -0.00007 0.00191
Yb3 -0.00014 0.00001 -0.00517
Yb4 0.00001 -0.00003 0.00524
Yb5 0.00001 0.00008 -0.00072
Yb6 -0.01205 0.01950 0.00198
Yb7 -0.00007 -0.00005 -0.00229
Yb8 0.00007 0.00023 0.00212
Au1 0.00000 -0.00025 0.00017
Au2 -0.00025 0.00010 0.00024
Au3 -0.00010 0.00024 -0.00007
Au4 0.00004 -0.00015 -0.00001
Au5 -0.00005 0.00061 -0.00141
Au6 0.00004 0.00025 -0.00136
Au7 0.00031 0.00006 0.00062
Au8 -0.00013 0.00046 0.00008
Au9 -0.00028 -0.00015 -0.00177
Au10 -0.00019 -0.00027 -0.00159
Au11 -0.00035 0.00019 0.00013
Au12 -0.00031 0.00008 0.00032
Au13 0.00060 -0.00090 -0.00013
Au14 -0.00101 0.00206 0.00005
Au15 0.00005 0.00015 0.00241
Au16 0.00056 -0.00062 0.00221
Au17 -0.03824 0.07150 -0.00011
Au18 0.05275 -0.09559 -0.00118
Au19 0.00009 -0.00036 -0.00023
Au20 -0.00033 -0.00022 -0.00020
Au21 -0.00005 0.00042 0.00105
Au22 0.00028 0.00023 0.00131
Au23 -0.00010 0.00012 -0.00143
Au24 0.00015 -0.00004 -0.00132

Au18 moved by 0.00750 -0.01299 -0.00009
Rb1 0.00012 -0.00121 0.00421
Rb2 0.00031 0.00075 0.00093
Rb3 0.00082 -0.00050 0.00534
Rb4 0.00019 0.00081 -0.00210
Rb5 -0.00019 -0.00029 -0.00041
Rb6 -0.00058 0.00034 -0.00647
Rb7 0.00012 -0.00019 0.00011
Rb8 0.00119 -0.00318 0.00026
Yb1 0.00012 -0.00007 -0.00275
Yb2 0.00005 -0.00007 0.00191
Yb3 -0.00014 0.00001 -0.00518
Yb4 0.00001 -0.00003 0.00524
Yb5 0.00020 -0.00025 -0.00072
Yb6 0.01108 -0.02055 0.00169
Yb7 -0.00007 -0.00005 -0.00229
Yb8 0.00007 0.00023 0.00212
Au1 0.00001 -0.00026 0.00015
Au2 -0.00026 0.00010 0.00023
Au3 -0.00010 0.00025 -0.00009
Au4 0.00004 -0.00015 -0.00002
Au5 -0.00005 0.00061 -0.00142
Au6 0.00005 0.00024 -0.00136
Au7 0.00031 0.00005 0.00061
Au8 -0.00014 0.00047 0.00007
Au9 -0.00028 -0.00015 -0.00179
Au10 -0.00019 -0.00027 -0.00161
Au11 -0.00036 0.00019 0.00013
Au12 -0.00031 0.00008 0.00031
Au13 -0.00039 0.00081 -0.00011
Au14 0.00110 -0.00158 0.00004
Au15 0.00018 -0.00008 0.00242
Au16 0.00017 0.00004 0.00222
Au17 0.04282 -0.06899 -0.00108
Au18 -0.05600 0.09285 0.00017
Au19 0.00010 -0.00038 -0.00021
Au20 -0.00034 -0.00020 -0.00018
Au21 0.00002 0.00030 0.00106
Au22 0.00028 0.00024 0.00132
Au23 -0.00011 0.00014 -0.00142
Au24 0.00016 -0.00006 -0.00131

Au18 moved by -0.00004 -0.00011 0.01500
Rb1 0.00012 -0.00121 0.00422
Rb2 0.00031 0.00075 0.00093
Rb3 0.00082 -0.00051 0.00533
Rb4 0.00019 0.00081 -0.00212
Rb5 -0.00019 -0.00029 -0.00042
Rb6 -0.00058 0.00035 -0.00657
Rb7 0.00012 -0.00019 0.00009
Rb8 -0.00050 -0.00024 0.00680
Yb1 0.00012 -0.00007 -0.00276
Yb2 0.00005 -0.00007 0.00191
Yb3 -0.00014 0.00001 -0.00517
Yb4 0.00001 -0.00003 0.00526
Yb5 0.00010 -0.00009 -0.00052
Yb6 -0.00020 -0.00043 0.01615
Yb7 -0.00007 -0.00005 -0.00248
Yb8 0.00007 0.00023 0.00210
Au1 0.00001 -0.00025 0.00016
Au2 -0.00025 0.00010 0.00023
Au3 -0.00010 0.00024 -0.00008
Au4 0.00004 -0.00015 -0.00001
Au5 -0.00005 0.00061 -0.00141
Au6 0.00004 0.00025 -0.00135
Au7 0.00031 0.00005 0.00060
Au8 -0.00014 0.00046 0.00006
Au9 -0.00028 -0.00015 -0.00178
Au10 -0.00019 -0.00027 -0.00160
Au11 -0.00035 0.00019 0.00012
Au12 -0.00031 0.00008 0.00030
Au13 0.00011 -0.00006 0.00172
Au14 0.00003 0.00017 0.00869
Au15 0.00011 0.00002 0.00357
Au16 0.00037 -0.00028 0.00085
Au17 -0.00001 0.00008 -0.00951
Au18 0.00036 -0.00018 -0.02304
Au19 0.00009 -0.00037 -0.00018
Au20 -0.00034 -0.00021 -0.00001
Au21 -0.00002 0.00036 0.00136
Au22 0.00028 0.00024 0.00116
Au23 -0.00011 0.00013 -0.00140
Au24 0.00016 -0.00005 -0.00125

Au18 moved by 0.00004 0.00011 -0.01500
Rb1 0.00012 -0.00121 0.00420
Rb2 0.00031 0.00075 0.00092
Rb3 0.00082 -0.00051 0.00533
Rb4 0.00019 0.00081 -0.00213
Rb5 -0.00019 -0.00029 -0.00043
Rb6 -0.00058 0.00035 -0.00636
Rb7 0.00012 -0.00019 0.00014
Rb8 -0.00049 -0.00013 -0.00624
Yb1 0.00012 -0.00007 -0.00275
Yb2 0.00005 -0.00007 0.00191
Yb3 -0.00014 0.00001 -0.00517
Yb4 0.00001 -0.00003 0.00522
Yb5 0.00010 -0.00009 -0.00089
Yb6 -0.00010 -0.00023 -0.01329
Yb7 -0.00007 -0.00005 -0.00210
Yb8 0.00007 0.00023 0.00214
Au1 0.00001 -0.00025 0.00016
Au2 -0.00025 0.00010 0.00024
Au3 -0.00010 0.00024 -0.00009
Au4 0.00004 -0.00015 -0.00002
Au5 -0.00005 0.00061 -0.00140
Au6 0.00004 0.00025 -0.00135
Au7 0.00031 0.00005 0.00062
Au8 -0.00014 0.00046 0.00008
Au9 -0.00028 -0.00015 -0.00177
Au10 -0.00019 -0.00027 -0.00158
Au11 -0.00035 0.00019 0.00013
Au12 -0.00031 0.00008 0.00031
Au13 0.00011 -0.00003 -0.00144
Au14 0.00005 0.00031 -0.00861
Au15 0.00012 0.00004 0.00126
Au16 0.00036 -0.00030 0.00354
Au17 0.00017 -0.00012 0.00823
Au18 0.00006 -0.00045 0.02235
Au19 0.00009 -0.00037 -0.00027
Au20 -0.00034 -0.00021 -0.00038
Au21 -0.00002 0.00037 0.00075
Au22 0.00028 0.00023 0.00148
Au23 -0.00011 0.00013 -0.00148
Au24 0.00016 -0.00005 -0.00140

Au19 moved by 0.01500 0.00000 0.00002
Rb1 0.00012 -0.00121 0.00422
Rb2 0.00031 0.00075 0.00093
Rb3 0.00082 -0.00051 0.00535
Rb4 0.00019 0.00081 -0.00213
Rb5 -0.00019 -0.00029 -0.00042
Rb6 -0.00058 0.00035 -0.00648
Rb7 0.00010 -0.00019 0.00009
Rb8 -0.00051 -0.00019 0.00040
Yb1 0.00012 -0.00007 -0.00275
Yb2 0.00005 -0.00007 0.00191
Yb3 -0.00014 0.00001 -0.00517
Yb4 0.00001 -0.00003 0.00524
Yb5 0.00010 -0.00009 -0.00070
Yb6 -0.00015 -0.00033 0.00138
Yb7 0.01000 0.00012 -0.00194
Yb8 0.01009 0.00040 0.00180
Au1 0.00001 -0.00025 0.00016
Au2 -0.00026 0.00010 0.00023
Au3 -0.00011 0.00024 -0.00007
Au4 0.00005 -0.00015 0.00000
Au5 -0.00006 0.00061 -0.00142
Au6 0.00005 0.00025 -0.00136
Au7 0.00031 0.00005 0.00063
Au8 -0.00014 0.00046 0.00008
Au9 -0.00028 -0.00015 -0.00176
Au10 -0.00019 -0.00027 -0.00158
Au11 -0.00036 0.00019 0.00012
Au12 -0.00031 0.00008 0.00030
Au13 0.00012 -0.00004 -0.00012
Au14 0.00004 0.00024 0.00003
Au15 0.00011 0.00003 0.00242
Au16 0.00037 -0.00029 0.00222
Au17 0.00007 -0.00002 -0.00058
Au18 0.00022 -0.00032 -0.00018
Au19 -0.11147 0.00196 -0.00034
Au20 0.08911 -0.00286 -0.00012
Au21 0.00194 0.00035 0.00105
Au22 -0.00064 0.00025 0.00132
Au23 0.00184 0.00012 -0.00143
Au24 -0.00075 -0.00003 -0.00133

Au19 moved by -0.01500 0.00000 -0.00002
Rb1 0.00012 -0.00121 0.00422
Rb2 0.00031 0.00075 0.00093
Rb3 0.00082 -0.00051 0.00534
Rb4 0.00019 0.00081 -0.00213
Rb5 -0.00019 -0.00029 -0.00043
Rb6 -0.00058 0.00035 -0.00647
Rb7 0.00014 -0.00019 0.00009
Rb8 -0.00047 -0.00019 0.00040
Yb1 0.00012 -0.00007 -0.00276
Yb2 0.00005 -0.00007 0.00191
Yb3 -0.00014 0.00001 -0.00517
Yb4 0.00001 -0.00003 0.00524
Yb5 0.00010 -0.00009 -0.00070
Yb6 -0.00015 -0.00033 0.00138
Yb7 -0.01014 0.00012 -0.00197
Yb8 -0.00995 0.00040 0.00178
Au1 0.00000 -0.00025 0.00017
Au2 -0.00025 0.00010 0.00025
Au3 -0.00009 0.00024 -0.00007
Au4 0.00004 -0.00015 0.00000
Au5 -0.00005 0.00061 -0.00141
Au6 0.00004 0.00025 -0.00136
Au7 0.00031 0.00005 0.00062
Au8 -0.00013 0.00046 0.00008
Au9 -0.00027 -0.00015 -0.00177
Au10 -0.00019 -0.00027 -0.00159
Au11 -0.00035 0.00019 0.00012
Au12 -0.00031 0.00008 0.00031
Au13 0.00011 -0.00004 -0.00013
Au14 0.00005 0.00024 0.00001
Au15 0.00012 0.00003 0.00241
Au16 0.00036 -0.00029 0.00220
Au17 0.00009 -0.00002 -0.00058
Au18 0.00020 -0.00032 -0.00018
Au19 0.11166 0.00196 -0.00009
Au20 -0.08979 -0.00287 -0.00032
Au21 -0.00197 0.00035 0.00104
Au22 0.00120 0.00025 0.00131
Au23 -0.00205 0.00012 -0.00143
Au24 0.00107 -0.00003 -0.00132

Au19 moved by -0.00750 0.01299 0.00009
Rb1 0.00012 -0.00121 0.00421
Rb2 0.00031 0.00075 0.00092
Rb3 0.00082 -0.00051 0.00534
Rb4 0.00019 0.00081 -0.00213
Rb5 -0.00019 -0.00029 -0.00042
Rb6 -0.00058 0.00035 -0.00647
Rb7 0.00013 -0.00021 0.00010
Rb8 -0.00048 -0.00020 0.00040
Yb1 0.00012 -0.00007 -0.00275
Yb2 0.00005 -0.00007 0.00191
Yb3 -0.00014 0.00001 -0.00517
Yb4 0.00001 -0.00003 0.00524
Yb5 0.00010 -0.00009 -0.00070
Yb6 -0.00015 -0.00033 0.00138
Yb7 -0.00525 0.00858 -0.00189
Yb8 -0.00509 0.00882 0.00184
Au1 0.00000 -0.00025 0.00016
Au2 -0.00025 0.00009 0.00024
Au3 -0.00009 0.00023 -0.00007
Au4 0.00004 -0.00015 -0.00001
Au5 -0.00005 0.00061 -0.00141
Au6 0.00004 0.00025 -0.00136
Au7 0.00031 0.00005 0.00059
Au8 -0.00013 0.00046 0.00005
Au9 -0.00028 -0.00015 -0.00177
Au10 -0.00019 -0.00026 -0.00159
Au11 -0.00035 0.00019 0.00012
Au12 -0.00031 0.00008 0.00031
Au13 0.00011 -0.00004 -0.00012
Au14 0.00004 0.00024 0.00003
Au15 0.00012 0.00003 0.00242
Au16 0.00036 -0.00029 0.00221
Au17 0.00008 -0.00003 -0.00058
Au18 0.00021 -0.00031 -0.00018
Au19 0.05383 -0.09814 -0.00091
Au20 -0.04274 0.07860 0.00037
Au21 -0.00098 0.00206 0.00106
Au22 0.00073 -0.00057 0.00131
Au23 -0.00107 0.00183 -0.00142
Au24 0.00060 -0.00084 -0.00133

Au19 moved by 0.00750 -0.01299 -0.00009
Rb1 0.00012 -0.00121 0.00422
Rb2 0.00031 0.00075 0.00093
Rb3 0.00082 -0.00051 0.00533
Rb4 0.00019 0.00081 -0.00212
Rb5 -0.00019 -0.00029 -0.00042
Rb6 -0.00058 0.00035 -0.00647
Rb7 0.00011 -0.00017 0.00011
Rb8 -0.00050 -0.00017 0.00037
Yb1 0.00012 -0.00007 -0.00276
Yb2 0.00005 -0.00007 0.00191
Yb3 -0.00014 0.00001 -0.00517
Yb4 0.00001 -0.00003 0.00524
Yb5 0.00010 -0.00009 -0.00071
Yb6 -0.00015 -0.00033 0.00139
Yb7 0.00481 -0.00885 -0.00203
Yb8 0.00493 -0.00852 0.00173
Au1 0.00001 -0.00026 0.00015
Au2 -0.00026 0.00010 0.00023
Au3 -0.00010 0.00025 -0.00008
Au4 0.00005 -0.00016 -0.00002
Au5 -0.00006 0.00062 -0.00141
Au6 0.00005 0.00024 -0.00136
Au7 0.00031 0.00005 0.00061
Au8 -0.00014 0.00046 0.00007
Au9 -0.00028 -0.00015 -0.00177
Au10 -0.00019 -0.00027 -0.00159
Au11 -0.00036 0.00019 0.00012
Au12 -0.00031 0.00008 0.00031
Au13 0.00011 -0.00005 -0.00012
Au14 0.00004 0.00024 0.00003
Au15 0.00011 0.00004 0.00241
Au16 0.00037 -0.00029 0.00221
Au17 0.00007 -0.00001 -0.00055
Au18 0.00021 -0.00032 -0.00016
Au19 -0.05768 0.09508 0.00044
Au20 0.04666 -0.07636 -0.00073
Au21 0.00097 -0.00132 0.00105
Au22 -0.00019 0.00103 0.00134
Au23 0.00088 -0.00154 -0.00146
Au24 -0.00031 0.00073 -0.00133

Au19 moved by -0.00004 -0.00011 0.01500
Rb1 0.00012 -0.00121 0.00420
Rb2 0.00031 0.00075 0.00092
Rb3 0.00082 -0.00051 0.00535
Rb4 0.00019 0.00081 -0.00211
Rb5 -0.00019 -0.00029 -0.00042
Rb6 -0.00058 0.00035 -0.00646
Rb7 0.00012 -0.00019 0.00007
Rb8 -0.00049 -0.00019 0.00039
Yb1 0.00012 -0.00007 -0.00281
Yb2 0.00005 -0.00007 0.00193
Yb3 -0.00014 0.00001 -0.00518
Yb4 0.00001 -0.00003 0.00524
Yb5 0.00010 -0.00009 -0.00070
Yb6 -0.00015 -0.00033 0.00135
Yb7 -0.00010 -0.00012 0.00876
Yb8 0.00004 0.00014 0.01285
Au1 0.00001 -0.00025 0.00022
Au2 -0.00025 0.00010 0.00034
Au3 -0.00010 0.00024 0.00009
Au4 0.00004 -0.00015 0.00006
Au5 -0.00005 0.00061 -0.00137
Au6 0.00004 0.00025 -0.00130
Au7 0.00031 0.00005 0.00061
Au8 -0.00014 0.00046 0.00007
Au9 -0.00028 -0.00015 -0.00179
Au10 -0.00019 -0.00027 -0.00160
Au11 -0.00035 0.00019 0.00012
Au12 -0.00031 0.00008 0.00030
Au13 0.00011 -0.00004 -0.00009
Au14 0.00004 0.00024 0.00008
Au15 0.00012 0.00003 0.00242
Au16 0.00036 -0.00029 0.00222
Au17 0.00008 -0.00002 -0.00040
Au18 0.00021 -0.00032 -0.00014
Au19 0.00026 -0.00020 -0.02721
Au20 -0.00043 -0.00005 -0.01638
Au21 -0.00003 0.00029 0.01030
Au22 0.00028 0.00022 0.00279
Au23 -0.00012 0.00006 0.00778
Au24 0.00016 -0.00005 -0.00053

Au19 moved by 0.00004 0.00011 -0.01500
Rb1 0.00012 -0.00121 0.00422
Rb2 0.00031 0.00075 0.00093
Rb3 0.00082 -0.00051 0.00534
Rb4 0.00019 0.00081 -0.00212
Rb5 -0.00019 -0.00029 -0.00042
Rb6 -0.00058 0.00035 -0.00645
Rb7 0.00012 -0.00019 0.00010
Rb8 -0.00049 -0.00019 0.00039
Yb1 0.00012 -0.00007 -0.00271
Yb2 0.00005 -0.00007 0.00190
Yb3 -0.00014 0.00001 -0.00517
Yb4 0.00001 -0.00003 0.00524
Yb5 0.00010 -0.00009 -0.00072
Yb6 -0.00015 -0.00033 0.00143
Yb7 -0.00005 0.00002 -0.01305
Yb8 0.00009 0.00032 -0.00890
Au1 0.00001 -0.00025 0.00013
Au2 -0.00025 0.00010 0.00016
Au3 -0.00010 0.00024 -0.00023
Au4 0.00004 -0.00015 -0.00006
Au5 -0.00005 0.00061 -0.00143
Au6 0.00004 0.00025 -0.00139
Au7 0.00031 0.00005 0.00062
Au8 -0.00014 0.00046 0.00008
Au9 -0.00028 -0.00015 -0.00177
Au10 -0.00019 -0.00027 -0.00159
Au11 -0.00035 0.00019 0.00012
Au12 -0.00031 0.00008 0.00030
Au13 0.00011 -0.00004 -0.00018
Au14 0.00004 0.00024 -0.00005
Au15 0.00012 0.00003 0.00238
Au16 0.00036 -0.00029 0.00217
Au17 0.00008 -0.00002 -0.00074
Au18 0.00021 -0.00032 -0.00021
Au19 -0.00007 -0.00054 0.02675
Au20 -0.00025 -0.00037 0.01602
Au21 -0.00001 0.00043 -0.00812
Au22 0.00028 0.00024 0.00041
Au23 -0.00009 0.00020 -0.01071
Au24 0.00016 -0.00004 -0.00266

Au20 moved by 0.01500 0.00000 0.00002
Rb1 0.00012 -0.00121 0.00422
Rb2 0.00031 0.00075 0.00094
Rb3 0.00082 -0.00051 0.00532
Rb4 0.00019 0.00081 -0.00211
Rb5 -0.00019 -0.00029 -0.00041
Rb6 -0.00058 0.00035 -0.00648
Rb7 0.00010 -0.00019 0.00009
Rb8 -0.00052 -0.00019 0.00040
Yb1 0.00012 -0.00007 -0.00276
Yb2 0.00005 -0.00007 0.00191
Yb3 -0.00014 0.00001 -0.00517
Yb4 0.00001 -0.00003 0.00524
Yb5 0.00010 -0.00009 -0.00071
Yb6 -0.00015 -0.00033 0.00138
Yb7 0.00995 -0.00022 -0.00194
Yb8 0.01012 0.00006 0.00179
Au1 0.00000 -0.00025 0.00017
Au2 -0.00025 0.00010 0.00024
Au3 -0.00009 0.00024 -0.00007
Au4 0.00003 -0.00015 0.00000
Au5 -0.00005 0.00061 -0.00141
Au6 0.00004 0.00025 -0.00136
Au7 0.00031 0.00005 0.00062
Au8 -0.00013 0.00046 0.00007
Au9 -0.00027 -0.00015 -0.00178
Au10 -0.00019 -0.00027 -0.00160
Au11 -0.00035 0.00019 0.00014
Au12 -0.00031 0.00008 0.00032
Au13 0.00011 -0.00004 -0.00012
Au14 0.00005 0.00024 0.00003
Au15 0.00012 0.00003 0.00242
Au16 0.00036 -0.00029 0.00221
Au17 0.00009 -0.00002 -0.00057
Au18 0.00020 -0.00032 -0.00018
Au19 0.08955 0.00229 -0.00011
Au20 -0.11189 -0.00253 -0.00034
Au21 -0.00093 0.00035 0.00105
Au22 0.00223 0.00025 0.00131
Au23 -0.00102 0.00012 -0.00144
Au24 0.00211 -0.00003 -0.00131

Au20 moved by -0.01500 0.00000 -0.00002
Rb1 0.00012 -0.00121 0.00422
Rb2 0.00031 0.00075 0.00093
Rb3 0.00082 -0.00051 0.00535
Rb4 0.00019 0.00081 -0.00212
Rb5 -0.00019 -0.00029 -0.00042
Rb6 -0.00058 0.00035 -0.00645
Rb7 0.00014 -0.00019 0.00008
Rb8 -0.00047 -0.00019 0.00038
Yb1 0.00012 -0.00007 -0.00275
Yb2 0.00005 -0.00007 0.00191
Yb3 -0.00014 0.00001 -0.00517
Yb4 0.00001 -0.00003 0.00524
Yb5 0.00010 -0.00009 -0.00071
Yb6 -0.00015 -0.00033 0.00138
Yb7 -0.01009 -0.00021 -0.00198
Yb8 -0.00999 0.00007 0.00178
Au1 0.00001 -0.00025 0.00016
Au2 -0.00026 0.00010 0.00024
Au3 -0.00011 0.00024 -0.00006
Au4 0.00005 -0.00015 0.00001
Au5 -0.00006 0.00061 -0.00142
Au6 0.00005 0.00025 -0.00136
Au7 0.00031 0.00005 0.00060
Au8 -0.00014 0.00046 0.00005
Au9 -0.00028 -0.00015 -0.00178
Au10 -0.00019 -0.00027 -0.00160
Au11 -0.00036 0.00019 0.00011
Au12 -0.00031 0.00008 0.00030
Au13 0.00012 -0.00004 -0.00011
Au14 0.00003 0.00024 0.00004
Au15 0.00011 0.00003 0.00241
Au16 0.00037 -0.00029 0.00220
Au17 0.00007 -0.00002 -0.00056
Au18 0.00022 -0.00032 -0.00016
Au19 -0.08936 0.00229 -0.00030
Au20 0.11121 -0.00255 -0.00008
Au21 0.00090 0.00035 0.00107
Au22 -0.00167 0.00025 0.00132
Au23 0.00081 0.00012 -0.00143
Au24 -0.00179 -0.00003 -0.00131

Au20 moved by -0.00750 0.01299 0.00009
Rb1 0.00012 -0.00121 0.00420
Rb2 0.00031 0.00075 0.00092
Rb3 0.00082 -0.00051 0.00536
Rb4 0.00019 0.00081 -0.00212
Rb5 -0.00019 -0.00029 -0.00043
Rb6 -0.00058 0.00035 -0.00645
Rb7 0.00013 -0.00021 0.00010
Rb8 -0.00048 -0.00020 0.00039
Yb1 0.00012 -0.00007 -0.00276
Yb2 0.00005 -0.00007 0.00191
Yb3 -0.00014 0.00001 -0.00518
Yb4 0.00001 -0.00003 0.00524
Yb5 0.00010 -0.00009 -0.00070
Yb6 -0.00015 -0.00033 0.00138
Yb7 -0.00494 0.00872 -0.00189
Yb8 -0.00482 0.00903 0.00185
Au1 0.00001 -0.00026 0.00019
Au2 -0.00026 0.00010 0.00026
Au3 -0.00010 0.00025 -0.00007
Au4 0.00005 -0.00016 0.00000
Au5 -0.00006 0.00062 -0.00140
Au6 0.00005 0.00024 -0.00135
Au7 0.00031 0.00005 0.00062
Au8 -0.00014 0.00046 0.00008
Au9 -0.00028 -0.00015 -0.00177
Au10 -0.00019 -0.00027 -0.00159
Au11 -0.00036 0.00019 0.00011
Au12 -0.00031 0.00008 0.00029
Au13 0.00011 -0.00004 -0.00014
Au14 0.00004 0.00025 0.00001
Au15 0.00012 0.00004 0.00240
Au16 0.00037 -0.00029 0.00219
Au17 0.00008 -0.00001 -0.00057
Au18 0.00021 -0.00033 -0.00017
Au19 -0.04691 0.07578 0.00031
Au20 0.05743 -0.09567 -0.00086
Au21 0.00045 -0.00042 0.00105
Au22 -0.00071 0.00192 0.00133
Au23 0.00036 -0.00066 -0.00144
Au24 -0.00083 0.00163 -0.00130

Au20 moved by 0.00750 -0.01299 -0.00009
Rb1 0.00012 -0.00121 0.00422
Rb2 0.00031 0.00075 0.00093
Rb3 0.00082 -0.00051 0.00535
Rb4 0.00019 0.00081 -0.00212
Rb5 -0.00019 -0.00029 -0.00042
Rb6 -0.00058 0.00035 -0.00646
Rb7 0.00011 -0.00017 0.00011
Rb8 -0.00050 -0.00017 0.00037
Yb1 0.00012 -0.00007 -0.00275
Yb2 0.00005 -0.00007 0.00191
Yb3 -0.00014 0.00001 -0.00517
Yb4 0.00001 -0.00003 0.00524
Yb5 0.00010 -0.00009 -0.00070
Yb6 -0.00015 -0.00033 0.00138
Yb7 0.00508 -0.00865 -0.00202
Yb8 0.00524 -0.00840 0.00173
Au1 0.00000 -0.00025 0.00016
Au2 -0.00025 0.00009 0.00023
Au3 -0.00010 0.00024 -0.00008
Au4 0.00004 -0.00014 -0.00001
Au5 -0.00005 0.00061 -0.00142
Au6 0.00004 0.00025 -0.00137
Au7 0.00031 0.00005 0.00061
Au8 -0.00013 0.00046 0.00007
Au9 -0.00028 -0.00015 -0.00177
Au10 -0.00019 -0.00026 -0.00159
Au11 -0.00035 0.00019 0.00012
Au12 -0.00031 0.00008 0.00030
Au13 0.00011 -0.00004 -0.00012
Au14 0.00004 0.00023 0.00003
Au15 0.00012 0.00003 0.00242
Au16 0.00036 -0.00028 0.00221
Au17 0.00008 -0.00003 -0.00056
Au18 0.00020 -0.00031 -0.00016
Au19 0.04249 -0.07918 -0.00077
Au20 -0.05407 0.09758 0.00051
Au21 -0.00046 0.00116 0.00108
Au22 0.00124 -0.00146 0.00132
Au23 -0.00055 0.00093 -0.00144
Au24 0.00112 -0.00174 -0.00134

Au20 moved by -0.00004 -0.00011 0.01500
Rb1 0.00012 -0.00121 0.00422
Rb2 0.00031 0.00075 0.00092
Rb3 0.00082 -0.00051 0.00534
Rb4 0.00019 0.00081 -0.00212
Rb5 -0.00019 -0.00029 -0.00042
Rb6 -0.00058 0.00035 -0.00647
Rb7 0.00012 -0.00019 0.00007
Rb8 -0.00049 -0.00019 0.00039
Yb1 0.00012 -0.00007 -0.00280
Yb2 0.00005 -0.00007 0.00193
Yb3 -0.00014 0.00001 -0.00517
Yb4 0.00001 -0.00003 0.00524
Yb5 0.00010 -0.00009 -0.00069
Yb6 -0.00015 -0.00033 0.00134
Yb7 -0.00009 -0.00012 0.00873
Yb8 0.00004 0.00014 0.01289
Au1 0.00001 -0.00026 0.00026
Au2 -0.00025 0.00010 0.00029
Au3 -0.00010 0.00024 0.00000
Au4 0.00004 -0.00015 0.00016
Au5 -0.00005 0.00061 -0.00138
Au6 0.00004 0.00025 -0.00134
Au7 0.00031 0.00005 0.00061
Au8 -0.00014 0.00046 0.00007
Au9 -0.00028 -0.00015 -0.00177
Au10 -0.00019 -0.00027 -0.00159
Au11 -0.00035 0.00019 0.00012
Au12 -0.00031 0.00008 0.00030
Au13 0.00011 -0.00004 -0.00008
Au14 0.00004 0.00024 0.00005
Au15 0.00012 0.00003 0.00243
Au16 0.00036 -0.00029 0.00222
Au17 0.00008 -0.00002 -0.00054
Au18 0.00021 -0.00032 0.00000
Au19 0.00000 -0.00021 -0.01641
Au20 -0.00017 -0.00004 -0.02715
Au21 -0.00002 0.00035 0.00243
Au22 0.00027 0.00017 0.01056
Au23 -0.00011 0.00013 -0.00055
Au24 0.00015 -0.00012 0.00790

Au20 moved by 0.00004 0.00011 -0.01500
Rb1 0.00012 -0.00121 0.00422
Rb2 0.00031 0.00075 0.00094
Rb3 0.00082 -0.00051 0.00534
Rb4 0.00019 0.00081 -0.00210
Rb5 -0.00019 -0.00029 -0.00041
Rb6 -0.00058 0.00035 -0.00645
Rb7 0.00012 -0.00019 0.00010
Rb8 -0.00049 -0.00019 0.00038
Yb1 0.00012 -0.00007 -0.00271
Yb2 0.00005 -0.00007 0.00190
Yb3 -0.00014 0.00001 -0.00517
Yb4 0.00001 -0.00003 0.00524
Yb5 0.00010 -0.00009 -0.00072
Yb6 -0.00015 -0.00033 0.00143
Yb7 -0.00005 0.00003 -0.01302
Yb8 0.00010 0.00032 -0.00894
Au1 0.00001 -0.00025 0.00010
Au2 -0.00025 0.00010 0.00022
Au3 -0.00010 0.00024 -0.00013
Au4 0.00004 -0.00015 -0.00015
Au5 -0.00005 0.00061 -0.00145
Au6 0.00004 0.00025 -0.00138
Au7 0.00031 0.00005 0.00061
Au8 -0.00014 0.00046 0.00007
Au9 -0.00028 -0.00015 -0.00179
Au10 -0.00019 -0.00027 -0.00161
Au11 -0.00035 0.00019 0.00012
Au12 -0.00031 0.00008 0.00030
Au13 0.00011 -0.00004 -0.00020
Au14 0.00004 0.00024 -0.00003
Au15 0.00012 0.00003 0.00238
Au16 0.00036 -0.00029 0.00217
Au17 0.00008 -0.00002 -0.00060
Au18 0.00021 -0.00032 -0.00033
Au19 0.00018 -0.00053 0.01599
Au20 -0.00050 -0.00038 0.02681
Au21 -0.00002 0.00037 0.00025
Au22 0.00029 0.00031 -0.00784
Au23 -0.00011 0.00014 -0.00286
Au24 0.00017 0.00002 -0.01060

Au21 moved by 0.01500 0.00000 0.00002
Rb1 0.00012 -0.00121 0.00422
Rb2 0.00031 0.00075 0.00093
Rb3 0.00082 -0.00051 0.00536
Rb4 0.00019 0.00081 -0.00212
Rb5 -0.00019 -0.00029 -0.00042
Rb6 -0.00058 0.00035 -0.00645
Rb7 0.00011 -0.00019 0.00009
Rb8 0.00305 -0.00023 0.00046
Yb1 0.00012 -0.00007 -0.00275
Yb2 0.00005 -0.00007 0.00191
Yb3 -0.00014 0.00001 -0.00517
Yb4 0.00001 -0.00003 0.00524
Yb5 0.00010 -0.00009 -0.00071
Yb6 -0.00015 -0.00033 0.00138
Yb7 0.02246 -0.00043 -0.00271
Yb8 0.00024 0.00023 0.00213
Au1 0.00000 -0.00025 0.00017
Au2 -0.00025 0.00010 0.00025
Au3 -0.00008 0.00024 -0.00007
Au4 0.00003 -0.00015 0.00000
Au5 -0.00005 0.00061 -0.00141
Au6 0.00004 0.00025 -0.00135
Au7 0.00031 0.00005 0.00061
Au8 -0.00013 0.00046 0.00006
Au9 -0.00027 -0.00015 -0.00178
Au10 -0.00019 -0.00027 -0.00160
Au11 -0.00036 0.00019 0.00011
Au12 -0.00031 0.00008 0.00029
Au13 0.00010 -0.00004 -0.00012
Au14 0.00005 0.00024 0.00003
Au15 0.00013 0.00003 0.00240
Au16 0.00035 -0.00029 0.00219
Au17 0.00008 -0.00002 -0.00056
Au18 0.00028 -0.00032 -0.00016
Au19 0.00205 -0.00037 -0.00023
Au20 -0.00125 -0.00022 -0.00018
Au21 -0.10828 -0.00176 0.00125
Au22 0.08143 0.00278 0.00148
Au23 -0.00032 0.00013 -0.00142
Au24 0.00014 -0.00005 -0.00131

Au21 moved by -0.01500 0.00000 -0.00002
Rb1 0.00012 -0.00121 0.00422
Rb2 0.00031 0.00075 0.00093
Rb3 0.00082 -0.00051 0.00534
Rb4 0.00019 0.00081 -0.00213
Rb5 -0.00019 -0.00029 -0.00042
Rb6 -0.00058 0.00035 -0.00648
Rb7 0.00012 -0.00019 0.00011
Rb8 -0.00404 -0.00023 0.00046
Yb1 0.00012 -0.00007 -0.00275
Yb2 0.00005 -0.00007 0.00191
Yb3 -0.00014 0.00001 -0.00517
Yb4 0.00001 -0.00003 0.00524
Yb5 0.00010 -0.00009 -0.00071
Yb6 -0.00015 -0.00033 0.00138
Yb7 -0.02260 -0.00042 -0.00276
Yb8 -0.00011 0.00023 0.00213
Au1 0.00001 -0.00025 0.00015
Au2 -0.00026 0.00010 0.00023
Au3 -0.00011 0.00024 -0.00008
Au4 0.00006 -0.00015 -0.00001
Au5 -0.00006 0.00061 -0.00142
Au6 0.00005 0.00025 -0.00136
Au7 0.00031 0.00005 0.00061
Au8 -0.00014 0.00046 0.00007
Au9 -0.00028 -0.00015 -0.00177
Au10 -0.00019 -0.00027 -0.00159
Au11 -0.00035 0.00019 0.00012
Au12 -0.00031 0.00008 0.00031
Au13 0.00013 -0.00004 -0.00012
Au14 0.00003 0.00024 0.00003
Au15 0.00011 0.00003 0.00242
Au16 0.00038 -0.00029 0.00221
Au17 0.00008 -0.00002 -0.00057
Au18 0.00014 -0.00032 -0.00017
Au19 -0.00186 -0.00037 -0.00024
Au20 0.00057 -0.00022 -0.00019
Au21 0.10825 -0.00177 0.00148
Au22 -0.08087 0.00279 0.00129
Au23 0.00010 0.00013 -0.00144
Au24 0.00018 -0.00005 -0.00132

Au21 moved by -0.00750 0.01299 0.00009
Rb1 0.00012 -0.00121 0.00423
Rb2 0.00031 0.00075 0.00093
Rb3 0.00082 -0.00051 0.00535
Rb4 0.00019 0.00081 -0.00213
Rb5 -0.00019 -0.00029 -0.00042
Rb6 -0.00058 0.00035 -0.00647
Rb7 0.00012 -0.00020 0.00011
Rb8 -0.00223 0.00289 0.00048
Yb1 0.00012 -0.00007 -0.00275
Yb2 0.00005 -0.00007 0.00191
Yb3 -0.00014 0.00001 -0.00518
Yb4 0.00001 -0.00003 0.00524
Yb5 0.00010 -0.00009 -0.00071
Yb6 -0.00015 -0.00032 0.00138
Yb7 -0.01100 0.01965 -0.00259
Yb8 -0.00002 0.00038 0.00213
Au1 0.00001 -0.00026 0.00016
Au2 -0.00026 0.00010 0.00023
Au3 -0.00011 0.00026 -0.00008
Au4 0.00005 -0.00016 -0.00001
Au5 -0.00006 0.00062 -0.00142
Au6 0.00005 0.00024 -0.00137
Au7 0.00031 0.00005 0.00062
Au8 -0.00014 0.00046 0.00008
Au9 -0.00028 -0.00015 -0.00177
Au10 -0.00019 -0.00027 -0.00159
Au11 -0.00035 0.00019 0.00012
Au12 -0.00031 0.00008 0.00031
Au13 0.00012 -0.00005 -0.00012
Au14 0.00004 0.00025 0.00003
Au15 0.00011 0.00004 0.00242
Au16 0.00037 -0.00030 0.00221
Au17 0.00008 -0.00002 -0.00056
Au18 0.00017 -0.00026 -0.00016
Au19 -0.00089 0.00132 -0.00022
Au20 0.00013 -0.00100 -0.00019
Au21 0.05593 -0.09233 0.00073
Au22 -0.04248 0.06925 0.00185
Au23 0.00000 -0.00005 -0.00143
Au24 0.00017 -0.00007 -0.00132

Au21 moved by 0.00750 -0.01299 -0.00009
Rb1 0.00012 -0.00121 0.00423
Rb2 0.00031 0.00075 0.00094
Rb3 0.00082 -0.00051 0.00534
Rb4 0.00019 0.00081 -0.00211
Rb5 -0.00019 -0.00029 -0.00040
Rb6 -0.00058 0.00035 -0.00648
Rb7 0.00011 -0.00018 0.00008
Rb8 0.00131 -0.00323 0.00045
Yb1 0.00012 -0.00007 -0.00275
Yb2 0.00005 -0.00007 0.00191
Yb3 -0.00014 0.00001 -0.00517
Yb4 0.00001 -0.00003 0.00524
Yb5 0.00010 -0.00009 -0.00070
Yb6 -0.00015 -0.00033 0.00138
Yb7 0.01152 -0.01936 -0.00288
Yb8 0.00015 0.00008 0.00213
Au1 0.00000 -0.00025 0.00017
Au2 -0.00025 0.00009 0.00024
Au3 -0.00009 0.00023 -0.00006
Au4 0.00004 -0.00014 0.00001
Au5 -0.00005 0.00061 -0.00143
Au6 0.00004 0.00025 -0.00137
Au7 0.00031 0.00005 0.00062
Au8 -0.00013 0.00046 0.00007
Au9 -0.00028 -0.00015 -0.00178
Au10 -0.00019 -0.00026 -0.00160
Au11 -0.00036 0.00019 0.00013
Au12 -0.00031 0.00008 0.00031
Au13 0.00010 -0.00003 -0.00013
Au14 0.00005 0.00023 0.00002
Au15 0.00012 0.00002 0.00242
Au16 0.00036 -0.00028 0.00221
Au17 0.00008 -0.00002 -0.00057
Au18 0.00024 -0.00038 -0.00017
Au19 0.00107 -0.00206 -0.00024
Au20 -0.00079 0.00059 -0.00017
Au21 -0.05229 0.09517 0.00205
Au22 0.03863 -0.07132 0.00085
Au23 -0.00021 0.00031 -0.00141
Au24 0.00015 -0.00003 -0.00130

Au21 moved by -0.00004 -0.00011 0.01500
Rb1 0.00012 -0.00121 0.00421
Rb2 0.00031 0.00075 0.00093
Rb3 0.00082 -0.00051 0.00536
Rb4 0.00019 0.00081 -0.00211
Rb5 -0.00019 -0.00029 -0.00041
Rb6 -0.00058 0.00035 -0.00649
Rb7 0.00012 -0.00019 -0.00011
Rb8 -0.00051 -0.00024 0.00711
Yb1 0.00012 -0.00007 -0.00277
Yb2 0.00005 -0.00007 0.00190
Yb3 -0.00014 0.00001 -0.00517
Yb4 0.00001 -0.00003 0.00525
Yb5 0.00010 -0.00009 -0.00069
Yb6 -0.00015 -0.00033 0.00118
Yb7 -0.00012 -0.00014 0.01212
Yb8 0.00007 0.00023 0.00249
Au1 0.00001 -0.00025 0.00017
Au2 -0.00025 0.00010 0.00026
Au3 -0.00010 0.00024 -0.00001
Au4 0.00004 -0.00015 0.00006
Au5 -0.00005 0.00061 -0.00141
Au6 0.00004 0.00025 -0.00136
Au7 0.00031 0.00005 0.00060
Au8 -0.00014 0.00046 0.00006
Au9 -0.00028 -0.00015 -0.00178
Au10 -0.00019 -0.00027 -0.00160
Au11 -0.00035 0.00019 0.00010
Au12 -0.00031 0.00008 0.00029
Au13 0.00011 -0.00004 0.00007
Au14 0.00004 0.00024 0.00009
Au15 0.00012 0.00003 0.00247
Au16 0.00036 -0.00029 0.00225
Au17 0.00008 -0.00002 -0.00072
Au18 0.00021 -0.00032 0.00014
Au19 0.00008 -0.00044 0.00897
Au20 -0.00034 -0.00022 0.00064
Au21 0.00014 0.00049 -0.02092
Au22 0.00019 0.00034 -0.00833
Au23 -0.00011 0.00014 -0.00279
Au24 0.00016 -0.00006 0.00000

Au21 moved by 0.00004 0.00011 -0.01500
Rb1 0.00012 -0.00121 0.00422
Rb2 0.00031 0.00075 0.00094
Rb3 0.00082 -0.00051 0.00533
Rb4 0.00019 0.00081 -0.00211
Rb5 -0.00019 -0.00029 -0.00041
Rb6 -0.00058 0.00035 -0.00644
Rb7 0.00012 -0.00019 0.00030
Rb8 -0.00048 -0.00013 -0.00619
Yb1 0.00012 -0.00007 -0.00274
Yb2 0.00005 -0.00007 0.00193
Yb3 -0.00014 0.00001 -0.00518
Yb4 0.00001 -0.00003 0.00524
Yb5 0.00010 -0.00009 -0.00072
Yb6 -0.00015 -0.00033 0.00159
Yb7 -0.00003 0.00005 -0.01678
Yb8 0.00007 0.00023 0.00174
Au1 0.00001 -0.00025 0.00016
Au2 -0.00025 0.00010 0.00022
Au3 -0.00010 0.00024 -0.00013
Au4 0.00004 -0.00015 -0.00006
Au5 -0.00005 0.00061 -0.00141
Au6 0.00004 0.00025 -0.00135
Au7 0.00031 0.00005 0.00062
Au8 -0.00014 0.00046 0.00007
Au9 -0.00028 -0.00015 -0.00178
Au10 -0.00019 -0.00027 -0.00160
Au11 -0.00035 0.00019 0.00013
Au12 -0.00031 0.00008 0.00031
Au13 0.00011 -0.00004 -0.00031
Au14 0.00004 0.00024 -0.00003
Au15 0.00012 0.00003 0.00235
Au16 0.00036 -0.00029 0.00216
Au17 0.00008 -0.00002 -0.00039
Au18 0.00021 -0.00031 -0.00046
Au19 0.00011 -0.00030 -0.00947
Au20 -0.00034 -0.00020 -0.00157
Au21 -0.00018 0.00023 0.02340
Au22 0.00037 0.00013 0.01111
Au23 -0.00011 0.00012 -0.00004
Au24 0.00016 -0.00004 -0.00261

Au22 moved by 0.01500 0.00000 0.00002
Rb1 0.00012 -0.00121 0.00422
Rb2 0.00031 0.00075 0.00093
Rb3 0.00082 -0.00051 0.00536
Rb4 0.00019 0.00081 -0.00212
Rb5 -0.00019 -0.00029 -0.00042
Rb6 -0.00058 0.00035 -0.00645
Rb7 0.00011 -0.00019 0.00008
Rb8 0.00303 -0.00015 0.00047
Yb1 0.00012 -0.00007 -0.00275
Yb2 0.00005 -0.00007 0.00191
Yb3 -0.00014 0.00001 -0.00517
Yb4 0.00001 -0.00003 0.00524
Yb5 0.00010 -0.00009 -0.00071
Yb6 -0.00015 -0.00033 0.00138
Yb7 0.02250 0.00033 -0.00270
Yb8 0.00024 0.00023 0.00213
Au1 0.00001 -0.00025 0.00017
Au2 -0.00026 0.00010 0.00025
Au3 -0.00011 0.00024 -0.00006
Au4 0.00006 -0.00015 0.00001
Au5 -0.00006 0.00061 -0.00141
Au6 0.00005 0.00025 -0.00136
Au7 0.00031 0.00005 0.00061
Au8 -0.00014 0.00046 0.00007
Au9 -0.00028 -0.00015 -0.00177
Au10 -0.00019 -0.00027 -0.00159
Au11 -0.00035 0.00019 0.00011
Au12 -0.00031 0.00008 0.00029
Au13 0.00012 -0.00004 -0.00013
Au14 0.00003 0.00024 0.00002
Au15 0.00011 0.00003 0.00240
Au16 0.00038 -0.00029 0.00220
Au17 0.00015 -0.00002 -0.00057
Au18 0.00021 -0.00032 -0.00017
Au19 -0.00083 -0.00036 -0.00022
Au20 0.00161 -0.00021 -0.00019
Au21 0.08113 -0.00219 0.00117
Au22 -0.10801 0.00237 0.00153
Au23 -0.00013 0.00013 -0.00142
Au24 -0.00005 -0.00005 -0.00130

Au22 moved by -0.01500 0.00000 -0.00002
Rb1 0.00012 -0.00121 0.00422
Rb2 0.00031 0.00075 0.00093
Rb3 0.00082 -0.00051 0.00535
Rb4 0.00019 0.00081 -0.00211
Rb5 -0.00019 -0.00029 -0.00041
Rb6 -0.00058 0.00035 -0.00647
Rb7 0.00012 -0.00019 0.00010
Rb8 -0.00402 -0.00014 0.00045
Yb1 0.00012 -0.00007 -0.00275
Yb2 0.00005 -0.00007 0.00191
Yb3 -0.00014 0.00001 -0.00517
Yb4 0.00001 -0.00003 0.00524
Yb5 0.00010 -0.00009 -0.00071
Yb6 -0.00015 -0.00033 0.00138
Yb7 -0.02265 0.00035 -0.00276
Yb8 -0.00011 0.00023 0.00213
Au1 0.00000 -0.00025 0.00015
Au2 -0.00025 0.00010 0.00023
Au3 -0.00008 0.00024 -0.00008
Au4 0.00003 -0.00015 -0.00001
Au5 -0.00005 0.00061 -0.00141
Au6 0.00004 0.00025 -0.00136
Au7 0.00031 0.00005 0.00062
Au8 -0.00013 0.00046 0.00008
Au9 -0.00027 -0.00015 -0.00178
Au10 -0.00019 -0.00027 -0.00160
Au11 -0.00035 0.00019 0.00012
Au12 -0.00031 0.00008 0.00030
Au13 0.00010 -0.00004 -0.00012
Au14 0.00005 0.00024 0.00003
Au15 0.00013 0.00003 0.00241
Au16 0.00035 -0.00029 0.00221
Au17 0.00001 -0.00002 -0.00055
Au18 0.00021 -0.00032 -0.00016
Au19 0.00102 -0.00036 -0.00022
Au20 -0.00229 -0.00021 -0.00020
Au21 -0.08117 -0.00219 0.00100
Au22 0.10857 0.00234 0.00179
Au23 -0.00009 0.00013 -0.00143
Au24 0.00037 -0.00005 -0.00132

Au22 moved by -0.00750 0.01299 0.00009
Rb1 0.00012 -0.00121 0.00422
Rb2 0.00031 0.00075 0.00093
Rb3 0.00082 -0.00051 0.00537
Rb4 0.00019 0.00081 -0.00213
Rb5 -0.00019 -0.00029 -0.00042
Rb6 -0.00058 0.00035 -0.00645
Rb7 0.00012 -0.00019 0.00008
Rb8 -0.00230 0.00285 0.00050
Yb1 0.00012 -0.00007 -0.00276
Yb2 0.00005 -0.00007 0.00191
Yb3 -0.00014 0.00001 -0.00518
Yb4 0.00001 -0.00003 0.00524
Yb5 0.00010 -0.00009 -0.00071
Yb6 -0.00015 -0.00032 0.00138
Yb7 -0.01169 0.01933 -0.00260
Yb8 -0.00002 0.00038 0.00213
Au1 0.00000 -0.00025 0.00018
Au2 -0.00025 0.00009 0.00025
Au3 -0.00009 0.00023 -0.00006
Au4 0.00004 -0.00014 0.00001
Au5 -0.00005 0.00060 -0.00141
Au6 0.00004 0.00025 -0.00136
Au7 0.00031 0.00005 0.00062
Au8 -0.00013 0.00046 0.00007
Au9 -0.00028 -0.00015 -0.00177
Au10 -0.00019 -0.00026 -0.00159
Au11 -0.00035 0.00019 0.00011
Au12 -0.00031 0.00008 0.00029
Au13 0.00011 -0.00003 -0.00013
Au14 0.00005 0.00023 0.00002
Au15 0.00012 0.00002 0.00240
Au16 0.00036 -0.00028 0.00219
Au17 0.00004 0.00004 -0.00057
Au18 0.00021 -0.00032 -0.00018
Au19 0.00055 -0.00117 -0.00022
Au20 -0.00131 0.00148 -0.00018
Au21 -0.03836 0.07192 0.00160
Au22 0.05257 -0.09463 0.00097
Au23 -0.00010 0.00011 -0.00141
Au24 0.00026 -0.00023 -0.00131

Au22 moved by 0.00750 -0.01299 -0.00009
Rb1 0.00012 -0.00121 0.00422
Rb2 0.00031 0.00075 0.00094
Rb3 0.00082 -0.00051 0.00535
Rb4 0.00019 0.00081 -0.00211
Rb5 -0.00019 -0.00029 -0.00041
Rb6 -0.00058 0.00035 -0.00646
Rb7 0.00011 -0.00018 0.00009
Rb8 0.00123 -0.00327 0.00044
Yb1 0.00012 -0.00007 -0.00275
Yb2 0.00005 -0.00007 0.00191
Yb3 -0.00014 0.00001 -0.00517
Yb4 0.00001 -0.00003 0.00524
Yb5 0.00010 -0.00009 -0.00071
Yb6 -0.00015 -0.00033 0.00138
Yb7 0.01089 -0.01980 -0.00288
Yb8 0.00016 0.00008 0.00213
Au1 0.00001 -0.00026 0.00017
Au2 -0.00026 0.00010 0.00024
Au3 -0.00011 0.00026 -0.00007
Au4 0.00005 -0.00017 0.00000
Au5 -0.00006 0.00062 -0.00141
Au6 0.00005 0.00024 -0.00136
Au7 0.00031 0.00005 0.00061
Au8 -0.00014 0.00046 0.00007
Au9 -0.00028 -0.00015 -0.00178
Au10 -0.00019 -0.00027 -0.00160
Au11 -0.00035 0.00019 0.00011
Au12 -0.00031 0.00008 0.00030
Au13 0.00012 -0.00005 -0.00012
Au14 0.00003 0.00025 0.00003
Au15 0.00011 0.00004 0.00241
Au16 0.00037 -0.00030 0.00220
Au17 0.00011 -0.00008 -0.00056
Au18 0.00021 -0.00031 -0.00016
Au19 -0.00038 0.00042 -0.00021
Au20 0.00064 -0.00190 -0.00020
Au21 0.04275 -0.06865 0.00063
Au22 -0.05568 0.09298 0.00230
Au23 -0.00012 0.00015 -0.00142
Au24 0.00005 0.00013 -0.00131

Au22 moved by -0.00004 -0.00011 0.01500
Rb1 0.00012 -0.00121 0.00421
Rb2 0.00031 0.00075 0.00092
Rb3 0.00082 -0.00051 0.00536
Rb4 0.00019 0.00081 -0.00212
Rb5 -0.00019 -0.00029 -0.00042
Rb6 -0.00058 0.00035 -0.00649
Rb7 0.00012 -0.00019 -0.00011
Rb8 -0.00051 -0.00024 0.00712
Yb1 0.00012 -0.00007 -0.00277
Yb2 0.00005 -0.00007 0.00190
Yb3 -0.00014 0.00001 -0.00517
Yb4 0.00001 -0.00003 0.00525
Yb5 0.00010 -0.00009 -0.00069
Yb6 -0.00015 -0.00033 0.00118
Yb7 -0.00011 -0.00015 0.01211
Yb8 0.00007 0.00023 0.00249
Au1 0.00001 -0.00025 0.00020
Au2 -0.00025 0.00010 0.00025
Au3 -0.00010 0.00024 -0.00001
Au4 0.00004 -0.00015 0.00006
Au5 -0.00005 0.00061 -0.00142
Au6 0.00004 0.00025 -0.00136
Au7 0.00031 0.00005 0.00060
Au8 -0.00014 0.00046 0.00005
Au9 -0.00028 -0.00015 -0.00178
Au10 -0.00019 -0.00027 -0.00160
Au11 -0.00035 0.00019 0.00011
Au12 -0.00031 0.00008 0.00029
Au13 0.00011 -0.00004 -0.00007
Au14 0.00004 0.00024 0.00021
Au15 0.00012 0.00003 0.00245
Au16 0.00036 -0.00029 0.00226
Au17 0.00008 -0.00002 -0.00027
Au18 0.00021 -0.00032 -0.00034
Au19 0.00009 -0.00038 0.00070
Au20 -0.00035 -0.00028 0.00901
Au21 -0.00011 0.00047 -0.00861
Au22 0.00043 0.00037 -0.02074
Au23 -0.00011 0.00012 -0.00011
Au24 0.00016 -0.00004 -0.00267

Au22 moved by 0.00004 0.00011 -0.01500
Rb1 0.00012 -0.00121 0.00421
Rb2 0.00031 0.00075 0.00092
Rb3 0.00082 -0.00051 0.00534
Rb4 0.00019 0.00081 -0.00214
Rb5 -0.00019 -0.00029 -0.00043
Rb6 -0.00058 0.00035 -0.00643
Rb7 0.00012 -0.00019 0.00031
Rb8 -0.00048 -0.00013 -0.00615
Yb1 0.00012 -0.00007 -0.00274
Yb2 0.00005 -0.00007 0.00193
Yb3 -0.00014 0.00001 -0.00518
Yb4 0.00001 -0.00003 0.00524
Yb5 0.00010 -0.00009 -0.00072
Yb6 -0.00015 -0.00033 0.00159
Yb7 -0.00004 0.00005 -0.01678
Yb8 0.00007 0.00023 0.00173
Au1 0.00001 -0.00025 0.00014
Au2 -0.00025 0.00010 0.00023
Au3 -0.00010 0.00024 -0.00013
Au4 0.00004 -0.00015 -0.00007
Au5 -0.00005 0.00061 -0.00140
Au6 0.00004 0.00025 -0.00135
Au7 0.00031 0.00005 0.00062
Au8 -0.00014 0.00046 0.00008
Au9 -0.00028 -0.00015 -0.00176
Au10 -0.00019 -0.00027 -0.00158
Au11 -0.00035 0.00019 0.00012
Au12 -0.00031 0.00008 0.00031
Au13 0.00011 -0.00004 -0.00018
Au14 0.00004 0.00024 -0.00016
Au15 0.00012 0.00003 0.00237
Au16 0.00036 -0.00029 0.00214
Au17 0.00008 -0.00002 -0.00087
Au18 0.00021 -0.00032 -0.00001
Au19 0.00009 -0.00036 -0.00171
Au20 -0.00033 -0.00014 -0.00944
Au21 0.00007 0.00026 0.01083
Au22 0.00013 0.00010 0.02372
Au23 -0.00011 0.00014 -0.00272
Au24 0.00016 -0.00006 0.00008

Au23 moved by 0.01500 0.00000 0.00002
Rb1 0.00012 -0.00121 0.00422
Rb2 0.00031 0.00075 0.00094
Rb3 0.00082 -0.00051 0.00534
Rb4 0.00019 0.00081 -0.00211
Rb5 -0.00019 -0.00029 -0.00041
Rb6 -0.00058 0.00035 -0.00647
Rb7 0.00364 -0.00023 0.00003
Rb8 -0.00050 -0.00019 0.00035
Yb1 0.00012 -0.00007 -0.00276
Yb2 0.00005 -0.00007 0.00191
Yb3 -0.00014 0.00001 -0.00517
Yb4 0.00001 -0.00003 0.00524
Yb5 0.00010 -0.00009 -0.00070
Yb6 -0.00015 -0.00033 0.00138
Yb7 0.00010 -0.00005 -0.00230
Yb8 0.02264 -0.00016 0.00259
Au1 -0.00001 -0.00025 0.00018
Au2 -0.00024 0.00010 0.00025
Au3 -0.00010 0.00024 -0.00007
Au4 0.00011 -0.00015 -0.00001
Au5 -0.00004 0.00061 -0.00142
Au6 0.00003 0.00025 -0.00137
Au7 0.00031 0.00005 0.00061
Au8 -0.00013 0.00046 0.00006
Au9 -0.00027 -0.00015 -0.00178
Au10 -0.00019 -0.00027 -0.00160
Au11 -0.00035 0.00019 0.00012
Au12 -0.00031 0.00008 0.00031
Au13 0.00011 -0.00004 -0.00012
Au14 0.00005 0.00024 0.00003
Au15 0.00012 0.00003 0.00242
Au16 0.00036 -0.00029 0.00221
Au17 0.00009 -0.00002 -0.00055
Au18 0.00020 -0.00032 -0.00016
Au19 0.00204 -0.00037 -0.00021
Au20 -0.00126 -0.00022 -0.00019
Au21 -0.00023 0.00036 0.00107
Au22 0.00026 0.00024 0.00133
Au23 -0.10837 -0.00198 -0.00190
Au24 0.08130 0.00250 -0.00126

Au23 moved by -0.01500 0.00000 -0.00002
Rb1 0.00012 -0.00121 0.00422
Rb2 0.00031 0.00075 0.00093
Rb3 0.00082 -0.00051 0.00534
Rb4 0.00019 0.00081 -0.00211
Rb5 -0.00019 -0.00029 -0.00042
Rb6 -0.00058 0.00035 -0.00645
Rb7 -0.00340 -0.00023 0.00000
Rb8 -0.00049 -0.00019 0.00038
Yb1 0.00012 -0.00007 -0.00276
Yb2 0.00005 -0.00007 0.00191
Yb3 -0.00014 0.00001 -0.00518
Yb4 0.00001 -0.00003 0.00524
Yb5 0.00010 -0.00009 -0.00070
Yb6 -0.00015 -0.00033 0.00138
Yb7 -0.00025 -0.00005 -0.00230
Yb8 -0.02250 -0.00015 0.00253
Au1 0.00002 -0.00025 0.00018
Au2 -0.00027 0.00010 0.00025
Au3 -0.00010 0.00024 -0.00006
Au4 -0.00003 -0.00015 0.00000
Au5 -0.00007 0.00061 -0.00141
Au6 0.00006 0.00025 -0.00136
Au7 0.00031 0.00005 0.00063
Au8 -0.00014 0.00046 0.00008
Au9 -0.00028 -0.00015 -0.00177
Au10 -0.00019 -0.00027 -0.00159
Au11 -0.00036 0.00019 0.00012
Au12 -0.00031 0.00008 0.00030
Au13 0.00012 -0.00004 -0.00013
Au14 0.00003 0.00024 0.00002
Au15 0.00011 0.00003 0.00240
Au16 0.00037 -0.00029 0.00219
Au17 0.00007 -0.00002 -0.00057
Au18 0.00022 -0.00032 -0.00017
Au19 -0.00185 -0.00037 -0.00021
Au20 0.00058 -0.00022 -0.00018
Au21 0.00019 0.00036 0.00105
Au22 0.00030 0.00024 0.00132
Au23 0.10816 -0.00199 -0.00164
Au24 -0.08098 0.00250 -0.00143

Au23 moved by -0.00750 0.01299 0.00009
Rb1 0.00012 -0.00121 0.00422
Rb2 0.00031 0.00075 0.00093
Rb3 0.00082 -0.00051 0.00534
Rb4 0.00019 0.00081 -0.00211
Rb5 -0.00019 -0.00029 -0.00041
Rb6 -0.00058 0.00035 -0.00649
Rb7 -0.00160 0.00288 0.00003
Rb8 -0.00049 -0.00019 0.00039
Yb1 0.00012 -0.00006 -0.00276
Yb2 0.00005 -0.00007 0.00191
Yb3 -0.00014 0.00001 -0.00517
Yb4 0.00001 -0.00003 0.00524
Yb5 0.00010 -0.00009 -0.00071
Yb6 -0.00015 -0.00033 0.00138
Yb7 -0.00016 0.00010 -0.00230
Yb8 -0.01089 0.01996 0.00270
Au1 0.00001 -0.00027 0.00017
Au2 -0.00026 0.00011 0.00024
Au3 -0.00010 0.00024 -0.00007
Au4 0.00001 -0.00009 0.00000
Au5 -0.00006 0.00062 -0.00141
Au6 0.00005 0.00023 -0.00135
Au7 0.00031 0.00005 0.00061
Au8 -0.00014 0.00046 0.00006
Au9 -0.00028 -0.00015 -0.00179
Au10 -0.00019 -0.00027 -0.00161
Au11 -0.00036 0.00019 0.00012
Au12 -0.00031 0.00008 0.00031
Au13 0.00011 -0.00005 -0.00013
Au14 0.00004 0.00024 0.00002
Au15 0.00012 0.00003 0.00242
Au16 0.00037 -0.00029 0.00221
Au17 0.00007 -0.00001 -0.00057
Au18 0.00021 -0.00033 -0.00017
Au19 -0.00088 0.00131 -0.00020
Au20 0.00013 -0.00100 -0.00019
Au21 0.00009 0.00018 0.00104
Au22 0.00029 0.00022 0.00131
Au23 0.05584 -0.09258 -0.00239
Au24 -0.04260 0.06896 -0.00087

Au23 moved by 0.00750 -0.01299 -0.00009
Rb1 0.00012 -0.00121 0.00423
Rb2 0.00031 0.00075 0.00093
Rb3 0.00082 -0.00051 0.00533
Rb4 0.00019 0.00081 -0.00213
Rb5 -0.00019 -0.00029 -0.00042
Rb6 -0.00058 0.00035 -0.00648
Rb7 0.00191 -0.00321 0.00000
Rb8 -0.00050 -0.00018 0.00039
Yb1 0.00012 -0.00007 -0.00276
Yb2 0.00005 -0.00007 0.00191
Yb3 -0.00014 0.00001 -0.00517
Yb4 0.00001 -0.00003 0.00524
Yb5 0.00010 -0.00009 -0.00071
Yb6 -0.00015 -0.00033 0.00139
Yb7 0.00001 -0.00020 -0.00230
Yb8 0.01168 -0.01913 0.00243
Au1 0.00000 -0.00024 0.00017
Au2 -0.00025 0.00008 0.00024
Au3 -0.00010 0.00025 -0.00007
Au4 0.00008 -0.00021 0.00000
Au5 -0.00005 0.00060 -0.00142
Au6 0.00004 0.00026 -0.00137
Au7 0.00031 0.00005 0.00063
Au8 -0.00013 0.00046 0.00009
Au9 -0.00028 -0.00015 -0.00176
Au10 -0.00019 -0.00026 -0.00158
Au11 -0.00035 0.00019 0.00013
Au12 -0.00031 0.00008 0.00031
Au13 0.00011 -0.00003 -0.00013
Au14 0.00004 0.00023 0.00002
Au15 0.00012 0.00003 0.00242
Au16 0.00036 -0.00029 0.00221
Au17 0.00008 -0.00003 -0.00058
Au18 0.00020 -0.00031 -0.00018
Au19 0.00106 -0.00206 -0.00023
Au20 -0.00079 0.00059 -0.00019
Au21 -0.00012 0.00054 0.00105
Au22 0.00027 0.00025 0.00131
Au23 -0.05238 0.09497 -0.00109
Au24 0.03850 -0.07160 -0.00188

Au23 moved by -0.00004 -0.00011 0.01500
Rb1 0.00012 -0.00121 0.00421
Rb2 0.00031 0.00075 0.00092
Rb3 0.00082 -0.00051 0.00535
Rb4 0.00019 0.00081 -0.00214
Rb5 -0.00019 -0.00029 -0.00043
Rb6 -0.00058 0.00035 -0.00644
Rb7 0.00011 -0.00024 0.00664
Rb8 -0.00049 -0.00018 0.00017
Yb1 0.00012 -0.00007 -0.00297
Yb2 0.00005 -0.00007 0.00194
Yb3 -0.00014 0.00001 -0.00518
Yb4 0.00001 -0.00003 0.00525
Yb5 0.00010 -0.00009 -0.00071
Yb6 -0.00015 -0.00033 0.00136
Yb7 -0.00007 -0.00005 -0.00190
Yb8 0.00003 0.00012 0.01660
Au1 0.00001 -0.00026 0.00033
Au2 -0.00025 0.00010 0.00031
Au3 -0.00010 0.00025 -0.00024
Au4 0.00004 -0.00015 0.00028
Au5 -0.00005 0.00061 -0.00136
Au6 0.00004 0.00025 -0.00130
Au7 0.00031 0.00005 0.00060
Au8 -0.00014 0.00046 0.00006
Au9 -0.00028 -0.00015 -0.00177
Au10 -0.00019 -0.00027 -0.00159
Au11 -0.00035 0.00019 0.00012
Au12 -0.00031 0.00008 0.00030
Au13 0.00011 -0.00004 -0.00011
Au14 0.00004 0.00024 0.00004
Au15 0.00012 0.00003 0.00240
Au16 0.00036 -0.00029 0.00219
Au17 0.00008 -0.00002 -0.00050
Au18 0.00021 -0.00032 -0.00013
Au19 0.00008 -0.00044 0.00906
Au20 -0.00034 -0.00022 0.00126
Au21 -0.00002 0.00037 -0.00033
Au22 0.00028 0.00023 0.00262
Au23 0.00005 0.00027 -0.02382
Au24 0.00007 0.00006 -0.01112

Au23 moved by 0.00004 0.00011 -0.01500
Rb1 0.00012 -0.00121 0.00423
Rb2 0.00031 0.00075 0.00093
Rb3 0.00082 -0.00051 0.00534
Rb4 0.00019 0.00081 -0.00211
Rb5 -0.00019 -0.00029 -0.00042
Rb6 -0.00058 0.00035 -0.00648
Rb7 0.00013 -0.00014 -0.00660
Rb8 -0.00049 -0.00019 0.00058
Yb1 0.00012 -0.00007 -0.00254
Yb2 0.00005 -0.00007 0.00189
Yb3 -0.00014 0.00001 -0.00517
Yb4 0.00001 -0.00003 0.00524
Yb5 0.00010 -0.00009 -0.00070
Yb6 -0.00015 -0.00033 0.00140
Yb7 -0.00007 -0.00005 -0.00267
Yb8 0.00011 0.00033 -0.01228
Au1 0.00001 -0.00025 0.00000
Au2 -0.00025 0.00010 0.00017
Au3 -0.00010 0.00024 0.00008
Au4 0.00004 -0.00015 -0.00030
Au5 -0.00005 0.00061 -0.00147
Au6 0.00004 0.00025 -0.00142
Au7 0.00031 0.00005 0.00061
Au8 -0.00014 0.00046 0.00007
Au9 -0.00028 -0.00015 -0.00178
Au10 -0.00019 -0.00027 -0.00160
Au11 -0.00035 0.00019 0.00012
Au12 -0.00031 0.00008 0.00031
Au13 0.00011 -0.00004 -0.00014
Au14 0.00004 0.00024 0.00001
Au15 0.00012 0.00003 0.00242
Au16 0.00036 -0.00029 0.00221
Au17 0.00008 -0.00002 -0.00063
Au18 0.00021 -0.00032 -0.00020
Au19 0.00010 -0.00030 -0.00944
Au20 -0.00034 -0.00020 -0.00105
Au21 -0.00002 0.00035 0.00242
Au22 0.00028 0.00025 0.00000
Au23 -0.00026 0.00000 0.02059
Au24 0.00025 -0.00015 0.00835

Au24 moved by 0.01500 0.00000 0.00002
Rb1 0.00012 -0.00121 0.00420
Rb2 0.00031 0.00075 0.00092
Rb3 0.00082 -0.00051 0.00534
Rb4 0.00019 0.00081 -0.00211
Rb5 -0.00019 -0.00029 -0.00042
Rb6 -0.00058 0.00035 -0.00647
Rb7 0.00364 -0.00015 0.00002
Rb8 -0.00050 -0.00019 0.00040
Yb1 0.00012 -0.00007 -0.00276
Yb2 0.00005 -0.00007 0.00191
Yb3 -0.00014 0.00001 -0.00518
Yb4 0.00001 -0.00003 0.00524
Yb5 0.00010 -0.00009 -0.00070
Yb6 -0.00015 -0.00033 0.00139
Yb7 0.00010 -0.00005 -0.00230
Yb8 0.02259 0.00060 0.00259
Au1 0.00002 -0.00025 0.00018
Au2 -0.00027 0.00010 0.00025
Au3 -0.00003 0.00024 -0.00007
Au4 0.00004 -0.00015 0.00000
Au5 -0.00007 0.00061 -0.00140
Au6 0.00006 0.00025 -0.00134
Au7 0.00031 0.00005 0.00062
Au8 -0.00014 0.00046 0.00008
Au9 -0.00028 -0.00015 -0.00178
Au10 -0.00019 -0.00027 -0.00160
Au11 -0.00035 0.00019 0.00012
Au12 -0.00031 0.00008 0.00031
Au13 0.00012 -0.00004 -0.00014
Au14 0.00003 0.00024 0.00001
Au15 0.00011 0.00003 0.00241
Au16 0.00037 -0.00029 0.00220
Au17 0.00007 -0.00002 -0.00058
Au18 0.00022 -0.00032 -0.00018
Au19 -0.00082 -0.00036 -0.00023
Au20 0.00161 -0.00021 -0.00018
Au21 -0.00004 0.00036 0.00104
Au22 0.00007 0.00024 0.00130
Au23 0.08104 -0.00242 -0.00140
Au24 -0.10808 0.00209 -0.00174

Au24 moved by -0.01500 0.00000 -0.00002
Rb1 0.00012 -0.00121 0.00421
Rb2 0.00031 0.00075 0.00092
Rb3 0.00082 -0.00051 0.00534
Rb4 0.00019 0.00081 -0.00213
Rb5 -0.00019 -0.00029 -0.00043
Rb6 -0.00058 0.00035 -0.00647
Rb7 -0.00341 -0.00014 0.00001
Rb8 -0.00049 -0.00019 0.00040
Yb1 0.00012 -0.00007 -0.00275
Yb2 0.00005 -0.00007 0.00191
Yb3 -0.00014 0.00001 -0.00517
Yb4 0.00001 -0.00003 0.00524
Yb5 0.00010 -0.00009 -0.00071
Yb6 -0.00015 -0.00033 0.00138
Yb7 -0.00025 -0.00005 -0.00230
Yb8 -0.02246 0.00061 0.00255
Au1 -0.00001 -0.00025 0.00017
Au2 -0.00024 0.00010 0.00024
Au3 -0.00017 0.00024 -0.00007
Au4 0.00005 -0.00015 -0.00001
Au5 -0.00004 0.00061 -0.00142
Au6 0.00003 0.00025 -0.00136
Au7 0.00031 0.00005 0.00062
Au8 -0.00013 0.00046 0.00008
Au9 -0.00027 -0.00015 -0.00177
Au10 -0.00019 -0.00027 -0.00159
Au11 -0.00036 0.00019 0.00012
Au12 -0.00031 0.00008 0.00031
Au13 0.00011 -0.00004 -0.00012
Au14 0.00005 0.00024 0.00002
Au15 0.00012 0.00003 0.00242
Au16 0.00036 -0.00029 0.00221
Au17 0.00009 -0.00002 -0.00058
Au18 0.00020 -0.00032 -0.00018
Au19 0.00100 -0.00036 -0.00023
Au20 -0.00229 -0.00021 -0.00018
Au21 0.00000 0.00036 0.00104
Au22 0.00049 0.00024 0.00130
Au23 -0.08125 -0.00241 -0.00159
Au24 0.10839 0.00207 -0.00151

Au24 moved by -0.00750 0.01299 0.00009
Rb1 0.00012 -0.00121 0.00422
Rb2 0.00031 0.00075 0.00094
Rb3 0.00082 -0.00051 0.00533
Rb4 0.00019 0.00081 -0.00211
Rb5 -0.00019 -0.00029 -0.00041
Rb6 -0.00058 0.00035 -0.00648
Rb7 -0.00168 0.00284 0.00004
Rb8 -0.00049 -0.00019 0.00038
Yb1 0.00012 -0.00006 -0.00275
Yb2 0.00005 -0.00007 0.00191
Yb3 -0.00014 0.00001 -0.00517
Yb4 0.00001 -0.00003 0.00524
Yb5 0.00010 -0.00009 -0.00071
Yb6 -0.00015 -0.00033 0.00138
Yb7 -0.00016 0.00010 -0.00230
Yb8 -0.01152 0.01954 0.00270
Au1 0.00000 -0.00024 0.00016
Au2 -0.00025 0.00008 0.00023
Au3 -0.00013 0.00030 -0.00007
Au4 0.00004 -0.00015 0.00000
Au5 -0.00005 0.00060 -0.00141
Au6 0.00004 0.00026 -0.00136
Au7 0.00031 0.00005 0.00062
Au8 -0.00013 0.00046 0.00008
Au9 -0.00028 -0.00015 -0.00178
Au10 -0.00019 -0.00026 -0.00160
Au11 -0.00035 0.00019 0.00013
Au12 -0.00031 0.00008 0.00031
Au13 0.00011 -0.00004 -0.00011
Au14 0.00004 0.00023 0.00004
Au15 0.00012 0.00003 0.00242
Au16 0.00036 -0.00029 0.00221
Au17 0.00008 -0.00003 -0.00057
Au18 0.00020 -0.00031 -0.00017
Au19 0.00054 -0.00116 -0.00023
Au20 -0.00131 0.00148 -0.00016
Au21 -0.00001 0.00035 0.00105
Au22 0.00038 0.00005 0.00132
Au23 -0.03845 0.07169 -0.00097
Au24 0.05242 -0.09485 -0.00232

Au24 moved by 0.00750 -0.01299 -0.00009
Rb1 0.00012 -0.00121 0.00422
Rb2 0.00031 0.00075 0.00093
Rb3 0.00082 -0.00051 0.00536
Rb4 0.00019 0.00081 -0.00213
Rb5 -0.00019 -0.00029 -0.00042
Rb6 -0.00058 0.00035 -0.00647
Rb7 0.00184 -0.00326 -0.00003
Rb8 -0.00050 -0.00018 0.00040
Yb1 0.00012 -0.00007 -0.00275
Yb2 0.00005 -0.00007 0.00191
Yb3 -0.00014 0.00001 -0.00518
Yb4 0.00001 -0.00003 0.00524
Yb5 0.00010 -0.00009 -0.00071
Yb6 -0.00015 -0.00033 0.00138
Yb7 0.00002 -0.00020 -0.00230
Yb8 0.01100 -0.01947 0.00242
Au1 0.00001 -0.00027 0.00017
Au2 -0.00026 0.00011 0.00024
Au3 -0.00006 0.00018 -0.00006
Au4 0.00004 -0.00015 0.00001
Au5 -0.00006 0.00062 -0.00142
Au6 0.00005 0.00023 -0.00136
Au7 0.00031 0.00005 0.00063
Au8 -0.00014 0.00046 0.00009
Au9 -0.00028 -0.00015 -0.00176
Au10 -0.00019 -0.00027 -0.00158
Au11 -0.00035 0.00019 0.00011
Au12 -0.00031 0.00008 0.00030
Au13 0.00011 -0.00005 -0.00013
Au14 0.00004 0.00025 0.00002
Au15 0.00012 0.00004 0.00241
Au16 0.00037 -0.00029 0.00220
Au17 0.00007 -0.00001 -0.00058
Au18 0.00021 -0.00033 -0.00018
Au19 -0.00037 0.00041 -0.00022
Au20 0.00064 -0.00189 -0.00019
Au21 -0.00003 0.00038 0.00104
Au22 0.00018 0.00042 0.00131
Au23 0.04265 -0.06887 -0.00195
Au24 -0.05578 0.09264 -0.00098

Au24 moved by -0.00004 -0.00011 0.01500
Rb1 0.00012 -0.00121 0.00420
Rb2 0.00031 0.00075 0.00092
Rb3 0.00082 -0.00051 0.00534
Rb4 0.00019 0.00081 -0.00212
Rb5 -0.00019 -0.00029 -0.00042
Rb6 -0.00058 0.00035 -0.00646
Rb7 0.00011 -0.00024 0.00666
Rb8 -0.00049 -0.00018 0.00017
Yb1 0.00012 -0.00007 -0.00297
Yb2 0.00005 -0.00007 0.00194
Yb3 -0.00014 0.00001 -0.00518
Yb4 0.00001 -0.00003 0.00524
Yb5 0.00010 -0.00009 -0.00072
Yb6 -0.00015 -0.00033 0.00136
Yb7 -0.00007 -0.00005 -0.00191
Yb8 0.00002 0.00013 0.01660
Au1 0.00001 -0.00025 0.00022
Au2 -0.00025 0.00010 0.00038
Au3 -0.00010 0.00024 0.00020
Au4 0.00004 -0.00015 -0.00018
Au5 -0.00005 0.00061 -0.00134
Au6 0.00004 0.00025 -0.00130
Au7 0.00031 0.00005 0.00062
Au8 -0.00014 0.00046 0.00007
Au9 -0.00028 -0.00015 -0.00177
Au10 -0.00019 -0.00027 -0.00160
Au11 -0.00035 0.00019 0.00012
Au12 -0.00031 0.00008 0.00030
Au13 0.00011 -0.00004 -0.00010
Au14 0.00004 0.00024 0.00005
Au15 0.00012 0.00003 0.00240
Au16 0.00036 -0.00029 0.00220
Au17 0.00008 -0.00002 -0.00052
Au18 0.00021 -0.00032 -0.00009
Au19 0.00009 -0.00038 0.00114
Au20 -0.00035 -0.00028 0.00910
Au21 -0.00002 0.00035 0.00236
Au22 0.00028 0.00025 -0.00006
Au23 -0.00019 0.00024 -0.01124
Au24 0.00032 0.00008 -0.02364

Au24 moved by 0.00004 0.00011 -0.01500
Rb1 0.00012 -0.00121 0.00423
Rb2 0.00031 0.00075 0.00093
Rb3 0.00082 -0.00051 0.00536
Rb4 0.00019 0.00081 -0.00210
Rb5 -0.00019 -0.00029 -0.00041
Rb6 -0.00058 0.00035 -0.00647
Rb7 0.00013 -0.00014 -0.00663
Rb8 -0.00049 -0.00019 0.00057
Yb1 0.00012 -0.00007 -0.00254
Yb2 0.00005 -0.00007 0.00189
Yb3 -0.00014 0.00001 -0.00517
Yb4 0.00001 -0.00003 0.00524
Yb5 0.00010 -0.00009 -0.00070
Yb6 -0.00015 -0.00033 0.00140
Yb7 -0.00007 -0.00005 -0.00266
Yb8 0.00011 0.00033 -0.01228
Au1 0.00001 -0.00025 0.00010
Au2 -0.00025 0.00010 0.00008
Au3 -0.00010 0.00025 -0.00036
Au4 0.00004 -0.00015 0.00016
Au5 -0.00005 0.00061 -0.00147
Au6 0.00004 0.00025 -0.00141
Au7 0.00031 0.00005 0.00060
Au8 -0.00014 0.00046 0.00006
Au9 -0.00028 -0.00015 -0.00178
Au10 -0.00019 -0.00027 -0.00160
Au11 -0.00035 0.00019 0.00011
Au12 -0.00031 0.00008 0.00030
Au13 0.00011 -0.00004 -0.00014
Au14 0.00004 0.00024 0.00002
Au15 0.00012 0.00003 0.00241
Au16 0.00036 -0.00029 0.00220
Au17 0.00008 -0.00002 -0.00059
Au18 0.00021 -0.00032 -0.00022
Au19 0.00009 -0.00036 -0.00101
Au20 -0.00033 -0.00014 -0.00940
Au21 -0.00002 0.00037 -0.00026
Au22 0.00028 0.00023 0.00268
Au23 -0.00002 0.00003 0.00825
Au24 0.00000 -0.00018 0.02065
```

### The stretched cell

Its vectors, as rows in Å, are:

```
 4.7143  -0.0006   0.0058
-2.3564   4.0829   0.0298
-0.1391  -0.4454  63.4019
```

It returned this stress in GPa, positive in tension:

```
 0.1431   0.0002  -0.0006
 0.0002   0.1429  -0.0010
-0.0006  -0.0010   0.1380
```

So its pressure is -0.1448 GPa from the relaxed cell's 0.0035, at a volume +1.20% from it. The largest force left on an atom is 6.8 meV/Å. Its displaced cells returned these forces in eV/Å, with the shifts in Å:

```
at rest
Rb1 0.00028 -0.00138 0.00081
Rb2 0.00019 0.00061 -0.00087
Rb3 0.00085 -0.00042 0.00127
Rb4 0.00071 0.00111 0.00113
Rb5 -0.00018 -0.00056 0.00102
Rb6 -0.00054 0.00056 -0.00162
Rb7 0.00031 -0.00008 -0.00026
Rb8 -0.00060 -0.00002 -0.00013
Yb1 -0.00011 -0.00003 0.00427
Yb2 -0.00004 0.00017 -0.00435
Yb3 -0.00012 0.00022 0.00529
Yb4 -0.00012 -0.00006 -0.00677
Yb5 0.00011 -0.00007 0.00532
Yb6 0.00015 0.00030 -0.00481
Yb7 0.00018 -0.00011 -0.00129
Yb8 -0.00009 -0.00004 0.00146
Au1 0.00036 -0.00004 0.00002
Au2 -0.00009 0.00008 -0.00024
Au3 -0.00019 0.00000 -0.00004
Au4 0.00010 0.00009 -0.00031
Au5 -0.00034 0.00030 -0.00101
Au6 0.00007 0.00033 -0.00075
Au7 -0.00005 -0.00022 0.00066
Au8 -0.00034 -0.00011 0.00033
Au9 -0.00058 -0.00007 0.00064
Au10 -0.00018 -0.00028 0.00119
Au11 -0.00063 0.00034 -0.00219
Au12 -0.00019 0.00008 -0.00233
Au13 0.00032 -0.00024 0.00001
Au14 -0.00030 -0.00007 -0.00010
Au15 0.00011 -0.00020 0.00079
Au16 0.00034 -0.00021 0.00059
Au17 0.00009 -0.00016 0.00055
Au18 0.00040 -0.00017 0.00064
Au19 0.00026 0.00014 -0.00005
Au20 0.00002 0.00040 0.00016
Au21 -0.00008 0.00007 -0.00084
Au22 0.00005 -0.00009 -0.00137
Au23 -0.00014 -0.00003 0.00168
Au24 0.00001 -0.00014 0.00152

Rb1 moved by 0.01500 0.00000 0.00002
Rb1 -0.00978 -0.00137 0.00061
Rb2 0.00035 0.00061 -0.00087
Rb3 0.00085 -0.00042 0.00127
Rb4 0.00071 0.00111 0.00111
Rb5 -0.00018 -0.00056 0.00101
Rb6 -0.00054 0.00056 -0.00163
Rb7 0.00031 -0.00008 -0.00024
Rb8 -0.00060 -0.00002 -0.00012
Yb1 0.00000 -0.00003 0.00427
Yb2 -0.00077 0.00017 -0.00436
Yb3 -0.00012 0.00022 0.00529
Yb4 -0.00012 -0.00006 -0.00677
Yb5 0.00011 -0.00007 0.00532
Yb6 0.00015 0.00030 -0.00481
Yb7 0.00018 -0.00011 -0.00129
Yb8 -0.00009 -0.00004 0.00146
Au1 0.00032 -0.00004 0.00002
Au2 -0.00013 0.00008 -0.00024
Au3 -0.00019 0.00000 -0.00007
Au4 0.00010 0.00009 -0.00034
Au5 0.00498 0.00037 -0.00091
Au6 0.00533 0.00026 -0.00065
Au7 -0.00005 -0.00022 0.00066
Au8 -0.00034 -0.00011 0.00033
Au9 -0.00058 -0.00007 0.00065
Au10 -0.00018 -0.00029 0.00120
Au11 -0.00063 0.00034 -0.00219
Au12 -0.00019 0.00008 -0.00233
Au13 0.00032 -0.00024 0.00003
Au14 -0.00030 -0.00007 -0.00008
Au15 0.00011 -0.00020 0.00079
Au16 0.00034 -0.00021 0.00060
Au17 0.00009 -0.00016 0.00055
Au18 0.00040 -0.00017 0.00064
Au19 0.00026 0.00014 -0.00006
Au20 0.00002 0.00040 0.00015
Au21 -0.00008 0.00007 -0.00086
Au22 0.00005 -0.00009 -0.00139
Au23 -0.00014 -0.00003 0.00167
Au24 0.00001 -0.00014 0.00151

Rb1 moved by -0.01500 0.00000 -0.00002
Rb1 0.01034 -0.00139 0.00067
Rb2 0.00003 0.00062 -0.00088
Rb3 0.00085 -0.00042 0.00128
Rb4 0.00071 0.00111 0.00112
Rb5 -0.00018 -0.00056 0.00102
Rb6 -0.00054 0.00056 -0.00162
Rb7 0.00030 -0.00008 -0.00027
Rb8 -0.00060 -0.00002 -0.00011
Yb1 -0.00023 -0.00003 0.00427
Yb2 0.00069 0.00017 -0.00436
Yb3 -0.00012 0.00022 0.00529
Yb4 -0.00012 -0.00006 -0.00677
Yb5 0.00011 -0.00007 0.00532
Yb6 0.00015 0.00030 -0.00481
Yb7 0.00018 -0.00011 -0.00129
Yb8 -0.00009 -0.00004 0.00145
Au1 0.00039 -0.00004 0.00004
Au2 -0.00005 0.00008 -0.00023
Au3 -0.00019 0.00000 -0.00004
Au4 0.00009 0.00009 -0.00031
Au5 -0.00565 0.00037 -0.00093
Au6 -0.00520 0.00027 -0.00068
Au7 -0.00005 -0.00022 0.00065
Au8 -0.00034 -0.00011 0.00032
Au9 -0.00058 -0.00007 0.00064
Au10 -0.00018 -0.00029 0.00120
Au11 -0.00063 0.00034 -0.00220
Au12 -0.00019 0.00008 -0.00234
Au13 0.00032 -0.00024 0.00002
Au14 -0.00030 -0.00007 -0.00008
Au15 0.00011 -0.00020 0.00079
Au16 0.00034 -0.00021 0.00059
Au17 0.00009 -0.00016 0.00055
Au18 0.00040 -0.00017 0.00063
Au19 0.00026 0.00014 -0.00005
Au20 0.00002 0.00040 0.00016
Au21 -0.00008 0.00007 -0.00085
Au22 0.00005 -0.00009 -0.00138
Au23 -0.00014 -0.00003 0.00168
Au24 0.00001 -0.00014 0.00153

Rb1 moved by -0.00750 0.01299 0.00009
Rb1 0.00532 -0.01008 0.00055
Rb2 0.00010 0.00074 -0.00088
Rb3 0.00085 -0.00042 0.00126
Rb4 0.00071 0.00111 0.00113
Rb5 -0.00018 -0.00056 0.00102
Rb6 -0.00054 0.00056 -0.00163
Rb7 0.00031 -0.00008 -0.00025
Rb8 -0.00060 -0.00002 -0.00012
Yb1 -0.00017 0.00008 0.00427
Yb2 0.00032 -0.00046 -0.00436
Yb3 -0.00012 0.00022 0.00529
Yb4 -0.00012 -0.00006 -0.00677
Yb5 0.00011 -0.00007 0.00532
Yb6 0.00015 0.00030 -0.00481
Yb7 0.00018 -0.00011 -0.00129
Yb8 -0.00009 -0.00004 0.00145
Au1 0.00037 -0.00007 0.00002
Au2 -0.00006 0.00005 -0.00024
Au3 -0.00019 0.00001 -0.00005
Au4 0.00009 0.00010 -0.00033
Au5 -0.00305 0.00484 -0.00087
Au6 -0.00251 0.00495 -0.00061
Au7 -0.00005 -0.00022 0.00065
Au8 -0.00034 -0.00011 0.00032
Au9 -0.00058 -0.00007 0.00063
Au10 -0.00018 -0.00029 0.00119
Au11 -0.00063 0.00034 -0.00218
Au12 -0.00019 0.00008 -0.00233
Au13 0.00032 -0.00024 0.00003
Au14 -0.00030 -0.00007 -0.00008
Au15 0.00011 -0.00020 0.00080
Au16 0.00034 -0.00021 0.00060
Au17 0.00009 -0.00016 0.00055
Au18 0.00040 -0.00017 0.00063
Au19 0.00026 0.00014 -0.00005
Au20 0.00002 0.00040 0.00016
Au21 -0.00008 0.00007 -0.00085
Au22 0.00005 -0.00009 -0.00138
Au23 -0.00014 -0.00003 0.00167
Au24 0.00001 -0.00014 0.00152

Rb1 moved by 0.00750 -0.01299 -0.00009
Rb1 -0.00476 0.00732 0.00072
Rb2 0.00027 0.00049 -0.00084
Rb3 0.00085 -0.00042 0.00124
Rb4 0.00071 0.00111 0.00114
Rb5 -0.00018 -0.00056 0.00103
Rb6 -0.00054 0.00056 -0.00165
Rb7 0.00031 -0.00008 -0.00026
Rb8 -0.00060 -0.00002 -0.00012
Yb1 -0.00005 -0.00013 0.00427
Yb2 -0.00040 0.00080 -0.00435
Yb3 -0.00012 0.00022 0.00529
Yb4 -0.00012 -0.00006 -0.00677
Yb5 0.00011 -0.00007 0.00532
Yb6 0.00015 0.00030 -0.00481
Yb7 0.00018 -0.00011 -0.00129
Yb8 -0.00009 -0.00004 0.00145
Au1 0.00034 -0.00001 0.00002
Au2 -0.00010 0.00012 -0.00024
Au3 -0.00019 0.00000 -0.00004
Au4 0.00010 0.00009 -0.00031
Au5 0.00226 -0.00432 -0.00098
Au6 0.00276 -0.00421 -0.00072
Au7 -0.00005 -0.00022 0.00066
Au8 -0.00034 -0.00011 0.00033
Au9 -0.00058 -0.00007 0.00064
Au10 -0.00018 -0.00028 0.00120
Au11 -0.00063 0.00034 -0.00218
Au12 -0.00019 0.00008 -0.00232
Au13 0.00032 -0.00024 0.00002
Au14 -0.00030 -0.00007 -0.00009
Au15 0.00011 -0.00020 0.00081
Au16 0.00034 -0.00021 0.00061
Au17 0.00009 -0.00016 0.00053
Au18 0.00040 -0.00017 0.00062
Au19 0.00026 0.00014 -0.00005
Au20 0.00002 0.00040 0.00016
Au21 -0.00008 0.00007 -0.00084
Au22 0.00005 -0.00009 -0.00137
Au23 -0.00014 -0.00003 0.00167
Au24 0.00001 -0.00014 0.00152

Rb1 moved by -0.00003 -0.00011 0.01500
Rb1 0.00031 -0.00117 -0.02939
Rb2 0.00019 0.00059 0.00067
Rb3 0.00085 -0.00042 0.00127
Rb4 0.00071 0.00111 0.00116
Rb5 -0.00018 -0.00056 0.00106
Rb6 -0.00054 0.00056 -0.00163
Rb7 0.00031 -0.00008 -0.00015
Rb8 -0.00060 -0.00002 -0.00014
Yb1 -0.00011 -0.00002 0.00401
Yb2 -0.00005 0.00008 0.00590
Yb3 -0.00012 0.00022 0.00529
Yb4 -0.00012 -0.00006 -0.00676
Yb5 0.00011 -0.00007 0.00531
Yb6 0.00015 0.00030 -0.00480
Yb7 0.00018 -0.00011 -0.00128
Yb8 -0.00009 -0.00004 0.00146
Au1 0.00036 -0.00004 0.00008
Au2 -0.00009 0.00008 -0.00019
Au3 -0.00019 0.00000 -0.00015
Au4 0.00010 0.00009 -0.00043
Au5 -0.00035 0.00025 0.00831
Au6 0.00006 0.00028 0.00851
Au7 -0.00005 -0.00022 0.00068
Au8 -0.00034 -0.00011 0.00035
Au9 -0.00058 -0.00007 0.00064
Au10 -0.00018 -0.00029 0.00119
Au11 -0.00063 0.00034 -0.00218
Au12 -0.00019 0.00008 -0.00232
Au13 0.00032 -0.00024 0.00001
Au14 -0.00030 -0.00007 -0.00010
Au15 0.00011 -0.00020 0.00077
Au16 0.00034 -0.00021 0.00058
Au17 0.00009 -0.00016 0.00056
Au18 0.00040 -0.00017 0.00065
Au19 0.00026 0.00014 -0.00006
Au20 0.00002 0.00040 0.00016
Au21 -0.00008 0.00007 -0.00084
Au22 0.00005 -0.00009 -0.00137
Au23 -0.00014 -0.00003 0.00167
Au24 0.00001 -0.00014 0.00151

Rb1 moved by 0.00003 0.00011 -0.01500
Rb1 0.00025 -0.00159 0.03029
Rb2 0.00018 0.00064 -0.00246
Rb3 0.00085 -0.00042 0.00124
Rb4 0.00071 0.00111 0.00112
Rb5 -0.00018 -0.00056 0.00100
Rb6 -0.00054 0.00056 -0.00162
Rb7 0.00031 -0.00008 -0.00039
Rb8 -0.00060 -0.00002 -0.00013
Yb1 -0.00011 -0.00003 0.00452
Yb2 -0.00003 0.00025 -0.01435
Yb3 -0.00012 0.00022 0.00530
Yb4 -0.00012 -0.00006 -0.00678
Yb5 0.00011 -0.00007 0.00532
Yb6 0.00015 0.00030 -0.00481
Yb7 0.00018 -0.00011 -0.00129
Yb8 -0.00009 -0.00004 0.00145
Au1 0.00036 -0.00004 -0.00001
Au2 -0.00009 0.00008 -0.00027
Au3 -0.00019 0.00000 0.00009
Au4 0.00010 0.00009 -0.00019
Au5 -0.00032 0.00035 -0.01007
Au6 0.00008 0.00038 -0.00975
Au7 -0.00005 -0.00022 0.00062
Au8 -0.00034 -0.00011 0.00029
Au9 -0.00058 -0.00007 0.00062
Au10 -0.00018 -0.00028 0.00118
Au11 -0.00063 0.00034 -0.00219
Au12 -0.00019 0.00008 -0.00233
Au13 0.00032 -0.00024 0.00001
Au14 -0.00030 -0.00007 -0.00010
Au15 0.00011 -0.00020 0.00079
Au16 0.00034 -0.00021 0.00060
Au17 0.00009 -0.00016 0.00054
Au18 0.00040 -0.00017 0.00063
Au19 0.00026 0.00014 -0.00004
Au20 0.00002 0.00040 0.00017
Au21 -0.00008 0.00007 -0.00083
Au22 0.00005 -0.00009 -0.00136
Au23 -0.00014 -0.00003 0.00170
Au24 0.00001 -0.00014 0.00154

Rb2 moved by 0.01500 0.00000 0.00002
Rb1 0.00044 -0.00139 0.00081
Rb2 -0.00023 0.00061 -0.00089
Rb3 0.00085 -0.00042 0.00125
Rb4 0.00071 0.00111 0.00114
Rb5 0.00009 -0.00055 0.00103
Rb6 -0.00054 0.00056 -0.00163
Rb7 0.00031 -0.00008 -0.00024
Rb8 -0.00060 -0.00002 -0.00014
Yb1 -0.00011 -0.00003 0.00427
Yb2 -0.00004 0.00017 -0.00435
Yb3 -0.00012 0.00022 0.00529
Yb4 -0.00012 -0.00006 -0.00677
Yb5 0.00011 -0.00007 0.00532
Yb6 0.00015 0.00030 -0.00481
Yb7 0.00018 -0.00011 -0.00129
Yb8 -0.00009 -0.00004 0.00145
Au1 0.00036 -0.00004 0.00001
Au2 -0.00009 0.00008 -0.00025
Au3 -0.00019 0.00000 -0.00005
Au4 0.00010 0.00009 -0.00032
Au5 -0.00033 0.00030 -0.00101
Au6 0.00006 0.00033 -0.00076
Au7 -0.00005 -0.00022 0.00065
Au8 -0.00034 -0.00011 0.00032
Au9 -0.00058 -0.00007 0.00063
Au10 -0.00018 -0.00028 0.00119
Au11 -0.00063 0.00034 -0.00219
Au12 -0.00018 0.00008 -0.00233
Au13 0.00032 -0.00024 0.00002
Au14 -0.00030 -0.00007 -0.00009
Au15 0.00011 -0.00020 0.00080
Au16 0.00034 -0.00021 0.00061
Au17 0.00009 -0.00016 0.00056
Au18 0.00040 -0.00017 0.00064
Au19 0.00026 0.00014 -0.00005
Au20 0.00002 0.00040 0.00016
Au21 -0.00008 0.00007 -0.00083
Au22 0.00005 -0.00009 -0.00136
Au23 -0.00014 -0.00003 0.00166
Au24 0.00001 -0.00014 0.00151

Rb2 moved by -0.01500 0.00000 -0.00002
Rb1 0.00012 -0.00138 0.00081
Rb2 0.00061 0.00062 -0.00085
Rb3 0.00085 -0.00042 0.00128
Rb4 0.00071 0.00111 0.00111
Rb5 -0.00045 -0.00057 0.00100
Rb6 -0.00054 0.00056 -0.00162
Rb7 0.00031 -0.00008 -0.00027
Rb8 -0.00060 -0.00002 -0.00012
Yb1 -0.00011 -0.00003 0.00427
Yb2 -0.00004 0.00017 -0.00435
Yb3 -0.00012 0.00022 0.00529
Yb4 -0.00012 -0.00006 -0.00677
Yb5 0.00011 -0.00007 0.00532
Yb6 0.00015 0.00030 -0.00481
Yb7 0.00018 -0.00011 -0.00129
Yb8 -0.00009 -0.00004 0.00146
Au1 0.00036 -0.00004 0.00002
Au2 -0.00008 0.00008 -0.00024
Au3 -0.00019 0.00000 -0.00004
Au4 0.00010 0.00009 -0.00031
Au5 -0.00034 0.00030 -0.00102
Au6 0.00008 0.00033 -0.00076
Au7 -0.00005 -0.00022 0.00066
Au8 -0.00034 -0.00011 0.00033
Au9 -0.00058 -0.00007 0.00064
Au10 -0.00018 -0.00029 0.00120
Au11 -0.00063 0.00034 -0.00220
Au12 -0.00019 0.00008 -0.00234
Au13 0.00032 -0.00024 0.00001
Au14 -0.00030 -0.00007 -0.00010
Au15 0.00011 -0.00020 0.00079
Au16 0.00034 -0.00021 0.00060
Au17 0.00009 -0.00016 0.00054
Au18 0.00040 -0.00017 0.00063
Au19 0.00026 0.00014 -0.00005
Au20 0.00002 0.00040 0.00016
Au21 -0.00008 0.00007 -0.00084
Au22 0.00005 -0.00009 -0.00137
Au23 -0.00014 -0.00003 0.00168
Au24 0.00001 -0.00014 0.00153

Rb2 moved by -0.00750 0.01299 0.00009
Rb1 0.00019 -0.00126 0.00080
Rb2 0.00039 0.00027 -0.00085
Rb3 0.00085 -0.00042 0.00126
Rb4 0.00071 0.00111 0.00114
Rb5 -0.00030 -0.00034 0.00102
Rb6 -0.00054 0.00056 -0.00163
Rb7 0.00031 -0.00008 -0.00023
Rb8 -0.00060 -0.00002 -0.00014
Yb1 -0.00011 -0.00003 0.00427
Yb2 -0.00004 0.00017 -0.00435
Yb3 -0.00012 0.00022 0.00529
Yb4 -0.00012 -0.00006 -0.00677
Yb5 0.00011 -0.00007 0.00532
Yb6 0.00015 0.00030 -0.00481
Yb7 0.00018 -0.00011 -0.00129
Yb8 -0.00009 -0.00004 0.00145
Au1 0.00036 -0.00004 0.00003
Au2 -0.00009 0.00008 -0.00024
Au3 -0.00019 0.00000 -0.00006
Au4 0.00010 0.00009 -0.00033
Au5 -0.00034 0.00030 -0.00101
Au6 0.00007 0.00032 -0.00075
Au7 -0.00005 -0.00022 0.00065
Au8 -0.00034 -0.00011 0.00032
Au9 -0.00058 -0.00007 0.00063
Au10 -0.00018 -0.00028 0.00119
Au11 -0.00063 0.00034 -0.00219
Au12 -0.00019 0.00008 -0.00233
Au13 0.00032 -0.00024 0.00004
Au14 -0.00030 -0.00007 -0.00007
Au15 0.00011 -0.00020 0.00080
Au16 0.00034 -0.00021 0.00060
Au17 0.00009 -0.00016 0.00056
Au18 0.00040 -0.00017 0.00065
Au19 0.00026 0.00014 -0.00005
Au20 0.00002 0.00040 0.00016
Au21 -0.00008 0.00007 -0.00083
Au22 0.00005 -0.00009 -0.00136
Au23 -0.00014 -0.00003 0.00166
Au24 0.00001 -0.00014 0.00150

Rb2 moved by 0.00750 -0.01299 -0.00009
Rb1 0.00037 -0.00150 0.00082
Rb2 -0.00002 0.00095 -0.00088
Rb3 0.00085 -0.00042 0.00127
Rb4 0.00071 0.00111 0.00114
Rb5 -0.00005 -0.00078 0.00102
Rb6 -0.00054 0.00056 -0.00162
Rb7 0.00031 -0.00008 -0.00027
Rb8 -0.00060 -0.00002 -0.00012
Yb1 -0.00011 -0.00003 0.00427
Yb2 -0.00004 0.00016 -0.00435
Yb3 -0.00012 0.00022 0.00529
Yb4 -0.00012 -0.00006 -0.00677
Yb5 0.00011 -0.00007 0.00532
Yb6 0.00015 0.00030 -0.00481
Yb7 0.00018 -0.00011 -0.00129
Yb8 -0.00009 -0.00004 0.00145
Au1 0.00036 -0.00004 0.00004
Au2 -0.00009 0.00008 -0.00023
Au3 -0.00019 0.00000 -0.00004
Au4 0.00010 0.00009 -0.00031
Au5 -0.00034 0.00030 -0.00101
Au6 0.00006 0.00034 -0.00075
Au7 -0.00005 -0.00022 0.00064
Au8 -0.00034 -0.00011 0.00031
Au9 -0.00058 -0.00007 0.00063
Au10 -0.00018 -0.00029 0.00119
Au11 -0.00063 0.00034 -0.00220
Au12 -0.00018 0.00008 -0.00234
Au13 0.00032 -0.00024 0.00001
Au14 -0.00030 -0.00007 -0.00010
Au15 0.00011 -0.00020 0.00079
Au16 0.00034 -0.00021 0.00060
Au17 0.00009 -0.00016 0.00055
Au18 0.00040 -0.00017 0.00063
Au19 0.00026 0.00014 -0.00005
Au20 0.00002 0.00040 0.00016
Au21 -0.00008 0.00007 -0.00085
Au22 0.00005 -0.00009 -0.00138
Au23 -0.00014 -0.00003 0.00169
Au24 0.00001 -0.00014 0.00153

Rb2 moved by -0.00003 -0.00011 0.01500
Rb1 0.00028 -0.00140 0.00242
Rb2 0.00018 0.00066 -0.00565
Rb3 0.00085 -0.00042 0.00124
Rb4 0.00071 0.00111 0.00118
Rb5 -0.00017 -0.00058 0.00395
Rb6 -0.00054 0.00056 -0.00164
Rb7 0.00031 -0.00008 -0.00025
Rb8 -0.00060 -0.00002 -0.00013
Yb1 -0.00011 -0.00003 0.00429
Yb2 -0.00004 0.00017 -0.00446
Yb3 -0.00012 0.00022 0.00532
Yb4 -0.00012 -0.00006 -0.00677
Yb5 0.00011 -0.00007 0.00532
Yb6 0.00015 0.00030 -0.00481
Yb7 0.00018 -0.00011 -0.00129
Yb8 -0.00009 -0.00004 0.00145
Au1 0.00036 -0.00004 0.00009
Au2 -0.00009 0.00008 -0.00018
Au3 -0.00019 0.00000 -0.00003
Au4 0.00010 0.00009 -0.00031
Au5 -0.00034 0.00030 -0.00091
Au6 0.00007 0.00033 -0.00060
Au7 -0.00005 -0.00022 0.00064
Au8 -0.00034 -0.00011 0.00031
Au9 -0.00058 -0.00007 0.00060
Au10 -0.00018 -0.00028 0.00116
Au11 -0.00063 0.00034 -0.00217
Au12 -0.00019 0.00008 -0.00232
Au13 0.00032 -0.00024 0.00003
Au14 -0.00030 -0.00007 -0.00008
Au15 0.00011 -0.00020 0.00080
Au16 0.00034 -0.00021 0.00061
Au17 0.00009 -0.00016 0.00055
Au18 0.00040 -0.00017 0.00063
Au19 0.00026 0.00014 -0.00005
Au20 0.00002 0.00040 0.00016
Au21 -0.00008 0.00007 -0.00084
Au22 0.00005 -0.00009 -0.00137
Au23 -0.00014 -0.00003 0.00167
Au24 0.00001 -0.00014 0.00152

Rb2 moved by 0.00003 0.00011 -0.01500
Rb1 0.00027 -0.00136 -0.00073
Rb2 0.00020 0.00057 0.00396
Rb3 0.00085 -0.00042 0.00127
Rb4 0.00071 0.00111 0.00110
Rb5 -0.00019 -0.00054 -0.00196
Rb6 -0.00054 0.00056 -0.00164
Rb7 0.00031 -0.00008 -0.00027
Rb8 -0.00060 -0.00002 -0.00011
Yb1 -0.00011 -0.00003 0.00426
Yb2 -0.00004 0.00017 -0.00423
Yb3 -0.00012 0.00022 0.00527
Yb4 -0.00012 -0.00006 -0.00677
Yb5 0.00011 -0.00007 0.00532
Yb6 0.00015 0.00030 -0.00481
Yb7 0.00018 -0.00011 -0.00129
Yb8 -0.00009 -0.00004 0.00145
Au1 0.00036 -0.00004 -0.00004
Au2 -0.00009 0.00008 -0.00031
Au3 -0.00019 0.00000 -0.00004
Au4 0.00010 0.00009 -0.00031
Au5 -0.00034 0.00030 -0.00114
Au6 0.00007 0.00033 -0.00093
Au7 -0.00005 -0.00022 0.00067
Au8 -0.00034 -0.00011 0.00034
Au9 -0.00058 -0.00007 0.00066
Au10 -0.00018 -0.00029 0.00122
Au11 -0.00063 0.00034 -0.00219
Au12 -0.00019 0.00008 -0.00233
Au13 0.00032 -0.00024 0.00002
Au14 -0.00030 -0.00007 -0.00009
Au15 0.00011 -0.00020 0.00080
Au16 0.00034 -0.00021 0.00060
Au17 0.00009 -0.00016 0.00054
Au18 0.00040 -0.00017 0.00062
Au19 0.00026 0.00014 -0.00005
Au20 0.00002 0.00040 0.00016
Au21 -0.00008 0.00007 -0.00085
Au22 0.00005 -0.00009 -0.00138
Au23 -0.00014 -0.00003 0.00168
Au24 0.00001 -0.00014 0.00152

Rb3 moved by 0.01500 0.00000 0.00002
Rb1 0.00028 -0.00138 0.00079
Rb2 0.00019 0.00061 -0.00087
Rb3 -0.00867 -0.00043 0.00111
Rb4 0.00072 0.00111 0.00116
Rb5 -0.00018 -0.00056 0.00103
Rb6 -0.00046 0.00057 -0.00164
Rb7 0.00031 -0.00008 -0.00026
Rb8 -0.00060 -0.00002 -0.00013
Yb1 -0.00011 -0.00003 0.00427
Yb2 -0.00004 0.00017 -0.00434
Yb3 0.00000 0.00022 0.00529
Yb4 -0.00078 -0.00006 -0.00678
Yb5 0.00011 -0.00007 0.00532
Yb6 0.00015 0.00030 -0.00481
Yb7 0.00018 -0.00011 -0.00129
Yb8 -0.00009 -0.00004 0.00146
Au1 0.00036 -0.00004 0.00002
Au2 -0.00009 0.00008 -0.00024
Au3 -0.00019 0.00000 -0.00005
Au4 0.00010 0.00009 -0.00032
Au5 -0.00034 0.00030 -0.00100
Au6 0.00007 0.00033 -0.00074
Au7 -0.00009 -0.00022 0.00065
Au8 -0.00039 -0.00011 0.00032
Au9 -0.00057 -0.00007 0.00062
Au10 -0.00016 -0.00028 0.00118
Au11 0.00441 0.00038 -0.00211
Au12 0.00483 0.00002 -0.00225
Au13 0.00032 -0.00024 0.00002
Au14 -0.00030 -0.00007 -0.00009
Au15 0.00010 -0.00020 0.00080
Au16 0.00034 -0.00021 0.00060
Au17 0.00009 -0.00016 0.00055
Au18 0.00040 -0.00017 0.00064
Au19 0.00026 0.00014 -0.00006
Au20 0.00002 0.00040 0.00015
Au21 -0.00008 0.00007 -0.00085
Au22 0.00005 -0.00009 -0.00138
Au23 -0.00014 -0.00003 0.00168
Au24 0.00001 -0.00014 0.00152

Rb3 moved by -0.01500 0.00000 -0.00002
Rb1 0.00028 -0.00138 0.00078
Rb2 0.00019 0.00061 -0.00089
Rb3 0.01037 -0.00042 0.00105
Rb4 0.00070 0.00111 0.00113
Rb5 -0.00018 -0.00056 0.00101
Rb6 -0.00062 0.00055 -0.00162
Rb7 0.00031 -0.00008 -0.00025
Rb8 -0.00060 -0.00002 -0.00009
Yb1 -0.00011 -0.00003 0.00427
Yb2 -0.00004 0.00017 -0.00435
Yb3 -0.00024 0.00022 0.00529
Yb4 0.00055 -0.00006 -0.00679
Yb5 0.00011 -0.00007 0.00532
Yb6 0.00015 0.00030 -0.00481
Yb7 0.00018 -0.00011 -0.00129
Yb8 -0.00009 -0.00004 0.00146
Au1 0.00036 -0.00004 0.00003
Au2 -0.00009 0.00008 -0.00023
Au3 -0.00019 0.00000 -0.00005
Au4 0.00010 0.00009 -0.00032
Au5 -0.00034 0.00030 -0.00100
Au6 0.00007 0.00033 -0.00074
Au7 -0.00001 -0.00022 0.00065
Au8 -0.00030 -0.00011 0.00032
Au9 -0.00059 -0.00007 0.00064
Au10 -0.00019 -0.00028 0.00119
Au11 -0.00568 0.00042 -0.00207
Au12 -0.00520 -0.00001 -0.00222
Au13 0.00032 -0.00024 0.00002
Au14 -0.00030 -0.00007 -0.00009
Au15 0.00011 -0.00020 0.00079
Au16 0.00034 -0.00021 0.00060
Au17 0.00009 -0.00016 0.00053
Au18 0.00040 -0.00017 0.00062
Au19 0.00026 0.00014 -0.00006
Au20 0.00002 0.00040 0.00015
Au21 -0.00008 0.00007 -0.00086
Au22 0.00005 -0.00009 -0.00139
Au23 -0.00014 -0.00003 0.00166
Au24 0.00001 -0.00014 0.00151

Rb3 moved by -0.00750 0.01299 0.00009
Rb1 0.00028 -0.00138 0.00083
Rb2 0.00019 0.00061 -0.00085
Rb3 0.00561 -0.00867 0.00097
Rb4 0.00071 0.00112 0.00115
Rb5 -0.00018 -0.00056 0.00104
Rb6 -0.00057 0.00063 -0.00164
Rb7 0.00031 -0.00008 -0.00027
Rb8 -0.00060 -0.00002 -0.00013
Yb1 -0.00011 -0.00003 0.00427
Yb2 -0.00004 0.00017 -0.00435
Yb3 -0.00018 0.00032 0.00529
Yb4 0.00022 -0.00063 -0.00679
Yb5 0.00011 -0.00007 0.00532
Yb6 0.00015 0.00030 -0.00481
Yb7 0.00018 -0.00011 -0.00129
Yb8 -0.00009 -0.00004 0.00145
Au1 0.00036 -0.00004 0.00002
Au2 -0.00009 0.00008 -0.00024
Au3 -0.00019 0.00000 -0.00003
Au4 0.00010 0.00009 -0.00031
Au5 -0.00034 0.00030 -0.00103
Au6 0.00007 0.00033 -0.00077
Au7 -0.00003 -0.00026 0.00066
Au8 -0.00032 -0.00014 0.00033
Au9 -0.00058 -0.00006 0.00063
Au10 -0.00018 -0.00028 0.00119
Au11 -0.00323 0.00466 -0.00204
Au12 -0.00262 0.00445 -0.00218
Au13 0.00032 -0.00024 0.00003
Au14 -0.00030 -0.00007 -0.00008
Au15 0.00011 -0.00020 0.00080
Au16 0.00034 -0.00021 0.00061
Au17 0.00009 -0.00016 0.00055
Au18 0.00040 -0.00017 0.00064
Au19 0.00026 0.00014 -0.00004
Au20 0.00002 0.00040 0.00017
Au21 -0.00008 0.00007 -0.00084
Au22 0.00005 -0.00009 -0.00137
Au23 -0.00014 -0.00003 0.00168
Au24 0.00001 -0.00014 0.00153

Rb3 moved by 0.00750 -0.01299 -0.00009
Rb1 0.00028 -0.00138 0.00081
Rb2 0.00019 0.00061 -0.00086
Rb3 -0.00391 0.00783 0.00119
Rb4 0.00072 0.00110 0.00116
Rb5 -0.00018 -0.00056 0.00104
Rb6 -0.00050 0.00049 -0.00164
Rb7 0.00031 -0.00008 -0.00027
Rb8 -0.00060 -0.00002 -0.00013
Yb1 -0.00011 -0.00003 0.00427
Yb2 -0.00004 0.00017 -0.00435
Yb3 -0.00006 0.00012 0.00529
Yb4 -0.00045 0.00052 -0.00678
Yb5 0.00011 -0.00007 0.00532
Yb6 0.00015 0.00030 -0.00481
Yb7 0.00018 -0.00011 -0.00129
Yb8 -0.00009 -0.00004 0.00145
Au1 0.00036 -0.00004 0.00003
Au2 -0.00009 0.00008 -0.00024
Au3 -0.00019 0.00000 -0.00003
Au4 0.00010 0.00009 -0.00031
Au5 -0.00034 0.00030 -0.00101
Au6 0.00007 0.00033 -0.00075
Au7 -0.00007 -0.00018 0.00065
Au8 -0.00037 -0.00007 0.00032
Au9 -0.00057 -0.00008 0.00062
Au10 -0.00017 -0.00030 0.00118
Au11 0.00184 -0.00406 -0.00215
Au12 0.00236 -0.00424 -0.00229
Au13 0.00032 -0.00024 0.00003
Au14 -0.00030 -0.00007 -0.00008
Au15 0.00011 -0.00019 0.00080
Au16 0.00034 -0.00021 0.00060
Au17 0.00009 -0.00016 0.00055
Au18 0.00040 -0.00017 0.00064
Au19 0.00026 0.00014 -0.00005
Au20 0.00002 0.00040 0.00016
Au21 -0.00008 0.00007 -0.00084
Au22 0.00005 -0.00009 -0.00137
Au23 -0.00014 -0.00003 0.00168
Au24 0.00001 -0.00014 0.00153

Rb3 moved by -0.00003 -0.00011 0.01500
Rb1 0.00028 -0.00138 0.00081
Rb2 0.00019 0.00061 -0.00088
Rb3 0.00094 -0.00023 -0.02725
Rb4 0.00071 0.00111 0.00123
Rb5 -0.00018 -0.00056 0.00103
Rb6 -0.00054 0.00056 -0.00148
Rb7 0.00031 -0.00008 -0.00024
Rb8 -0.00060 -0.00002 -0.00012
Yb1 -0.00011 -0.00003 0.00426
Yb2 -0.00004 0.00017 -0.00434
Yb3 -0.00012 0.00022 0.00501
Yb4 -0.00012 -0.00014 0.00331
Yb5 0.00011 -0.00007 0.00525
Yb6 0.00015 0.00030 -0.00479
Yb7 0.00018 -0.00011 -0.00129
Yb8 -0.00009 -0.00004 0.00145
Au1 0.00036 -0.00004 0.00001
Au2 -0.00009 0.00008 -0.00025
Au3 -0.00019 0.00000 -0.00006
Au4 0.00010 0.00009 -0.00033
Au5 -0.00034 0.00030 -0.00100
Au6 0.00007 0.00033 -0.00074
Au7 -0.00005 -0.00022 0.00062
Au8 -0.00034 -0.00011 0.00029
Au9 -0.00058 -0.00007 0.00053
Au10 -0.00018 -0.00028 0.00110
Au11 -0.00068 0.00028 0.00676
Au12 -0.00022 0.00002 0.00658
Au13 0.00032 -0.00024 0.00014
Au14 -0.00030 -0.00007 0.00003
Au15 0.00011 -0.00020 0.00117
Au16 0.00034 -0.00022 0.00095
Au17 0.00009 -0.00016 0.00054
Au18 0.00040 -0.00017 0.00062
Au19 0.00026 0.00014 -0.00006
Au20 0.00002 0.00040 0.00015
Au21 -0.00008 0.00007 -0.00085
Au22 0.00005 -0.00009 -0.00138
Au23 -0.00014 -0.00003 0.00166
Au24 0.00001 -0.00014 0.00151

Rb3 moved by 0.00003 0.00011 -0.01500
Rb1 0.00028 -0.00138 0.00080
Rb2 0.00019 0.00061 -0.00087
Rb3 0.00076 -0.00061 0.02901
Rb4 0.00071 0.00111 0.00104
Rb5 -0.00018 -0.00056 0.00101
Rb6 -0.00053 0.00056 -0.00184
Rb7 0.00031 -0.00008 -0.00026
Rb8 -0.00060 -0.00002 -0.00008
Yb1 -0.00011 -0.00003 0.00428
Yb2 -0.00004 0.00017 -0.00435
Yb3 -0.00012 0.00021 0.00556
Yb4 -0.00011 0.00003 -0.01662
Yb5 0.00011 -0.00007 0.00538
Yb6 0.00015 0.00030 -0.00483
Yb7 0.00018 -0.00011 -0.00128
Yb8 -0.00009 -0.00004 0.00146
Au1 0.00036 -0.00004 0.00003
Au2 -0.00009 0.00008 -0.00024
Au3 -0.00019 0.00000 -0.00003
Au4 0.00010 0.00009 -0.00030
Au5 -0.00034 0.00030 -0.00102
Au6 0.00007 0.00033 -0.00076
Au7 -0.00005 -0.00022 0.00071
Au8 -0.00034 -0.00011 0.00038
Au9 -0.00058 -0.00007 0.00075
Au10 -0.00018 -0.00029 0.00130
Au11 -0.00059 0.00039 -0.01085
Au12 -0.00015 0.00013 -0.01096
Au13 0.00032 -0.00024 -0.00009
Au14 -0.00030 -0.00007 -0.00019
Au15 0.00011 -0.00019 0.00044
Au16 0.00034 -0.00021 0.00028
Au17 0.00009 -0.00016 0.00052
Au18 0.00040 -0.00017 0.00061
Au19 0.00026 0.00014 -0.00007
Au20 0.00002 0.00040 0.00014
Au21 -0.00008 0.00007 -0.00087
Au22 0.00005 -0.00009 -0.00140
Au23 -0.00014 -0.00003 0.00168
Au24 0.00001 -0.00014 0.00152

Rb4 moved by 0.01500 0.00000 0.00002
Rb1 0.00028 -0.00138 0.00082
Rb2 0.00019 0.00061 -0.00086
Rb3 0.00086 -0.00042 0.00126
Rb4 -0.00918 0.00110 0.00125
Rb5 -0.00004 -0.00055 0.00103
Rb6 -0.00054 0.00056 -0.00163
Rb7 0.00031 -0.00008 -0.00027
Rb8 -0.00060 -0.00002 -0.00011
Yb1 -0.00011 -0.00003 0.00427
Yb2 -0.00004 0.00017 -0.00435
Yb3 -0.00083 0.00022 0.00530
Yb4 -0.00001 -0.00006 -0.00677
Yb5 0.00011 -0.00007 0.00532
Yb6 0.00015 0.00030 -0.00481
Yb7 0.00018 -0.00011 -0.00128
Yb8 -0.00009 -0.00004 0.00145
Au1 0.00036 -0.00004 0.00005
Au2 -0.00009 0.00008 -0.00022
Au3 -0.00019 0.00000 -0.00004
Au4 0.00010 0.00009 -0.00031
Au5 -0.00034 0.00030 -0.00102
Au6 0.00007 0.00033 -0.00076
Au7 -0.00009 -0.00022 0.00065
Au8 -0.00039 -0.00011 0.00032
Au9 0.00464 -0.00001 0.00058
Au10 0.00503 -0.00034 0.00114
Au11 -0.00063 0.00033 -0.00219
Au12 -0.00018 0.00008 -0.00234
Au13 0.00032 -0.00024 0.00000
Au14 -0.00030 -0.00007 -0.00011
Au15 0.00011 -0.00020 0.00080
Au16 0.00034 -0.00021 0.00060
Au17 0.00009 -0.00016 0.00054
Au18 0.00040 -0.00017 0.00062
Au19 0.00026 0.00014 -0.00005
Au20 0.00002 0.00040 0.00016
Au21 -0.00008 0.00007 -0.00085
Au22 0.00005 -0.00009 -0.00138
Au23 -0.00014 -0.00003 0.00168
Au24 0.00001 -0.00014 0.00153

Rb4 moved by -0.01500 0.00000 -0.00002
Rb1 0.00028 -0.00138 0.00082
Rb2 0.00019 0.00061 -0.00086
Rb3 0.00084 -0.00042 0.00125
Rb4 0.01060 0.00112 0.00137
Rb5 -0.00032 -0.00057 0.00102
Rb6 -0.00054 0.00056 -0.00164
Rb7 0.00031 -0.00008 -0.00024
Rb8 -0.00060 -0.00002 -0.00014
Yb1 -0.00011 -0.00003 0.00427
Yb2 -0.00004 0.00017 -0.00435
Yb3 0.00059 0.00022 0.00531
Yb4 -0.00022 -0.00006 -0.00677
Yb5 0.00011 -0.00007 0.00532
Yb6 0.00015 0.00030 -0.00481
Yb7 0.00018 -0.00011 -0.00128
Yb8 -0.00009 -0.00004 0.00145
Au1 0.00036 -0.00004 0.00002
Au2 -0.00009 0.00008 -0.00025
Au3 -0.00019 0.00000 -0.00006
Au4 0.00010 0.00009 -0.00033
Au5 -0.00034 0.00030 -0.00103
Au6 0.00007 0.00033 -0.00077
Au7 -0.00001 -0.00022 0.00065
Au8 -0.00030 -0.00011 0.00032
Au9 -0.00580 0.00002 0.00051
Au10 -0.00538 -0.00037 0.00108
Au11 -0.00064 0.00033 -0.00219
Au12 -0.00019 0.00008 -0.00233
Au13 0.00032 -0.00024 0.00003
Au14 -0.00030 -0.00007 -0.00008
Au15 0.00011 -0.00020 0.00080
Au16 0.00034 -0.00021 0.00061
Au17 0.00009 -0.00016 0.00056
Au18 0.00040 -0.00017 0.00065
Au19 0.00026 0.00014 -0.00005
Au20 0.00002 0.00040 0.00016
Au21 -0.00008 0.00007 -0.00084
Au22 0.00005 -0.00009 -0.00137
Au23 -0.00014 -0.00003 0.00167
Au24 0.00001 -0.00014 0.00151

Rb4 moved by -0.00750 0.01299 0.00009
Rb1 0.00028 -0.00138 0.00080
Rb2 0.00019 0.00061 -0.00088
Rb3 0.00084 -0.00042 0.00126
Rb4 0.00565 -0.00747 0.00125
Rb5 -0.00024 -0.00043 0.00100
Rb6 -0.00054 0.00056 -0.00164
Rb7 0.00031 -0.00008 -0.00024
Rb8 -0.00060 -0.00002 -0.00011
Yb1 -0.00011 -0.00003 0.00427
Yb2 -0.00004 0.00017 -0.00434
Yb3 0.00024 -0.00040 0.00530
Yb4 -0.00017 0.00004 -0.00677
Yb5 0.00011 -0.00007 0.00532
Yb6 0.00015 0.00030 -0.00481
Yb7 0.00018 -0.00011 -0.00129
Yb8 -0.00009 -0.00004 0.00145
Au1 0.00036 -0.00004 0.00001
Au2 -0.00009 0.00008 -0.00026
Au3 -0.00019 0.00000 -0.00006
Au4 0.00010 0.00009 -0.00033
Au5 -0.00034 0.00030 -0.00101
Au6 0.00007 0.00033 -0.00075
Au7 -0.00003 -0.00026 0.00066
Au8 -0.00032 -0.00014 0.00033
Au9 -0.00326 0.00444 0.00058
Au10 -0.00271 0.00424 0.00114
Au11 -0.00063 0.00034 -0.00218
Au12 -0.00019 0.00008 -0.00233
Au13 0.00032 -0.00024 0.00002
Au14 -0.00030 -0.00007 -0.00009
Au15 0.00011 -0.00020 0.00080
Au16 0.00034 -0.00021 0.00060
Au17 0.00009 -0.00016 0.00054
Au18 0.00040 -0.00017 0.00062
Au19 0.00026 0.00014 -0.00006
Au20 0.00002 0.00040 0.00015
Au21 -0.00008 0.00007 -0.00085
Au22 0.00005 -0.00009 -0.00138
Au23 -0.00014 -0.00003 0.00166
Au24 0.00001 -0.00014 0.00151

Rb4 moved by 0.00750 -0.01299 -0.00009
Rb1 0.00028 -0.00138 0.00082
Rb2 0.00019 0.00061 -0.00086
Rb3 0.00085 -0.00043 0.00125
Rb4 -0.00423 0.00970 0.00137
Rb5 -0.00012 -0.00070 0.00104
Rb6 -0.00054 0.00056 -0.00164
Rb7 0.00031 -0.00008 -0.00025
Rb8 -0.00060 -0.00002 -0.00011
Yb1 -0.00011 -0.00003 0.00427
Yb2 -0.00004 0.00017 -0.00435
Yb3 -0.00048 0.00083 0.00531
Yb4 -0.00006 -0.00015 -0.00677
Yb5 0.00011 -0.00007 0.00532
Yb6 0.00015 0.00030 -0.00481
Yb7 0.00018 -0.00011 -0.00129
Yb8 -0.00009 -0.00004 0.00145
Au1 0.00036 -0.00004 0.00003
Au2 -0.00009 0.00008 -0.00024
Au3 -0.00019 0.00000 -0.00005
Au4 0.00010 0.00009 -0.00032
Au5 -0.00034 0.00030 -0.00102
Au6 0.00007 0.00033 -0.00076
Au7 -0.00007 -0.00019 0.00066
Au8 -0.00036 -0.00007 0.00032
Au9 0.00199 -0.00465 0.00051
Au10 0.00247 -0.00474 0.00107
Au11 -0.00063 0.00033 -0.00218
Au12 -0.00018 0.00007 -0.00232
Au13 0.00032 -0.00024 0.00002
Au14 -0.00030 -0.00007 -0.00009
Au15 0.00011 -0.00020 0.00080
Au16 0.00034 -0.00021 0.00061
Au17 0.00009 -0.00016 0.00054
Au18 0.00040 -0.00017 0.00063
Au19 0.00026 0.00014 -0.00005
Au20 0.00002 0.00040 0.00016
Au21 -0.00008 0.00007 -0.00085
Au22 0.00005 -0.00009 -0.00138
Au23 -0.00014 -0.00003 0.00167
Au24 0.00001 -0.00014 0.00151

Rb4 moved by -0.00003 -0.00011 0.01500
Rb1 0.00028 -0.00138 0.00082
Rb2 0.00019 0.00061 -0.00083
Rb3 0.00085 -0.00043 0.00135
Rb4 0.00071 0.00133 -0.02819
Rb5 -0.00017 -0.00058 0.00261
Rb6 -0.00054 0.00056 -0.00162
Rb7 0.00031 -0.00008 -0.00027
Rb8 -0.00060 -0.00002 -0.00010
Yb1 -0.00011 -0.00003 0.00429
Yb2 -0.00004 0.00017 -0.00436
Yb3 -0.00014 0.00013 0.01538
Yb4 -0.00012 -0.00005 -0.00709
Yb5 0.00011 -0.00007 0.00532
Yb6 0.00015 0.00030 -0.00481
Yb7 0.00018 -0.00011 -0.00128
Yb8 -0.00009 -0.00004 0.00145
Au1 0.00036 -0.00004 0.00006
Au2 -0.00009 0.00008 -0.00020
Au3 -0.00019 0.00000 -0.00002
Au4 0.00010 0.00009 -0.00029
Au5 -0.00034 0.00030 -0.00100
Au6 0.00007 0.00033 -0.00074
Au7 -0.00005 -0.00022 0.00066
Au8 -0.00034 -0.00011 0.00033
Au9 -0.00057 -0.00012 0.00961
Au10 -0.00017 -0.00034 0.01011
Au11 -0.00063 0.00034 -0.00229
Au12 -0.00018 0.00008 -0.00243
Au13 0.00032 -0.00024 0.00002
Au14 -0.00030 -0.00007 -0.00009
Au15 0.00011 -0.00020 0.00081
Au16 0.00034 -0.00021 0.00061
Au17 0.00009 -0.00016 0.00053
Au18 0.00040 -0.00017 0.00061
Au19 0.00026 0.00014 -0.00005
Au20 0.00002 0.00040 0.00016
Au21 -0.00008 0.00007 -0.00086
Au22 0.00005 -0.00009 -0.00139
Au23 -0.00014 -0.00003 0.00169
Au24 0.00001 -0.00014 0.00153

Rb4 moved by 0.00003 0.00011 -0.01500
Rb1 0.00028 -0.00138 0.00080
Rb2 0.00019 0.00061 -0.00089
Rb3 0.00085 -0.00042 0.00115
Rb4 0.00071 0.00090 0.03122
Rb5 -0.00019 -0.00054 -0.00049
Rb6 -0.00054 0.00056 -0.00165
Rb7 0.00031 -0.00008 -0.00028
Rb8 -0.00060 -0.00002 -0.00011
Yb1 -0.00011 -0.00003 0.00426
Yb2 -0.00004 0.00017 -0.00433
Yb3 -0.00010 0.00030 -0.00503
Yb4 -0.00012 -0.00006 -0.00644
Yb5 0.00011 -0.00007 0.00532
Yb6 0.00015 0.00030 -0.00481
Yb7 0.00018 -0.00011 -0.00129
Yb8 -0.00009 -0.00004 0.00146
Au1 0.00036 -0.00004 0.00002
Au2 -0.00009 0.00008 -0.00025
Au3 -0.00019 0.00000 -0.00005
Au4 0.00010 0.00009 -0.00032
Au5 -0.00034 0.00030 -0.00103
Au6 0.00007 0.00033 -0.00077
Au7 -0.00005 -0.00022 0.00063
Au8 -0.00034 -0.00011 0.00030
Au9 -0.00058 -0.00001 -0.00864
Au10 -0.00018 -0.00023 -0.00802
Au11 -0.00063 0.00033 -0.00207
Au12 -0.00019 0.00007 -0.00221
Au13 0.00032 -0.00024 0.00001
Au14 -0.00030 -0.00007 -0.00009
Au15 0.00011 -0.00020 0.00079
Au16 0.00034 -0.00021 0.00060
Au17 0.00009 -0.00016 0.00055
Au18 0.00040 -0.00017 0.00063
Au19 0.00026 0.00014 -0.00005
Au20 0.00002 0.00040 0.00016
Au21 -0.00008 0.00007 -0.00086
Au22 0.00005 -0.00009 -0.00139
Au23 -0.00014 -0.00003 0.00169
Au24 0.00001 -0.00014 0.00154

Rb5 moved by 0.01500 0.00000 0.00002
Rb1 0.00028 -0.00138 0.00081
Rb2 0.00046 0.00063 -0.00086
Rb3 0.00085 -0.00042 0.00126
Rb4 0.00085 0.00112 0.00114
Rb5 -0.00058 -0.00058 0.00100
Rb6 -0.00054 0.00056 -0.00163
Rb7 0.00031 -0.00008 -0.00024
Rb8 -0.00060 -0.00002 -0.00014
Yb1 -0.00011 -0.00003 0.00427
Yb2 -0.00004 0.00017 -0.00435
Yb3 -0.00012 0.00022 0.00529
Yb4 -0.00012 -0.00006 -0.00677
Yb5 0.00011 -0.00007 0.00532
Yb6 0.00015 0.00030 -0.00481
Yb7 0.00018 -0.00011 -0.00129
Yb8 -0.00009 -0.00004 0.00145
Au1 0.00036 -0.00004 0.00003
Au2 -0.00009 0.00008 -0.00024
Au3 -0.00019 0.00000 -0.00006
Au4 0.00010 0.00009 -0.00033
Au5 -0.00034 0.00030 -0.00101
Au6 0.00007 0.00033 -0.00075
Au7 -0.00005 -0.00022 0.00065
Au8 -0.00034 -0.00011 0.00032
Au9 -0.00057 -0.00007 0.00064
Au10 -0.00019 -0.00029 0.00119
Au11 -0.00063 0.00034 -0.00219
Au12 -0.00018 0.00008 -0.00233
Au13 0.00032 -0.00024 0.00001
Au14 -0.00030 -0.00007 -0.00010
Au15 0.00011 -0.00020 0.00079
Au16 0.00034 -0.00021 0.00060
Au17 0.00009 -0.00016 0.00056
Au18 0.00040 -0.00017 0.00065
Au19 0.00026 0.00014 -0.00005
Au20 0.00002 0.00040 0.00015
Au21 -0.00008 0.00007 -0.00084
Au22 0.00005 -0.00009 -0.00137
Au23 -0.00014 -0.00003 0.00167
Au24 0.00001 -0.00014 0.00152

Rb5 moved by -0.01500 0.00000 -0.00002
Rb1 0.00028 -0.00138 0.00080
Rb2 -0.00008 0.00060 -0.00089
Rb3 0.00085 -0.00042 0.00128
Rb4 0.00057 0.00110 0.00111
Rb5 0.00022 -0.00054 0.00102
Rb6 -0.00054 0.00056 -0.00161
Rb7 0.00031 -0.00008 -0.00025
Rb8 -0.00060 -0.00002 -0.00012
Yb1 -0.00011 -0.00003 0.00427
Yb2 -0.00004 0.00017 -0.00435
Yb3 -0.00012 0.00022 0.00529
Yb4 -0.00012 -0.00006 -0.00677
Yb5 0.00011 -0.00007 0.00532
Yb6 0.00015 0.00030 -0.00481
Yb7 0.00018 -0.00011 -0.00129
Yb8 -0.00009 -0.00004 0.00145
Au1 0.00036 -0.00004 0.00002
Au2 -0.00009 0.00008 -0.00024
Au3 -0.00019 0.00000 -0.00005
Au4 0.00010 0.00009 -0.00032
Au5 -0.00034 0.00030 -0.00101
Au6 0.00007 0.00033 -0.00075
Au7 -0.00005 -0.00022 0.00066
Au8 -0.00034 -0.00011 0.00033
Au9 -0.00058 -0.00007 0.00065
Au10 -0.00016 -0.00028 0.00121
Au11 -0.00063 0.00034 -0.00220
Au12 -0.00019 0.00008 -0.00234
Au13 0.00032 -0.00024 0.00001
Au14 -0.00030 -0.00007 -0.00010
Au15 0.00011 -0.00020 0.00078
Au16 0.00034 -0.00021 0.00059
Au17 0.00009 -0.00016 0.00055
Au18 0.00040 -0.00017 0.00063
Au19 0.00026 0.00014 -0.00005
Au20 0.00002 0.00040 0.00016
Au21 -0.00008 0.00007 -0.00084
Au22 0.00005 -0.00009 -0.00137
Au23 -0.00014 -0.00003 0.00167
Au24 0.00001 -0.00014 0.00151

Rb5 moved by -0.00750 0.01299 0.00009
Rb1 0.00028 -0.00138 0.00082
Rb2 0.00006 0.00084 -0.00086
Rb3 0.00085 -0.00042 0.00123
Rb4 0.00065 0.00125 0.00112
Rb5 0.00001 -0.00091 0.00104
Rb6 -0.00054 0.00056 -0.00165
Rb7 0.00031 -0.00008 -0.00026
Rb8 -0.00060 -0.00002 -0.00010
Yb1 -0.00011 -0.00003 0.00427
Yb2 -0.00004 0.00017 -0.00435
Yb3 -0.00012 0.00022 0.00529
Yb4 -0.00012 -0.00006 -0.00677
Yb5 0.00011 -0.00007 0.00532
Yb6 0.00015 0.00030 -0.00481
Yb7 0.00018 -0.00011 -0.00129
Yb8 -0.00009 -0.00004 0.00146
Au1 0.00036 -0.00004 0.00002
Au2 -0.00009 0.00008 -0.00025
Au3 -0.00019 0.00000 -0.00004
Au4 0.00010 0.00009 -0.00032
Au5 -0.00034 0.00030 -0.00102
Au6 0.00007 0.00033 -0.00076
Au7 -0.00005 -0.00022 0.00066
Au8 -0.00034 -0.00011 0.00033
Au9 -0.00058 -0.00007 0.00064
Au10 -0.00017 -0.00029 0.00120
Au11 -0.00063 0.00034 -0.00217
Au12 -0.00019 0.00008 -0.00231
Au13 0.00032 -0.00024 0.00002
Au14 -0.00030 -0.00007 -0.00009
Au15 0.00011 -0.00020 0.00081
Au16 0.00034 -0.00021 0.00062
Au17 0.00009 -0.00016 0.00053
Au18 0.00040 -0.00017 0.00062
Au19 0.00026 0.00014 -0.00005
Au20 0.00002 0.00040 0.00016
Au21 -0.00008 0.00007 -0.00086
Au22 0.00005 -0.00009 -0.00139
Au23 -0.00014 -0.00003 0.00167
Au24 0.00001 -0.00014 0.00152

Rb5 moved by 0.00750 -0.01299 -0.00009
Rb1 0.00028 -0.00138 0.00081
Rb2 0.00031 0.00039 -0.00087
Rb3 0.00085 -0.00042 0.00127
Rb4 0.00078 0.00098 0.00113
Rb5 -0.00036 -0.00021 0.00100
Rb6 -0.00054 0.00056 -0.00162
Rb7 0.00031 -0.00008 -0.00026
Rb8 -0.00060 -0.00002 -0.00011
Yb1 -0.00011 -0.00003 0.00427
Yb2 -0.00004 0.00017 -0.00435
Yb3 -0.00012 0.00022 0.00529
Yb4 -0.00012 -0.00006 -0.00677
Yb5 0.00011 -0.00007 0.00532
Yb6 0.00015 0.00030 -0.00481
Yb7 0.00018 -0.00011 -0.00128
Yb8 -0.00009 -0.00004 0.00145
Au1 0.00036 -0.00004 0.00004
Au2 -0.00009 0.00008 -0.00023
Au3 -0.00019 0.00000 -0.00004
Au4 0.00010 0.00009 -0.00031
Au5 -0.00034 0.00030 -0.00101
Au6 0.00007 0.00033 -0.00075
Au7 -0.00005 -0.00022 0.00065
Au8 -0.00034 -0.00011 0.00032
Au9 -0.00057 -0.00007 0.00065
Au10 -0.00018 -0.00028 0.00120
Au11 -0.00063 0.00034 -0.00220
Au12 -0.00019 0.00008 -0.00234
Au13 0.00032 -0.00024 0.00000
Au14 -0.00030 -0.00007 -0.00011
Au15 0.00011 -0.00020 0.00079
Au16 0.00034 -0.00021 0.00059
Au17 0.00009 -0.00016 0.00053
Au18 0.00040 -0.00017 0.00062
Au19 0.00026 0.00014 -0.00006
Au20 0.00002 0.00040 0.00015
Au21 -0.00008 0.00007 -0.00085
Au22 0.00005 -0.00009 -0.00138
Au23 -0.00014 -0.00003 0.00168
Au24 0.00001 -0.00014 0.00152

Rb5 moved by -0.00003 -0.00011 0.01500
Rb1 0.00028 -0.00138 0.00082
Rb2 0.00019 0.00059 0.00210
Rb3 0.00085 -0.00042 0.00128
Rb4 0.00072 0.00109 0.00266
Rb5 -0.00019 -0.00052 -0.00383
Rb6 -0.00054 0.00056 -0.00163
Rb7 0.00031 -0.00008 -0.00025
Rb8 -0.00060 -0.00002 -0.00012
Yb1 -0.00011 -0.00003 0.00427
Yb2 -0.00004 0.00017 -0.00432
Yb3 -0.00012 0.00022 0.00518
Yb4 -0.00012 -0.00006 -0.00676
Yb5 0.00011 -0.00007 0.00532
Yb6 0.00015 0.00030 -0.00481
Yb7 0.00018 -0.00011 -0.00129
Yb8 -0.00009 -0.00004 0.00145
Au1 0.00036 -0.00004 0.00001
Au2 -0.00009 0.00008 -0.00025
Au3 -0.00019 0.00000 -0.00004
Au4 0.00010 0.00009 -0.00031
Au5 -0.00034 0.00030 -0.00102
Au6 0.00007 0.00033 -0.00077
Au7 -0.00005 -0.00022 0.00073
Au8 -0.00034 -0.00011 0.00039
Au9 -0.00058 -0.00007 0.00076
Au10 -0.00018 -0.00029 0.00137
Au11 -0.00063 0.00034 -0.00219
Au12 -0.00019 0.00008 -0.00233
Au13 0.00032 -0.00024 0.00001
Au14 -0.00030 -0.00007 -0.00010
Au15 0.00011 -0.00020 0.00079
Au16 0.00034 -0.00021 0.00060
Au17 0.00009 -0.00016 0.00053
Au18 0.00040 -0.00017 0.00062
Au19 0.00026 0.00014 -0.00005
Au20 0.00002 0.00040 0.00016
Au21 -0.00008 0.00007 -0.00084
Au22 0.00005 -0.00009 -0.00137
Au23 -0.00014 -0.00003 0.00166
Au24 0.00001 -0.00014 0.00151

Rb5 moved by 0.00003 0.00011 -0.01500
Rb1 0.00028 -0.00138 0.00077
Rb2 0.00018 0.00063 -0.00378
Rb3 0.00085 -0.00042 0.00124
Rb4 0.00071 0.00113 -0.00044
Rb5 -0.00017 -0.00061 0.00583
Rb6 -0.00054 0.00056 -0.00162
Rb7 0.00031 -0.00008 -0.00023
Rb8 -0.00060 -0.00002 -0.00014
Yb1 -0.00011 -0.00003 0.00427
Yb2 -0.00004 0.00017 -0.00438
Yb3 -0.00012 0.00022 0.00541
Yb4 -0.00012 -0.00006 -0.00678
Yb5 0.00011 -0.00007 0.00532
Yb6 0.00015 0.00030 -0.00481
Yb7 0.00018 -0.00011 -0.00128
Yb8 -0.00009 -0.00004 0.00145
Au1 0.00036 -0.00004 0.00004
Au2 -0.00009 0.00008 -0.00023
Au3 -0.00019 0.00000 -0.00008
Au4 0.00010 0.00009 -0.00035
Au5 -0.00034 0.00030 -0.00098
Au6 0.00007 0.00033 -0.00072
Au7 -0.00005 -0.00022 0.00058
Au8 -0.00034 -0.00011 0.00025
Au9 -0.00058 -0.00007 0.00051
Au10 -0.00017 -0.00028 0.00102
Au11 -0.00063 0.00033 -0.00218
Au12 -0.00019 0.00008 -0.00232
Au13 0.00032 -0.00024 0.00003
Au14 -0.00030 -0.00007 -0.00008
Au15 0.00011 -0.00020 0.00078
Au16 0.00034 -0.00021 0.00059
Au17 0.00009 -0.00016 0.00058
Au18 0.00040 -0.00017 0.00066
Au19 0.00026 0.00014 -0.00006
Au20 0.00002 0.00040 0.00015
Au21 -0.00008 0.00007 -0.00085
Au22 0.00005 -0.00009 -0.00138
Au23 -0.00014 -0.00003 0.00168
Au24 0.00001 -0.00014 0.00152

Rb6 moved by 0.01500 0.00000 0.00002
Rb1 0.00028 -0.00138 0.00081
Rb2 0.00019 0.00061 -0.00087
Rb3 0.00093 -0.00042 0.00125
Rb4 0.00071 0.00111 0.00113
Rb5 -0.00018 -0.00056 0.00102
Rb6 -0.01022 0.00056 -0.00143
Rb7 0.00031 -0.00008 -0.00025
Rb8 -0.00060 -0.00002 -0.00012
Yb1 -0.00011 -0.00003 0.00427
Yb2 -0.00004 0.00017 -0.00435
Yb3 -0.00012 0.00022 0.00529
Yb4 -0.00012 -0.00006 -0.00677
Yb5 -0.00058 -0.00007 0.00533
Yb6 0.00028 0.00030 -0.00481
Yb7 0.00018 -0.00011 -0.00129
Yb8 -0.00009 -0.00004 0.00145
Au1 0.00036 -0.00004 0.00003
Au2 -0.00009 0.00008 -0.00024
Au3 -0.00019 0.00000 -0.00006
Au4 0.00010 0.00009 -0.00033
Au5 -0.00034 0.00030 -0.00101
Au6 0.00007 0.00033 -0.00075
Au7 -0.00005 -0.00022 0.00066
Au8 -0.00034 -0.00011 0.00032
Au9 -0.00058 -0.00007 0.00064
Au10 -0.00018 -0.00028 0.00120
Au11 -0.00063 0.00034 -0.00219
Au12 -0.00019 0.00008 -0.00233
Au13 0.00029 -0.00024 0.00002
Au14 -0.00033 -0.00007 -0.00009
Au15 0.00520 -0.00012 0.00070
Au16 0.00547 -0.00029 0.00050
Au17 0.00010 -0.00016 0.00055
Au18 0.00040 -0.00017 0.00063
Au19 0.00026 0.00014 -0.00005
Au20 0.00002 0.00040 0.00016
Au21 -0.00008 0.00007 -0.00085
Au22 0.00005 -0.00009 -0.00138
Au23 -0.00014 -0.00003 0.00167
Au24 0.00001 -0.00014 0.00152

Rb6 moved by -0.01500 0.00000 -0.00002
Rb1 0.00028 -0.00138 0.00080
Rb2 0.00019 0.00061 -0.00088
Rb3 0.00077 -0.00043 0.00127
Rb4 0.00071 0.00111 0.00112
Rb5 -0.00018 -0.00056 0.00101
Rb6 0.00915 0.00056 -0.00147
Rb7 0.00031 -0.00008 -0.00025
Rb8 -0.00059 -0.00002 -0.00010
Yb1 -0.00011 -0.00003 0.00427
Yb2 -0.00004 0.00017 -0.00435
Yb3 -0.00012 0.00022 0.00529
Yb4 -0.00012 -0.00006 -0.00677
Yb5 0.00080 -0.00007 0.00533
Yb6 0.00002 0.00030 -0.00481
Yb7 0.00018 -0.00011 -0.00129
Yb8 -0.00009 -0.00004 0.00145
Au1 0.00036 -0.00004 0.00004
Au2 -0.00009 0.00008 -0.00023
Au3 -0.00019 0.00000 -0.00005
Au4 0.00010 0.00009 -0.00032
Au5 -0.00034 0.00030 -0.00100
Au6 0.00007 0.00033 -0.00074
Au7 -0.00005 -0.00022 0.00066
Au8 -0.00034 -0.00011 0.00033
Au9 -0.00058 -0.00007 0.00064
Au10 -0.00018 -0.00029 0.00120
Au11 -0.00063 0.00034 -0.00219
Au12 -0.00018 0.00008 -0.00233
Au13 0.00035 -0.00024 0.00001
Au14 -0.00027 -0.00007 -0.00010
Au15 -0.00498 -0.00014 0.00071
Au16 -0.00479 -0.00027 0.00052
Au17 0.00009 -0.00016 0.00053
Au18 0.00039 -0.00017 0.00062
Au19 0.00026 0.00014 -0.00006
Au20 0.00002 0.00040 0.00015
Au21 -0.00008 0.00007 -0.00086
Au22 0.00005 -0.00009 -0.00139
Au23 -0.00014 -0.00003 0.00167
Au24 0.00001 -0.00014 0.00151

Rb6 moved by -0.00750 0.01299 0.00009
Rb1 0.00028 -0.00138 0.00082
Rb2 0.00019 0.00061 -0.00086
Rb3 0.00081 -0.00035 0.00125
Rb4 0.00071 0.00111 0.00114
Rb5 -0.00018 -0.00056 0.00102
Rb6 0.00430 -0.00784 -0.00156
Rb7 0.00031 -0.00008 -0.00027
Rb8 -0.00059 -0.00002 -0.00010
Yb1 -0.00011 -0.00003 0.00427
Yb2 -0.00004 0.00017 -0.00435
Yb3 -0.00012 0.00022 0.00529
Yb4 -0.00012 -0.00005 -0.00677
Yb5 0.00045 -0.00067 0.00532
Yb6 0.00009 0.00041 -0.00481
Yb7 0.00018 -0.00011 -0.00129
Yb8 -0.00009 -0.00004 0.00145
Au1 0.00036 -0.00004 0.00003
Au2 -0.00009 0.00008 -0.00024
Au3 -0.00019 0.00000 -0.00004
Au4 0.00010 0.00009 -0.00031
Au5 -0.00034 0.00030 -0.00101
Au6 0.00007 0.00033 -0.00075
Au7 -0.00005 -0.00022 0.00066
Au8 -0.00034 -0.00011 0.00033
Au9 -0.00058 -0.00007 0.00063
Au10 -0.00018 -0.00028 0.00119
Au11 -0.00063 0.00034 -0.00218
Au12 -0.00018 0.00007 -0.00232
Au13 0.00033 -0.00027 0.00002
Au14 -0.00028 -0.00010 -0.00009
Au15 -0.00249 0.00419 0.00075
Au16 -0.00217 0.00425 0.00056
Au17 0.00009 -0.00015 0.00053
Au18 0.00039 -0.00016 0.00062
Au19 0.00026 0.00014 -0.00005
Au20 0.00002 0.00040 0.00016
Au21 -0.00008 0.00007 -0.00086
Au22 0.00005 -0.00009 -0.00139
Au23 -0.00014 -0.00003 0.00168
Au24 0.00001 -0.00014 0.00153

Rb6 moved by 0.00750 -0.01299 -0.00009
Rb1 0.00028 -0.00138 0.00079
Rb2 0.00019 0.00061 -0.00088
Rb3 0.00088 -0.00049 0.00127
Rb4 0.00071 0.00111 0.00113
Rb5 -0.00018 -0.00056 0.00101
Rb6 -0.00538 0.00895 -0.00133
Rb7 0.00031 -0.00008 -0.00025
Rb8 -0.00060 -0.00002 -0.00011
Yb1 -0.00011 -0.00003 0.00427
Yb2 -0.00004 0.00017 -0.00435
Yb3 -0.00012 0.00022 0.00529
Yb4 -0.00012 -0.00006 -0.00677
Yb5 -0.00024 0.00053 0.00534
Yb6 0.00022 0.00018 -0.00481
Yb7 0.00018 -0.00011 -0.00129
Yb8 -0.00009 -0.00004 0.00145
Au1 0.00036 -0.00004 0.00005
Au2 -0.00009 0.00008 -0.00022
Au3 -0.00019 0.00000 -0.00005
Au4 0.00010 0.00009 -0.00032
Au5 -0.00034 0.00030 -0.00100
Au6 0.00007 0.00033 -0.00074
Au7 -0.00005 -0.00022 0.00065
Au8 -0.00034 -0.00011 0.00032
Au9 -0.00058 -0.00007 0.00064
Au10 -0.00018 -0.00029 0.00120
Au11 -0.00063 0.00033 -0.00220
Au12 -0.00019 0.00008 -0.00234
Au13 0.00030 -0.00021 0.00001
Au14 -0.00031 -0.00004 -0.00010
Au15 0.00259 -0.00465 0.00064
Au16 0.00298 -0.00461 0.00044
Au17 0.00010 -0.00016 0.00054
Au18 0.00040 -0.00017 0.00063
Au19 0.00026 0.00014 -0.00006
Au20 0.00002 0.00040 0.00015
Au21 -0.00008 0.00007 -0.00086
Au22 0.00005 -0.00009 -0.00138
Au23 -0.00014 -0.00003 0.00167
Au24 0.00001 -0.00014 0.00152

Rb6 moved by -0.00003 -0.00011 0.01500
Rb1 0.00028 -0.00138 0.00078
Rb2 0.00019 0.00061 -0.00087
Rb3 0.00084 -0.00042 0.00145
Rb4 0.00071 0.00111 0.00116
Rb5 -0.00018 -0.00056 0.00102
Rb6 -0.00046 0.00075 -0.02961
Rb7 0.00031 -0.00008 -0.00025
Rb8 -0.00060 -0.00002 0.00001
Yb1 -0.00011 -0.00003 0.00428
Yb2 -0.00004 0.00017 -0.00435
Yb3 -0.00012 0.00022 0.00530
Yb4 -0.00012 -0.00005 -0.00685
Yb5 0.00010 -0.00015 0.01505
Yb6 0.00015 0.00030 -0.00500
Yb7 0.00018 -0.00011 -0.00128
Yb8 -0.00009 -0.00004 0.00146
Au1 0.00036 -0.00004 0.00002
Au2 -0.00009 0.00008 -0.00024
Au3 -0.00019 0.00000 -0.00004
Au4 0.00010 0.00009 -0.00031
Au5 -0.00034 0.00030 -0.00101
Au6 0.00007 0.00033 -0.00075
Au7 -0.00005 -0.00022 0.00077
Au8 -0.00034 -0.00011 0.00043
Au9 -0.00058 -0.00007 0.00062
Au10 -0.00018 -0.00028 0.00118
Au11 -0.00063 0.00033 -0.00183
Au12 -0.00019 0.00007 -0.00195
Au13 0.00032 -0.00024 0.00001
Au14 -0.00030 -0.00007 -0.00009
Au15 0.00008 -0.00025 0.00953
Au16 0.00031 -0.00026 0.00938
Au17 0.00009 -0.00016 0.00043
Au18 0.00040 -0.00017 0.00051
Au19 0.00026 0.00014 -0.00006
Au20 0.00002 0.00040 0.00015
Au21 -0.00008 0.00007 -0.00087
Au22 0.00005 -0.00009 -0.00140
Au23 -0.00014 -0.00003 0.00167
Au24 0.00001 -0.00014 0.00152

Rb6 moved by 0.00003 0.00011 -0.01500
Rb1 0.00028 -0.00138 0.00083
Rb2 0.00019 0.00061 -0.00086
Rb3 0.00085 -0.00043 0.00109
Rb4 0.00071 0.00111 0.00114
Rb5 -0.00018 -0.00056 0.00105
Rb6 -0.00062 0.00037 0.02707
Rb7 0.00031 -0.00008 -0.00025
Rb8 -0.00060 -0.00002 -0.00026
Yb1 -0.00011 -0.00003 0.00426
Yb2 -0.00004 0.00017 -0.00434
Yb3 -0.00012 0.00022 0.00528
Yb4 -0.00012 -0.00006 -0.00669
Yb5 0.00012 0.00001 -0.00464
Yb6 0.00015 0.00030 -0.00460
Yb7 0.00018 -0.00011 -0.00129
Yb8 -0.00009 -0.00004 0.00145
Au1 0.00036 -0.00004 0.00004
Au2 -0.00009 0.00008 -0.00023
Au3 -0.00019 0.00000 -0.00006
Au4 0.00010 0.00009 -0.00033
Au5 -0.00034 0.00030 -0.00100
Au6 0.00007 0.00033 -0.00074
Au7 -0.00005 -0.00022 0.00053
Au8 -0.00034 -0.00011 0.00020
Au9 -0.00058 -0.00007 0.00062
Au10 -0.00018 -0.00028 0.00118
Au11 -0.00063 0.00034 -0.00253
Au12 -0.00019 0.00008 -0.00270
Au13 0.00032 -0.00024 0.00003
Au14 -0.00030 -0.00007 -0.00009
Au15 0.00014 -0.00014 -0.00821
Au16 0.00038 -0.00016 -0.00844
Au17 0.00009 -0.00016 0.00068
Au18 0.00040 -0.00017 0.00076
Au19 0.00026 0.00014 -0.00005
Au20 0.00002 0.00040 0.00016
Au21 -0.00008 0.00007 -0.00082
Au22 0.00005 -0.00009 -0.00134
Au23 -0.00014 -0.00003 0.00167
Au24 0.00001 -0.00014 0.00152

Rb7 moved by 0.01500 0.00000 0.00002
Rb1 0.00028 -0.00138 0.00082
Rb2 0.00019 0.00061 -0.00086
Rb3 0.00085 -0.00042 0.00128
Rb4 0.00071 0.00111 0.00113
Rb5 -0.00018 -0.00056 0.00102
Rb6 -0.00054 0.00056 -0.00162
Rb7 -0.01199 -0.00008 -0.00029
Rb8 -0.00060 -0.00002 -0.00014
Yb1 -0.00048 -0.00003 0.00428
Yb2 0.00002 0.00017 -0.00435
Yb3 -0.00012 0.00022 0.00529
Yb4 -0.00012 -0.00006 -0.00677
Yb5 0.00011 -0.00007 0.00532
Yb6 0.00015 0.00030 -0.00481
Yb7 0.00025 -0.00011 -0.00129
Yb8 -0.00048 -0.00004 0.00144
Au1 0.00033 -0.00004 0.00003
Au2 -0.00011 0.00008 -0.00024
Au3 0.00301 0.00004 -0.00009
Au4 0.00330 0.00006 -0.00037
Au5 -0.00034 0.00030 -0.00102
Au6 0.00006 0.00033 -0.00076
Au7 -0.00005 -0.00022 0.00066
Au8 -0.00034 -0.00011 0.00033
Au9 -0.00058 -0.00007 0.00064
Au10 -0.00018 -0.00029 0.00119
Au11 -0.00063 0.00034 -0.00219
Au12 -0.00019 0.00008 -0.00234
Au13 0.00032 -0.00024 0.00001
Au14 -0.00030 -0.00007 -0.00010
Au15 0.00011 -0.00020 0.00079
Au16 0.00034 -0.00021 0.00059
Au17 0.00009 -0.00016 0.00055
Au18 0.00040 -0.00017 0.00064
Au19 0.00024 0.00014 -0.00004
Au20 0.00000 0.00040 0.00017
Au21 -0.00009 0.00007 -0.00083
Au22 0.00004 -0.00009 -0.00136
Au23 0.00317 0.00001 0.00175
Au24 0.00332 -0.00019 0.00159

Rb7 moved by -0.01500 0.00000 -0.00002
Rb1 0.00028 -0.00138 0.00082
Rb2 0.00019 0.00061 -0.00086
Rb3 0.00085 -0.00042 0.00125
Rb4 0.00071 0.00111 0.00114
Rb5 -0.00018 -0.00056 0.00103
Rb6 -0.00054 0.00056 -0.00164
Rb7 0.01260 -0.00008 -0.00022
Rb8 -0.00059 -0.00002 -0.00013
Yb1 0.00025 -0.00003 0.00428
Yb2 -0.00010 0.00017 -0.00435
Yb3 -0.00012 0.00022 0.00529
Yb4 -0.00012 -0.00006 -0.00677
Yb5 0.00011 -0.00007 0.00532
Yb6 0.00015 0.00030 -0.00481
Yb7 0.00010 -0.00011 -0.00129
Yb8 0.00029 -0.00004 0.00144
Au1 0.00038 -0.00004 0.00002
Au2 -0.00006 0.00008 -0.00025
Au3 -0.00340 0.00005 -0.00012
Au4 -0.00311 0.00005 -0.00039
Au5 -0.00033 0.00030 -0.00102
Au6 0.00007 0.00034 -0.00076
Au7 -0.00005 -0.00022 0.00065
Au8 -0.00034 -0.00011 0.00032
Au9 -0.00058 -0.00007 0.00063
Au10 -0.00018 -0.00028 0.00119
Au11 -0.00063 0.00034 -0.00218
Au12 -0.00019 0.00008 -0.00232
Au13 0.00032 -0.00024 0.00002
Au14 -0.00030 -0.00007 -0.00009
Au15 0.00011 -0.00020 0.00080
Au16 0.00034 -0.00021 0.00061
Au17 0.00009 -0.00016 0.00055
Au18 0.00040 -0.00017 0.00064
Au19 0.00027 0.00014 -0.00005
Au20 0.00004 0.00040 0.00016
Au21 -0.00007 0.00007 -0.00083
Au22 0.00006 -0.00009 -0.00136
Au23 -0.00345 0.00002 0.00173
Au24 -0.00329 -0.00018 0.00157

Rb7 moved by -0.00750 0.01299 0.00009
Rb1 0.00028 -0.00138 0.00081
Rb2 0.00019 0.00061 -0.00087
Rb3 0.00085 -0.00042 0.00125
Rb4 0.00071 0.00111 0.00114
Rb5 -0.00018 -0.00056 0.00102
Rb6 -0.00054 0.00056 -0.00164
Rb7 0.00645 -0.01073 -0.00033
Rb8 -0.00059 -0.00002 -0.00012
Yb1 0.00007 -0.00034 0.00428
Yb2 -0.00007 0.00022 -0.00434
Yb3 -0.00012 0.00022 0.00529
Yb4 -0.00012 -0.00006 -0.00677
Yb5 0.00011 -0.00007 0.00532
Yb6 0.00015 0.00030 -0.00481
Yb7 0.00014 -0.00005 -0.00129
Yb8 0.00010 -0.00037 0.00144
Au1 0.00037 -0.00006 0.00002
Au2 -0.00007 0.00006 -0.00025
Au3 -0.00183 0.00276 -0.00009
Au4 -0.00146 0.00289 -0.00036
Au5 -0.00033 0.00029 -0.00101
Au6 0.00007 0.00033 -0.00075
Au7 -0.00005 -0.00022 0.00064
Au8 -0.00034 -0.00011 0.00031
Au9 -0.00058 -0.00007 0.00063
Au10 -0.00018 -0.00028 0.00119
Au11 -0.00063 0.00034 -0.00218
Au12 -0.00019 0.00008 -0.00232
Au13 0.00032 -0.00024 0.00001
Au14 -0.00030 -0.00007 -0.00010
Au15 0.00011 -0.00020 0.00080
Au16 0.00034 -0.00021 0.00061
Au17 0.00009 -0.00016 0.00055
Au18 0.00040 -0.00017 0.00063
Au19 0.00026 0.00013 -0.00005
Au20 0.00003 0.00038 0.00016
Au21 -0.00008 0.00007 -0.00085
Au22 0.00005 -0.00010 -0.00138
Au23 -0.00183 0.00282 0.00176
Au24 -0.00160 0.00274 0.00161

Rb7 moved by 0.00750 -0.01299 -0.00009
Rb1 0.00028 -0.00138 0.00080
Rb2 0.00019 0.00061 -0.00087
Rb3 0.00085 -0.00042 0.00128
Rb4 0.00071 0.00111 0.00114
Rb5 -0.00018 -0.00056 0.00102
Rb6 -0.00054 0.00056 -0.00161
Rb7 -0.00584 0.01057 -0.00019
Rb8 -0.00060 -0.00002 -0.00013
Yb1 -0.00029 0.00029 0.00428
Yb2 -0.00001 0.00011 -0.00435
Yb3 -0.00012 0.00022 0.00529
Yb4 -0.00012 -0.00006 -0.00677
Yb5 0.00011 -0.00007 0.00532
Yb6 0.00015 0.00030 -0.00481
Yb7 0.00021 -0.00017 -0.00129
Yb8 -0.00029 0.00029 0.00145
Au1 0.00034 -0.00002 0.00005
Au2 -0.00010 0.00010 -0.00022
Au3 0.00138 -0.00279 -0.00012
Au4 0.00173 -0.00266 -0.00040
Au5 -0.00034 0.00030 -0.00100
Au6 0.00007 0.00034 -0.00074
Au7 -0.00005 -0.00022 0.00064
Au8 -0.00034 -0.00011 0.00031
Au9 -0.00058 -0.00007 0.00063
Au10 -0.00018 -0.00028 0.00119
Au11 -0.00063 0.00034 -0.00220
Au12 -0.00019 0.00008 -0.00234
Au13 0.00032 -0.00024 0.00001
Au14 -0.00030 -0.00007 -0.00010
Au15 0.00011 -0.00020 0.00078
Au16 0.00034 -0.00021 0.00058
Au17 0.00009 -0.00016 0.00056
Au18 0.00040 -0.00017 0.00064
Au19 0.00025 0.00016 -0.00004
Au20 0.00001 0.00041 0.00017
Au21 -0.00008 0.00008 -0.00084
Au22 0.00005 -0.00009 -0.00137
Au23 0.00147 -0.00291 0.00172
Au24 0.00170 -0.00298 0.00157

Rb7 moved by -0.00003 -0.00011 0.01500
Rb1 0.00028 -0.00138 0.00091
Rb2 0.00019 0.00061 -0.00088
Rb3 0.00085 -0.00042 0.00127
Rb4 0.00071 0.00111 0.00115
Rb5 -0.00018 -0.00056 0.00102
Rb6 -0.00054 0.00056 -0.00164
Rb7 0.00035 0.00021 -0.03891
Rb8 -0.00060 -0.00002 -0.00003
Yb1 -0.00012 -0.00008 0.01160
Yb2 -0.00004 0.00017 -0.00451
Yb3 -0.00012 0.00022 0.00530
Yb4 -0.00012 -0.00006 -0.00677
Yb5 0.00011 -0.00007 0.00532
Yb6 0.00015 0.00030 -0.00480
Yb7 0.00018 -0.00011 -0.00119
Yb8 -0.00010 -0.00010 0.00880
Au1 0.00036 -0.00004 0.00002
Au2 -0.00009 0.00008 -0.00024
Au3 -0.00019 -0.00004 0.00597
Au4 0.00009 0.00005 0.00569
Au5 -0.00034 0.00030 -0.00119
Au6 0.00007 0.00034 -0.00093
Au7 -0.00005 -0.00022 0.00064
Au8 -0.00034 -0.00011 0.00031
Au9 -0.00058 -0.00007 0.00062
Au10 -0.00018 -0.00028 0.00118
Au11 -0.00063 0.00034 -0.00219
Au12 -0.00019 0.00008 -0.00233
Au13 0.00032 -0.00024 0.00001
Au14 -0.00030 -0.00007 -0.00010
Au15 0.00011 -0.00020 0.00080
Au16 0.00034 -0.00021 0.00060
Au17 0.00009 -0.00016 0.00054
Au18 0.00040 -0.00017 0.00062
Au19 0.00026 0.00014 -0.00007
Au20 0.00002 0.00040 0.00014
Au21 -0.00008 0.00007 -0.00107
Au22 0.00005 -0.00009 -0.00160
Au23 -0.00016 -0.00007 0.00806
Au24 0.00000 -0.00019 0.00789

Rb7 moved by 0.00003 0.00011 -0.01500
Rb1 0.00028 -0.00138 0.00068
Rb2 0.00019 0.00061 -0.00088
Rb3 0.00085 -0.00042 0.00125
Rb4 0.00071 0.00111 0.00114
Rb5 -0.00018 -0.00056 0.00102
Rb6 -0.00054 0.00056 -0.00161
Rb7 0.00026 -0.00038 0.03839
Rb8 -0.00060 -0.00002 -0.00018
Yb1 -0.00010 0.00003 -0.00324
Yb2 -0.00004 0.00016 -0.00417
Yb3 -0.00012 0.00022 0.00529
Yb4 -0.00012 -0.00006 -0.00677
Yb5 0.00011 -0.00007 0.00531
Yb6 0.00015 0.00030 -0.00482
Yb7 0.00018 -0.00011 -0.00139
Yb8 -0.00009 0.00002 -0.00571
Au1 0.00036 -0.00004 0.00005
Au2 -0.00009 0.00008 -0.00022
Au3 -0.00019 0.00005 -0.00626
Au4 0.00010 0.00014 -0.00654
Au5 -0.00034 0.00030 -0.00082
Au6 0.00007 0.00033 -0.00056
Au7 -0.00005 -0.00022 0.00066
Au8 -0.00034 -0.00011 0.00033
Au9 -0.00058 -0.00007 0.00063
Au10 -0.00018 -0.00028 0.00119
Au11 -0.00063 0.00034 -0.00218
Au12 -0.00019 0.00008 -0.00233
Au13 0.00032 -0.00024 0.00002
Au14 -0.00030 -0.00007 -0.00009
Au15 0.00011 -0.00020 0.00079
Au16 0.00034 -0.00021 0.00060
Au17 0.00009 -0.00016 0.00055
Au18 0.00040 -0.00017 0.00063
Au19 0.00026 0.00014 -0.00003
Au20 0.00002 0.00040 0.00019
Au21 -0.00008 0.00007 -0.00064
Au22 0.00005 -0.00009 -0.00117
Au23 -0.00013 0.00002 -0.00448
Au24 0.00002 -0.00010 -0.00463

Rb8 moved by 0.01500 0.00000 0.00002
Rb1 0.00028 -0.00138 0.00081
Rb2 0.00019 0.00061 -0.00087
Rb3 0.00085 -0.00042 0.00126
Rb4 0.00071 0.00111 0.00112
Rb5 -0.00018 -0.00056 0.00101
Rb6 -0.00054 0.00056 -0.00163
Rb7 0.00030 -0.00008 -0.00023
Rb8 -0.01289 -0.00001 -0.00015
Yb1 -0.00011 -0.00003 0.00427
Yb2 -0.00004 0.00017 -0.00435
Yb3 -0.00012 0.00022 0.00529
Yb4 -0.00012 -0.00006 -0.00677
Yb5 0.00017 -0.00007 0.00532
Yb6 -0.00021 0.00030 -0.00482
Yb7 -0.00021 -0.00011 -0.00127
Yb8 -0.00002 -0.00004 0.00145
Au1 0.00036 -0.00004 0.00002
Au2 -0.00009 0.00008 -0.00024
Au3 -0.00019 0.00000 -0.00007
Au4 0.00010 0.00009 -0.00034
Au5 -0.00034 0.00030 -0.00101
Au6 0.00007 0.00033 -0.00075
Au7 -0.00005 -0.00022 0.00065
Au8 -0.00034 -0.00011 0.00032
Au9 -0.00058 -0.00007 0.00064
Au10 -0.00018 -0.00029 0.00120
Au11 -0.00063 0.00034 -0.00218
Au12 -0.00019 0.00008 -0.00233
Au13 0.00030 -0.00024 0.00002
Au14 -0.00032 -0.00007 -0.00009
Au15 0.00010 -0.00020 0.00079
Au16 0.00034 -0.00021 0.00060
Au17 0.00330 -0.00011 0.00063
Au18 0.00361 -0.00022 0.00072
Au19 0.00024 0.00014 -0.00006
Au20 0.00000 0.00040 0.00015
Au21 0.00322 0.00012 -0.00091
Au22 0.00335 -0.00014 -0.00144
Au23 -0.00015 -0.00003 0.00166
Au24 0.00001 -0.00014 0.00151

Rb8 moved by -0.01500 0.00000 -0.00002
Rb1 0.00028 -0.00138 0.00079
Rb2 0.00019 0.00061 -0.00088
Rb3 0.00085 -0.00042 0.00126
Rb4 0.00071 0.00111 0.00113
Rb5 -0.00018 -0.00056 0.00101
Rb6 -0.00053 0.00056 -0.00163
Rb7 0.00031 -0.00008 -0.00024
Rb8 0.01170 -0.00002 -0.00008
Yb1 -0.00011 -0.00003 0.00427
Yb2 -0.00004 0.00017 -0.00435
Yb3 -0.00012 0.00022 0.00529
Yb4 -0.00012 -0.00006 -0.00677
Yb5 0.00004 -0.00007 0.00532
Yb6 0.00052 0.00030 -0.00482
Yb7 0.00056 -0.00011 -0.00128
Yb8 -0.00017 -0.00004 0.00145
Au1 0.00036 -0.00004 0.00003
Au2 -0.00009 0.00008 -0.00024
Au3 -0.00019 0.00000 -0.00005
Au4 0.00010 0.00009 -0.00032
Au5 -0.00034 0.00030 -0.00100
Au6 0.00007 0.00033 -0.00074
Au7 -0.00005 -0.00022 0.00066
Au8 -0.00034 -0.00011 0.00033
Au9 -0.00058 -0.00007 0.00064
Au10 -0.00018 -0.00028 0.00120
Au11 -0.00063 0.00034 -0.00219
Au12 -0.00019 0.00008 -0.00233
Au13 0.00034 -0.00024 0.00002
Au14 -0.00027 -0.00007 -0.00009
Au15 0.00011 -0.00020 0.00079
Au16 0.00035 -0.00021 0.00060
Au17 -0.00312 -0.00012 0.00059
Au18 -0.00281 -0.00020 0.00067
Au19 0.00028 0.00014 -0.00006
Au20 0.00004 0.00040 0.00015
Au21 -0.00338 0.00011 -0.00092
Au22 -0.00325 -0.00013 -0.00145
Au23 -0.00014 -0.00003 0.00167
Au24 0.00002 -0.00014 0.00151

Rb8 moved by -0.00750 0.01299 0.00009
Rb1 0.00028 -0.00138 0.00081
Rb2 0.00019 0.00061 -0.00087
Rb3 0.00085 -0.00042 0.00128
Rb4 0.00071 0.00111 0.00112
Rb5 -0.00018 -0.00056 0.00101
Rb6 -0.00054 0.00056 -0.00162
Rb7 0.00031 -0.00008 -0.00026
Rb8 0.00555 -0.01067 -0.00018
Yb1 -0.00011 -0.00003 0.00427
Yb2 -0.00004 0.00017 -0.00435
Yb3 -0.00012 0.00022 0.00529
Yb4 -0.00012 -0.00006 -0.00677
Yb5 0.00008 -0.00001 0.00532
Yb6 0.00033 -0.00002 -0.00482
Yb7 0.00037 -0.00044 -0.00128
Yb8 -0.00013 0.00002 0.00145
Au1 0.00036 -0.00004 0.00003
Au2 -0.00009 0.00008 -0.00023
Au3 -0.00019 0.00000 -0.00004
Au4 0.00010 0.00009 -0.00031
Au5 -0.00034 0.00030 -0.00101
Au6 0.00007 0.00033 -0.00075
Au7 -0.00005 -0.00022 0.00065
Au8 -0.00034 -0.00011 0.00032
Au9 -0.00058 -0.00007 0.00065
Au10 -0.00018 -0.00029 0.00120
Au11 -0.00063 0.00034 -0.00220
Au12 -0.00019 0.00008 -0.00234
Au13 0.00033 -0.00026 0.00001
Au14 -0.00029 -0.00009 -0.00010
Au15 0.00011 -0.00020 0.00079
Au16 0.00035 -0.00022 0.00059
Au17 -0.00154 0.00260 0.00062
Au18 -0.00118 0.00263 0.00071
Au19 0.00026 0.00013 -0.00005
Au20 0.00003 0.00038 0.00016
Au21 -0.00176 0.00290 -0.00089
Au22 -0.00157 0.00279 -0.00141
Au23 -0.00014 -0.00003 0.00167
Au24 0.00002 -0.00015 0.00152

Rb8 moved by 0.00750 -0.01299 -0.00009
Rb1 0.00028 -0.00138 0.00081
Rb2 0.00019 0.00061 -0.00087
Rb3 0.00085 -0.00042 0.00125
Rb4 0.00071 0.00111 0.00114
Rb5 -0.00018 -0.00056 0.00102
Rb6 -0.00054 0.00056 -0.00163
Rb7 0.00031 -0.00008 -0.00025
Rb8 -0.00674 0.01063 -0.00004
Yb1 -0.00011 -0.00003 0.00427
Yb2 -0.00004 0.00017 -0.00435
Yb3 -0.00012 0.00022 0.00529
Yb4 -0.00012 -0.00006 -0.00677
Yb5 0.00014 -0.00013 0.00532
Yb6 -0.00003 0.00061 -0.00482
Yb7 -0.00001 0.00022 -0.00127
Yb8 -0.00006 -0.00010 0.00145
Au1 0.00036 -0.00004 0.00005
Au2 -0.00009 0.00008 -0.00022
Au3 -0.00019 0.00000 -0.00005
Au4 0.00010 0.00009 -0.00032
Au5 -0.00034 0.00030 -0.00101
Au6 0.00007 0.00033 -0.00075
Au7 -0.00005 -0.00022 0.00066
Au8 -0.00034 -0.00011 0.00033
Au9 -0.00058 -0.00007 0.00063
Au10 -0.00018 -0.00029 0.00119
Au11 -0.00063 0.00034 -0.00218
Au12 -0.00019 0.00008 -0.00233
Au13 0.00031 -0.00022 0.00002
Au14 -0.00031 -0.00005 -0.00009
Au15 0.00011 -0.00019 0.00079
Au16 0.00034 -0.00021 0.00060
Au17 0.00166 -0.00296 0.00058
Au18 0.00204 -0.00293 0.00067
Au19 0.00025 0.00016 -0.00006
Au20 0.00001 0.00042 0.00015
Au21 0.00153 -0.00280 -0.00094
Au22 0.00174 -0.00293 -0.00147
Au23 -0.00015 -0.00002 0.00167
Au24 0.00001 -0.00014 0.00151

Rb8 moved by -0.00003 -0.00011 0.01500
Rb1 0.00028 -0.00138 0.00080
Rb2 0.00019 0.00061 -0.00087
Rb3 0.00085 -0.00042 0.00122
Rb4 0.00071 0.00111 0.00114
Rb5 -0.00018 -0.00056 0.00102
Rb6 -0.00054 0.00056 -0.00151
Rb7 0.00031 -0.00008 -0.00017
Rb8 -0.00055 0.00029 -0.03873
Yb1 -0.00011 -0.00003 0.00428
Yb2 -0.00004 0.00017 -0.00434
Yb3 -0.00012 0.00022 0.00529
Yb4 -0.00012 -0.00006 -0.00678
Yb5 0.00011 -0.00007 0.00515
Yb6 0.00014 0.00024 0.00268
Yb7 0.00017 -0.00017 0.00587
Yb8 -0.00009 -0.00004 0.00156
Au1 0.00036 -0.00004 0.00001
Au2 -0.00009 0.00008 -0.00025
Au3 -0.00019 0.00000 -0.00007
Au4 0.00010 0.00009 -0.00034
Au5 -0.00034 0.00030 -0.00100
Au6 0.00007 0.00033 -0.00074
Au7 -0.00005 -0.00022 0.00066
Au8 -0.00034 -0.00011 0.00033
Au9 -0.00058 -0.00007 0.00063
Au10 -0.00018 -0.00028 0.00119
Au11 -0.00063 0.00034 -0.00216
Au12 -0.00019 0.00008 -0.00231
Au13 0.00032 -0.00024 0.00000
Au14 -0.00030 -0.00007 -0.00011
Au15 0.00011 -0.00020 0.00064
Au16 0.00034 -0.00021 0.00044
Au17 0.00009 -0.00021 0.00676
Au18 0.00040 -0.00022 0.00685
Au19 0.00026 0.00014 -0.00010
Au20 0.00002 0.00040 0.00011
Au21 -0.00009 0.00002 0.00527
Au22 0.00003 -0.00014 0.00475
Au23 -0.00014 -0.00003 0.00146
Au24 0.00001 -0.00014 0.00131

Rb8 moved by 0.00003 0.00011 -0.01500
Rb1 0.00028 -0.00138 0.00080
Rb2 0.00019 0.00061 -0.00088
Rb3 0.00085 -0.00042 0.00129
Rb4 0.00071 0.00111 0.00113
Rb5 -0.00018 -0.00056 0.00102
Rb6 -0.00054 0.00056 -0.00176
Rb7 0.00031 -0.00008 -0.00033
Rb8 -0.00065 -0.00033 0.03852
Yb1 -0.00011 -0.00003 0.00427
Yb2 -0.00004 0.00017 -0.00435
Yb3 -0.00012 0.00022 0.00530
Yb4 -0.00012 -0.00006 -0.00676
Yb5 0.00011 -0.00007 0.00548
Yb6 0.00016 0.00036 -0.01212
Yb7 0.00019 -0.00005 -0.00862
Yb8 -0.00009 -0.00004 0.00136
Au1 0.00036 -0.00004 0.00003
Au2 -0.00009 0.00008 -0.00023
Au3 -0.00019 0.00000 -0.00003
Au4 0.00010 0.00009 -0.00030
Au5 -0.00034 0.00030 -0.00101
Au6 0.00007 0.00033 -0.00075
Au7 -0.00005 -0.00022 0.00065
Au8 -0.00034 -0.00011 0.00032
Au9 -0.00058 -0.00007 0.00063
Au10 -0.00018 -0.00028 0.00119
Au11 -0.00063 0.00034 -0.00219
Au12 -0.00019 0.00008 -0.00234
Au13 0.00032 -0.00024 0.00004
Au14 -0.00030 -0.00007 -0.00007
Au15 0.00011 -0.00020 0.00096
Au16 0.00034 -0.00021 0.00077
Au17 0.00010 -0.00011 -0.00547
Au18 0.00040 -0.00012 -0.00538
Au19 0.00026 0.00014 -0.00003
Au20 0.00002 0.00040 0.00018
Au21 -0.00007 0.00012 -0.00719
Au22 0.00007 -0.00004 -0.00774
Au23 -0.00014 -0.00003 0.00188
Au24 0.00001 -0.00014 0.00172

Yb1 moved by 0.01500 0.00000 0.00002
Rb1 0.00040 -0.00138 0.00080
Rb2 0.00019 0.00061 -0.00087
Rb3 0.00085 -0.00042 0.00125
Rb4 0.00071 0.00111 0.00114
Rb5 -0.00018 -0.00056 0.00103
Rb6 -0.00054 0.00056 -0.00163
Rb7 -0.00006 -0.00008 -0.00026
Rb8 -0.00060 -0.00002 -0.00011
Yb1 -0.06321 0.00000 0.00382
Yb2 -0.00194 0.00017 -0.00429
Yb3 -0.00012 0.00022 0.00529
Yb4 -0.00012 -0.00006 -0.00677
Yb5 0.00011 -0.00007 0.00532
Yb6 0.00015 0.00030 -0.00481
Yb7 0.00018 -0.00011 -0.00129
Yb8 -0.00009 -0.00004 0.00146
Au1 0.01002 -0.00022 -0.00019
Au2 0.00960 0.00026 -0.00044
Au3 0.02267 0.00038 0.00038
Au4 0.02296 -0.00031 0.00012
Au5 -0.00026 0.00030 -0.00101
Au6 0.00015 0.00033 -0.00075
Au7 -0.00005 -0.00022 0.00065
Au8 -0.00034 -0.00011 0.00032
Au9 -0.00058 -0.00007 0.00063
Au10 -0.00018 -0.00028 0.00119
Au11 -0.00063 0.00034 -0.00219
Au12 -0.00018 0.00008 -0.00233
Au13 0.00032 -0.00024 0.00002
Au14 -0.00030 -0.00007 -0.00009
Au15 0.00011 -0.00020 0.00080
Au16 0.00034 -0.00021 0.00060
Au17 0.00009 -0.00016 0.00054
Au18 0.00040 -0.00017 0.00063
Au19 0.00026 0.00014 -0.00006
Au20 0.00002 0.00040 0.00015
Au21 -0.00008 0.00007 -0.00085
Au22 0.00005 -0.00009 -0.00138
Au23 -0.00014 -0.00003 0.00167
Au24 0.00002 -0.00014 0.00152

Yb1 moved by -0.01500 0.00000 -0.00002
Rb1 0.00016 -0.00138 0.00078
Rb2 0.00019 0.00061 -0.00088
Rb3 0.00085 -0.00042 0.00129
Rb4 0.00071 0.00111 0.00113
Rb5 -0.00018 -0.00056 0.00101
Rb6 -0.00054 0.00056 -0.00160
Rb7 0.00067 -0.00008 -0.00027
Rb8 -0.00060 -0.00002 -0.00011
Yb1 0.06298 -0.00005 0.00400
Yb2 0.00186 0.00017 -0.00428
Yb3 -0.00012 0.00022 0.00529
Yb4 -0.00012 -0.00006 -0.00677
Yb5 0.00011 -0.00007 0.00532
Yb6 0.00015 0.00030 -0.00481
Yb7 0.00018 -0.00011 -0.00129
Yb8 -0.00009 -0.00004 0.00146
Au1 -0.00931 -0.00022 -0.00021
Au2 -0.00977 0.00027 -0.00048
Au3 -0.02306 0.00039 0.00034
Au4 -0.02277 -0.00028 0.00005
Au5 -0.00042 0.00030 -0.00100
Au6 -0.00001 0.00033 -0.00074
Au7 -0.00005 -0.00022 0.00065
Au8 -0.00034 -0.00011 0.00032
Au9 -0.00058 -0.00007 0.00064
Au10 -0.00018 -0.00029 0.00120
Au11 -0.00063 0.00034 -0.00220
Au12 -0.00019 0.00008 -0.00235
Au13 0.00032 -0.00024 0.00001
Au14 -0.00030 -0.00007 -0.00010
Au15 0.00011 -0.00020 0.00077
Au16 0.00034 -0.00021 0.00058
Au17 0.00009 -0.00016 0.00054
Au18 0.00040 -0.00017 0.00063
Au19 0.00026 0.00014 -0.00005
Au20 0.00002 0.00040 0.00016
Au21 -0.00008 0.00007 -0.00085
Au22 0.00005 -0.00009 -0.00138
Au23 -0.00015 -0.00003 0.00168
Au24 0.00001 -0.00014 0.00153

Yb1 moved by -0.00750 0.01299 0.00009
Rb1 0.00022 -0.00128 0.00079
Rb2 0.00019 0.00061 -0.00088
Rb3 0.00085 -0.00042 0.00127
Rb4 0.00071 0.00111 0.00112
Rb5 -0.00018 -0.00056 0.00100
Rb6 -0.00054 0.00056 -0.00162
Rb7 0.00049 -0.00040 -0.00026
Rb8 -0.00060 -0.00002 -0.00011
Yb1 0.03144 -0.05468 0.00351
Yb2 0.00091 -0.00148 -0.00430
Yb3 -0.00012 0.00022 0.00529
Yb4 -0.00012 -0.00006 -0.00677
Yb5 0.00011 -0.00007 0.00532
Yb6 0.00015 0.00030 -0.00481
Yb7 0.00018 -0.00011 -0.00129
Yb8 -0.00009 -0.00004 0.00146
Au1 -0.00432 0.00842 -0.00013
Au2 -0.00509 0.00839 -0.00041
Au3 -0.01195 0.01961 0.00050
Au4 -0.01101 0.02009 0.00022
Au5 -0.00038 0.00037 -0.00101
Au6 0.00003 0.00040 -0.00075
Au7 -0.00005 -0.00022 0.00065
Au8 -0.00034 -0.00011 0.00032
Au9 -0.00058 -0.00007 0.00065
Au10 -0.00018 -0.00029 0.00121
Au11 -0.00063 0.00034 -0.00219
Au12 -0.00019 0.00008 -0.00233
Au13 0.00032 -0.00024 -0.00001
Au14 -0.00030 -0.00007 -0.00012
Au15 0.00011 -0.00020 0.00079
Au16 0.00034 -0.00021 0.00059
Au17 0.00009 -0.00016 0.00053
Au18 0.00040 -0.00017 0.00062
Au19 0.00026 0.00014 -0.00006
Au20 0.00002 0.00040 0.00015
Au21 -0.00008 0.00007 -0.00086
Au22 0.00005 -0.00009 -0.00139
Au23 -0.00014 -0.00002 0.00167
Au24 0.00001 -0.00014 0.00151

Yb1 moved by 0.00750 -0.01299 -0.00009
Rb1 0.00034 -0.00148 0.00079
Rb2 0.00019 0.00061 -0.00088
Rb3 0.00085 -0.00042 0.00127
Rb4 0.00071 0.00111 0.00114
Rb5 -0.00018 -0.00056 0.00103
Rb6 -0.00054 0.00056 -0.00163
Rb7 0.00012 0.00023 -0.00026
Rb8 -0.00060 -0.00002 -0.00012
Yb1 -0.03167 0.05463 0.00430
Yb2 -0.00099 0.00181 -0.00428
Yb3 -0.00012 0.00022 0.00529
Yb4 -0.00012 -0.00006 -0.00677
Yb5 0.00011 -0.00007 0.00532
Yb6 0.00015 0.00030 -0.00481
Yb7 0.00018 -0.00011 -0.00129
Yb8 -0.00009 -0.00004 0.00146
Au1 0.00535 -0.00832 -0.00026
Au2 0.00460 -0.00840 -0.00053
Au3 0.01091 -0.01999 0.00020
Au4 0.01187 -0.01953 -0.00006
Au5 -0.00030 0.00023 -0.00101
Au6 0.00011 0.00026 -0.00075
Au7 -0.00005 -0.00022 0.00065
Au8 -0.00034 -0.00011 0.00032
Au9 -0.00058 -0.00007 0.00063
Au10 -0.00018 -0.00028 0.00119
Au11 -0.00063 0.00034 -0.00219
Au12 -0.00019 0.00008 -0.00234
Au13 0.00032 -0.00024 0.00003
Au14 -0.00030 -0.00007 -0.00008
Au15 0.00011 -0.00020 0.00079
Au16 0.00034 -0.00021 0.00060
Au17 0.00009 -0.00016 0.00056
Au18 0.00040 -0.00017 0.00064
Au19 0.00026 0.00014 -0.00006
Au20 0.00002 0.00040 0.00015
Au21 -0.00008 0.00007 -0.00085
Au22 0.00005 -0.00009 -0.00138
Au23 -0.00014 -0.00003 0.00168
Au24 0.00001 -0.00014 0.00153

Yb1 moved by -0.00003 -0.00011 0.01500
Rb1 0.00028 -0.00138 0.00055
Rb2 0.00019 0.00061 -0.00087
Rb3 0.00085 -0.00042 0.00127
Rb4 0.00071 0.00111 0.00115
Rb5 -0.00018 -0.00056 0.00101
Rb6 -0.00054 0.00056 -0.00160
Rb7 0.00030 -0.00014 0.00722
Rb8 -0.00060 -0.00002 -0.00011
Yb1 0.00003 0.00053 -0.07329
Yb2 -0.00007 0.00000 0.01655
Yb3 -0.00012 0.00022 0.00528
Yb4 -0.00012 -0.00006 -0.00677
Yb5 0.00011 -0.00007 0.00532
Yb6 0.00015 0.00030 -0.00481
Yb7 0.00018 -0.00011 -0.00126
Yb8 -0.00009 -0.00004 0.00148
Au1 0.00033 -0.00011 0.01017
Au2 -0.00010 0.00001 0.00993
Au3 -0.00024 -0.00009 0.01464
Au4 0.00007 0.00000 0.01438
Au5 -0.00034 0.00030 -0.00087
Au6 0.00007 0.00033 -0.00062
Au7 -0.00005 -0.00022 0.00065
Au8 -0.00034 -0.00011 0.00032
Au9 -0.00058 -0.00007 0.00064
Au10 -0.00018 -0.00028 0.00120
Au11 -0.00063 0.00034 -0.00220
Au12 -0.00019 0.00008 -0.00235
Au13 0.00032 -0.00024 0.00001
Au14 -0.00030 -0.00007 -0.00010
Au15 0.00011 -0.00020 0.00078
Au16 0.00034 -0.00021 0.00059
Au17 0.00009 -0.00016 0.00054
Au18 0.00040 -0.00017 0.00062
Au19 0.00026 0.00014 -0.00010
Au20 0.00002 0.00040 0.00011
Au21 -0.00008 0.00007 -0.00086
Au22 0.00005 -0.00009 -0.00139
Au23 -0.00014 -0.00003 0.00147
Au24 0.00001 -0.00014 0.00131

Yb1 moved by 0.00003 0.00011 -0.01500
Rb1 0.00028 -0.00138 0.00104
Rb2 0.00019 0.00061 -0.00090
Rb3 0.00085 -0.00042 0.00128
Rb4 0.00071 0.00111 0.00112
Rb5 -0.00018 -0.00056 0.00101
Rb6 -0.00054 0.00056 -0.00162
Rb7 0.00032 -0.00002 -0.00758
Rb8 -0.00060 -0.00002 -0.00013
Yb1 -0.00025 -0.00058 0.08229
Yb2 -0.00001 0.00034 -0.02569
Yb3 -0.00012 0.00022 0.00531
Yb4 -0.00012 -0.00006 -0.00677
Yb5 0.00011 -0.00007 0.00532
Yb6 0.00015 0.00030 -0.00481
Yb7 0.00018 -0.00011 -0.00131
Yb8 -0.00009 -0.00004 0.00143
Au1 0.00038 0.00003 -0.01036
Au2 -0.00007 0.00015 -0.01065
Au3 -0.00015 0.00010 -0.01451
Au4 0.00012 0.00019 -0.01480
Au5 -0.00034 0.00030 -0.00115
Au6 0.00007 0.00034 -0.00088
Au7 -0.00005 -0.00022 0.00065
Au8 -0.00034 -0.00011 0.00032
Au9 -0.00058 -0.00007 0.00064
Au10 -0.00018 -0.00029 0.00119
Au11 -0.00063 0.00034 -0.00220
Au12 -0.00019 0.00008 -0.00234
Au13 0.00032 -0.00024 0.00002
Au14 -0.00030 -0.00007 -0.00009
Au15 0.00011 -0.00020 0.00078
Au16 0.00034 -0.00021 0.00059
Au17 0.00009 -0.00016 0.00055
Au18 0.00040 -0.00017 0.00063
Au19 0.00026 0.00014 -0.00001
Au20 0.00002 0.00040 0.00020
Au21 -0.00008 0.00007 -0.00083
Au22 0.00005 -0.00009 -0.00136
Au23 -0.00014 -0.00003 0.00187
Au24 0.00001 -0.00014 0.00172

Yb2 moved by 0.01500 0.00000 0.00002
Rb1 -0.00045 -0.00138 0.00082
Rb2 0.00019 0.00061 -0.00087
Rb3 0.00085 -0.00042 0.00126
Rb4 0.00071 0.00111 0.00114
Rb5 -0.00018 -0.00056 0.00102
Rb6 -0.00054 0.00056 -0.00163
Rb7 0.00037 -0.00008 -0.00025
Rb8 -0.00060 -0.00002 -0.00012
Yb1 -0.00201 -0.00003 0.00421
Yb2 -0.06205 0.00019 -0.00418
Yb3 -0.00012 0.00022 0.00529
Yb4 -0.00012 -0.00006 -0.00677
Yb5 0.00011 -0.00007 0.00532
Yb6 0.00015 0.00030 -0.00481
Yb7 0.00018 -0.00011 -0.00129
Yb8 -0.00009 -0.00004 0.00146
Au1 0.01142 -0.00025 0.00031
Au2 0.01095 0.00028 0.00003
Au3 0.00000 0.00000 -0.00005
Au4 0.00029 0.00009 -0.00032
Au5 0.02064 0.00065 -0.00135
Au6 0.02117 -0.00003 -0.00111
Au7 -0.00005 -0.00022 0.00066
Au8 -0.00034 -0.00011 0.00032
Au9 -0.00058 -0.00007 0.00063
Au10 -0.00018 -0.00028 0.00119
Au11 -0.00063 0.00034 -0.00218
Au12 -0.00019 0.00008 -0.00233
Au13 0.00032 -0.00024 0.00001
Au14 -0.00030 -0.00007 -0.00010
Au15 0.00011 -0.00020 0.00079
Au16 0.00034 -0.00021 0.00060
Au17 0.00009 -0.00016 0.00055
Au18 0.00040 -0.00017 0.00064
Au19 0.00026 0.00014 -0.00005
Au20 0.00002 0.00040 0.00016
Au21 -0.00008 0.00007 -0.00085
Au22 0.00005 -0.00009 -0.00138
Au23 -0.00014 -0.00003 0.00169
Au24 0.00001 -0.00014 0.00153

Yb2 moved by -0.01500 0.00000 -0.00002
Rb1 0.00101 -0.00138 0.00082
Rb2 0.00019 0.00061 -0.00087
Rb3 0.00085 -0.00042 0.00126
Rb4 0.00071 0.00111 0.00115
Rb5 -0.00018 -0.00056 0.00103
Rb6 -0.00054 0.00056 -0.00162
Rb7 0.00024 -0.00008 -0.00027
Rb8 -0.00060 -0.00002 -0.00012
Yb1 0.00179 -0.00002 0.00422
Yb2 0.06197 0.00014 -0.00397
Yb3 -0.00012 0.00022 0.00529
Yb4 -0.00012 -0.00006 -0.00677
Yb5 0.00011 -0.00007 0.00532
Yb6 0.00015 0.00030 -0.00481
Yb7 0.00018 -0.00011 -0.00129
Yb8 -0.00010 -0.00004 0.00146
Au1 -0.01070 -0.00023 0.00026
Au2 -0.01112 0.00028 0.00001
Au3 -0.00039 0.00000 -0.00001
Au4 -0.00010 0.00009 -0.00028
Au5 -0.02131 0.00068 -0.00143
Au6 -0.02104 -0.00002 -0.00116
Au7 -0.00005 -0.00022 0.00065
Au8 -0.00034 -0.00011 0.00032
Au9 -0.00058 -0.00007 0.00063
Au10 -0.00018 -0.00028 0.00119
Au11 -0.00063 0.00034 -0.00219
Au12 -0.00018 0.00008 -0.00233
Au13 0.00032 -0.00024 0.00001
Au14 -0.00030 -0.00007 -0.00010
Au15 0.00011 -0.00020 0.00079
Au16 0.00034 -0.00021 0.00060
Au17 0.00009 -0.00016 0.00054
Au18 0.00040 -0.00017 0.00062
Au19 0.00026 0.00014 -0.00005
Au20 0.00002 0.00040 0.00016
Au21 -0.00008 0.00007 -0.00083
Au22 0.00005 -0.00009 -0.00136
Au23 -0.00014 -0.00003 0.00167
Au24 0.00001 -0.00014 0.00151

Yb2 moved by -0.00750 0.01299 0.00009
Rb1 0.00064 -0.00201 0.00080
Rb2 0.00019 0.00061 -0.00088
Rb3 0.00085 -0.00042 0.00127
Rb4 0.00071 0.00111 0.00112
Rb5 -0.00018 -0.00056 0.00101
Rb6 -0.00054 0.00056 -0.00161
Rb7 0.00027 -0.00003 -0.00026
Rb8 -0.00060 -0.00002 -0.00009
Yb1 0.00084 -0.00167 0.00420
Yb2 0.03097 -0.05355 -0.00447
Yb3 -0.00012 0.00022 0.00529
Yb4 -0.00012 -0.00006 -0.00677
Yb5 0.00011 -0.00007 0.00532
Yb6 0.00015 0.00030 -0.00481
Yb7 0.00018 -0.00011 -0.00129
Yb8 -0.00009 -0.00004 0.00146
Au1 -0.00501 0.00965 0.00036
Au2 -0.00577 0.00953 0.00010
Au3 -0.00029 0.00017 -0.00003
Au4 0.00000 0.00026 -0.00031
Au5 -0.01114 0.01830 -0.00125
Au6 -0.01017 0.01879 -0.00098
Au7 -0.00005 -0.00022 0.00066
Au8 -0.00034 -0.00011 0.00032
Au9 -0.00058 -0.00007 0.00064
Au10 -0.00018 -0.00028 0.00120
Au11 -0.00063 0.00033 -0.00220
Au12 -0.00019 0.00008 -0.00234
Au13 0.00032 -0.00024 0.00001
Au14 -0.00030 -0.00007 -0.00010
Au15 0.00011 -0.00020 0.00078
Au16 0.00034 -0.00021 0.00059
Au17 0.00009 -0.00016 0.00053
Au18 0.00040 -0.00017 0.00061
Au19 0.00026 0.00014 -0.00006
Au20 0.00002 0.00040 0.00015
Au21 -0.00008 0.00007 -0.00087
Au22 0.00005 -0.00009 -0.00140
Au23 -0.00014 -0.00003 0.00168
Au24 0.00001 -0.00014 0.00152

Yb2 moved by 0.00750 -0.01299 -0.00009
Rb1 -0.00008 -0.00075 0.00082
Rb2 0.00019 0.00061 -0.00088
Rb3 0.00085 -0.00042 0.00126
Rb4 0.00071 0.00111 0.00112
Rb5 -0.00018 -0.00056 0.00101
Rb6 -0.00054 0.00056 -0.00163
Rb7 0.00034 -0.00014 -0.00024
Rb8 -0.00060 -0.00002 -0.00011
Yb1 -0.00106 0.00162 0.00423
Yb2 -0.03106 0.05388 -0.00369
Yb3 -0.00012 0.00022 0.00529
Yb4 -0.00012 -0.00006 -0.00677
Yb5 0.00011 -0.00007 0.00532
Yb6 0.00015 0.00030 -0.00481
Yb7 0.00018 -0.00011 -0.00129
Yb8 -0.00009 -0.00004 0.00145
Au1 0.00607 -0.00953 0.00022
Au2 0.00525 -0.00957 -0.00005
Au3 -0.00010 -0.00016 -0.00005
Au4 0.00020 -0.00007 -0.00032
Au5 0.00984 -0.01806 -0.00151
Au6 0.01093 -0.01775 -0.00126
Au7 -0.00005 -0.00022 0.00065
Au8 -0.00034 -0.00011 0.00032
Au9 -0.00058 -0.00007 0.00064
Au10 -0.00018 -0.00029 0.00120
Au11 -0.00063 0.00034 -0.00219
Au12 -0.00019 0.00008 -0.00233
Au13 0.00032 -0.00024 0.00001
Au14 -0.00030 -0.00007 -0.00010
Au15 0.00011 -0.00020 0.00079
Au16 0.00034 -0.00021 0.00060
Au17 0.00009 -0.00016 0.00054
Au18 0.00040 -0.00017 0.00062
Au19 0.00026 0.00014 -0.00006
Au20 0.00002 0.00040 0.00015
Au21 -0.00008 0.00007 -0.00085
Au22 0.00005 -0.00009 -0.00138
Au23 -0.00014 -0.00003 0.00166
Au24 0.00001 -0.00014 0.00151

Yb2 moved by -0.00003 -0.00011 0.01500
Rb1 0.00027 -0.00146 0.01082
Rb2 0.00019 0.00061 -0.00098
Rb3 0.00085 -0.00042 0.00126
Rb4 0.00071 0.00111 0.00113
Rb5 -0.00018 -0.00056 0.00106
Rb6 -0.00054 0.00056 -0.00163
Rb7 0.00031 -0.00008 -0.00044
Rb8 -0.00060 -0.00002 -0.00011
Yb1 -0.00014 -0.00020 0.02562
Yb2 0.00009 0.00074 -0.08516
Yb3 -0.00012 0.00022 0.00528
Yb4 -0.00012 -0.00006 -0.00679
Yb5 0.00011 -0.00007 0.00532
Yb6 0.00015 0.00030 -0.00481
Yb7 0.00018 -0.00011 -0.00130
Yb8 -0.00009 -0.00004 0.00147
Au1 0.00035 -0.00012 0.01136
Au2 -0.00011 0.00000 0.01108
Au3 -0.00019 0.00000 0.00012
Au4 0.00010 0.00009 -0.00017
Au5 -0.00036 0.00022 0.01235
Au6 0.00003 0.00025 0.01264
Au7 -0.00005 -0.00022 0.00065
Au8 -0.00034 -0.00011 0.00032
Au9 -0.00058 -0.00007 0.00064
Au10 -0.00018 -0.00029 0.00120
Au11 -0.00063 0.00034 -0.00219
Au12 -0.00019 0.00008 -0.00233
Au13 0.00032 -0.00024 0.00001
Au14 -0.00030 -0.00007 -0.00010
Au15 0.00011 -0.00020 0.00079
Au16 0.00034 -0.00021 0.00060
Au17 0.00009 -0.00016 0.00054
Au18 0.00040 -0.00017 0.00062
Au19 0.00026 0.00014 -0.00003
Au20 0.00002 0.00040 0.00018
Au21 -0.00008 0.00007 -0.00086
Au22 0.00005 -0.00009 -0.00139
Au23 -0.00014 -0.00003 0.00171
Au24 0.00001 -0.00014 0.00155

Yb2 moved by 0.00003 0.00011 -0.01500
Rb1 0.00029 -0.00130 -0.00942
Rb2 0.00019 0.00061 -0.00076
Rb3 0.00085 -0.00042 0.00125
Rb4 0.00071 0.00111 0.00116
Rb5 -0.00018 -0.00056 0.00099
Rb6 -0.00054 0.00056 -0.00163
Rb7 0.00031 -0.00008 -0.00009
Rb8 -0.00060 -0.00002 -0.00010
Yb1 -0.00009 0.00014 -0.01662
Yb2 -0.00017 -0.00040 0.07606
Yb3 -0.00012 0.00022 0.00531
Yb4 -0.00012 -0.00006 -0.00675
Yb5 0.00011 -0.00007 0.00532
Yb6 0.00015 0.00030 -0.00481
Yb7 0.00018 -0.00011 -0.00128
Yb8 -0.00009 -0.00004 0.00144
Au1 0.00037 0.00004 -0.01103
Au2 -0.00007 0.00016 -0.01129
Au3 -0.00019 0.00000 -0.00016
Au4 0.00010 0.00009 -0.00042
Au5 -0.00031 0.00038 -0.01456
Au6 0.00011 0.00042 -0.01434
Au7 -0.00005 -0.00022 0.00065
Au8 -0.00034 -0.00011 0.00032
Au9 -0.00058 -0.00007 0.00062
Au10 -0.00018 -0.00028 0.00117
Au11 -0.00063 0.00034 -0.00218
Au12 -0.00019 0.00008 -0.00232
Au13 0.00032 -0.00024 0.00003
Au14 -0.00030 -0.00007 -0.00008
Au15 0.00011 -0.00020 0.00080
Au16 0.00034 -0.00021 0.00061
Au17 0.00009 -0.00016 0.00054
Au18 0.00040 -0.00017 0.00063
Au19 0.00026 0.00014 -0.00008
Au20 0.00002 0.00040 0.00013
Au21 -0.00008 0.00007 -0.00086
Au22 0.00005 -0.00009 -0.00139
Au23 -0.00014 -0.00003 0.00166
Au24 0.00001 -0.00014 0.00150

Yb3 moved by 0.01500 0.00000 0.00002
Rb1 0.00028 -0.00138 0.00080
Rb2 0.00019 0.00061 -0.00087
Rb3 0.00096 -0.00042 0.00124
Rb4 0.00000 0.00111 0.00113
Rb5 -0.00018 -0.00056 0.00103
Rb6 -0.00054 0.00056 -0.00163
Rb7 0.00031 -0.00008 -0.00025
Rb8 -0.00060 -0.00002 -0.00011
Yb1 -0.00011 -0.00003 0.00427
Yb2 -0.00004 0.00017 -0.00435
Yb3 -0.06248 0.00025 0.00490
Yb4 -0.00223 -0.00006 -0.00671
Yb5 0.00011 -0.00007 0.00532
Yb6 0.00015 0.00030 -0.00481
Yb7 0.00018 -0.00011 -0.00129
Yb8 -0.00009 -0.00004 0.00145
Au1 0.00036 -0.00004 0.00004
Au2 -0.00009 0.00008 -0.00023
Au3 -0.00019 0.00000 -0.00005
Au4 0.00010 0.00009 -0.00032
Au5 -0.00034 0.00030 -0.00100
Au6 0.00007 0.00033 -0.00074
Au7 0.01080 -0.00042 0.00042
Au8 0.01048 0.00008 0.00010
Au9 0.02097 0.00030 0.00104
Au10 0.02150 -0.00068 0.00161
Au11 -0.00054 0.00034 -0.00219
Au12 -0.00009 0.00007 -0.00233
Au13 0.00032 -0.00024 0.00003
Au14 -0.00030 -0.00007 -0.00008
Au15 0.00011 -0.00020 0.00080
Au16 0.00034 -0.00021 0.00060
Au17 0.00009 -0.00016 0.00054
Au18 0.00040 -0.00017 0.00063
Au19 0.00026 0.00014 -0.00006
Au20 0.00002 0.00040 0.00015
Au21 -0.00008 0.00007 -0.00086
Au22 0.00005 -0.00009 -0.00139
Au23 -0.00014 -0.00003 0.00167
Au24 0.00001 -0.00014 0.00152

Yb3 moved by -0.01500 0.00000 -0.00002
Rb1 0.00028 -0.00138 0.00079
Rb2 0.00019 0.00061 -0.00088
Rb3 0.00073 -0.00042 0.00126
Rb4 0.00142 0.00111 0.00111
Rb5 -0.00018 -0.00056 0.00101
Rb6 -0.00054 0.00056 -0.00163
Rb7 0.00031 -0.00008 -0.00024
Rb8 -0.00060 -0.00002 -0.00010
Yb1 -0.00011 -0.00003 0.00427
Yb2 -0.00004 0.00017 -0.00435
Yb3 0.06224 0.00019 0.00509
Yb4 0.00200 -0.00006 -0.00671
Yb5 0.00011 -0.00007 0.00532
Yb6 0.00015 0.00030 -0.00481
Yb7 0.00018 -0.00011 -0.00129
Yb8 -0.00009 -0.00004 0.00145
Au1 0.00036 -0.00004 0.00002
Au2 -0.00009 0.00008 -0.00025
Au3 -0.00019 0.00000 -0.00004
Au4 0.00010 0.00009 -0.00032
Au5 -0.00034 0.00030 -0.00100
Au6 0.00007 0.00033 -0.00074
Au7 -0.01090 -0.00042 0.00038
Au8 -0.01117 0.00010 0.00004
Au9 -0.02212 0.00030 0.00100
Au10 -0.02185 -0.00064 0.00154
Au11 -0.00073 0.00034 -0.00219
Au12 -0.00028 0.00007 -0.00233
Au13 0.00032 -0.00024 0.00003
Au14 -0.00030 -0.00007 -0.00008
Au15 0.00011 -0.00020 0.00079
Au16 0.00034 -0.00021 0.00060
Au17 0.00009 -0.00016 0.00053
Au18 0.00040 -0.00017 0.00062
Au19 0.00026 0.00014 -0.00006
Au20 0.00002 0.00040 0.00015
Au21 -0.00008 0.00007 -0.00085
Au22 0.00005 -0.00009 -0.00138
Au23 -0.00014 -0.00003 0.00166
Au24 0.00001 -0.00014 0.00150

Yb3 moved by -0.00750 0.01299 0.00009
Rb1 0.00028 -0.00138 0.00080
Rb2 0.00019 0.00061 -0.00088
Rb3 0.00079 -0.00032 0.00127
Rb4 0.00107 0.00050 0.00110
Rb5 -0.00018 -0.00056 0.00101
Rb6 -0.00054 0.00056 -0.00162
Rb7 0.00031 -0.00008 -0.00024
Rb8 -0.00060 -0.00002 -0.00012
Yb1 -0.00011 -0.00003 0.00427
Yb2 -0.00004 0.00017 -0.00435
Yb3 0.03107 -0.05380 0.00458
Yb4 0.00094 -0.00189 -0.00673
Yb5 0.00011 -0.00007 0.00532
Yb6 0.00015 0.00030 -0.00481
Yb7 0.00018 -0.00011 -0.00129
Yb8 -0.00009 -0.00004 0.00145
Au1 0.00036 -0.00004 0.00003
Au2 -0.00009 0.00008 -0.00024
Au3 -0.00019 0.00000 -0.00006
Au4 0.00010 0.00009 -0.00034
Au5 -0.00034 0.00030 -0.00100
Au6 0.00007 0.00033 -0.00074
Au7 -0.00530 0.00925 0.00049
Au8 -0.00593 0.00919 0.00015
Au9 -0.01167 0.01839 0.00116
Au10 -0.01070 0.01869 0.00172
Au11 -0.00068 0.00041 -0.00220
Au12 -0.00023 0.00016 -0.00234
Au13 0.00032 -0.00024 0.00003
Au14 -0.00030 -0.00007 -0.00008
Au15 0.00011 -0.00020 0.00079
Au16 0.00034 -0.00021 0.00059
Au17 0.00009 -0.00016 0.00056
Au18 0.00040 -0.00017 0.00064
Au19 0.00026 0.00014 -0.00006
Au20 0.00002 0.00040 0.00015
Au21 -0.00008 0.00007 -0.00085
Au22 0.00005 -0.00009 -0.00138
Au23 -0.00014 -0.00003 0.00167
Au24 0.00001 -0.00014 0.00151

Yb3 moved by 0.00750 -0.01299 -0.00009
Rb1 0.00028 -0.00138 0.00080
Rb2 0.00019 0.00061 -0.00087
Rb3 0.00091 -0.00052 0.00127
Rb4 0.00036 0.00173 0.00112
Rb5 -0.00018 -0.00056 0.00102
Rb6 -0.00054 0.00056 -0.00162
Rb7 0.00031 -0.00008 -0.00026
Rb8 -0.00060 -0.00002 -0.00012
Yb1 -0.00011 -0.00003 0.00427
Yb2 -0.00004 0.00017 -0.00435
Yb3 -0.03131 0.05424 0.00541
Yb4 -0.00117 0.00178 -0.00669
Yb5 0.00011 -0.00007 0.00532
Yb6 0.00015 0.00030 -0.00481
Yb7 0.00018 -0.00011 -0.00129
Yb8 -0.00009 -0.00004 0.00145
Au1 0.00036 -0.00004 0.00004
Au2 -0.00009 0.00008 -0.00023
Au3 -0.00019 0.00000 -0.00004
Au4 0.00010 0.00009 -0.00031
Au5 -0.00034 0.00030 -0.00100
Au6 0.00007 0.00033 -0.00074
Au7 0.00554 -0.00950 0.00032
Au8 0.00490 -0.00960 -0.00001
Au9 0.00987 -0.01890 0.00087
Au10 0.01099 -0.01889 0.00145
Au11 -0.00059 0.00026 -0.00220
Au12 -0.00014 0.00000 -0.00235
Au13 0.00032 -0.00024 0.00001
Au14 -0.00030 -0.00007 -0.00009
Au15 0.00011 -0.00020 0.00078
Au16 0.00034 -0.00021 0.00059
Au17 0.00009 -0.00016 0.00055
Au18 0.00040 -0.00017 0.00063
Au19 0.00026 0.00014 -0.00005
Au20 0.00002 0.00040 0.00016
Au21 -0.00008 0.00007 -0.00085
Au22 0.00005 -0.00009 -0.00138
Au23 -0.00014 -0.00003 0.00168
Au24 0.00001 -0.00014 0.00152

Yb3 moved by -0.00003 -0.00011 0.01500
Rb1 0.00028 -0.00138 0.00080
Rb2 0.00019 0.00061 -0.00084
Rb3 0.00085 -0.00042 0.00099
Rb4 0.00070 0.00103 0.01146
Rb5 -0.00018 -0.00056 0.00092
Rb6 -0.00054 0.00056 -0.00163
Rb7 0.00031 -0.00008 -0.00025
Rb8 -0.00060 -0.00002 -0.00014
Yb1 -0.00011 -0.00003 0.00426
Yb2 -0.00004 0.00017 -0.00436
Yb3 0.00002 0.00076 -0.07508
Yb4 -0.00014 -0.00024 0.01516
Yb5 0.00011 -0.00007 0.00535
Yb6 0.00015 0.00030 -0.00480
Yb7 0.00018 -0.00011 -0.00129
Yb8 -0.00009 -0.00004 0.00145
Au1 0.00036 -0.00004 0.00004
Au2 -0.00009 0.00008 -0.00023
Au3 -0.00019 0.00000 -0.00005
Au4 0.00010 0.00009 -0.00032
Au5 -0.00034 0.00030 -0.00100
Au6 0.00007 0.00033 -0.00074
Au7 -0.00007 -0.00028 0.01135
Au8 -0.00036 -0.00017 0.01103
Au9 -0.00062 -0.00015 0.01424
Au10 -0.00020 -0.00037 0.01483
Au11 -0.00063 0.00034 -0.00230
Au12 -0.00019 0.00008 -0.00246
Au13 0.00032 -0.00024 0.00003
Au14 -0.00030 -0.00007 -0.00007
Au15 0.00011 -0.00020 0.00080
Au16 0.00034 -0.00021 0.00061
Au17 0.00009 -0.00016 0.00056
Au18 0.00040 -0.00017 0.00064
Au19 0.00026 0.00014 -0.00005
Au20 0.00002 0.00040 0.00016
Au21 -0.00008 0.00007 -0.00083
Au22 0.00005 -0.00009 -0.00136
Au23 -0.00014 -0.00003 0.00167
Au24 0.00001 -0.00014 0.00152

Yb3 moved by 0.00003 0.00011 -0.01500
Rb1 0.00028 -0.00138 0.00080
Rb2 0.00019 0.00061 -0.00090
Rb3 0.00085 -0.00043 0.00155
Rb4 0.00073 0.00120 -0.00898
Rb5 -0.00018 -0.00056 0.00113
Rb6 -0.00054 0.00056 -0.00163
Rb7 0.00031 -0.00008 -0.00027
Rb8 -0.00060 -0.00002 -0.00010
Yb1 -0.00011 -0.00003 0.00428
Yb2 -0.00004 0.00017 -0.00433
Yb3 -0.00026 -0.00034 0.08610
Yb4 -0.00009 0.00013 -0.02920
Yb5 0.00011 -0.00007 0.00528
Yb6 0.00015 0.00030 -0.00482
Yb7 0.00018 -0.00011 -0.00128
Yb8 -0.00009 -0.00004 0.00145
Au1 0.00036 -0.00004 0.00003
Au2 -0.00009 0.00008 -0.00023
Au3 -0.00019 0.00000 -0.00005
Au4 0.00010 0.00009 -0.00032
Au5 -0.00034 0.00030 -0.00101
Au6 0.00007 0.00033 -0.00075
Au7 -0.00002 -0.00016 -0.01030
Au8 -0.00033 -0.00004 -0.01065
Au9 -0.00054 0.00001 -0.01279
Au10 -0.00015 -0.00020 -0.01227
Au11 -0.00063 0.00033 -0.00210
Au12 -0.00018 0.00007 -0.00223
Au13 0.00032 -0.00024 0.00001
Au14 -0.00030 -0.00007 -0.00010
Au15 0.00011 -0.00020 0.00078
Au16 0.00034 -0.00021 0.00059
Au17 0.00009 -0.00016 0.00055
Au18 0.00040 -0.00017 0.00063
Au19 0.00026 0.00014 -0.00006
Au20 0.00002 0.00040 0.00015
Au21 -0.00008 0.00007 -0.00087
Au22 0.00005 -0.00009 -0.00140
Au23 -0.00014 -0.00003 0.00170
Au24 0.00001 -0.00014 0.00154

Yb4 moved by 0.01500 0.00000 0.00002
Rb1 0.00028 -0.00138 0.00079
Rb2 0.00019 0.00061 -0.00089
Rb3 0.00018 -0.00042 0.00129
Rb4 0.00082 0.00111 0.00112
Rb5 -0.00018 -0.00056 0.00100
Rb6 -0.00054 0.00056 -0.00162
Rb7 0.00031 -0.00008 -0.00025
Rb8 -0.00060 -0.00002 -0.00010
Yb1 -0.00011 -0.00003 0.00427
Yb2 -0.00004 0.00017 -0.00435
Yb3 -0.00224 0.00022 0.00523
Yb4 -0.06219 -0.00003 -0.00654
Yb5 0.00011 -0.00007 0.00532
Yb6 0.00015 0.00030 -0.00481
Yb7 0.00018 -0.00011 -0.00129
Yb8 -0.00009 -0.00004 0.00146
Au1 0.00036 -0.00004 0.00003
Au2 -0.00009 0.00008 -0.00023
Au3 -0.00019 0.00000 -0.00004
Au4 0.00010 0.00009 -0.00031
Au5 -0.00034 0.00030 -0.00100
Au6 0.00007 0.00033 -0.00074
Au7 0.01079 -0.00042 0.00092
Au8 0.01051 0.00008 0.00058
Au9 -0.00048 -0.00007 0.00066
Au10 -0.00007 -0.00029 0.00121
Au11 0.02075 0.00070 -0.00255
Au12 0.02128 -0.00031 -0.00271
Au13 0.00032 -0.00024 0.00001
Au14 -0.00030 -0.00007 -0.00010
Au15 0.00011 -0.00020 0.00078
Au16 0.00034 -0.00021 0.00059
Au17 0.00009 -0.00016 0.00053
Au18 0.00040 -0.00017 0.00062
Au19 0.00026 0.00014 -0.00006
Au20 0.00002 0.00040 0.00015
Au21 -0.00008 0.00007 -0.00085
Au22 0.00005 -0.00009 -0.00138
Au23 -0.00014 -0.00003 0.00166
Au24 0.00001 -0.00014 0.00151

Yb4 moved by -0.01500 0.00000 -0.00002
Rb1 0.00028 -0.00138 0.00082
Rb2 0.00019 0.00061 -0.00087
Rb3 0.00152 -0.00042 0.00127
Rb4 0.00061 0.00111 0.00114
Rb5 -0.00018 -0.00056 0.00103
Rb6 -0.00054 0.00056 -0.00164
Rb7 0.00031 -0.00008 -0.00026
Rb8 -0.00060 -0.00002 -0.00012
Yb1 -0.00011 -0.00003 0.00427
Yb2 -0.00004 0.00017 -0.00435
Yb3 0.00200 0.00022 0.00524
Yb4 0.06195 -0.00008 -0.00641
Yb5 0.00011 -0.00007 0.00532
Yb6 0.00015 0.00030 -0.00481
Yb7 0.00018 -0.00011 -0.00128
Yb8 -0.00009 -0.00004 0.00145
Au1 0.00036 -0.00004 0.00004
Au2 -0.00009 0.00008 -0.00023
Au3 -0.00019 0.00000 -0.00005
Au4 0.00010 0.00009 -0.00033
Au5 -0.00034 0.00030 -0.00101
Au6 0.00007 0.00033 -0.00075
Au7 -0.01089 -0.00042 0.00088
Au8 -0.01120 0.00010 0.00057
Au9 -0.00068 -0.00007 0.00064
Au10 -0.00028 -0.00029 0.00119
Au11 -0.02202 0.00071 -0.00260
Au12 -0.02165 -0.00028 -0.00273
Au13 0.00032 -0.00024 0.00002
Au14 -0.00030 -0.00007 -0.00009
Au15 0.00011 -0.00020 0.00080
Au16 0.00034 -0.00021 0.00060
Au17 0.00009 -0.00016 0.00056
Au18 0.00040 -0.00017 0.00064
Au19 0.00026 0.00014 -0.00005
Au20 0.00002 0.00040 0.00016
Au21 -0.00008 0.00007 -0.00086
Au22 0.00005 -0.00009 -0.00139
Au23 -0.00014 -0.00003 0.00169
Au24 0.00001 -0.00014 0.00153

Yb4 moved by -0.00750 0.01299 0.00009
Rb1 0.00028 -0.00138 0.00080
Rb2 0.00019 0.00061 -0.00087
Rb3 0.00118 -0.00100 0.00127
Rb4 0.00066 0.00120 0.00116
Rb5 -0.00018 -0.00056 0.00103
Rb6 -0.00054 0.00056 -0.00162
Rb7 0.00031 -0.00008 -0.00025
Rb8 -0.00060 -0.00002 -0.00012
Yb1 -0.00011 -0.00003 0.00427
Yb2 -0.00004 0.00017 -0.00435
Yb3 0.00094 -0.00162 0.00522
Yb4 0.03092 -0.05382 -0.00689
Yb5 0.00011 -0.00007 0.00532
Yb6 0.00015 0.00030 -0.00481
Yb7 0.00018 -0.00011 -0.00129
Yb8 -0.00009 -0.00004 0.00145
Au1 0.00036 -0.00004 0.00004
Au2 -0.00009 0.00008 -0.00023
Au3 -0.00019 0.00000 -0.00004
Au4 0.00010 0.00009 -0.00031
Au5 -0.00034 0.00030 -0.00100
Au6 0.00007 0.00033 -0.00074
Au7 -0.00530 0.00928 0.00096
Au8 -0.00595 0.00918 0.00064
Au9 -0.00063 0.00002 0.00063
Au10 -0.00023 -0.00020 0.00119
Au11 -0.01164 0.01868 -0.00244
Au12 -0.01061 0.01885 -0.00257
Au13 0.00032 -0.00024 0.00004
Au14 -0.00030 -0.00007 -0.00007
Au15 0.00011 -0.00020 0.00079
Au16 0.00034 -0.00021 0.00060
Au17 0.00009 -0.00016 0.00055
Au18 0.00040 -0.00017 0.00063
Au19 0.00026 0.00014 -0.00005
Au20 0.00002 0.00040 0.00016
Au21 -0.00008 0.00007 -0.00084
Au22 0.00005 -0.00009 -0.00137
Au23 -0.00014 -0.00003 0.00167
Au24 0.00001 -0.00014 0.00152

Yb4 moved by 0.00750 -0.01299 -0.00009
Rb1 0.00028 -0.00138 0.00081
Rb2 0.00019 0.00061 -0.00087
Rb3 0.00051 0.00015 0.00127
Rb4 0.00076 0.00102 0.00114
Rb5 -0.00018 -0.00056 0.00102
Rb6 -0.00054 0.00056 -0.00165
Rb7 0.00031 -0.00008 -0.00026
Rb8 -0.00060 -0.00002 -0.00011
Yb1 -0.00011 -0.00003 0.00427
Yb2 -0.00004 0.00017 -0.00435
Yb3 -0.00118 0.00205 0.00525
Yb4 -0.03116 0.05371 -0.00606
Yb5 0.00011 -0.00007 0.00532
Yb6 0.00015 0.00030 -0.00481
Yb7 0.00018 -0.00011 -0.00129
Yb8 -0.00009 -0.00004 0.00145
Au1 0.00036 -0.00004 0.00002
Au2 -0.00009 0.00008 -0.00025
Au3 -0.00019 0.00000 -0.00004
Au4 0.00010 0.00009 -0.00031
Au5 -0.00034 0.00030 -0.00102
Au6 0.00007 0.00033 -0.00076
Au7 0.00554 -0.00953 0.00084
Au8 0.00491 -0.00960 0.00050
Au9 -0.00053 -0.00015 0.00065
Au10 -0.00012 -0.00037 0.00121
Au11 0.00974 -0.01837 -0.00270
Au12 0.01088 -0.01833 -0.00285
Au13 0.00032 -0.00024 0.00000
Au14 -0.00030 -0.00007 -0.00011
Au15 0.00011 -0.00020 0.00080
Au16 0.00034 -0.00021 0.00061
Au17 0.00009 -0.00016 0.00053
Au18 0.00040 -0.00017 0.00062
Au19 0.00026 0.00014 -0.00006
Au20 0.00002 0.00040 0.00015
Au21 -0.00008 0.00007 -0.00085
Au22 0.00005 -0.00009 -0.00138
Au23 -0.00014 -0.00003 0.00167
Au24 0.00001 -0.00014 0.00152

Yb4 moved by -0.00003 -0.00011 0.01500
Rb1 0.00028 -0.00138 0.00082
Rb2 0.00019 0.00061 -0.00087
Rb3 0.00084 -0.00051 0.01112
Rb4 0.00071 0.00112 0.00079
Rb5 -0.00018 -0.00056 0.00103
Rb6 -0.00054 0.00056 -0.00173
Rb7 0.00031 -0.00008 -0.00025
Rb8 -0.00060 -0.00002 -0.00010
Yb1 -0.00011 -0.00003 0.00427
Yb2 -0.00004 0.00017 -0.00436
Yb3 -0.00015 0.00003 0.02772
Yb4 0.00006 0.00051 -0.08701
Yb5 0.00011 -0.00007 0.00536
Yb6 0.00015 0.00030 -0.00477
Yb7 0.00018 -0.00011 -0.00129
Yb8 -0.00009 -0.00004 0.00145
Au1 0.00036 -0.00004 0.00003
Au2 -0.00009 0.00008 -0.00024
Au3 -0.00019 0.00000 -0.00005
Au4 0.00010 0.00009 -0.00032
Au5 -0.00034 0.00030 -0.00100
Au6 0.00007 0.00033 -0.00074
Au7 -0.00007 -0.00029 0.01148
Au8 -0.00038 -0.00018 0.01116
Au9 -0.00058 -0.00007 0.00067
Au10 -0.00018 -0.00028 0.00120
Au11 -0.00067 0.00025 0.01112
Au12 -0.00024 -0.00001 0.01101
Au13 0.00032 -0.00024 -0.00001
Au14 -0.00030 -0.00007 -0.00012
Au15 0.00011 -0.00020 0.00078
Au16 0.00034 -0.00021 0.00059
Au17 0.00009 -0.00016 0.00054
Au18 0.00040 -0.00017 0.00062
Au19 0.00026 0.00014 -0.00005
Au20 0.00002 0.00040 0.00015
Au21 -0.00008 0.00007 -0.00086
Au22 0.00005 -0.00009 -0.00139
Au23 -0.00014 -0.00003 0.00167
Au24 0.00001 -0.00014 0.00151

Yb4 moved by 0.00003 0.00011 -0.01500
Rb1 0.00028 -0.00138 0.00080
Rb2 0.00019 0.00061 -0.00087
Rb3 0.00086 -0.00034 -0.00880
Rb4 0.00071 0.00111 0.00147
Rb5 -0.00018 -0.00056 0.00102
Rb6 -0.00054 0.00056 -0.00156
Rb7 0.00031 -0.00008 -0.00028
Rb8 -0.00060 -0.00002 -0.00010
Yb1 -0.00011 -0.00003 0.00427
Yb2 -0.00004 0.00017 -0.00433
Yb3 -0.00009 0.00040 -0.01664
Yb4 -0.00029 -0.00062 0.07303
Yb5 0.00011 -0.00007 0.00528
Yb6 0.00015 0.00030 -0.00484
Yb7 0.00018 -0.00011 -0.00129
Yb8 -0.00009 -0.00004 0.00146
Au1 0.00036 -0.00004 0.00004
Au2 -0.00009 0.00008 -0.00023
Au3 -0.00019 0.00000 -0.00003
Au4 0.00010 0.00009 -0.00030
Au5 -0.00034 0.00030 -0.00101
Au6 0.00007 0.00033 -0.00075
Au7 -0.00003 -0.00015 -0.00992
Au8 -0.00031 -0.00004 -0.01026
Au9 -0.00058 -0.00007 0.00063
Au10 -0.00018 -0.00029 0.00121
Au11 -0.00060 0.00042 -0.01570
Au12 -0.00013 0.00016 -0.01587
Au13 0.00032 -0.00024 0.00001
Au14 -0.00030 -0.00007 -0.00010
Au15 0.00011 -0.00020 0.00082
Au16 0.00034 -0.00021 0.00063
Au17 0.00009 -0.00016 0.00053
Au18 0.00040 -0.00017 0.00062
Au19 0.00026 0.00014 -0.00005
Au20 0.00002 0.00040 0.00016
Au21 -0.00008 0.00007 -0.00086
Au22 0.00005 -0.00009 -0.00139
Au23 -0.00014 -0.00003 0.00169
Au24 0.00001 -0.00014 0.00153

Yb5 moved by 0.01500 0.00000 0.00002
Rb1 0.00028 -0.00138 0.00082
Rb2 0.00019 0.00061 -0.00087
Rb3 0.00085 -0.00042 0.00126
Rb4 0.00071 0.00111 0.00111
Rb5 -0.00018 -0.00056 0.00101
Rb6 -0.00123 0.00056 -0.00165
Rb7 0.00031 -0.00008 -0.00026
Rb8 -0.00053 -0.00002 -0.00010
Yb1 -0.00011 -0.00003 0.00427
Yb2 -0.00004 0.00017 -0.00434
Yb3 -0.00012 0.00022 0.00530
Yb4 -0.00012 -0.00006 -0.00677
Yb5 -0.06143 -0.00004 0.00499
Yb6 -0.00170 0.00030 -0.00476
Yb7 0.00018 -0.00011 -0.00129
Yb8 -0.00009 -0.00004 0.00146
Au1 0.00036 -0.00004 0.00003
Au2 -0.00009 0.00008 -0.00024
Au3 -0.00019 0.00000 -0.00003
Au4 0.00010 0.00009 -0.00031
Au5 -0.00034 0.00030 -0.00102
Au6 0.00007 0.00033 -0.00076
Au7 -0.00005 -0.00022 0.00066
Au8 -0.00034 -0.00011 0.00033
Au9 -0.00058 -0.00007 0.00066
Au10 -0.00018 -0.00029 0.00121
Au11 -0.00063 0.00034 -0.00219
Au12 -0.00018 0.00008 -0.00233
Au13 0.01129 -0.00045 -0.00024
Au14 0.01069 0.00013 -0.00033
Au15 0.02099 0.00015 0.00118
Au16 0.02114 -0.00058 0.00100
Au17 0.00028 -0.00016 0.00051
Au18 0.00059 -0.00017 0.00060
Au19 0.00026 0.00014 -0.00006
Au20 0.00002 0.00040 0.00015
Au21 -0.00008 0.00007 -0.00086
Au22 0.00005 -0.00009 -0.00139
Au23 -0.00014 -0.00003 0.00167
Au24 0.00001 -0.00014 0.00152

Yb5 moved by -0.01500 0.00000 -0.00002
Rb1 0.00028 -0.00138 0.00080
Rb2 0.00019 0.00061 -0.00088
Rb3 0.00085 -0.00042 0.00124
Rb4 0.00071 0.00111 0.00116
Rb5 -0.00018 -0.00056 0.00105
Rb6 0.00015 0.00056 -0.00167
Rb7 0.00031 -0.00008 -0.00026
Rb8 -0.00066 -0.00002 -0.00011
Yb1 -0.00011 -0.00003 0.00427
Yb2 -0.00004 0.00017 -0.00435
Yb3 -0.00012 0.00022 0.00530
Yb4 -0.00012 -0.00006 -0.00677
Yb5 0.06165 -0.00010 0.00511
Yb6 0.00201 0.00030 -0.00476
Yb7 0.00018 -0.00011 -0.00128
Yb8 -0.00009 -0.00004 0.00145
Au1 0.00036 -0.00004 0.00005
Au2 -0.00009 0.00008 -0.00022
Au3 -0.00019 0.00000 -0.00004
Au4 0.00010 0.00009 -0.00031
Au5 -0.00034 0.00030 -0.00100
Au6 0.00007 0.00033 -0.00074
Au7 -0.00005 -0.00022 0.00064
Au8 -0.00034 -0.00011 0.00031
Au9 -0.00058 -0.00007 0.00062
Au10 -0.00018 -0.00028 0.00118
Au11 -0.00063 0.00034 -0.00218
Au12 -0.00019 0.00008 -0.00232
Au13 -0.01065 -0.00043 -0.00024
Au14 -0.01129 0.00013 -0.00036
Au15 -0.02078 0.00018 0.00118
Au16 -0.02045 -0.00057 0.00096
Au17 -0.00009 -0.00016 0.00053
Au18 0.00021 -0.00017 0.00062
Au19 0.00026 0.00014 -0.00006
Au20 0.00002 0.00040 0.00015
Au21 -0.00008 0.00007 -0.00086
Au22 0.00005 -0.00009 -0.00139
Au23 -0.00014 -0.00003 0.00168
Au24 0.00001 -0.00014 0.00152

Yb5 moved by -0.00750 0.01299 0.00009
Rb1 0.00028 -0.00138 0.00082
Rb2 0.00019 0.00061 -0.00086
Rb3 0.00085 -0.00042 0.00124
Rb4 0.00071 0.00111 0.00115
Rb5 -0.00018 -0.00056 0.00104
Rb6 -0.00019 -0.00004 -0.00168
Rb7 0.00031 -0.00008 -0.00025
Rb8 -0.00063 0.00004 -0.00013
Yb1 -0.00011 -0.00003 0.00427
Yb2 -0.00004 0.00017 -0.00435
Yb3 -0.00012 0.00022 0.00530
Yb4 -0.00012 -0.00006 -0.00677
Yb5 0.03089 -0.05338 0.00464
Yb6 0.00108 -0.00131 -0.00477
Yb7 0.00018 -0.00011 -0.00129
Yb8 -0.00009 -0.00004 0.00146
Au1 0.00036 -0.00004 0.00002
Au2 -0.00009 0.00008 -0.00024
Au3 -0.00019 0.00000 -0.00005
Au4 0.00010 0.00009 -0.00032
Au5 -0.00034 0.00030 -0.00102
Au6 0.00007 0.00033 -0.00076
Au7 -0.00005 -0.00022 0.00065
Au8 -0.00034 -0.00011 0.00032
Au9 -0.00058 -0.00007 0.00063
Au10 -0.00018 -0.00029 0.00118
Au11 -0.00063 0.00034 -0.00217
Au12 -0.00019 0.00008 -0.00232
Au13 -0.00500 0.00936 -0.00015
Au14 -0.00596 0.00936 -0.00027
Au15 -0.01066 0.01770 0.00133
Au16 -0.00974 0.01798 0.00113
Au17 0.00000 0.00000 0.00055
Au18 0.00030 -0.00001 0.00063
Au19 0.00026 0.00014 -0.00005
Au20 0.00002 0.00040 0.00016
Au21 -0.00008 0.00007 -0.00085
Au22 0.00005 -0.00009 -0.00137
Au23 -0.00014 -0.00003 0.00167
Au24 0.00001 -0.00014 0.00152

Yb5 moved by 0.00750 -0.01299 -0.00009
Rb1 0.00028 -0.00138 0.00080
Rb2 0.00019 0.00061 -0.00088
Rb3 0.00085 -0.00042 0.00126
Rb4 0.00071 0.00111 0.00112
Rb5 -0.00018 -0.00056 0.00100
Rb6 -0.00088 0.00116 -0.00163
Rb7 0.00031 -0.00008 -0.00025
Rb8 -0.00056 -0.00008 -0.00011
Yb1 -0.00011 -0.00003 0.00427
Yb2 -0.00004 0.00017 -0.00435
Yb3 -0.00012 0.00022 0.00529
Yb4 -0.00012 -0.00006 -0.00677
Yb5 -0.03067 0.05325 0.00547
Yb6 -0.00078 0.00190 -0.00474
Yb7 0.00018 -0.00011 -0.00129
Yb8 -0.00009 -0.00004 0.00146
Au1 0.00036 -0.00004 0.00002
Au2 -0.00009 0.00008 -0.00024
Au3 -0.00019 0.00000 -0.00005
Au4 0.00010 0.00009 -0.00032
Au5 -0.00034 0.00030 -0.00101
Au6 0.00007 0.00033 -0.00075
Au7 -0.00005 -0.00022 0.00066
Au8 -0.00034 -0.00011 0.00033
Au9 -0.00058 -0.00007 0.00065
Au10 -0.00018 -0.00028 0.00120
Au11 -0.00063 0.00034 -0.00218
Au12 -0.00019 0.00008 -0.00233
Au13 0.00598 -0.00964 -0.00032
Au14 0.00502 -0.00969 -0.00042
Au15 0.01025 -0.01847 0.00102
Au16 0.01105 -0.01806 0.00083
Au17 0.00019 -0.00032 0.00053
Au18 0.00049 -0.00033 0.00062
Au19 0.00026 0.00014 -0.00006
Au20 0.00002 0.00040 0.00015
Au21 -0.00008 0.00007 -0.00086
Au22 0.00005 -0.00009 -0.00139
Au23 -0.00014 -0.00003 0.00167
Au24 0.00001 -0.00014 0.00151

Yb5 moved by -0.00003 -0.00011 0.01500
Rb1 0.00028 -0.00138 0.00078
Rb2 0.00019 0.00061 -0.00087
Rb3 0.00085 -0.00042 0.00118
Rb4 0.00071 0.00111 0.00116
Rb5 -0.00018 -0.00056 0.00103
Rb6 -0.00055 0.00048 0.00830
Rb7 0.00031 -0.00008 -0.00025
Rb8 -0.00060 -0.00002 -0.00026
Yb1 -0.00011 -0.00003 0.00427
Yb2 -0.00004 0.00017 -0.00434
Yb3 -0.00012 0.00022 0.00533
Yb4 -0.00012 -0.00006 -0.00673
Yb5 0.00029 0.00049 -0.07452
Yb6 0.00013 0.00013 0.01606
Yb7 0.00018 -0.00011 -0.00127
Yb8 -0.00009 -0.00004 0.00144
Au1 0.00036 -0.00004 0.00002
Au2 -0.00009 0.00008 -0.00024
Au3 -0.00019 0.00000 -0.00002
Au4 0.00010 0.00009 -0.00029
Au5 -0.00034 0.00030 -0.00100
Au6 0.00007 0.00033 -0.00074
Au7 -0.00005 -0.00022 0.00064
Au8 -0.00034 -0.00011 0.00031
Au9 -0.00058 -0.00007 0.00063
Au10 -0.00018 -0.00028 0.00119
Au11 -0.00063 0.00034 -0.00220
Au12 -0.00019 0.00008 -0.00235
Au13 0.00029 -0.00031 0.01097
Au14 -0.00032 -0.00014 0.01087
Au15 0.00006 -0.00028 0.01429
Au16 0.00031 -0.00029 0.01408
Au17 0.00009 -0.00016 0.00069
Au18 0.00040 -0.00017 0.00078
Au19 0.00026 0.00014 -0.00006
Au20 0.00002 0.00040 0.00015
Au21 -0.00008 0.00007 -0.00083
Au22 0.00005 -0.00009 -0.00136
Au23 -0.00014 -0.00003 0.00165
Au24 0.00001 -0.00014 0.00149

Yb5 moved by 0.00003 0.00011 -0.01500
Rb1 0.00028 -0.00138 0.00081
Rb2 0.00019 0.00061 -0.00088
Rb3 0.00085 -0.00042 0.00134
Rb4 0.00071 0.00111 0.00112
Rb5 -0.00018 -0.00056 0.00102
Rb6 -0.00053 0.00064 -0.01138
Rb7 0.00031 -0.00008 -0.00024
Rb8 -0.00060 -0.00002 0.00003
Yb1 -0.00011 -0.00003 0.00427
Yb2 -0.00004 0.00017 -0.00435
Yb3 -0.00012 0.00022 0.00526
Yb4 -0.00012 -0.00006 -0.00682
Yb5 -0.00007 -0.00063 0.08556
Yb6 0.00017 0.00047 -0.02612
Yb7 0.00018 -0.00011 -0.00130
Yb8 -0.00009 -0.00004 0.00147
Au1 0.00036 -0.00004 0.00003
Au2 -0.00009 0.00008 -0.00024
Au3 -0.00019 0.00000 -0.00006
Au4 0.00010 0.00009 -0.00033
Au5 -0.00034 0.00030 -0.00101
Au6 0.00007 0.00033 -0.00075
Au7 -0.00005 -0.00022 0.00066
Au8 -0.00034 -0.00011 0.00033
Au9 -0.00058 -0.00007 0.00064
Au10 -0.00018 -0.00028 0.00120
Au11 -0.00063 0.00034 -0.00218
Au12 -0.00019 0.00008 -0.00232
Au13 0.00036 -0.00017 -0.01116
Au14 -0.00027 0.00000 -0.01128
Au15 0.00016 -0.00012 -0.01248
Au16 0.00038 -0.00013 -0.01266
Au17 0.00009 -0.00016 0.00036
Au18 0.00040 -0.00017 0.00043
Au19 0.00026 0.00014 -0.00007
Au20 0.00002 0.00040 0.00014
Au21 -0.00008 0.00007 -0.00086
Au22 0.00005 -0.00009 -0.00139
Au23 -0.00014 -0.00003 0.00167
Au24 0.00001 -0.00014 0.00152

Yb6 moved by 0.01500 0.00000 0.00002
Rb1 0.00028 -0.00138 0.00081
Rb2 0.00019 0.00061 -0.00086
Rb3 0.00085 -0.00042 0.00125
Rb4 0.00071 0.00111 0.00114
Rb5 -0.00018 -0.00056 0.00102
Rb6 -0.00041 0.00056 -0.00162
Rb7 0.00031 -0.00008 -0.00026
Rb8 -0.00096 -0.00002 -0.00012
Yb1 -0.00011 -0.00003 0.00427
Yb2 -0.00004 0.00017 -0.00435
Yb3 -0.00012 0.00022 0.00529
Yb4 -0.00012 -0.00006 -0.00677
Yb5 -0.00175 -0.00007 0.00526
Yb6 -0.06275 0.00032 -0.00451
Yb7 0.00018 -0.00011 -0.00129
Yb8 -0.00009 -0.00004 0.00145
Au1 0.00036 -0.00004 0.00003
Au2 -0.00009 0.00008 -0.00023
Au3 -0.00019 0.00000 -0.00005
Au4 0.00010 0.00009 -0.00033
Au5 -0.00034 0.00030 -0.00101
Au6 0.00007 0.00033 -0.00075
Au7 -0.00005 -0.00022 0.00065
Au8 -0.00034 -0.00011 0.00032
Au9 -0.00058 -0.00007 0.00063
Au10 -0.00018 -0.00028 0.00119
Au11 -0.00063 0.00034 -0.00218
Au12 -0.00019 0.00008 -0.00233
Au13 0.00995 -0.00042 0.00026
Au14 0.00931 0.00010 0.00014
Au15 0.00018 -0.00020 0.00080
Au16 0.00041 -0.00021 0.00060
Au17 0.02289 0.00022 0.00020
Au18 0.02320 -0.00056 0.00026
Au19 0.00026 0.00014 -0.00005
Au20 0.00002 0.00040 0.00016
Au21 -0.00008 0.00007 -0.00085
Au22 0.00005 -0.00009 -0.00138
Au23 -0.00014 -0.00003 0.00168
Au24 0.00001 -0.00014 0.00153

Yb6 moved by -0.01500 0.00000 -0.00002
Rb1 0.00028 -0.00138 0.00082
Rb2 0.00019 0.00061 -0.00086
Rb3 0.00085 -0.00042 0.00127
Rb4 0.00071 0.00111 0.00113
Rb5 -0.00018 -0.00056 0.00102
Rb6 -0.00067 0.00056 -0.00162
Rb7 0.00031 -0.00008 -0.00027
Rb8 -0.00023 -0.00002 -0.00013
Yb1 -0.00011 -0.00003 0.00427
Yb2 -0.00004 0.00017 -0.00435
Yb3 -0.00012 0.00022 0.00529
Yb4 -0.00012 -0.00006 -0.00677
Yb5 0.00196 -0.00007 0.00526
Yb6 0.06305 0.00027 -0.00438
Yb7 0.00018 -0.00011 -0.00129
Yb8 -0.00009 -0.00004 0.00145
Au1 0.00036 -0.00004 0.00002
Au2 -0.00009 0.00008 -0.00024
Au3 -0.00019 0.00000 -0.00003
Au4 0.00010 0.00009 -0.00030
Au5 -0.00034 0.00030 -0.00102
Au6 0.00007 0.00033 -0.00076
Au7 -0.00005 -0.00022 0.00066
Au8 -0.00034 -0.00011 0.00033
Au9 -0.00058 -0.00007 0.00064
Au10 -0.00018 -0.00028 0.00120
Au11 -0.00063 0.00034 -0.00220
Au12 -0.00018 0.00008 -0.00234
Au13 -0.00932 -0.00042 0.00022
Au14 -0.00991 0.00012 0.00013
Au15 0.00004 -0.00020 0.00079
Au16 0.00028 -0.00021 0.00060
Au17 -0.02270 0.00024 0.00012
Au18 -0.02241 -0.00054 0.00021
Au19 0.00026 0.00014 -0.00004
Au20 0.00002 0.00040 0.00017
Au21 -0.00008 0.00007 -0.00083
Au22 0.00005 -0.00009 -0.00136
Au23 -0.00014 -0.00003 0.00168
Au24 0.00001 -0.00014 0.00153

Yb6 moved by -0.00750 0.01299 0.00009
Rb1 0.00028 -0.00138 0.00082
Rb2 0.00019 0.00061 -0.00087
Rb3 0.00085 -0.00042 0.00127
Rb4 0.00071 0.00111 0.00112
Rb5 -0.00018 -0.00056 0.00102
Rb6 -0.00060 0.00067 -0.00162
Rb7 0.00031 -0.00008 -0.00026
Rb8 -0.00041 -0.00033 -0.00009
Yb1 -0.00011 -0.00003 0.00427
Yb2 -0.00004 0.00017 -0.00435
Yb3 -0.00012 0.00022 0.00529
Yb4 -0.00012 -0.00006 -0.00677
Yb5 0.00104 -0.00167 0.00524
Yb6 0.03161 -0.05419 -0.00485
Yb7 0.00018 -0.00011 -0.00129
Yb8 -0.00009 -0.00004 0.00145
Au1 0.00036 -0.00004 0.00003
Au2 -0.00009 0.00008 -0.00023
Au3 -0.00019 0.00000 -0.00005
Au4 0.00010 0.00009 -0.00032
Au5 -0.00034 0.00030 -0.00102
Au6 0.00007 0.00033 -0.00076
Au7 -0.00005 -0.00022 0.00066
Au8 -0.00034 -0.00011 0.00032
Au9 -0.00058 -0.00007 0.00064
Au10 -0.00018 -0.00028 0.00120
Au11 -0.00063 0.00034 -0.00219
Au12 -0.00019 0.00008 -0.00233
Au13 -0.00434 0.00819 0.00032
Au14 -0.00526 0.00817 0.00022
Au15 0.00007 -0.00014 0.00080
Au16 0.00031 -0.00015 0.00060
Au17 -0.01164 0.01940 0.00029
Au18 -0.01068 0.01977 0.00039
Au19 0.00026 0.00014 -0.00005
Au20 0.00002 0.00040 0.00016
Au21 -0.00008 0.00007 -0.00086
Au22 0.00005 -0.00009 -0.00139
Au23 -0.00014 -0.00003 0.00168
Au24 0.00001 -0.00014 0.00152

Yb6 moved by 0.00750 -0.01299 -0.00009
Rb1 0.00028 -0.00138 0.00078
Rb2 0.00019 0.00061 -0.00089
Rb3 0.00085 -0.00042 0.00128
Rb4 0.00071 0.00111 0.00113
Rb5 -0.00018 -0.00056 0.00101
Rb6 -0.00047 0.00044 -0.00161
Rb7 0.00031 -0.00008 -0.00026
Rb8 -0.00078 0.00030 -0.00011
Yb1 -0.00011 -0.00003 0.00427
Yb2 -0.00004 0.00017 -0.00435
Yb3 -0.00012 0.00022 0.00529
Yb4 -0.00012 -0.00006 -0.00677
Yb5 -0.00082 0.00154 0.00527
Yb6 -0.03131 0.05478 -0.00404
Yb7 0.00018 -0.00011 -0.00129
Yb8 -0.00009 -0.00004 0.00146
Au1 0.00036 -0.00004 0.00003
Au2 -0.00009 0.00008 -0.00024
Au3 -0.00019 0.00000 -0.00004
Au4 0.00010 0.00009 -0.00031
Au5 -0.00034 0.00030 -0.00100
Au6 0.00007 0.00033 -0.00074
Au7 -0.00005 -0.00022 0.00066
Au8 -0.00034 -0.00011 0.00033
Au9 -0.00058 -0.00007 0.00064
Au10 -0.00018 -0.00029 0.00120
Au11 -0.00063 0.00034 -0.00220
Au12 -0.00019 0.00008 -0.00234
Au13 0.00529 -0.00850 0.00018
Au14 0.00436 -0.00849 0.00006
Au15 0.00014 -0.00026 0.00078
Au16 0.00038 -0.00027 0.00059
Au17 0.01116 -0.02009 0.00000
Au18 0.01213 -0.01972 0.00008
Au19 0.00026 0.00014 -0.00006
Au20 0.00002 0.00040 0.00015
Au21 -0.00008 0.00007 -0.00085
Au22 0.00005 -0.00009 -0.00138
Au23 -0.00014 -0.00003 0.00167
Au24 0.00001 -0.00014 0.00152

Yb6 moved by -0.00003 -0.00011 0.01500
Rb1 0.00028 -0.00138 0.00082
Rb2 0.00019 0.00061 -0.00087
Rb3 0.00085 -0.00042 0.00127
Rb4 0.00071 0.00111 0.00115
Rb5 -0.00018 -0.00056 0.00103
Rb6 -0.00054 0.00056 -0.00185
Rb7 0.00031 -0.00008 -0.00026
Rb8 -0.00061 -0.00008 0.00722
Yb1 -0.00011 -0.00003 0.00427
Yb2 -0.00004 0.00017 -0.00435
Yb3 -0.00012 0.00022 0.00531
Yb4 -0.00012 -0.00006 -0.00674
Yb5 0.00009 -0.00024 0.02663
Yb6 0.00032 0.00086 -0.08280
Yb7 0.00018 -0.00011 -0.00126
Yb8 -0.00009 -0.00004 0.00148
Au1 0.00036 -0.00004 0.00003
Au2 -0.00009 0.00008 -0.00023
Au3 -0.00019 0.00000 -0.00004
Au4 0.00010 0.00009 -0.00031
Au5 -0.00034 0.00030 -0.00101
Au6 0.00007 0.00033 -0.00075
Au7 -0.00005 -0.00022 0.00065
Au8 -0.00034 -0.00011 0.00032
Au9 -0.00058 -0.00007 0.00062
Au10 -0.00018 -0.00028 0.00117
Au11 -0.00063 0.00034 -0.00218
Au12 -0.00019 0.00008 -0.00232
Au13 0.00030 -0.00032 0.01046
Au14 -0.00033 -0.00014 0.01033
Au15 0.00011 -0.00020 0.00092
Au16 0.00034 -0.00021 0.00073
Au17 0.00006 -0.00025 0.01500
Au18 0.00035 -0.00026 0.01508
Au19 0.00026 0.00014 -0.00010
Au20 0.00002 0.00040 0.00011
Au21 -0.00008 0.00007 -0.00106
Au22 0.00005 -0.00009 -0.00159
Au23 -0.00014 -0.00003 0.00166
Au24 0.00001 -0.00014 0.00151

Yb6 moved by 0.00003 0.00011 -0.01500
Rb1 0.00028 -0.00138 0.00079
Rb2 0.00019 0.00061 -0.00087
Rb3 0.00085 -0.00042 0.00125
Rb4 0.00071 0.00111 0.00115
Rb5 -0.00018 -0.00056 0.00103
Rb6 -0.00054 0.00056 -0.00142
Rb7 0.00031 -0.00008 -0.00027
Rb8 -0.00059 0.00004 -0.00760
Yb1 -0.00011 -0.00003 0.00427
Yb2 -0.00004 0.00017 -0.00435
Yb3 -0.00012 0.00022 0.00528
Yb4 -0.00012 -0.00006 -0.00680
Yb5 0.00013 0.00010 -0.01555
Yb6 -0.00002 -0.00026 0.07273
Yb7 0.00018 -0.00011 -0.00131
Yb8 -0.00009 -0.00004 0.00143
Au1 0.00036 -0.00004 0.00004
Au2 -0.00009 0.00008 -0.00023
Au3 -0.00019 0.00000 -0.00004
Au4 0.00010 0.00009 -0.00032
Au5 -0.00034 0.00030 -0.00100
Au6 0.00007 0.00033 -0.00074
Au7 -0.00005 -0.00022 0.00064
Au8 -0.00034 -0.00011 0.00031
Au9 -0.00058 -0.00007 0.00063
Au10 -0.00018 -0.00028 0.00119
Au11 -0.00063 0.00034 -0.00220
Au12 -0.00019 0.00008 -0.00234
Au13 0.00034 -0.00017 -0.01015
Au14 -0.00027 0.00000 -0.01024
Au15 0.00011 -0.00020 0.00070
Au16 0.00034 -0.00021 0.00051
Au17 0.00013 -0.00007 -0.01410
Au18 0.00045 -0.00008 -0.01401
Au19 0.00026 0.00014 -0.00001
Au20 0.00002 0.00040 0.00020
Au21 -0.00008 0.00007 -0.00065
Au22 0.00005 -0.00009 -0.00118
Au23 -0.00014 -0.00003 0.00171
Au24 0.00001 -0.00014 0.00155

Yb7 moved by 0.01500 0.00000 0.00002
Rb1 0.00028 -0.00138 0.00082
Rb2 0.00019 0.00061 -0.00086
Rb3 0.00085 -0.00042 0.00125
Rb4 0.00071 0.00111 0.00112
Rb5 -0.00018 -0.00056 0.00101
Rb6 -0.00054 0.00056 -0.00162
Rb7 0.00038 -0.00008 -0.00026
Rb8 -0.00098 -0.00002 -0.00011
Yb1 -0.00011 -0.00003 0.00427
Yb2 -0.00004 0.00017 -0.00434
Yb3 -0.00012 0.00022 0.00529
Yb4 -0.00012 -0.00006 -0.00677
Yb5 0.00011 -0.00007 0.00532
Yb6 0.00015 0.00030 -0.00481
Yb7 -0.06221 -0.00008 -0.00169
Yb8 -0.00166 -0.00004 0.00150
Au1 0.00036 -0.00004 0.00002
Au2 -0.00009 0.00008 -0.00024
Au3 -0.00019 0.00000 -0.00005
Au4 0.00010 0.00009 -0.00032
Au5 -0.00034 0.00030 -0.00102
Au6 0.00007 0.00033 -0.00076
Au7 -0.00005 -0.00022 0.00067
Au8 -0.00034 -0.00011 0.00034
Au9 -0.00058 -0.00007 0.00064
Au10 -0.00018 -0.00029 0.00120
Au11 -0.00063 0.00034 -0.00218
Au12 -0.00018 0.00008 -0.00232
Au13 0.00032 -0.00024 0.00002
Au14 -0.00030 -0.00007 -0.00009
Au15 0.00011 -0.00020 0.00079
Au16 0.00034 -0.00021 0.00060
Au17 0.00009 -0.00016 0.00054
Au18 0.00040 -0.00017 0.00063
Au19 0.00998 -0.00004 -0.00028
Au20 0.00979 0.00058 -0.00006
Au21 0.02216 0.00043 -0.00045
Au22 0.02223 -0.00047 -0.00097
Au23 0.00003 -0.00003 0.00168
Au24 0.00019 -0.00014 0.00152

Yb7 moved by -0.01500 0.00000 -0.00002
Rb1 0.00028 -0.00138 0.00083
Rb2 0.00019 0.00061 -0.00085
Rb3 0.00085 -0.00042 0.00123
Rb4 0.00071 0.00111 0.00115
Rb5 -0.00018 -0.00056 0.00103
Rb6 -0.00054 0.00056 -0.00164
Rb7 0.00023 -0.00008 -0.00026
Rb8 -0.00021 -0.00002 -0.00013
Yb1 -0.00011 -0.00003 0.00427
Yb2 -0.00004 0.00017 -0.00435
Yb3 -0.00012 0.00022 0.00529
Yb4 -0.00012 -0.00006 -0.00677
Yb5 0.00011 -0.00007 0.00532
Yb6 0.00015 0.00030 -0.00481
Yb7 0.06256 -0.00014 -0.00155
Yb8 0.00148 -0.00004 0.00151
Au1 0.00036 -0.00004 0.00002
Au2 -0.00009 0.00008 -0.00025
Au3 -0.00019 0.00000 -0.00004
Au4 0.00010 0.00009 -0.00031
Au5 -0.00034 0.00030 -0.00102
Au6 0.00007 0.00033 -0.00076
Au7 -0.00005 -0.00022 0.00066
Au8 -0.00034 -0.00011 0.00033
Au9 -0.00058 -0.00007 0.00063
Au10 -0.00018 -0.00028 0.00119
Au11 -0.00063 0.00034 -0.00217
Au12 -0.00019 0.00008 -0.00231
Au13 0.00032 -0.00024 0.00002
Au14 -0.00030 -0.00007 -0.00009
Au15 0.00011 -0.00020 0.00080
Au16 0.00034 -0.00021 0.00061
Au17 0.00009 -0.00016 0.00054
Au18 0.00040 -0.00017 0.00062
Au19 -0.00946 -0.00003 -0.00030
Au20 -0.00974 0.00059 -0.00010
Au21 -0.02232 0.00045 -0.00046
Au22 -0.02213 -0.00046 -0.00102
Au23 -0.00032 -0.00003 0.00167
Au24 -0.00016 -0.00014 0.00151

Yb7 moved by -0.00750 0.01299 0.00009
Rb1 0.00028 -0.00138 0.00082
Rb2 0.00019 0.00061 -0.00086
Rb3 0.00085 -0.00042 0.00124
Rb4 0.00071 0.00111 0.00114
Rb5 -0.00018 -0.00056 0.00103
Rb6 -0.00054 0.00056 -0.00165
Rb7 0.00027 -0.00002 -0.00027
Rb8 -0.00040 -0.00035 -0.00011
Yb1 -0.00011 -0.00002 0.00427
Yb2 -0.00004 0.00017 -0.00435
Yb3 -0.00012 0.00022 0.00529
Yb4 -0.00012 -0.00006 -0.00677
Yb5 0.00011 -0.00007 0.00532
Yb6 0.00015 0.00030 -0.00481
Yb7 0.03138 -0.05415 -0.00200
Yb8 0.00069 -0.00140 0.00150
Au1 0.00036 -0.00004 0.00002
Au2 -0.00009 0.00008 -0.00024
Au3 -0.00019 0.00000 -0.00003
Au4 0.00010 0.00009 -0.00030
Au5 -0.00034 0.00030 -0.00102
Au6 0.00007 0.00033 -0.00076
Au7 -0.00005 -0.00022 0.00066
Au8 -0.00034 -0.00011 0.00033
Au9 -0.00058 -0.00007 0.00064
Au10 -0.00018 -0.00029 0.00120
Au11 -0.00063 0.00034 -0.00217
Au12 -0.00019 0.00008 -0.00231
Au13 0.00032 -0.00024 0.00001
Au14 -0.00030 -0.00007 -0.00010
Au15 0.00011 -0.00020 0.00081
Au16 0.00034 -0.00021 0.00061
Au17 0.00009 -0.00016 0.00053
Au18 0.00040 -0.00017 0.00061
Au19 -0.00445 0.00866 -0.00024
Au20 -0.00502 0.00876 -0.00003
Au21 -0.01153 0.01915 -0.00032
Au22 -0.01072 0.01930 -0.00086
Au23 -0.00023 0.00012 0.00167
Au24 -0.00008 0.00001 0.00152

Yb7 moved by 0.00750 -0.01299 -0.00009
Rb1 0.00028 -0.00138 0.00080
Rb2 0.00019 0.00061 -0.00087
Rb3 0.00085 -0.00042 0.00124
Rb4 0.00071 0.00111 0.00114
Rb5 -0.00018 -0.00056 0.00102
Rb6 -0.00054 0.00056 -0.00163
Rb7 0.00034 -0.00014 -0.00028
Rb8 -0.00079 0.00031 -0.00009
Yb1 -0.00011 -0.00003 0.00427
Yb2 -0.00004 0.00017 -0.00434
Yb3 -0.00012 0.00022 0.00529
Yb4 -0.00012 -0.00006 -0.00677
Yb5 0.00011 -0.00007 0.00532
Yb6 0.00015 0.00030 -0.00481
Yb7 -0.03102 0.05393 -0.00124
Yb8 -0.00088 0.00132 0.00152
Au1 0.00036 -0.00004 0.00003
Au2 -0.00009 0.00008 -0.00024
Au3 -0.00019 0.00000 -0.00003
Au4 0.00010 0.00009 -0.00031
Au5 -0.00034 0.00030 -0.00101
Au6 0.00007 0.00033 -0.00075
Au7 -0.00005 -0.00022 0.00066
Au8 -0.00034 -0.00011 0.00033
Au9 -0.00058 -0.00007 0.00063
Au10 -0.00018 -0.00028 0.00119
Au11 -0.00063 0.00034 -0.00217
Au12 -0.00019 0.00008 -0.00232
Au13 0.00032 -0.00024 0.00000
Au14 -0.00030 -0.00007 -0.00010
Au15 0.00011 -0.00020 0.00079
Au16 0.00034 -0.00021 0.00060
Au17 0.00009 -0.00016 0.00052
Au18 0.00040 -0.00017 0.00061
Au19 0.00527 -0.00819 -0.00035
Au20 0.00475 -0.00814 -0.00014
Au21 0.01072 -0.01939 -0.00063
Au22 0.01146 -0.01912 -0.00114
Au23 -0.00006 -0.00018 0.00168
Au24 0.00010 -0.00029 0.00153

Yb7 moved by -0.00003 -0.00011 0.01500
Rb1 0.00028 -0.00138 0.00081
Rb2 0.00019 0.00061 -0.00087
Rb3 0.00085 -0.00042 0.00127
Rb4 0.00071 0.00111 0.00114
Rb5 -0.00018 -0.00056 0.00102
Rb6 -0.00054 0.00056 -0.00163
Rb7 0.00031 -0.00008 -0.00018
Rb8 -0.00060 -0.00008 0.00721
Yb1 -0.00011 -0.00003 0.00429
Yb2 -0.00004 0.00017 -0.00436
Yb3 -0.00012 0.00022 0.00529
Yb4 -0.00012 -0.00006 -0.00677
Yb5 0.00011 -0.00007 0.00534
Yb6 0.00015 0.00030 -0.00478
Yb7 0.00034 0.00046 -0.07816
Yb8 -0.00012 -0.00020 0.02081
Au1 0.00036 -0.00004 0.00004
Au2 -0.00009 0.00008 -0.00023
Au3 -0.00019 0.00000 -0.00005
Au4 0.00010 0.00009 -0.00032
Au5 -0.00034 0.00030 -0.00102
Au6 0.00007 0.00033 -0.00076
Au7 -0.00005 -0.00022 0.00066
Au8 -0.00034 -0.00011 0.00033
Au9 -0.00058 -0.00007 0.00063
Au10 -0.00018 -0.00028 0.00119
Au11 -0.00063 0.00034 -0.00219
Au12 -0.00019 0.00008 -0.00233
Au13 0.00032 -0.00024 -0.00004
Au14 -0.00030 -0.00007 -0.00015
Au15 0.00011 -0.00020 0.00078
Au16 0.00034 -0.00021 0.00059
Au17 0.00009 -0.00016 0.00035
Au18 0.00040 -0.00017 0.00044
Au19 0.00023 0.00006 0.01047
Au20 0.00000 0.00031 0.01071
Au21 -0.00013 -0.00002 0.01354
Au22 0.00001 -0.00019 0.01301
Au23 -0.00014 -0.00003 0.00204
Au24 0.00001 -0.00014 0.00189

Yb7 moved by 0.00003 0.00011 -0.01500
Rb1 0.00028 -0.00138 0.00082
Rb2 0.00019 0.00061 -0.00087
Rb3 0.00085 -0.00042 0.00127
Rb4 0.00071 0.00111 0.00114
Rb5 -0.00018 -0.00056 0.00104
Rb6 -0.00054 0.00056 -0.00164
Rb7 0.00031 -0.00008 -0.00037
Rb8 -0.00059 0.00004 -0.00729
Yb1 -0.00011 -0.00003 0.00425
Yb2 -0.00004 0.00017 -0.00434
Yb3 -0.00012 0.00022 0.00530
Yb4 -0.00012 -0.00006 -0.00677
Yb5 0.00011 -0.00007 0.00531
Yb6 0.00015 0.00030 -0.00484
Yb7 0.00001 -0.00069 0.07602
Yb8 -0.00007 0.00012 -0.01829
Au1 0.00036 -0.00004 0.00002
Au2 -0.00009 0.00008 -0.00025
Au3 -0.00019 0.00000 -0.00002
Au4 0.00010 0.00009 -0.00029
Au5 -0.00034 0.00030 -0.00101
Au6 0.00007 0.00033 -0.00075
Au7 -0.00005 -0.00022 0.00065
Au8 -0.00034 -0.00011 0.00032
Au9 -0.00058 -0.00007 0.00063
Au10 -0.00018 -0.00028 0.00119
Au11 -0.00063 0.00034 -0.00219
Au12 -0.00019 0.00008 -0.00234
Au13 0.00032 -0.00024 0.00006
Au14 -0.00030 -0.00007 -0.00005
Au15 0.00011 -0.00020 0.00081
Au16 0.00034 -0.00021 0.00062
Au17 0.00009 -0.00016 0.00073
Au18 0.00040 -0.00017 0.00082
Au19 0.00028 0.00023 -0.01083
Au20 0.00004 0.00048 -0.01065
Au21 -0.00003 0.00017 -0.01501
Au22 0.00008 0.00000 -0.01554
Au23 -0.00014 -0.00002 0.00129
Au24 0.00001 -0.00014 0.00113

Yb8 moved by 0.01500 0.00000 0.00002
Rb1 0.00028 -0.00138 0.00080
Rb2 0.00019 0.00061 -0.00088
Rb3 0.00085 -0.00042 0.00128
Rb4 0.00071 0.00111 0.00112
Rb5 -0.00018 -0.00056 0.00101
Rb6 -0.00054 0.00056 -0.00162
Rb7 -0.00008 -0.00008 -0.00025
Rb8 -0.00052 -0.00002 -0.00010
Yb1 -0.00011 -0.00003 0.00427
Yb2 -0.00004 0.00017 -0.00435
Yb3 -0.00012 0.00022 0.00529
Yb4 -0.00012 -0.00006 -0.00677
Yb5 0.00011 -0.00007 0.00532
Yb6 0.00015 0.00030 -0.00481
Yb7 -0.00139 -0.00011 -0.00134
Yb8 -0.06246 -0.00002 0.00170
Au1 0.00036 -0.00004 0.00005
Au2 -0.00009 0.00008 -0.00022
Au3 -0.00019 0.00000 -0.00004
Au4 0.00010 0.00009 -0.00032
Au5 -0.00034 0.00030 -0.00100
Au6 0.00007 0.00033 -0.00074
Au7 -0.00005 -0.00022 0.00065
Au8 -0.00034 -0.00011 0.00032
Au9 -0.00058 -0.00007 0.00064
Au10 -0.00018 -0.00029 0.00120
Au11 -0.00063 0.00034 -0.00220
Au12 -0.00019 0.00008 -0.00234
Au13 0.00032 -0.00024 0.00000
Au14 -0.00030 -0.00007 -0.00010
Au15 0.00011 -0.00020 0.00078
Au16 0.00034 -0.00021 0.00059
Au17 0.00009 -0.00016 0.00054
Au18 0.00040 -0.00017 0.00062
Au19 0.01001 -0.00005 0.00021
Au20 0.00975 0.00058 0.00041
Au21 0.00010 0.00007 -0.00086
Au22 0.00022 -0.00009 -0.00139
Au23 0.02204 0.00034 0.00133
Au24 0.02224 -0.00052 0.00115

Yb8 moved by -0.01500 0.00000 -0.00002
Rb1 0.00028 -0.00138 0.00081
Rb2 0.00019 0.00061 -0.00086
Rb3 0.00085 -0.00042 0.00125
Rb4 0.00071 0.00111 0.00114
Rb5 -0.00018 -0.00056 0.00102
Rb6 -0.00054 0.00056 -0.00163
Rb7 0.00069 -0.00008 -0.00026
Rb8 -0.00067 -0.00002 -0.00010
Yb1 -0.00011 -0.00003 0.00427
Yb2 -0.00004 0.00017 -0.00434
Yb3 -0.00012 0.00022 0.00529
Yb4 -0.00012 -0.00006 -0.00677
Yb5 0.00011 -0.00007 0.00532
Yb6 0.00015 0.00030 -0.00481
Yb7 0.00175 -0.00011 -0.00134
Yb8 0.06227 -0.00007 0.00188
Au1 0.00036 -0.00004 0.00003
Au2 -0.00009 0.00008 -0.00024
Au3 -0.00019 0.00000 -0.00004
Au4 0.00010 0.00009 -0.00032
Au5 -0.00034 0.00030 -0.00101
Au6 0.00007 0.00033 -0.00075
Au7 -0.00005 -0.00022 0.00065
Au8 -0.00034 -0.00011 0.00032
Au9 -0.00058 -0.00007 0.00063
Au10 -0.00018 -0.00028 0.00119
Au11 -0.00063 0.00034 -0.00218
Au12 -0.00018 0.00008 -0.00232
Au13 0.00032 -0.00024 0.00002
Au14 -0.00030 -0.00007 -0.00009
Au15 0.00011 -0.00020 0.00080
Au16 0.00034 -0.00021 0.00060
Au17 0.00009 -0.00016 0.00054
Au18 0.00040 -0.00017 0.00062
Au19 -0.00950 -0.00003 0.00016
Au20 -0.00971 0.00058 0.00039
Au21 -0.00025 0.00007 -0.00085
Au22 -0.00012 -0.00009 -0.00138
Au23 -0.02232 0.00036 0.00126
Au24 -0.02221 -0.00051 0.00112

Yb8 moved by -0.00750 0.01299 0.00009
Rb1 0.00028 -0.00138 0.00082
Rb2 0.00019 0.00061 -0.00086
Rb3 0.00085 -0.00042 0.00124
Rb4 0.00071 0.00111 0.00115
Rb5 -0.00018 -0.00056 0.00103
Rb6 -0.00054 0.00056 -0.00165
Rb7 0.00050 -0.00041 -0.00024
Rb8 -0.00063 0.00004 -0.00012
Yb1 -0.00011 -0.00003 0.00427
Yb2 -0.00004 0.00017 -0.00435
Yb3 -0.00012 0.00022 0.00529
Yb4 -0.00012 -0.00006 -0.00677
Yb5 0.00011 -0.00007 0.00532
Yb6 0.00015 0.00030 -0.00481
Yb7 0.00096 -0.00147 -0.00135
Yb8 0.03109 -0.05407 0.00139
Au1 0.00036 -0.00004 0.00002
Au2 -0.00009 0.00008 -0.00025
Au3 -0.00019 0.00001 -0.00005
Au4 0.00010 0.00010 -0.00032
Au5 -0.00034 0.00030 -0.00102
Au6 0.00007 0.00033 -0.00076
Au7 -0.00005 -0.00022 0.00066
Au8 -0.00034 -0.00011 0.00033
Au9 -0.00058 -0.00007 0.00063
Au10 -0.00018 -0.00028 0.00119
Au11 -0.00063 0.00034 -0.00217
Au12 -0.00019 0.00008 -0.00232
Au13 0.00032 -0.00024 0.00003
Au14 -0.00030 -0.00007 -0.00008
Au15 0.00011 -0.00020 0.00081
Au16 0.00034 -0.00021 0.00061
Au17 0.00009 -0.00016 0.00055
Au18 0.00040 -0.00017 0.00063
Au19 -0.00447 0.00869 0.00024
Au20 -0.00500 0.00872 0.00046
Au21 -0.00017 0.00022 -0.00084
Au22 -0.00004 0.00006 -0.00137
Au23 -0.01156 0.01901 0.00141
Au24 -0.01078 0.01929 0.00127

Yb8 moved by 0.00750 -0.01299 -0.00009
Rb1 0.00028 -0.00138 0.00083
Rb2 0.00019 0.00061 -0.00086
Rb3 0.00085 -0.00042 0.00125
Rb4 0.00071 0.00111 0.00113
Rb5 -0.00018 -0.00056 0.00102
Rb6 -0.00054 0.00056 -0.00164
Rb7 0.00011 0.00025 -0.00026
Rb8 -0.00056 -0.00008 -0.00010
Yb1 -0.00011 -0.00003 0.00427
Yb2 -0.00004 0.00016 -0.00435
Yb3 -0.00012 0.00022 0.00529
Yb4 -0.00012 -0.00006 -0.00677
Yb5 0.00011 -0.00007 0.00532
Yb6 0.00015 0.00030 -0.00481
Yb7 -0.00061 0.00125 -0.00133
Yb8 -0.03129 0.05398 0.00219
Au1 0.00036 -0.00004 0.00002
Au2 -0.00009 0.00008 -0.00024
Au3 -0.00019 0.00000 -0.00002
Au4 0.00010 0.00009 -0.00030
Au5 -0.00034 0.00030 -0.00103
Au6 0.00007 0.00033 -0.00077
Au7 -0.00005 -0.00022 0.00066
Au8 -0.00034 -0.00011 0.00033
Au9 -0.00058 -0.00007 0.00064
Au10 -0.00018 -0.00029 0.00120
Au11 -0.00063 0.00034 -0.00218
Au12 -0.00019 0.00008 -0.00233
Au13 0.00032 -0.00024 0.00001
Au14 -0.00030 -0.00007 -0.00010
Au15 0.00011 -0.00020 0.00080
Au16 0.00034 -0.00021 0.00061
Au17 0.00009 -0.00016 0.00053
Au18 0.00040 -0.00017 0.00061
Au19 0.00530 -0.00823 0.00013
Au20 0.00473 -0.00811 0.00033
Au21 0.00001 -0.00008 -0.00085
Au22 0.00014 -0.00024 -0.00138
Au23 0.01063 -0.01943 0.00115
Au24 0.01145 -0.01920 0.00099

Yb8 moved by -0.00003 -0.00011 0.01500
Rb1 0.00028 -0.00138 0.00081
Rb2 0.00019 0.00061 -0.00087
Rb3 0.00085 -0.00042 0.00126
Rb4 0.00071 0.00111 0.00114
Rb5 -0.00018 -0.00056 0.00102
Rb6 -0.00054 0.00056 -0.00163
Rb7 0.00030 -0.00014 0.00691
Rb8 -0.00060 -0.00002 0.00000
Yb1 -0.00011 -0.00003 0.00430
Yb2 -0.00004 0.00017 -0.00433
Yb3 -0.00012 0.00022 0.00530
Yb4 -0.00012 -0.00006 -0.00677
Yb5 0.00011 -0.00007 0.00530
Yb6 0.00015 0.00030 -0.00478
Yb7 0.00015 -0.00027 0.01846
Yb8 0.00004 0.00050 -0.07587
Au1 0.00036 -0.00004 -0.00001
Au2 -0.00009 0.00008 -0.00027
Au3 -0.00019 0.00001 -0.00022
Au4 0.00010 0.00009 -0.00049
Au5 -0.00034 0.00030 -0.00103
Au6 0.00007 0.00033 -0.00077
Au7 -0.00005 -0.00022 0.00065
Au8 -0.00034 -0.00011 0.00032
Au9 -0.00058 -0.00007 0.00063
Au10 -0.00018 -0.00028 0.00119
Au11 -0.00063 0.00034 -0.00219
Au12 -0.00019 0.00008 -0.00233
Au13 0.00032 -0.00024 0.00001
Au14 -0.00030 -0.00007 -0.00009
Au15 0.00011 -0.00020 0.00079
Au16 0.00034 -0.00021 0.00059
Au17 0.00009 -0.00016 0.00051
Au18 0.00040 -0.00017 0.00060
Au19 0.00024 0.00007 0.01078
Au20 0.00000 0.00033 0.01096
Au21 -0.00008 0.00007 -0.00045
Au22 0.00005 -0.00010 -0.00099
Au23 -0.00017 -0.00012 0.01585
Au24 -0.00003 -0.00023 0.01569

Yb8 moved by 0.00003 0.00011 -0.01500
Rb1 0.00028 -0.00138 0.00081
Rb2 0.00019 0.00061 -0.00086
Rb3 0.00085 -0.00042 0.00124
Rb4 0.00071 0.00111 0.00113
Rb5 -0.00018 -0.00056 0.00102
Rb6 -0.00054 0.00056 -0.00165
Rb7 0.00032 -0.00002 -0.00760
Rb8 -0.00060 -0.00002 -0.00021
Yb1 -0.00011 -0.00003 0.00424
Yb2 -0.00004 0.00017 -0.00436
Yb3 -0.00012 0.00022 0.00529
Yb4 -0.00012 -0.00006 -0.00677
Yb5 0.00011 -0.00007 0.00533
Yb6 0.00015 0.00030 -0.00483
Yb7 0.00020 0.00005 -0.02064
Yb8 -0.00023 -0.00058 0.07834
Au1 0.00036 -0.00004 0.00006
Au2 -0.00009 0.00008 -0.00020
Au3 -0.00019 0.00000 0.00014
Au4 0.00010 0.00009 -0.00013
Au5 -0.00034 0.00030 -0.00101
Au6 0.00007 0.00033 -0.00075
Au7 -0.00005 -0.00022 0.00066
Au8 -0.00034 -0.00011 0.00033
Au9 -0.00058 -0.00007 0.00064
Au10 -0.00018 -0.00028 0.00120
Au11 -0.00063 0.00034 -0.00218
Au12 -0.00019 0.00008 -0.00232
Au13 0.00032 -0.00024 0.00002
Au14 -0.00030 -0.00007 -0.00009
Au15 0.00011 -0.00020 0.00082
Au16 0.00034 -0.00021 0.00062
Au17 0.00009 -0.00016 0.00056
Au18 0.00040 -0.00017 0.00065
Au19 0.00027 0.00021 -0.01062
Au20 0.00004 0.00047 -0.01038
Au21 -0.00008 0.00007 -0.00121
Au22 0.00005 -0.00009 -0.00174
Au23 -0.00011 0.00006 -0.01271
Au24 0.00006 -0.00005 -0.01286

Au1 moved by 0.01500 0.00000 0.00002
Rb1 0.00024 -0.00138 0.00079
Rb2 0.00019 0.00061 -0.00088
Rb3 0.00085 -0.00042 0.00127
Rb4 0.00071 0.00111 0.00114
Rb5 -0.00018 -0.00056 0.00102
Rb6 -0.00054 0.00056 -0.00161
Rb7 0.00028 -0.00008 -0.00027
Rb8 -0.00060 -0.00002 -0.00011
Yb1 0.00955 0.00013 0.00459
Yb2 0.01102 0.00034 -0.00465
Yb3 -0.00012 0.00022 0.00529
Yb4 -0.00012 -0.00006 -0.00677
Yb5 0.00011 -0.00007 0.00532
Yb6 0.00015 0.00030 -0.00481
Yb7 0.00018 -0.00011 -0.00129
Yb8 -0.00009 -0.00004 0.00146
Au1 -0.11092 0.00224 -0.00006
Au2 0.08800 -0.00253 -0.00013
Au3 0.00188 -0.00001 -0.00002
Au4 -0.00087 0.00011 -0.00029
Au5 0.00175 0.00028 -0.00101
Au6 -0.00060 0.00035 -0.00075
Au7 -0.00005 -0.00022 0.00065
Au8 -0.00034 -0.00011 0.00032
Au9 -0.00058 -0.00007 0.00063
Au10 -0.00017 -0.00029 0.00119
Au11 -0.00063 0.00034 -0.00219
Au12 -0.00019 0.00008 -0.00233
Au13 0.00032 -0.00024 0.00000
Au14 -0.00030 -0.00007 -0.00011
Au15 0.00011 -0.00020 0.00078
Au16 0.00034 -0.00021 0.00058
Au17 0.00009 -0.00016 0.00053
Au18 0.00040 -0.00017 0.00062
Au19 0.00027 0.00014 -0.00005
Au20 0.00001 0.00040 0.00016
Au21 -0.00009 0.00007 -0.00086
Au22 0.00006 -0.00009 -0.00138
Au23 -0.00016 -0.00003 0.00169
Au24 0.00003 -0.00014 0.00153

Au1 moved by -0.01500 0.00000 -0.00002
Rb1 0.00032 -0.00138 0.00081
Rb2 0.00019 0.00061 -0.00086
Rb3 0.00085 -0.00042 0.00125
Rb4 0.00071 0.00111 0.00114
Rb5 -0.00018 -0.00056 0.00103
Rb6 -0.00054 0.00056 -0.00164
Rb7 0.00033 -0.00008 -0.00025
Rb8 -0.00060 -0.00002 -0.00012
Yb1 -0.00978 0.00014 0.00457
Yb2 -0.01110 0.00036 -0.00470
Yb3 -0.00012 0.00022 0.00530
Yb4 -0.00012 -0.00006 -0.00677
Yb5 0.00011 -0.00007 0.00532
Yb6 0.00015 0.00030 -0.00481
Yb7 0.00018 -0.00011 -0.00129
Yb8 -0.00009 -0.00004 0.00145
Au1 0.11163 0.00223 0.00021
Au2 -0.08817 -0.00255 -0.00038
Au3 -0.00227 -0.00001 -0.00003
Au4 0.00106 0.00011 -0.00029
Au5 -0.00242 0.00028 -0.00103
Au6 0.00073 0.00035 -0.00076
Au7 -0.00005 -0.00022 0.00065
Au8 -0.00035 -0.00011 0.00032
Au9 -0.00057 -0.00007 0.00063
Au10 -0.00018 -0.00029 0.00119
Au11 -0.00063 0.00034 -0.00218
Au12 -0.00018 0.00008 -0.00232
Au13 0.00032 -0.00024 0.00002
Au14 -0.00030 -0.00007 -0.00009
Au15 0.00011 -0.00020 0.00080
Au16 0.00034 -0.00021 0.00061
Au17 0.00009 -0.00016 0.00053
Au18 0.00040 -0.00017 0.00062
Au19 0.00025 0.00014 -0.00005
Au20 0.00003 0.00040 0.00016
Au21 -0.00007 0.00007 -0.00084
Au22 0.00004 -0.00009 -0.00137
Au23 -0.00013 -0.00003 0.00167
Au24 0.00000 -0.00014 0.00151

Au1 moved by -0.00750 0.01299 0.00009
Rb1 0.00030 -0.00141 0.00081
Rb2 0.00019 0.00061 -0.00086
Rb3 0.00085 -0.00042 0.00125
Rb4 0.00071 0.00111 0.00114
Rb5 -0.00018 -0.00056 0.00103
Rb6 -0.00054 0.00056 -0.00164
Rb7 0.00032 -0.00010 -0.00026
Rb8 -0.00060 -0.00002 -0.00012
Yb1 -0.00508 0.00826 0.00464
Yb2 -0.00574 0.00967 -0.00461
Yb3 -0.00012 0.00022 0.00529
Yb4 -0.00012 -0.00006 -0.00677
Yb5 0.00011 -0.00007 0.00532
Yb6 0.00015 0.00030 -0.00481
Yb7 0.00018 -0.00011 -0.00129
Yb8 -0.00009 -0.00004 0.00145
Au1 0.05400 -0.09755 -0.00066
Au2 -0.04183 0.07767 0.00034
Au3 -0.00121 0.00181 -0.00002
Au4 0.00057 -0.00075 -0.00030
Au5 -0.00136 0.00211 -0.00102
Au6 0.00039 -0.00025 -0.00077
Au7 -0.00005 -0.00022 0.00065
Au8 -0.00035 -0.00010 0.00032
Au9 -0.00058 -0.00007 0.00063
Au10 -0.00018 -0.00028 0.00119
Au11 -0.00063 0.00034 -0.00218
Au12 -0.00018 0.00008 -0.00233
Au13 0.00032 -0.00024 0.00001
Au14 -0.00030 -0.00007 -0.00010
Au15 0.00011 -0.00020 0.00080
Au16 0.00034 -0.00021 0.00061
Au17 0.00009 -0.00016 0.00055
Au18 0.00040 -0.00017 0.00063
Au19 0.00025 0.00015 -0.00005
Au20 0.00003 0.00039 0.00016
Au21 -0.00008 0.00006 -0.00085
Au22 0.00005 -0.00009 -0.00138
Au23 -0.00013 -0.00004 0.00168
Au24 0.00001 -0.00013 0.00152

Au1 moved by 0.00750 -0.01299 -0.00009
Rb1 0.00026 -0.00135 0.00079
Rb2 0.00019 0.00061 -0.00088
Rb3 0.00085 -0.00042 0.00127
Rb4 0.00071 0.00111 0.00113
Rb5 -0.00018 -0.00056 0.00101
Rb6 -0.00054 0.00056 -0.00163
Rb7 0.00029 -0.00006 -0.00024
Rb8 -0.00060 -0.00002 -0.00010
Yb1 0.00458 -0.00848 0.00451
Yb2 0.00534 -0.00951 -0.00474
Yb3 -0.00012 0.00022 0.00529
Yb4 -0.00012 -0.00006 -0.00677
Yb5 0.00011 -0.00007 0.00532
Yb6 0.00015 0.00030 -0.00481
Yb7 0.00018 -0.00011 -0.00129
Yb8 -0.00009 -0.00004 0.00145
Au1 -0.05722 0.09520 0.00076
Au2 0.04619 -0.07489 -0.00076
Au3 0.00086 -0.00178 -0.00006
Au4 -0.00040 0.00092 -0.00030
Au5 0.00072 -0.00150 -0.00102
Au6 -0.00028 0.00090 -0.00074
Au7 -0.00005 -0.00022 0.00065
Au8 -0.00034 -0.00011 0.00032
Au9 -0.00058 -0.00007 0.00064
Au10 -0.00017 -0.00029 0.00120
Au11 -0.00063 0.00034 -0.00220
Au12 -0.00019 0.00008 -0.00234
Au13 0.00032 -0.00024 0.00002
Au14 -0.00030 -0.00007 -0.00009
Au15 0.00011 -0.00020 0.00080
Au16 0.00034 -0.00021 0.00060
Au17 0.00009 -0.00016 0.00053
Au18 0.00040 -0.00017 0.00062
Au19 0.00026 0.00014 -0.00006
Au20 0.00002 0.00040 0.00015
Au21 -0.00008 0.00008 -0.00086
Au22 0.00005 -0.00010 -0.00139
Au23 -0.00015 -0.00001 0.00167
Au24 0.00002 -0.00015 0.00151

Au1 moved by -0.00003 -0.00011 0.01500
Rb1 0.00028 -0.00138 0.00083
Rb2 0.00019 0.00061 -0.00081
Rb3 0.00085 -0.00042 0.00126
Rb4 0.00071 0.00111 0.00115
Rb5 -0.00018 -0.00056 0.00100
Rb6 -0.00054 0.00056 -0.00162
Rb7 0.00031 -0.00008 -0.00025
Rb8 -0.00060 -0.00002 -0.00011
Yb1 -0.00014 -0.00010 0.01468
Yb2 -0.00005 0.00009 0.00671
Yb3 -0.00012 0.00022 0.00530
Yb4 -0.00012 -0.00006 -0.00677
Yb5 0.00011 -0.00007 0.00532
Yb6 0.00015 0.00030 -0.00481
Yb7 0.00018 -0.00011 -0.00128
Yb8 -0.00009 -0.00004 0.00142
Au1 0.00049 0.00007 -0.02838
Au2 -0.00015 0.00028 -0.01429
Au3 -0.00020 -0.00006 0.00803
Au4 0.00010 0.00007 0.00195
Au5 -0.00035 0.00024 0.00674
Au6 0.00006 0.00031 0.00176
Au7 -0.00005 -0.00022 0.00065
Au8 -0.00034 -0.00011 0.00031
Au9 -0.00058 -0.00007 0.00062
Au10 -0.00018 -0.00028 0.00118
Au11 -0.00063 0.00034 -0.00219
Au12 -0.00019 0.00008 -0.00233
Au13 0.00032 -0.00024 0.00002
Au14 -0.00030 -0.00007 -0.00009
Au15 0.00011 -0.00020 0.00079
Au16 0.00034 -0.00021 0.00059
Au17 0.00009 -0.00016 0.00054
Au18 0.00040 -0.00017 0.00062
Au19 0.00026 0.00014 -0.00001
Au20 0.00002 0.00040 0.00023
Au21 -0.00008 0.00007 -0.00084
Au22 0.00005 -0.00009 -0.00136
Au23 -0.00014 -0.00003 0.00183
Au24 0.00001 -0.00014 0.00159

Au1 moved by 0.00003 0.00011 -0.01500
Rb1 0.00028 -0.00138 0.00076
Rb2 0.00019 0.00061 -0.00094
Rb3 0.00085 -0.00042 0.00125
Rb4 0.00071 0.00111 0.00111
Rb5 -0.00018 -0.00056 0.00104
Rb6 -0.00054 0.00056 -0.00165
Rb7 0.00031 -0.00008 -0.00023
Rb8 -0.00060 -0.00002 -0.00010
Yb1 -0.00009 0.00004 -0.00586
Yb2 -0.00003 0.00024 -0.01567
Yb3 -0.00012 0.00022 0.00529
Yb4 -0.00012 -0.00006 -0.00677
Yb5 0.00011 -0.00007 0.00532
Yb6 0.00015 0.00030 -0.00481
Yb7 0.00018 -0.00011 -0.00129
Yb8 -0.00009 -0.00004 0.00149
Au1 0.00023 -0.00015 0.02848
Au2 -0.00002 -0.00012 0.01382
Au3 -0.00018 0.00007 -0.00805
Au4 0.00010 0.00011 -0.00203
Au5 -0.00033 0.00036 -0.00882
Au6 0.00007 0.00036 -0.00386
Au7 -0.00005 -0.00022 0.00067
Au8 -0.00034 -0.00011 0.00034
Au9 -0.00058 -0.00007 0.00065
Au10 -0.00018 -0.00029 0.00121
Au11 -0.00063 0.00034 -0.00218
Au12 -0.00019 0.00008 -0.00232
Au13 0.00032 -0.00024 0.00001
Au14 -0.00030 -0.00007 -0.00009
Au15 0.00011 -0.00020 0.00080
Au16 0.00034 -0.00021 0.00060
Au17 0.00009 -0.00016 0.00054
Au18 0.00040 -0.00017 0.00062
Au19 0.00026 0.00014 -0.00010
Au20 0.00002 0.00040 0.00007
Au21 -0.00008 0.00007 -0.00087
Au22 0.00005 -0.00009 -0.00141
Au23 -0.00014 -0.00003 0.00150
Au24 0.00001 -0.00014 0.00143

Au2 moved by 0.01500 0.00000 0.00002
Rb1 0.00024 -0.00138 0.00078
Rb2 0.00019 0.00061 -0.00088
Rb3 0.00085 -0.00042 0.00128
Rb4 0.00071 0.00111 0.00114
Rb5 -0.00018 -0.00056 0.00102
Rb6 -0.00054 0.00056 -0.00160
Rb7 0.00028 -0.00008 -0.00026
Rb8 -0.00060 -0.00002 -0.00012
Yb1 0.00957 -0.00020 0.00460
Yb2 0.01100 -0.00001 -0.00466
Yb3 -0.00012 0.00022 0.00529
Yb4 -0.00012 -0.00006 -0.00677
Yb5 0.00011 -0.00007 0.00532
Yb6 0.00015 0.00030 -0.00481
Yb7 0.00018 -0.00011 -0.00129
Yb8 -0.00009 -0.00004 0.00145
Au1 0.08844 0.00259 0.00016
Au2 -0.11136 -0.00220 -0.00037
Au3 -0.00116 -0.00001 -0.00003
Au4 0.00217 0.00011 -0.00030
Au5 -0.00099 0.00028 -0.00101
Au6 0.00215 0.00035 -0.00075
Au7 -0.00005 -0.00022 0.00064
Au8 -0.00035 -0.00011 0.00031
Au9 -0.00057 -0.00007 0.00063
Au10 -0.00018 -0.00029 0.00119
Au11 -0.00063 0.00034 -0.00220
Au12 -0.00018 0.00008 -0.00234
Au13 0.00032 -0.00024 0.00002
Au14 -0.00030 -0.00007 -0.00009
Au15 0.00011 -0.00020 0.00077
Au16 0.00034 -0.00021 0.00058
Au17 0.00009 -0.00016 0.00055
Au18 0.00040 -0.00017 0.00063
Au19 0.00025 0.00014 -0.00004
Au20 0.00003 0.00040 0.00017
Au21 -0.00007 0.00007 -0.00085
Au22 0.00004 -0.00009 -0.00137
Au23 -0.00013 -0.00003 0.00168
Au24 0.00000 -0.00014 0.00152

Au2 moved by -0.01500 0.00000 -0.00002
Rb1 0.00032 -0.00138 0.00079
Rb2 0.00019 0.00061 -0.00088
Rb3 0.00085 -0.00042 0.00127
Rb4 0.00071 0.00111 0.00113
Rb5 -0.00018 -0.00056 0.00101
Rb6 -0.00054 0.00056 -0.00162
Rb7 0.00033 -0.00008 -0.00026
Rb8 -0.00060 -0.00002 -0.00011
Yb1 -0.00980 -0.00018 0.00456
Yb2 -0.01108 -0.00002 -0.00470
Yb3 -0.00012 0.00022 0.00529
Yb4 -0.00012 -0.00006 -0.00677
Yb5 0.00011 -0.00007 0.00532
Yb6 0.00015 0.00030 -0.00481
Yb7 0.00018 -0.00011 -0.00129
Yb8 -0.00009 -0.00004 0.00145
Au1 -0.08772 0.00257 -0.00004
Au2 0.11119 -0.00219 -0.00007
Au3 0.00077 -0.00001 -0.00002
Au4 -0.00197 0.00011 -0.00031
Au5 0.00031 0.00028 -0.00101
Au6 -0.00202 0.00035 -0.00076
Au7 -0.00005 -0.00022 0.00065
Au8 -0.00034 -0.00011 0.00032
Au9 -0.00058 -0.00007 0.00064
Au10 -0.00017 -0.00029 0.00120
Au11 -0.00063 0.00034 -0.00220
Au12 -0.00019 0.00008 -0.00234
Au13 0.00032 -0.00024 0.00000
Au14 -0.00030 -0.00007 -0.00011
Au15 0.00011 -0.00020 0.00079
Au16 0.00034 -0.00021 0.00060
Au17 0.00009 -0.00016 0.00054
Au18 0.00040 -0.00017 0.00062
Au19 0.00026 0.00014 -0.00006
Au20 0.00001 0.00040 0.00015
Au21 -0.00009 0.00007 -0.00086
Au22 0.00006 -0.00009 -0.00139
Au23 -0.00016 -0.00003 0.00168
Au24 0.00003 -0.00014 0.00152

Au2 moved by -0.00750 0.01299 0.00009
Rb1 0.00030 -0.00142 0.00082
Rb2 0.00019 0.00061 -0.00086
Rb3 0.00085 -0.00042 0.00126
Rb4 0.00071 0.00111 0.00114
Rb5 -0.00018 -0.00056 0.00103
Rb6 -0.00054 0.00056 -0.00165
Rb7 0.00032 -0.00010 -0.00026
Rb8 -0.00060 -0.00002 -0.00011
Yb1 -0.00482 0.00845 0.00464
Yb2 -0.00539 0.00981 -0.00461
Yb3 -0.00012 0.00022 0.00529
Yb4 -0.00012 -0.00006 -0.00677
Yb5 0.00011 -0.00007 0.00532
Yb6 0.00015 0.00030 -0.00481
Yb7 0.00018 -0.00011 -0.00128
Yb8 -0.00009 -0.00004 0.00145
Au1 -0.04592 0.07493 0.00058
Au2 0.05749 -0.09515 -0.00090
Au3 0.00030 -0.00083 -0.00002
Au4 -0.00095 0.00188 -0.00029
Au5 0.00000 -0.00026 -0.00104
Au6 -0.00099 0.00213 -0.00076
Au7 -0.00005 -0.00022 0.00065
Au8 -0.00034 -0.00011 0.00032
Au9 -0.00058 -0.00007 0.00064
Au10 -0.00017 -0.00029 0.00119
Au11 -0.00063 0.00034 -0.00219
Au12 -0.00019 0.00008 -0.00233
Au13 0.00032 -0.00024 0.00002
Au14 -0.00030 -0.00007 -0.00009
Au15 0.00011 -0.00020 0.00081
Au16 0.00034 -0.00021 0.00061
Au17 0.00009 -0.00016 0.00053
Au18 0.00040 -0.00017 0.00062
Au19 0.00026 0.00014 -0.00005
Au20 0.00002 0.00041 0.00016
Au21 -0.00008 0.00008 -0.00085
Au22 0.00005 -0.00010 -0.00138
Au23 -0.00015 -0.00002 0.00168
Au24 0.00002 -0.00016 0.00152

Au2 moved by 0.00750 -0.01299 -0.00009
Rb1 0.00026 -0.00135 0.00080
Rb2 0.00019 0.00061 -0.00087
Rb3 0.00085 -0.00042 0.00127
Rb4 0.00071 0.00111 0.00114
Rb5 -0.00018 -0.00056 0.00102
Rb6 -0.00054 0.00056 -0.00163
Rb7 0.00029 -0.00006 -0.00025
Rb8 -0.00060 -0.00002 -0.00012
Yb1 0.00488 -0.00834 0.00452
Yb2 0.00563 -0.00929 -0.00474
Yb3 -0.00012 0.00022 0.00530
Yb4 -0.00012 -0.00006 -0.00677
Yb5 0.00011 -0.00007 0.00532
Yb6 0.00015 0.00030 -0.00481
Yb7 0.00018 -0.00011 -0.00128
Yb8 -0.00009 -0.00004 0.00145
Au1 0.04210 -0.07763 -0.00055
Au2 -0.05372 0.09759 0.00050
Au3 -0.00066 0.00085 -0.00002
Au4 0.00112 -0.00171 -0.00032
Au5 -0.00065 0.00087 -0.00101
Au6 0.00109 -0.00148 -0.00077
Au7 -0.00005 -0.00022 0.00065
Au8 -0.00035 -0.00010 0.00032
Au9 -0.00058 -0.00007 0.00064
Au10 -0.00018 -0.00028 0.00119
Au11 -0.00063 0.00034 -0.00220
Au12 -0.00019 0.00008 -0.00234
Au13 0.00032 -0.00024 0.00001
Au14 -0.00030 -0.00007 -0.00010
Au15 0.00011 -0.00020 0.00079
Au16 0.00034 -0.00021 0.00060
Au17 0.00009 -0.00016 0.00054
Au18 0.00040 -0.00017 0.00062
Au19 0.00025 0.00015 -0.00005
Au20 0.00003 0.00039 0.00016
Au21 -0.00008 0.00007 -0.00084
Au22 0.00005 -0.00009 -0.00137
Au23 -0.00014 -0.00004 0.00168
Au24 0.00000 -0.00013 0.00152

Au2 moved by -0.00003 -0.00011 0.01500
Rb1 0.00028 -0.00138 0.00085
Rb2 0.00019 0.00061 -0.00079
Rb3 0.00085 -0.00042 0.00126
Rb4 0.00071 0.00111 0.00117
Rb5 -0.00018 -0.00056 0.00102
Rb6 -0.00054 0.00056 -0.00163
Rb7 0.00031 -0.00008 -0.00026
Rb8 -0.00060 -0.00002 -0.00013
Yb1 -0.00012 -0.00010 0.01470
Yb2 -0.00006 0.00009 0.00670
Yb3 -0.00012 0.00022 0.00530
Yb4 -0.00012 -0.00006 -0.00677
Yb5 0.00011 -0.00007 0.00532
Yb6 0.00015 0.00030 -0.00481
Yb7 0.00018 -0.00011 -0.00128
Yb8 -0.00009 -0.00004 0.00142
Au1 0.00029 0.00016 -0.01401
Au2 0.00005 0.00019 -0.02854
Au3 -0.00020 -0.00002 0.00227
Au4 0.00009 0.00003 0.00777
Au5 -0.00034 0.00028 0.00135
Au6 0.00006 0.00027 0.00699
Au7 -0.00005 -0.00022 0.00064
Au8 -0.00034 -0.00011 0.00031
Au9 -0.00058 -0.00007 0.00061
Au10 -0.00018 -0.00028 0.00116
Au11 -0.00063 0.00034 -0.00218
Au12 -0.00019 0.00008 -0.00233
Au13 0.00032 -0.00024 0.00003
Au14 -0.00030 -0.00007 -0.00007
Au15 0.00011 -0.00020 0.00080
Au16 0.00034 -0.00021 0.00060
Au17 0.00009 -0.00016 0.00055
Au18 0.00040 -0.00017 0.00063
Au19 0.00026 0.00014 0.00002
Au20 0.00002 0.00040 0.00020
Au21 -0.00008 0.00007 -0.00082
Au22 0.00005 -0.00009 -0.00136
Au23 -0.00014 -0.00003 0.00174
Au24 0.00001 -0.00014 0.00168

Au2 moved by 0.00003 0.00011 -0.01500
Rb1 0.00028 -0.00138 0.00077
Rb2 0.00019 0.00061 -0.00093
Rb3 0.00085 -0.00042 0.00126
Rb4 0.00071 0.00111 0.00113
Rb5 -0.00018 -0.00056 0.00105
Rb6 -0.00054 0.00056 -0.00164
Rb7 0.00031 -0.00008 -0.00025
Rb8 -0.00060 -0.00002 -0.00011
Yb1 -0.00010 0.00004 -0.00588
Yb2 -0.00002 0.00024 -0.01567
Yb3 -0.00012 0.00022 0.00529
Yb4 -0.00012 -0.00006 -0.00677
Yb5 0.00011 -0.00007 0.00532
Yb6 0.00015 0.00030 -0.00481
Yb7 0.00018 -0.00011 -0.00129
Yb8 -0.00009 -0.00004 0.00149
Au1 0.00043 -0.00024 0.01409
Au2 -0.00022 -0.00003 0.02809
Au3 -0.00019 0.00002 -0.00177
Au4 0.00011 0.00016 -0.00831
Au5 -0.00033 0.00032 -0.00398
Au6 0.00008 0.00040 -0.00856
Au7 -0.00005 -0.00022 0.00065
Au8 -0.00034 -0.00011 0.00032
Au9 -0.00058 -0.00007 0.00064
Au10 -0.00018 -0.00029 0.00120
Au11 -0.00063 0.00034 -0.00219
Au12 -0.00019 0.00008 -0.00233
Au13 0.00032 -0.00024 0.00004
Au14 -0.00030 -0.00007 -0.00007
Au15 0.00011 -0.00020 0.00080
Au16 0.00034 -0.00021 0.00061
Au17 0.00009 -0.00016 0.00055
Au18 0.00040 -0.00017 0.00063
Au19 0.00026 0.00014 -0.00012
Au20 0.00002 0.00040 0.00012
Au21 -0.00008 0.00007 -0.00087
Au22 0.00005 -0.00009 -0.00139
Au23 -0.00014 -0.00003 0.00161
Au24 0.00001 -0.00014 0.00137

Au3 moved by 0.01500 0.00000 0.00002
Rb1 0.00028 -0.00138 0.00081
Rb2 0.00019 0.00061 -0.00087
Rb3 0.00085 -0.00042 0.00128
Rb4 0.00071 0.00111 0.00113
Rb5 -0.00018 -0.00056 0.00102
Rb6 -0.00054 0.00056 -0.00161
Rb7 0.00351 -0.00013 -0.00019
Rb8 -0.00060 -0.00002 -0.00010
Yb1 0.02275 -0.00041 0.00385
Yb2 0.00015 0.00017 -0.00433
Yb3 -0.00012 0.00022 0.00529
Yb4 -0.00012 -0.00006 -0.00677
Yb5 0.00011 -0.00007 0.00532
Yb6 0.00015 0.00030 -0.00481
Yb7 0.00018 -0.00011 -0.00129
Yb8 -0.00009 -0.00004 0.00145
Au1 0.00243 -0.00003 0.00003
Au2 -0.00105 0.00007 -0.00023
Au3 -0.10686 -0.00207 0.00015
Au4 0.07958 0.00261 -0.00013
Au5 -0.00072 0.00030 -0.00101
Au6 0.00020 0.00033 -0.00075
Au7 -0.00005 -0.00022 0.00066
Au8 -0.00035 -0.00011 0.00032
Au9 -0.00058 -0.00007 0.00064
Au10 -0.00018 -0.00029 0.00120
Au11 -0.00063 0.00034 -0.00220
Au12 -0.00019 0.00008 -0.00234
Au13 0.00032 -0.00024 0.00001
Au14 -0.00030 -0.00007 -0.00010
Au15 0.00011 -0.00020 0.00078
Au16 0.00034 -0.00021 0.00059
Au17 0.00009 -0.00016 0.00053
Au18 0.00040 -0.00017 0.00062
Au19 0.00025 0.00014 -0.00005
Au20 0.00003 0.00040 0.00016
Au21 -0.00007 0.00007 -0.00086
Au22 0.00004 -0.00009 -0.00138
Au23 -0.00015 -0.00003 0.00169
Au24 0.00008 -0.00014 0.00154

Au3 moved by -0.01500 0.00000 -0.00002
Rb1 0.00028 -0.00138 0.00081
Rb2 0.00019 0.00061 -0.00087
Rb3 0.00085 -0.00042 0.00126
Rb4 0.00071 0.00111 0.00114
Rb5 -0.00018 -0.00056 0.00103
Rb6 -0.00054 0.00056 -0.00166
Rb7 -0.00290 -0.00011 -0.00020
Rb8 -0.00060 -0.00002 -0.00011
Yb1 -0.02297 -0.00040 0.00380
Yb2 -0.00023 0.00017 -0.00433
Yb3 -0.00012 0.00022 0.00529
Yb4 -0.00012 -0.00006 -0.00677
Yb5 0.00011 -0.00007 0.00532
Yb6 0.00015 0.00030 -0.00481
Yb7 0.00018 -0.00011 -0.00129
Yb8 -0.00010 -0.00004 0.00145
Au1 -0.00172 -0.00003 0.00000
Au2 0.00088 0.00007 -0.00024
Au3 0.10647 -0.00209 0.00041
Au4 -0.07938 0.00260 -0.00034
Au5 0.00005 0.00030 -0.00102
Au6 -0.00006 0.00033 -0.00076
Au7 -0.00005 -0.00022 0.00065
Au8 -0.00034 -0.00011 0.00032
Au9 -0.00058 -0.00007 0.00063
Au10 -0.00018 -0.00028 0.00119
Au11 -0.00063 0.00034 -0.00219
Au12 -0.00018 0.00008 -0.00233
Au13 0.00032 -0.00024 0.00002
Au14 -0.00030 -0.00007 -0.00009
Au15 0.00011 -0.00020 0.00081
Au16 0.00034 -0.00021 0.00062
Au17 0.00009 -0.00016 0.00054
Au18 0.00040 -0.00017 0.00062
Au19 0.00027 0.00014 -0.00006
Au20 0.00001 0.00040 0.00015
Au21 -0.00009 0.00007 -0.00085
Au22 0.00006 -0.00009 -0.00138
Au23 -0.00014 -0.00003 0.00167
Au24 -0.00005 -0.00014 0.00152

Au3 moved by -0.00750 0.01299 0.00009
Rb1 0.00028 -0.00138 0.00080
Rb2 0.00019 0.00061 -0.00087
Rb3 0.00085 -0.00042 0.00126
Rb4 0.00071 0.00111 0.00114
Rb5 -0.00018 -0.00056 0.00103
Rb6 -0.00054 0.00056 -0.00164
Rb7 -0.00127 0.00272 -0.00015
Rb8 -0.00060 -0.00002 -0.00012
Yb1 -0.01121 0.01997 0.00397
Yb2 -0.00014 0.00033 -0.00433
Yb3 -0.00012 0.00022 0.00529
Yb4 -0.00012 -0.00006 -0.00677
Yb5 0.00011 -0.00007 0.00532
Yb6 0.00015 0.00030 -0.00481
Yb7 0.00018 -0.00011 -0.00129
Yb8 -0.00009 -0.00004 0.00146
Au1 -0.00068 0.00175 0.00003
Au2 0.00040 -0.00075 -0.00024
Au3 0.05492 -0.09133 -0.00038
Au4 -0.04180 0.06767 0.00021
Au5 -0.00014 -0.00003 -0.00101
Au6 0.00000 0.00045 -0.00075
Au7 -0.00005 -0.00022 0.00066
Au8 -0.00034 -0.00011 0.00032
Au9 -0.00058 -0.00007 0.00063
Au10 -0.00018 -0.00028 0.00119
Au11 -0.00063 0.00034 -0.00218
Au12 -0.00018 0.00007 -0.00233
Au13 0.00032 -0.00024 0.00002
Au14 -0.00030 -0.00007 -0.00009
Au15 0.00011 -0.00020 0.00080
Au16 0.00034 -0.00021 0.00061
Au17 0.00009 -0.00016 0.00055
Au18 0.00040 -0.00017 0.00064
Au19 0.00026 0.00013 -0.00006
Au20 0.00002 0.00040 0.00015
Au21 -0.00009 0.00008 -0.00085
Au22 0.00006 -0.00010 -0.00138
Au23 -0.00014 -0.00003 0.00167
Au24 -0.00002 -0.00008 0.00152

Au3 moved by 0.00750 -0.01299 -0.00009
Rb1 0.00028 -0.00138 0.00080
Rb2 0.00019 0.00061 -0.00087
Rb3 0.00085 -0.00042 0.00127
Rb4 0.00071 0.00111 0.00114
Rb5 -0.00018 -0.00056 0.00102
Rb6 -0.00054 0.00056 -0.00162
Rb7 0.00195 -0.00284 -0.00021
Rb8 -0.00060 -0.00002 -0.00010
Yb1 0.01165 -0.01963 0.00368
Yb2 0.00006 0.00000 -0.00434
Yb3 -0.00012 0.00022 0.00529
Yb4 -0.00012 -0.00006 -0.00677
Yb5 0.00011 -0.00007 0.00532
Yb6 0.00015 0.00030 -0.00481
Yb7 0.00018 -0.00011 -0.00129
Yb8 -0.00009 -0.00004 0.00145
Au1 0.00139 -0.00184 0.00001
Au2 -0.00056 0.00092 -0.00022
Au3 -0.05170 0.09341 0.00098
Au4 0.03764 -0.06999 -0.00077
Au5 -0.00053 0.00063 -0.00101
Au6 0.00013 0.00022 -0.00075
Au7 -0.00005 -0.00022 0.00066
Au8 -0.00034 -0.00011 0.00033
Au9 -0.00058 -0.00007 0.00063
Au10 -0.00018 -0.00029 0.00119
Au11 -0.00063 0.00034 -0.00220
Au12 -0.00019 0.00008 -0.00234
Au13 0.00032 -0.00024 0.00001
Au14 -0.00030 -0.00007 -0.00010
Au15 0.00011 -0.00020 0.00079
Au16 0.00034 -0.00021 0.00060
Au17 0.00009 -0.00016 0.00053
Au18 0.00040 -0.00017 0.00062
Au19 0.00025 0.00015 -0.00005
Au20 0.00003 0.00039 0.00016
Au21 -0.00007 0.00006 -0.00086
Au22 0.00004 -0.00008 -0.00139
Au23 -0.00015 -0.00002 0.00168
Au24 0.00005 -0.00020 0.00153

Au3 moved by -0.00003 -0.00011 0.01500
Rb1 0.00028 -0.00138 0.00070
Rb2 0.00019 0.00061 -0.00085
Rb3 0.00085 -0.00042 0.00124
Rb4 0.00071 0.00111 0.00116
Rb5 -0.00018 -0.00056 0.00103
Rb6 -0.00054 0.00056 -0.00162
Rb7 0.00030 -0.00013 0.00596
Rb8 -0.00060 -0.00002 -0.00014
Yb1 -0.00016 -0.00012 0.01878
Yb2 -0.00004 0.00017 -0.00421
Yb3 -0.00012 0.00022 0.00529
Yb4 -0.00012 -0.00006 -0.00677
Yb5 0.00011 -0.00007 0.00532
Yb6 0.00015 0.00030 -0.00481
Yb7 0.00018 -0.00011 -0.00130
Yb8 -0.00009 -0.00004 0.00127
Au1 0.00035 -0.00010 0.00806
Au2 -0.00009 0.00007 0.00152
Au3 -0.00007 0.00008 -0.02228
Au4 0.00003 0.00024 -0.00867
Au5 -0.00033 0.00031 -0.00292
Au6 0.00007 0.00032 0.00096
Au7 -0.00005 -0.00022 0.00065
Au8 -0.00034 -0.00011 0.00032
Au9 -0.00058 -0.00007 0.00062
Au10 -0.00018 -0.00028 0.00118
Au11 -0.00063 0.00034 -0.00218
Au12 -0.00019 0.00008 -0.00232
Au13 0.00032 -0.00024 0.00003
Au14 -0.00030 -0.00007 -0.00008
Au15 0.00011 -0.00020 0.00079
Au16 0.00034 -0.00021 0.00060
Au17 0.00009 -0.00016 0.00055
Au18 0.00040 -0.00017 0.00064
Au19 0.00026 0.00014 0.00011
Au20 0.00002 0.00040 0.00023
Au21 -0.00008 0.00007 -0.00079
Au22 0.00005 -0.00009 -0.00132
Au23 -0.00014 -0.00003 0.00154
Au24 0.00001 -0.00014 0.00181

Au3 moved by 0.00003 0.00011 -0.01500
Rb1 0.00028 -0.00138 0.00092
Rb2 0.00019 0.00061 -0.00086
Rb3 0.00085 -0.00042 0.00129
Rb4 0.00071 0.00111 0.00114
Rb5 -0.00018 -0.00056 0.00103
Rb6 -0.00054 0.00056 -0.00163
Rb7 0.00031 -0.00004 -0.00629
Rb8 -0.00060 -0.00002 -0.00012
Yb1 -0.00007 0.00007 -0.01034
Yb2 -0.00004 0.00017 -0.00447
Yb3 -0.00012 0.00022 0.00530
Yb4 -0.00012 -0.00006 -0.00677
Yb5 0.00011 -0.00007 0.00532
Yb6 0.00015 0.00030 -0.00481
Yb7 0.00018 -0.00011 -0.00127
Yb8 -0.00009 -0.00004 0.00164
Au1 0.00037 0.00002 -0.00803
Au2 -0.00008 0.00010 -0.00253
Au3 -0.00032 -0.00007 0.02254
Au4 0.00016 -0.00005 0.00816
Au5 -0.00034 0.00028 0.00094
Au6 0.00007 0.00035 -0.00246
Au7 -0.00005 -0.00022 0.00064
Au8 -0.00034 -0.00011 0.00031
Au9 -0.00058 -0.00007 0.00063
Au10 -0.00018 -0.00028 0.00119
Au11 -0.00063 0.00034 -0.00220
Au12 -0.00019 0.00008 -0.00234
Au13 0.00032 -0.00024 0.00004
Au14 -0.00030 -0.00007 -0.00007
Au15 0.00011 -0.00020 0.00079
Au16 0.00034 -0.00021 0.00060
Au17 0.00009 -0.00016 0.00056
Au18 0.00040 -0.00017 0.00065
Au19 0.00026 0.00014 -0.00020
Au20 0.00002 0.00040 0.00010
Au21 -0.00008 0.00007 -0.00089
Au22 0.00005 -0.00009 -0.00142
Au23 -0.00014 -0.00003 0.00179
Au24 0.00001 -0.00014 0.00126

Au4 moved by 0.01500 0.00000 0.00002
Rb1 0.00028 -0.00138 0.00080
Rb2 0.00019 0.00061 -0.00088
Rb3 0.00085 -0.00042 0.00126
Rb4 0.00071 0.00111 0.00112
Rb5 -0.00018 -0.00056 0.00101
Rb6 -0.00054 0.00056 -0.00164
Rb7 0.00351 -0.00004 -0.00015
Rb8 -0.00060 -0.00002 -0.00012
Yb1 0.02275 0.00035 0.00387
Yb2 0.00015 0.00017 -0.00433
Yb3 -0.00012 0.00022 0.00529
Yb4 -0.00012 -0.00006 -0.00677
Yb5 0.00011 -0.00007 0.00532
Yb6 0.00015 0.00030 -0.00481
Yb7 0.00018 -0.00011 -0.00129
Yb8 -0.00009 -0.00004 0.00145
Au1 -0.00061 -0.00003 0.00002
Au2 0.00199 0.00008 -0.00026
Au3 0.07929 -0.00251 0.00007
Au4 -0.10657 0.00218 -0.00013
Au5 -0.00020 0.00030 -0.00101
Au6 -0.00032 0.00034 -0.00075
Au7 -0.00005 -0.00022 0.00066
Au8 -0.00034 -0.00011 0.00033
Au9 -0.00058 -0.00007 0.00065
Au10 -0.00018 -0.00029 0.00120
Au11 -0.00063 0.00034 -0.00219
Au12 -0.00018 0.00008 -0.00233
Au13 0.00032 -0.00024 0.00002
Au14 -0.00030 -0.00007 -0.00009
Au15 0.00011 -0.00020 0.00080
Au16 0.00034 -0.00021 0.00061
Au17 0.00009 -0.00016 0.00054
Au18 0.00040 -0.00017 0.00063
Au19 0.00026 0.00014 -0.00006
Au20 0.00001 0.00040 0.00015
Au21 -0.00009 0.00007 -0.00085
Au22 0.00006 -0.00009 -0.00138
Au23 -0.00008 -0.00003 0.00166
Au24 0.00001 -0.00014 0.00150

Au4 moved by -0.01500 0.00000 -0.00002
Rb1 0.00028 -0.00138 0.00078
Rb2 0.00019 0.00061 -0.00089
Rb3 0.00085 -0.00042 0.00126
Rb4 0.00071 0.00111 0.00113
Rb5 -0.00018 -0.00056 0.00101
Rb6 -0.00054 0.00056 -0.00162
Rb7 -0.00290 -0.00005 -0.00019
Rb8 -0.00060 -0.00002 -0.00009
Yb1 -0.02297 0.00038 0.00379
Yb2 -0.00023 0.00017 -0.00434
Yb3 -0.00012 0.00022 0.00529
Yb4 -0.00012 -0.00006 -0.00677
Yb5 0.00011 -0.00007 0.00532
Yb6 0.00015 0.00030 -0.00481
Yb7 0.00018 -0.00011 -0.00129
Yb8 -0.00010 -0.00004 0.00145
Au1 0.00132 -0.00003 0.00004
Au2 -0.00216 0.00008 -0.00024
Au3 -0.07967 -0.00251 -0.00011
Au4 0.10676 0.00217 0.00019
Au5 -0.00047 0.00030 -0.00099
Au6 0.00045 0.00033 -0.00074
Au7 -0.00005 -0.00022 0.00065
Au8 -0.00035 -0.00011 0.00032
Au9 -0.00058 -0.00007 0.00064
Au10 -0.00018 -0.00029 0.00120
Au11 -0.00063 0.00034 -0.00219
Au12 -0.00019 0.00008 -0.00234
Au13 0.00032 -0.00024 0.00001
Au14 -0.00030 -0.00007 -0.00010
Au15 0.00011 -0.00020 0.00079
Au16 0.00034 -0.00021 0.00059
Au17 0.00009 -0.00016 0.00052
Au18 0.00040 -0.00017 0.00061
Au19 0.00025 0.00014 -0.00006
Au20 0.00003 0.00040 0.00015
Au21 -0.00007 0.00007 -0.00087
Au22 0.00004 -0.00009 -0.00140
Au23 -0.00021 -0.00003 0.00168
Au24 0.00002 -0.00014 0.00152

Au4 moved by -0.00750 0.01299 0.00009
Rb1 0.00028 -0.00138 0.00080
Rb2 0.00019 0.00061 -0.00087
Rb3 0.00085 -0.00042 0.00125
Rb4 0.00071 0.00111 0.00115
Rb5 -0.00018 -0.00056 0.00103
Rb6 -0.00054 0.00056 -0.00164
Rb7 -0.00132 0.00267 -0.00016
Rb8 -0.00060 -0.00002 -0.00011
Yb1 -0.01188 0.01960 0.00396
Yb2 -0.00014 0.00034 -0.00434
Yb3 -0.00012 0.00022 0.00529
Yb4 -0.00012 -0.00006 -0.00677
Yb5 0.00011 -0.00007 0.00532
Yb6 0.00015 0.00030 -0.00481
Yb7 0.00018 -0.00011 -0.00129
Yb8 -0.00009 -0.00004 0.00146
Au1 0.00083 -0.00088 0.00003
Au2 -0.00112 0.00188 -0.00023
Au3 -0.03774 0.07009 0.00053
Au4 0.05160 -0.09333 -0.00065
Au5 -0.00040 0.00041 -0.00101
Au6 0.00026 0.00000 -0.00075
Au7 -0.00005 -0.00022 0.00064
Au8 -0.00034 -0.00011 0.00031
Au9 -0.00058 -0.00007 0.00063
Au10 -0.00018 -0.00028 0.00118
Au11 -0.00063 0.00033 -0.00218
Au12 -0.00019 0.00008 -0.00232
Au13 0.00032 -0.00024 0.00002
Au14 -0.00030 -0.00007 -0.00009
Au15 0.00011 -0.00020 0.00081
Au16 0.00034 -0.00021 0.00061
Au17 0.00009 -0.00016 0.00054
Au18 0.00040 -0.00017 0.00062
Au19 0.00025 0.00015 -0.00006
Au20 0.00003 0.00039 0.00015
Au21 -0.00007 0.00006 -0.00085
Au22 0.00004 -0.00008 -0.00138
Au23 -0.00018 0.00003 0.00167
Au24 0.00002 -0.00015 0.00151

Au4 moved by 0.00750 -0.01299 -0.00009
Rb1 0.00028 -0.00138 0.00081
Rb2 0.00019 0.00061 -0.00087
Rb3 0.00085 -0.00042 0.00127
Rb4 0.00071 0.00111 0.00113
Rb5 -0.00018 -0.00056 0.00102
Rb6 -0.00054 0.00056 -0.00163
Rb7 0.00187 -0.00287 -0.00021
Rb8 -0.00060 -0.00002 -0.00010
Yb1 0.01099 -0.02002 0.00368
Yb2 0.00006 0.00000 -0.00434
Yb3 -0.00012 0.00022 0.00529
Yb4 -0.00012 -0.00006 -0.00677
Yb5 0.00011 -0.00007 0.00532
Yb6 0.00015 0.00030 -0.00481
Yb7 0.00018 -0.00011 -0.00128
Yb8 -0.00009 -0.00004 0.00145
Au1 -0.00013 0.00079 0.00005
Au2 0.00095 -0.00171 -0.00025
Au3 0.04170 -0.06757 -0.00048
Au4 -0.05502 0.09143 0.00068
Au5 -0.00027 0.00018 -0.00101
Au6 -0.00012 0.00067 -0.00075
Au7 -0.00005 -0.00022 0.00066
Au8 -0.00034 -0.00011 0.00032
Au9 -0.00058 -0.00007 0.00064
Au10 -0.00018 -0.00029 0.00120
Au11 -0.00063 0.00034 -0.00219
Au12 -0.00019 0.00008 -0.00233
Au13 0.00032 -0.00024 0.00001
Au14 -0.00030 -0.00007 -0.00010
Au15 0.00011 -0.00020 0.00079
Au16 0.00034 -0.00021 0.00060
Au17 0.00009 -0.00016 0.00053
Au18 0.00040 -0.00017 0.00062
Au19 0.00026 0.00014 -0.00006
Au20 0.00002 0.00041 0.00015
Au21 -0.00009 0.00008 -0.00086
Au22 0.00006 -0.00010 -0.00139
Au23 -0.00011 -0.00008 0.00168
Au24 0.00001 -0.00014 0.00153

Au4 moved by -0.00003 -0.00011 0.01500
Rb1 0.00028 -0.00138 0.00068
Rb2 0.00019 0.00061 -0.00088
Rb3 0.00085 -0.00042 0.00126
Rb4 0.00071 0.00111 0.00116
Rb5 -0.00018 -0.00056 0.00103
Rb6 -0.00054 0.00056 -0.00161
Rb7 0.00030 -0.00013 0.00593
Rb8 -0.00060 -0.00002 -0.00012
Yb1 -0.00014 -0.00012 0.01880
Yb2 -0.00004 0.00017 -0.00423
Yb3 -0.00012 0.00022 0.00529
Yb4 -0.00012 -0.00006 -0.00677
Yb5 0.00011 -0.00007 0.00532
Yb6 0.00015 0.00030 -0.00481
Yb7 0.00018 -0.00011 -0.00131
Yb8 -0.00009 -0.00004 0.00127
Au1 0.00036 -0.00005 0.00176
Au2 -0.00010 0.00002 0.00779
Au3 -0.00026 0.00015 -0.00838
Au4 0.00021 0.00017 -0.02250
Au5 -0.00034 0.00028 0.00072
Au6 0.00007 0.00035 -0.00265
Au7 -0.00005 -0.00022 0.00064
Au8 -0.00034 -0.00011 0.00031
Au9 -0.00058 -0.00007 0.00062
Au10 -0.00018 -0.00028 0.00118
Au11 -0.00063 0.00034 -0.00219
Au12 -0.00019 0.00008 -0.00234
Au13 0.00032 -0.00024 0.00001
Au14 -0.00030 -0.00007 -0.00010
Au15 0.00011 -0.00020 0.00079
Au16 0.00034 -0.00021 0.00059
Au17 0.00009 -0.00016 0.00053
Au18 0.00040 -0.00017 0.00062
Au19 0.00026 0.00014 0.00002
Au20 0.00002 0.00040 0.00032
Au21 -0.00008 0.00007 -0.00079
Au22 0.00005 -0.00009 -0.00132
Au23 -0.00014 -0.00003 0.00198
Au24 0.00001 -0.00014 0.00139

Au4 moved by 0.00003 0.00011 -0.01500
Rb1 0.00028 -0.00138 0.00093
Rb2 0.00019 0.00061 -0.00086
Rb3 0.00085 -0.00042 0.00127
Rb4 0.00071 0.00111 0.00113
Rb5 -0.00018 -0.00056 0.00103
Rb6 -0.00054 0.00056 -0.00165
Rb7 0.00031 -0.00003 -0.00630
Rb8 -0.00060 -0.00002 -0.00010
Yb1 -0.00009 0.00007 -0.01036
Yb2 -0.00004 0.00017 -0.00445
Yb3 -0.00012 0.00022 0.00530
Yb4 -0.00012 -0.00006 -0.00677
Yb5 0.00011 -0.00007 0.00532
Yb6 0.00015 0.00030 -0.00481
Yb7 0.00018 -0.00011 -0.00127
Yb8 -0.00009 -0.00004 0.00164
Au1 0.00036 -0.00002 -0.00224
Au2 -0.00007 0.00014 -0.00829
Au3 -0.00012 -0.00014 0.00846
Au4 -0.00002 0.00002 0.02225
Au5 -0.00033 0.00031 -0.00273
Au6 0.00007 0.00032 0.00119
Au7 -0.00005 -0.00022 0.00065
Au8 -0.00034 -0.00011 0.00032
Au9 -0.00058 -0.00007 0.00064
Au10 -0.00018 -0.00029 0.00120
Au11 -0.00063 0.00034 -0.00219
Au12 -0.00019 0.00008 -0.00233
Au13 0.00032 -0.00024 0.00001
Au14 -0.00030 -0.00007 -0.00010
Au15 0.00011 -0.00020 0.00080
Au16 0.00034 -0.00021 0.00061
Au17 0.00009 -0.00016 0.00053
Au18 0.00040 -0.00017 0.00062
Au19 0.00026 0.00014 -0.00012
Au20 0.00002 0.00040 0.00000
Au21 -0.00008 0.00007 -0.00090
Au22 0.00005 -0.00009 -0.00143
Au23 -0.00014 -0.00003 0.00141
Au24 0.00001 -0.00014 0.00164

Au5 moved by 0.01500 0.00000 0.00002
Rb1 0.00560 -0.00145 0.00070
Rb2 0.00019 0.00061 -0.00087
Rb3 0.00085 -0.00042 0.00128
Rb4 0.00071 0.00111 0.00113
Rb5 -0.00018 -0.00056 0.00101
Rb6 -0.00054 0.00056 -0.00162
Rb7 0.00030 -0.00008 -0.00027
Rb8 -0.00060 -0.00002 -0.00010
Yb1 -0.00003 -0.00002 0.00426
Yb2 0.02093 -0.00021 -0.00388
Yb3 -0.00012 0.00022 0.00529
Yb4 -0.00012 -0.00006 -0.00677
Yb5 0.00011 -0.00007 0.00532
Yb6 0.00015 0.00030 -0.00481
Yb7 0.00018 -0.00011 -0.00129
Yb8 -0.00009 -0.00004 0.00145
Au1 0.00244 -0.00003 0.00005
Au2 -0.00074 0.00007 -0.00023
Au3 -0.00058 0.00000 -0.00002
Au4 0.00023 0.00009 -0.00030
Au5 -0.10853 -0.00179 -0.00145
Au6 0.08071 0.00287 -0.00068
Au7 -0.00005 -0.00022 0.00065
Au8 -0.00034 -0.00011 0.00032
Au9 -0.00058 -0.00007 0.00064
Au10 -0.00018 -0.00028 0.00120
Au11 -0.00063 0.00034 -0.00220
Au12 -0.00019 0.00008 -0.00234
Au13 0.00032 -0.00024 0.00001
Au14 -0.00030 -0.00007 -0.00010
Au15 0.00011 -0.00020 0.00078
Au16 0.00034 -0.00021 0.00059
Au17 0.00009 -0.00016 0.00053
Au18 0.00040 -0.00017 0.00062
Au19 0.00025 0.00014 -0.00005
Au20 0.00003 0.00040 0.00016
Au21 -0.00007 0.00007 -0.00085
Au22 0.00004 -0.00009 -0.00138
Au23 -0.00013 -0.00003 0.00168
Au24 0.00000 -0.00014 0.00152

Au5 moved by -0.01500 0.00000 -0.00002
Rb1 -0.00504 -0.00145 0.00067
Rb2 0.00019 0.00061 -0.00088
Rb3 0.00085 -0.00042 0.00125
Rb4 0.00071 0.00111 0.00114
Rb5 -0.00018 -0.00056 0.00102
Rb6 -0.00054 0.00056 -0.00165
Rb7 0.00031 -0.00008 -0.00025
Rb8 -0.00060 -0.00002 -0.00010
Yb1 -0.00019 -0.00002 0.00426
Yb2 -0.02101 -0.00019 -0.00396
Yb3 -0.00012 0.00022 0.00529
Yb4 -0.00012 -0.00006 -0.00677
Yb5 0.00011 -0.00007 0.00532
Yb6 0.00015 0.00030 -0.00481
Yb7 0.00018 -0.00011 -0.00128
Yb8 -0.00009 -0.00004 0.00145
Au1 -0.00173 -0.00003 0.00003
Au2 0.00056 0.00007 -0.00024
Au3 0.00019 0.00000 -0.00004
Au4 -0.00004 0.00009 -0.00032
Au5 0.10786 -0.00180 -0.00116
Au6 -0.08058 0.00286 -0.00088
Au7 -0.00005 -0.00022 0.00065
Au8 -0.00035 -0.00011 0.00032
Au9 -0.00058 -0.00007 0.00063
Au10 -0.00018 -0.00028 0.00119
Au11 -0.00063 0.00034 -0.00218
Au12 -0.00019 0.00008 -0.00232
Au13 0.00032 -0.00024 0.00002
Au14 -0.00030 -0.00007 -0.00009
Au15 0.00011 -0.00020 0.00081
Au16 0.00035 -0.00021 0.00061
Au17 0.00009 -0.00016 0.00053
Au18 0.00040 -0.00017 0.00061
Au19 0.00026 0.00014 -0.00006
Au20 0.00002 0.00040 0.00015
Au21 -0.00008 0.00007 -0.00086
Au22 0.00006 -0.00009 -0.00138
Au23 -0.00015 -0.00003 0.00166
Au24 0.00002 -0.00014 0.00151

Au5 moved by -0.00750 0.01299 0.00009
Rb1 -0.00232 0.00323 0.00074
Rb2 0.00019 0.00061 -0.00087
Rb3 0.00085 -0.00042 0.00125
Rb4 0.00071 0.00111 0.00113
Rb5 -0.00018 -0.00056 0.00102
Rb6 -0.00054 0.00056 -0.00164
Rb7 0.00031 -0.00009 -0.00024
Rb8 -0.00060 -0.00002 -0.00011
Yb1 -0.00015 0.00004 0.00426
Yb2 -0.01022 0.01853 -0.00378
Yb3 -0.00012 0.00022 0.00529
Yb4 -0.00012 -0.00006 -0.00677
Yb5 0.00011 -0.00007 0.00532
Yb6 0.00015 0.00030 -0.00481
Yb7 0.00018 -0.00011 -0.00129
Yb8 -0.00009 -0.00004 0.00146
Au1 -0.00069 0.00176 0.00005
Au2 0.00025 -0.00048 -0.00024
Au3 0.00000 -0.00033 -0.00006
Au4 0.00003 0.00021 -0.00033
Au5 0.05556 -0.09235 -0.00197
Au6 -0.04242 0.06891 -0.00030
Au7 -0.00005 -0.00022 0.00065
Au8 -0.00035 -0.00011 0.00032
Au9 -0.00058 -0.00007 0.00063
Au10 -0.00018 -0.00028 0.00119
Au11 -0.00063 0.00034 -0.00218
Au12 -0.00019 0.00008 -0.00232
Au13 0.00032 -0.00024 0.00003
Au14 -0.00030 -0.00007 -0.00008
Au15 0.00011 -0.00020 0.00080
Au16 0.00034 -0.00021 0.00061
Au17 0.00009 -0.00016 0.00054
Au18 0.00040 -0.00017 0.00063
Au19 0.00026 0.00014 -0.00006
Au20 0.00002 0.00040 0.00015
Au21 -0.00008 0.00008 -0.00086
Au22 0.00005 -0.00010 -0.00139
Au23 -0.00015 -0.00002 0.00168
Au24 0.00002 -0.00015 0.00152

Au5 moved by 0.00750 -0.01299 -0.00009
Rb1 0.00299 -0.00593 0.00065
Rb2 0.00019 0.00061 -0.00087
Rb3 0.00085 -0.00042 0.00125
Rb4 0.00071 0.00111 0.00115
Rb5 -0.00018 -0.00056 0.00103
Rb6 -0.00054 0.00056 -0.00164
Rb7 0.00030 -0.00008 -0.00025
Rb8 -0.00060 -0.00002 -0.00011
Yb1 -0.00007 -0.00009 0.00426
Yb2 0.01077 -0.01784 -0.00405
Yb3 -0.00012 0.00022 0.00529
Yb4 -0.00012 -0.00006 -0.00677
Yb5 0.00011 -0.00007 0.00532
Yb6 0.00015 0.00030 -0.00481
Yb7 0.00018 -0.00011 -0.00129
Yb8 -0.00009 -0.00004 0.00146
Au1 0.00139 -0.00185 0.00003
Au2 -0.00040 0.00065 -0.00023
Au3 -0.00038 0.00034 -0.00004
Au4 0.00016 -0.00002 -0.00032
Au5 -0.05260 0.09504 -0.00059
Au6 0.03817 -0.07077 -0.00131
Au7 -0.00005 -0.00022 0.00065
Au8 -0.00034 -0.00011 0.00032
Au9 -0.00058 -0.00007 0.00063
Au10 -0.00018 -0.00029 0.00118
Au11 -0.00063 0.00033 -0.00218
Au12 -0.00019 0.00008 -0.00232
Au13 0.00032 -0.00024 0.00002
Au14 -0.00030 -0.00007 -0.00009
Au15 0.00011 -0.00020 0.00080
Au16 0.00034 -0.00021 0.00061
Au17 0.00009 -0.00016 0.00055
Au18 0.00040 -0.00017 0.00063
Au19 0.00025 0.00015 -0.00006
Au20 0.00002 0.00039 0.00015
Au21 -0.00008 0.00007 -0.00085
Au22 0.00005 -0.00009 -0.00138
Au23 -0.00014 -0.00004 0.00168
Au24 0.00001 -0.00013 0.00152

Au5 moved by -0.00003 -0.00011 0.01500
Rb1 0.00026 -0.00143 0.00987
Rb2 0.00019 0.00061 -0.00075
Rb3 0.00085 -0.00042 0.00124
Rb4 0.00071 0.00111 0.00116
Rb5 -0.00018 -0.00056 0.00100
Rb6 -0.00054 0.00056 -0.00163
Rb7 0.00031 -0.00008 -0.00044
Rb8 -0.00060 -0.00002 -0.00010
Yb1 -0.00011 -0.00003 0.00441
Yb2 -0.00006 0.00008 0.00920
Yb3 -0.00012 0.00022 0.00530
Yb4 -0.00012 -0.00006 -0.00677
Yb5 0.00011 -0.00007 0.00532
Yb6 0.00015 0.00030 -0.00481
Yb7 0.00018 -0.00011 -0.00130
Yb8 -0.00009 -0.00004 0.00144
Au1 0.00035 -0.00010 0.00783
Au2 -0.00009 0.00006 0.00273
Au3 -0.00019 0.00002 -0.00199
Au4 0.00009 0.00008 0.00139
Au5 -0.00022 0.00036 -0.02387
Au6 0.00000 0.00049 -0.01116
Au7 -0.00005 -0.00022 0.00064
Au8 -0.00034 -0.00011 0.00031
Au9 -0.00058 -0.00007 0.00060
Au10 -0.00018 -0.00028 0.00116
Au11 -0.00063 0.00034 -0.00217
Au12 -0.00019 0.00008 -0.00231
Au13 0.00032 -0.00024 0.00001
Au14 -0.00030 -0.00007 -0.00010
Au15 0.00011 -0.00020 0.00079
Au16 0.00034 -0.00021 0.00060
Au17 0.00009 -0.00016 0.00054
Au18 0.00040 -0.00017 0.00063
Au19 0.00026 0.00014 -0.00003
Au20 0.00002 0.00040 0.00019
Au21 -0.00008 0.00007 -0.00086
Au22 0.00005 -0.00009 -0.00140
Au23 -0.00014 -0.00003 0.00174
Au24 0.00001 -0.00014 0.00159

Au5 moved by 0.00003 0.00011 -0.01500
Rb1 0.00030 -0.00133 -0.00850
Rb2 0.00019 0.00061 -0.00099
Rb3 0.00085 -0.00042 0.00124
Rb4 0.00071 0.00111 0.00110
Rb5 -0.00018 -0.00056 0.00103
Rb6 -0.00054 0.00056 -0.00162
Rb7 0.00031 -0.00008 -0.00006
Rb8 -0.00060 -0.00002 -0.00010
Yb1 -0.00011 -0.00002 0.00412
Yb2 -0.00002 0.00025 -0.01772
Yb3 -0.00012 0.00022 0.00529
Yb4 -0.00012 -0.00006 -0.00677
Yb5 0.00011 -0.00007 0.00532
Yb6 0.00015 0.00030 -0.00481
Yb7 0.00018 -0.00011 -0.00127
Yb8 -0.00009 -0.00004 0.00147
Au1 0.00037 0.00002 -0.00771
Au2 -0.00008 0.00010 -0.00260
Au3 -0.00020 -0.00001 0.00187
Au4 0.00010 0.00011 -0.00203
Au5 -0.00045 0.00024 0.02141
Au6 0.00013 0.00017 0.00955
Au7 -0.00005 -0.00022 0.00069
Au8 -0.00034 -0.00011 0.00035
Au9 -0.00058 -0.00007 0.00067
Au10 -0.00018 -0.00029 0.00122
Au11 -0.00063 0.00034 -0.00217
Au12 -0.00019 0.00008 -0.00232
Au13 0.00032 -0.00024 0.00000
Au14 -0.00030 -0.00007 -0.00011
Au15 0.00011 -0.00020 0.00079
Au16 0.00034 -0.00021 0.00060
Au17 0.00009 -0.00016 0.00053
Au18 0.00040 -0.00017 0.00061
Au19 0.00026 0.00014 -0.00009
Au20 0.00002 0.00040 0.00011
Au21 -0.00008 0.00007 -0.00086
Au22 0.00005 -0.00009 -0.00138
Au23 -0.00014 -0.00003 0.00161
Au24 0.00001 -0.00014 0.00144

Au6 moved by 0.01500 0.00000 0.00002
Rb1 0.00554 -0.00132 0.00072
Rb2 0.00018 0.00061 -0.00086
Rb3 0.00085 -0.00042 0.00125
Rb4 0.00071 0.00111 0.00115
Rb5 -0.00018 -0.00056 0.00104
Rb6 -0.00054 0.00056 -0.00164
Rb7 0.00030 -0.00008 -0.00025
Rb8 -0.00060 -0.00002 -0.00014
Yb1 -0.00003 -0.00003 0.00426
Yb2 0.02106 0.00052 -0.00389
Yb3 -0.00012 0.00022 0.00529
Yb4 -0.00012 -0.00006 -0.00677
Yb5 0.00011 -0.00007 0.00532
Yb6 0.00015 0.00030 -0.00481
Yb7 0.00018 -0.00011 -0.00129
Yb8 -0.00009 -0.00004 0.00146
Au1 -0.00031 -0.00003 0.00002
Au2 0.00200 0.00007 -0.00023
Au3 -0.00006 0.00000 -0.00006
Au4 -0.00029 0.00010 -0.00032
Au5 0.08031 -0.00222 -0.00100
Au6 -0.10818 0.00243 -0.00115
Au7 -0.00005 -0.00022 0.00065
Au8 -0.00035 -0.00011 0.00032
Au9 -0.00058 -0.00007 0.00063
Au10 -0.00018 -0.00028 0.00118
Au11 -0.00063 0.00034 -0.00218
Au12 -0.00018 0.00008 -0.00233
Au13 0.00032 -0.00024 0.00004
Au14 -0.00030 -0.00007 -0.00007
Au15 0.00011 -0.00020 0.00080
Au16 0.00034 -0.00021 0.00061
Au17 0.00009 -0.00016 0.00056
Au18 0.00040 -0.00017 0.00065
Au19 0.00026 0.00014 -0.00005
Au20 0.00002 0.00040 0.00016
Au21 -0.00008 0.00007 -0.00084
Au22 0.00006 -0.00009 -0.00137
Au23 -0.00015 -0.00003 0.00168
Au24 0.00002 -0.00014 0.00152

Au6 moved by -0.01500 0.00000 -0.00002
Rb1 -0.00499 -0.00131 0.00067
Rb2 0.00020 0.00061 -0.00087
Rb3 0.00085 -0.00042 0.00127
Rb4 0.00071 0.00111 0.00114
Rb5 -0.00018 -0.00056 0.00103
Rb6 -0.00054 0.00056 -0.00162
Rb7 0.00031 -0.00008 -0.00027
Rb8 -0.00060 -0.00002 -0.00010
Yb1 -0.00019 -0.00003 0.00426
Yb2 -0.02115 0.00053 -0.00394
Yb3 -0.00012 0.00022 0.00529
Yb4 -0.00012 -0.00006 -0.00677
Yb5 0.00011 -0.00007 0.00532
Yb6 0.00015 0.00030 -0.00481
Yb7 0.00018 -0.00011 -0.00129
Yb8 -0.00009 -0.00004 0.00146
Au1 0.00102 -0.00003 0.00005
Au2 -0.00217 0.00007 -0.00022
Au3 -0.00033 0.00000 -0.00003
Au4 0.00048 0.00009 -0.00030
Au5 -0.08098 -0.00224 -0.00117
Au6 0.10832 0.00243 -0.00087
Au7 -0.00005 -0.00022 0.00065
Au8 -0.00034 -0.00011 0.00031
Au9 -0.00058 -0.00007 0.00063
Au10 -0.00017 -0.00028 0.00119
Au11 -0.00063 0.00034 -0.00220
Au12 -0.00019 0.00008 -0.00234
Au13 0.00032 -0.00024 0.00002
Au14 -0.00030 -0.00007 -0.00008
Au15 0.00011 -0.00020 0.00079
Au16 0.00034 -0.00021 0.00060
Au17 0.00009 -0.00016 0.00054
Au18 0.00040 -0.00017 0.00062
Au19 0.00025 0.00014 -0.00005
Au20 0.00003 0.00040 0.00016
Au21 -0.00007 0.00007 -0.00086
Au22 0.00005 -0.00009 -0.00139
Au23 -0.00013 -0.00003 0.00169
Au24 0.00000 -0.00014 0.00153

Au6 moved by -0.00750 0.01299 0.00009
Rb1 -0.00241 0.00317 0.00074
Rb2 0.00019 0.00060 -0.00087
Rb3 0.00085 -0.00042 0.00127
Rb4 0.00071 0.00111 0.00113
Rb5 -0.00018 -0.00056 0.00102
Rb6 -0.00054 0.00056 -0.00162
Rb7 0.00031 -0.00008 -0.00028
Rb8 -0.00060 -0.00002 -0.00010
Yb1 -0.00015 0.00005 0.00426
Yb2 -0.01091 0.01825 -0.00378
Yb3 -0.00012 0.00022 0.00529
Yb4 -0.00012 -0.00006 -0.00677
Yb5 0.00011 -0.00007 0.00532
Yb6 0.00015 0.00030 -0.00481
Yb7 0.00018 -0.00011 -0.00129
Yb8 -0.00009 -0.00004 0.00145
Au1 0.00068 -0.00062 0.00003
Au2 -0.00112 0.00189 -0.00021
Au3 -0.00026 0.00012 -0.00003
Au4 0.00029 -0.00024 -0.00030
Au5 -0.03844 0.07140 -0.00054
Au6 0.05235 -0.09447 -0.00174
Au7 -0.00005 -0.00022 0.00066
Au8 -0.00034 -0.00011 0.00033
Au9 -0.00058 -0.00007 0.00064
Au10 -0.00018 -0.00029 0.00120
Au11 -0.00063 0.00034 -0.00219
Au12 -0.00019 0.00008 -0.00234
Au13 0.00032 -0.00024 0.00001
Au14 -0.00030 -0.00007 -0.00010
Au15 0.00011 -0.00020 0.00079
Au16 0.00034 -0.00021 0.00060
Au17 0.00009 -0.00016 0.00053
Au18 0.00040 -0.00017 0.00062
Au19 0.00025 0.00015 -0.00005
Au20 0.00002 0.00039 0.00016
Au21 -0.00008 0.00007 -0.00087
Au22 0.00005 -0.00009 -0.00140
Au23 -0.00014 -0.00004 0.00169
Au24 0.00001 -0.00013 0.00154

Au6 moved by 0.00750 -0.01299 -0.00009
Rb1 0.00286 -0.00600 0.00064
Rb2 0.00018 0.00062 -0.00088
Rb3 0.00085 -0.00042 0.00126
Rb4 0.00071 0.00111 0.00112
Rb5 -0.00018 -0.00056 0.00101
Rb6 -0.00054 0.00056 -0.00163
Rb7 0.00030 -0.00008 -0.00025
Rb8 -0.00060 -0.00002 -0.00010
Yb1 -0.00007 -0.00010 0.00426
Yb2 0.01019 -0.01829 -0.00406
Yb3 -0.00012 0.00022 0.00529
Yb4 -0.00012 -0.00006 -0.00677
Yb5 0.00011 -0.00007 0.00532
Yb6 0.00015 0.00030 -0.00481
Yb7 0.00018 -0.00011 -0.00129
Yb8 -0.00009 -0.00004 0.00145
Au1 0.00001 0.00053 0.00003
Au2 0.00096 -0.00172 -0.00024
Au3 -0.00013 -0.00011 -0.00004
Au4 -0.00010 0.00043 -0.00031
Au5 0.04215 -0.06828 -0.00156
Au6 -0.05584 0.09305 -0.00033
Au7 -0.00005 -0.00022 0.00066
Au8 -0.00035 -0.00011 0.00033
Au9 -0.00058 -0.00007 0.00064
Au10 -0.00018 -0.00028 0.00120
Au11 -0.00063 0.00034 -0.00219
Au12 -0.00018 0.00007 -0.00233
Au13 0.00032 -0.00024 0.00003
Au14 -0.00030 -0.00007 -0.00008
Au15 0.00011 -0.00020 0.00080
Au16 0.00034 -0.00021 0.00060
Au17 0.00009 -0.00016 0.00053
Au18 0.00040 -0.00017 0.00062
Au19 0.00026 0.00014 -0.00006
Au20 0.00002 0.00040 0.00015
Au21 -0.00008 0.00008 -0.00086
Au22 0.00005 -0.00010 -0.00139
Au23 -0.00015 -0.00002 0.00166
Au24 0.00002 -0.00015 0.00151

Au6 moved by -0.00003 -0.00011 0.01500
Rb1 0.00027 -0.00143 0.00981
Rb2 0.00019 0.00061 -0.00070
Rb3 0.00085 -0.00042 0.00128
Rb4 0.00071 0.00111 0.00116
Rb5 -0.00018 -0.00056 0.00100
Rb6 -0.00054 0.00056 -0.00162
Rb7 0.00031 -0.00008 -0.00045
Rb8 -0.00060 -0.00002 -0.00012
Yb1 -0.00011 -0.00003 0.00440
Yb2 -0.00008 0.00009 0.00924
Yb3 -0.00012 0.00022 0.00530
Yb4 -0.00012 -0.00006 -0.00676
Yb5 0.00011 -0.00007 0.00532
Yb6 0.00015 0.00030 -0.00481
Yb7 0.00018 -0.00011 -0.00130
Yb8 -0.00009 -0.00004 0.00144
Au1 0.00035 -0.00007 0.00316
Au2 -0.00010 0.00002 0.00758
Au3 -0.00019 -0.00001 0.00167
Au4 0.00010 0.00011 -0.00226
Au5 -0.00040 0.00046 -0.01141
Au6 0.00020 0.00039 -0.02377
Au7 -0.00005 -0.00022 0.00063
Au8 -0.00034 -0.00011 0.00029
Au9 -0.00058 -0.00007 0.00060
Au10 -0.00018 -0.00028 0.00116
Au11 -0.00063 0.00034 -0.00219
Au12 -0.00019 0.00008 -0.00234
Au13 0.00032 -0.00024 0.00001
Au14 -0.00030 -0.00007 -0.00010
Au15 0.00011 -0.00020 0.00079
Au16 0.00034 -0.00021 0.00059
Au17 0.00009 -0.00016 0.00056
Au18 0.00040 -0.00017 0.00065
Au19 0.00026 0.00014 -0.00002
Au20 0.00002 0.00040 0.00018
Au21 -0.00008 0.00007 -0.00086
Au22 0.00005 -0.00009 -0.00138
Au23 -0.00014 -0.00003 0.00175
Au24 0.00001 -0.00014 0.00158

Au6 moved by 0.00003 0.00011 -0.01500
Rb1 0.00029 -0.00133 -0.00844
Rb2 0.00019 0.00061 -0.00104
Rb3 0.00085 -0.00042 0.00125
Rb4 0.00071 0.00111 0.00115
Rb5 -0.00018 -0.00056 0.00106
Rb6 -0.00054 0.00056 -0.00162
Rb7 0.00031 -0.00008 -0.00008
Rb8 -0.00060 -0.00002 -0.00013
Yb1 -0.00011 -0.00002 0.00413
Yb2 0.00000 0.00025 -0.01776
Yb3 -0.00012 0.00022 0.00529
Yb4 -0.00012 -0.00006 -0.00677
Yb5 0.00011 -0.00007 0.00532
Yb6 0.00015 0.00030 -0.00481
Yb7 0.00018 -0.00011 -0.00127
Yb8 -0.00009 -0.00004 0.00147
Au1 0.00036 -0.00002 -0.00245
Au2 -0.00007 0.00014 -0.00796
Au3 -0.00019 0.00002 -0.00175
Au4 0.00009 0.00008 0.00161
Au5 -0.00027 0.00014 0.00932
Au6 -0.00006 0.00028 0.02182
Au7 -0.00005 -0.00022 0.00066
Au8 -0.00034 -0.00011 0.00033
Au9 -0.00058 -0.00007 0.00063
Au10 -0.00018 -0.00028 0.00119
Au11 -0.00063 0.00034 -0.00218
Au12 -0.00019 0.00008 -0.00232
Au13 0.00032 -0.00024 0.00001
Au14 -0.00030 -0.00007 -0.00010
Au15 0.00011 -0.00020 0.00078
Au16 0.00034 -0.00021 0.00059
Au17 0.00009 -0.00016 0.00055
Au18 0.00040 -0.00017 0.00064
Au19 0.00026 0.00014 -0.00008
Au20 0.00002 0.00040 0.00014
Au21 -0.00008 0.00007 -0.00084
Au22 0.00005 -0.00009 -0.00138
Au23 -0.00014 -0.00003 0.00162
Au24 0.00001 -0.00014 0.00148

Au7 moved by 0.01500 0.00000 0.00002
Rb1 0.00028 -0.00138 0.00079
Rb2 0.00019 0.00061 -0.00088
Rb3 0.00080 -0.00042 0.00127
Rb4 0.00067 0.00111 0.00113
Rb5 -0.00018 -0.00056 0.00101
Rb6 -0.00054 0.00056 -0.00161
Rb7 0.00031 -0.00008 -0.00025
Rb8 -0.00060 -0.00002 -0.00012
Yb1 -0.00011 -0.00003 0.00427
Yb2 -0.00004 0.00017 -0.00435
Yb3 0.01073 0.00039 0.00564
Yb4 0.01073 0.00013 -0.00708
Yb5 0.00011 -0.00007 0.00532
Yb6 0.00015 0.00030 -0.00481
Yb7 0.00018 -0.00011 -0.00129
Yb8 -0.00009 -0.00004 0.00145
Au1 0.00035 -0.00004 0.00004
Au2 -0.00008 0.00008 -0.00023
Au3 -0.00019 0.00000 -0.00005
Au4 0.00010 0.00009 -0.00032
Au5 -0.00034 0.00030 -0.00100
Au6 0.00007 0.00033 -0.00074
Au7 -0.11280 0.00201 0.00052
Au8 0.08791 -0.00270 0.00040
Au9 0.00159 -0.00008 0.00066
Au10 -0.00089 -0.00027 0.00121
Au11 0.00156 0.00033 -0.00221
Au12 -0.00094 0.00009 -0.00235
Au13 0.00033 -0.00024 0.00001
Au14 -0.00031 -0.00007 -0.00009
Au15 0.00011 -0.00020 0.00078
Au16 0.00035 -0.00021 0.00059
Au17 0.00009 -0.00016 0.00055
Au18 0.00040 -0.00017 0.00063
Au19 0.00026 0.00014 -0.00005
Au20 0.00002 0.00040 0.00016
Au21 -0.00008 0.00007 -0.00085
Au22 0.00005 -0.00009 -0.00138
Au23 -0.00014 -0.00003 0.00167
Au24 0.00001 -0.00014 0.00152

Au7 moved by -0.01500 0.00000 -0.00002
Rb1 0.00028 -0.00138 0.00079
Rb2 0.00019 0.00061 -0.00088
Rb3 0.00089 -0.00042 0.00128
Rb4 0.00075 0.00111 0.00114
Rb5 -0.00018 -0.00056 0.00102
Rb6 -0.00054 0.00056 -0.00162
Rb7 0.00031 -0.00008 -0.00027
Rb8 -0.00060 -0.00002 -0.00010
Yb1 -0.00011 -0.00003 0.00427
Yb2 -0.00004 0.00017 -0.00435
Yb3 -0.01097 0.00040 0.00561
Yb4 -0.01096 0.00013 -0.00711
Yb5 0.00011 -0.00007 0.00532
Yb6 0.00015 0.00030 -0.00481
Yb7 0.00018 -0.00011 -0.00129
Yb8 -0.00009 -0.00004 0.00145
Au1 0.00036 -0.00004 0.00005
Au2 -0.00009 0.00008 -0.00022
Au3 -0.00019 0.00000 -0.00004
Au4 0.00010 0.00009 -0.00031
Au5 -0.00033 0.00030 -0.00100
Au6 0.00007 0.00033 -0.00074
Au7 0.11270 0.00201 0.00080
Au8 -0.08860 -0.00271 0.00018
Au9 -0.00274 -0.00008 0.00065
Au10 0.00054 -0.00028 0.00121
Au11 -0.00283 0.00033 -0.00222
Au12 0.00057 0.00009 -0.00236
Au13 0.00031 -0.00024 0.00002
Au14 -0.00029 -0.00007 -0.00009
Au15 0.00011 -0.00020 0.00079
Au16 0.00034 -0.00021 0.00059
Au17 0.00010 -0.00016 0.00054
Au18 0.00039 -0.00017 0.00062
Au19 0.00025 0.00014 -0.00005
Au20 0.00002 0.00040 0.00016
Au21 -0.00008 0.00007 -0.00086
Au22 0.00005 -0.00009 -0.00139
Au23 -0.00014 -0.00003 0.00169
Au24 0.00001 -0.00014 0.00153

Au7 moved by -0.00750 0.01299 0.00009
Rb1 0.00028 -0.00138 0.00082
Rb2 0.00019 0.00061 -0.00086
Rb3 0.00087 -0.00046 0.00127
Rb4 0.00073 0.00108 0.00113
Rb5 -0.00018 -0.00056 0.00102
Rb6 -0.00054 0.00056 -0.00162
Rb7 0.00031 -0.00008 -0.00028
Rb8 -0.00060 -0.00002 -0.00012
Yb1 -0.00011 -0.00003 0.00427
Yb2 -0.00004 0.00017 -0.00435
Yb3 -0.00570 0.00950 0.00570
Yb4 -0.00569 0.00926 -0.00702
Yb5 0.00011 -0.00007 0.00532
Yb6 0.00015 0.00030 -0.00481
Yb7 0.00018 -0.00011 -0.00129
Yb8 -0.00009 -0.00004 0.00145
Au1 0.00036 -0.00004 0.00004
Au2 -0.00009 0.00008 -0.00022
Au3 -0.00019 0.00000 -0.00003
Au4 0.00010 0.00009 -0.00030
Au5 -0.00034 0.00030 -0.00102
Au6 0.00007 0.00034 -0.00076
Au7 0.05436 -0.09898 -0.00009
Au8 -0.04219 0.07763 0.00089
Au9 -0.00165 0.00181 0.00067
Au10 0.00017 -0.00091 0.00120
Au11 -0.00172 0.00224 -0.00220
Au12 0.00018 -0.00059 -0.00236
Au13 0.00032 -0.00023 0.00001
Au14 -0.00029 -0.00008 -0.00009
Au15 0.00011 -0.00020 0.00079
Au16 0.00034 -0.00021 0.00059
Au17 0.00010 -0.00016 0.00054
Au18 0.00040 -0.00016 0.00063
Au19 0.00026 0.00014 -0.00004
Au20 0.00002 0.00040 0.00017
Au21 -0.00008 0.00007 -0.00084
Au22 0.00005 -0.00009 -0.00137
Au23 -0.00014 -0.00003 0.00169
Au24 0.00001 -0.00014 0.00153

Au7 moved by 0.00750 -0.01299 -0.00009
Rb1 0.00028 -0.00138 0.00082
Rb2 0.00019 0.00061 -0.00086
Rb3 0.00083 -0.00039 0.00127
Rb4 0.00069 0.00115 0.00113
Rb5 -0.00018 -0.00056 0.00102
Rb6 -0.00054 0.00056 -0.00163
Rb7 0.00031 -0.00008 -0.00026
Rb8 -0.00060 -0.00002 -0.00014
Yb1 -0.00011 -0.00003 0.00427
Yb2 -0.00004 0.00017 -0.00435
Yb3 0.00514 -0.00925 0.00554
Yb4 0.00515 -0.00955 -0.00717
Yb5 0.00011 -0.00007 0.00532
Yb6 0.00015 0.00030 -0.00481
Yb7 0.00018 -0.00011 -0.00129
Yb8 -0.00009 -0.00004 0.00145
Au1 0.00036 -0.00004 0.00002
Au2 -0.00008 0.00008 -0.00024
Au3 -0.00019 0.00000 -0.00004
Au4 0.00010 0.00009 -0.00031
Au5 -0.00034 0.00030 -0.00102
Au6 0.00007 0.00033 -0.00076
Au7 -0.05833 0.09630 0.00137
Au8 0.04601 -0.07524 -0.00022
Au9 0.00051 -0.00194 0.00064
Au10 -0.00054 0.00033 0.00121
Au11 0.00047 -0.00156 -0.00223
Au12 -0.00057 0.00073 -0.00235
Au13 0.00032 -0.00025 0.00001
Au14 -0.00030 -0.00006 -0.00009
Au15 0.00011 -0.00019 0.00079
Au16 0.00035 -0.00022 0.00060
Au17 0.00009 -0.00015 0.00055
Au18 0.00040 -0.00017 0.00064
Au19 0.00026 0.00014 -0.00004
Au20 0.00002 0.00040 0.00017
Au21 -0.00008 0.00007 -0.00083
Au22 0.00005 -0.00009 -0.00136
Au23 -0.00014 -0.00003 0.00168
Au24 0.00001 -0.00014 0.00152

Au7 moved by -0.00003 -0.00011 0.01500
Rb1 0.00028 -0.00138 0.00083
Rb2 0.00019 0.00061 -0.00088
Rb3 0.00085 -0.00042 0.00121
Rb4 0.00071 0.00111 0.00116
Rb5 -0.00018 -0.00056 0.00109
Rb6 -0.00054 0.00056 -0.00149
Rb7 0.00031 -0.00008 -0.00027
Rb8 -0.00060 -0.00002 -0.00010
Yb1 -0.00011 -0.00003 0.00427
Yb2 -0.00004 0.00017 -0.00434
Yb3 -0.00015 0.00015 0.01626
Yb4 -0.00014 -0.00012 0.00378
Yb5 0.00011 -0.00007 0.00531
Yb6 0.00015 0.00030 -0.00481
Yb7 0.00018 -0.00011 -0.00129
Yb8 -0.00009 -0.00004 0.00146
Au1 0.00036 -0.00004 0.00002
Au2 -0.00009 0.00008 -0.00025
Au3 -0.00019 0.00000 -0.00003
Au4 0.00010 0.00009 -0.00030
Au5 -0.00034 0.00030 -0.00103
Au6 0.00007 0.00033 -0.00077
Au7 0.00009 -0.00012 -0.02811
Au8 -0.00041 0.00009 -0.01334
Au9 -0.00059 -0.00013 0.00804
Au10 -0.00018 -0.00031 0.00461
Au11 -0.00064 0.00028 0.00510
Au12 -0.00019 0.00005 0.00043
Au13 0.00032 -0.00024 0.00001
Au14 -0.00030 -0.00007 -0.00011
Au15 0.00011 -0.00020 0.00077
Au16 0.00034 -0.00021 0.00058
Au17 0.00009 -0.00016 0.00054
Au18 0.00040 -0.00017 0.00062
Au19 0.00026 0.00014 -0.00005
Au20 0.00002 0.00040 0.00015
Au21 -0.00008 0.00007 -0.00086
Au22 0.00005 -0.00009 -0.00138
Au23 -0.00014 -0.00003 0.00168
Au24 0.00001 -0.00014 0.00153

Au7 moved by 0.00003 0.00011 -0.01500
Rb1 0.00028 -0.00138 0.00078
Rb2 0.00019 0.00061 -0.00086
Rb3 0.00085 -0.00043 0.00131
Rb4 0.00071 0.00111 0.00111
Rb5 -0.00018 -0.00056 0.00094
Rb6 -0.00054 0.00056 -0.00175
Rb7 0.00031 -0.00008 -0.00025
Rb8 -0.00060 -0.00002 -0.00014
Yb1 -0.00011 -0.00003 0.00427
Yb2 -0.00004 0.00017 -0.00435
Yb3 -0.00010 0.00028 -0.00540
Yb4 -0.00010 0.00001 -0.01760
Yb5 0.00011 -0.00007 0.00533
Yb6 0.00015 0.00030 -0.00480
Yb7 0.00018 -0.00011 -0.00129
Yb8 -0.00009 -0.00004 0.00145
Au1 0.00036 -0.00004 0.00002
Au2 -0.00009 0.00008 -0.00024
Au3 -0.00019 0.00000 -0.00005
Au4 0.00010 0.00009 -0.00032
Au5 -0.00034 0.00030 -0.00099
Au6 0.00007 0.00033 -0.00074
Au7 -0.00019 -0.00032 0.02942
Au8 -0.00028 -0.00030 0.01399
Au9 -0.00057 -0.00001 -0.00669
Au10 -0.00017 -0.00026 -0.00160
Au11 -0.00062 0.00039 -0.00955
Au12 -0.00018 0.00010 -0.00569
Au13 0.00032 -0.00024 0.00001
Au14 -0.00030 -0.00007 -0.00010
Au15 0.00011 -0.00020 0.00081
Au16 0.00034 -0.00021 0.00061
Au17 0.00009 -0.00016 0.00055
Au18 0.00040 -0.00017 0.00064
Au19 0.00026 0.00014 -0.00005
Au20 0.00002 0.00040 0.00017
Au21 -0.00008 0.00007 -0.00083
Au22 0.00005 -0.00009 -0.00136
Au23 -0.00014 -0.00003 0.00167
Au24 0.00001 -0.00014 0.00151

Au8 moved by 0.01500 0.00000 0.00002
Rb1 0.00028 -0.00138 0.00080
Rb2 0.00019 0.00061 -0.00088
Rb3 0.00080 -0.00042 0.00127
Rb4 0.00067 0.00111 0.00112
Rb5 -0.00018 -0.00056 0.00101
Rb6 -0.00054 0.00056 -0.00162
Rb7 0.00031 -0.00008 -0.00025
Rb8 -0.00060 -0.00002 -0.00012
Yb1 -0.00011 -0.00003 0.00427
Yb2 -0.00004 0.00017 -0.00435
Yb3 0.01070 0.00002 0.00564
Yb4 0.01074 -0.00024 -0.00709
Yb5 0.00011 -0.00007 0.00532
Yb6 0.00015 0.00030 -0.00481
Yb7 0.00018 -0.00011 -0.00129
Yb8 -0.00009 -0.00004 0.00145
Au1 0.00036 -0.00004 0.00002
Au2 -0.00009 0.00008 -0.00025
Au3 -0.00019 0.00000 -0.00003
Au4 0.00010 0.00009 -0.00030
Au5 -0.00033 0.00030 -0.00101
Au6 0.00007 0.00033 -0.00075
Au7 0.08821 0.00239 0.00078
Au8 -0.11310 -0.00233 0.00017
Au9 -0.00128 -0.00008 0.00066
Au10 0.00199 -0.00028 0.00123
Au11 -0.00139 0.00032 -0.00222
Au12 0.00201 0.00009 -0.00236
Au13 0.00031 -0.00024 0.00002
Au14 -0.00029 -0.00007 -0.00009
Au15 0.00011 -0.00020 0.00079
Au16 0.00034 -0.00021 0.00060
Au17 0.00010 -0.00016 0.00053
Au18 0.00039 -0.00017 0.00062
Au19 0.00025 0.00014 -0.00005
Au20 0.00002 0.00040 0.00016
Au21 -0.00008 0.00007 -0.00084
Au22 0.00005 -0.00009 -0.00137
Au23 -0.00014 -0.00003 0.00166
Au24 0.00001 -0.00014 0.00150

Au8 moved by -0.01500 0.00000 -0.00002
Rb1 0.00028 -0.00138 0.00080
Rb2 0.00019 0.00061 -0.00087
Rb3 0.00089 -0.00043 0.00127
Rb4 0.00075 0.00111 0.00113
Rb5 -0.00018 -0.00056 0.00101
Rb6 -0.00054 0.00056 -0.00162
Rb7 0.00031 -0.00008 -0.00026
Rb8 -0.00060 -0.00002 -0.00011
Yb1 -0.00011 -0.00003 0.00427
Yb2 -0.00004 0.00017 -0.00435
Yb3 -0.01094 0.00004 0.00560
Yb4 -0.01097 -0.00023 -0.00710
Yb5 0.00011 -0.00007 0.00532
Yb6 0.00015 0.00030 -0.00481
Yb7 0.00018 -0.00011 -0.00129
Yb8 -0.00009 -0.00004 0.00145
Au1 0.00035 -0.00004 0.00004
Au2 -0.00008 0.00008 -0.00023
Au3 -0.00019 0.00000 -0.00005
Au4 0.00010 0.00009 -0.00032
Au5 -0.00034 0.00030 -0.00100
Au6 0.00007 0.00033 -0.00074
Au7 -0.08831 0.00237 0.00056
Au8 0.11240 -0.00235 0.00044
Au9 0.00012 -0.00008 0.00065
Au10 -0.00234 -0.00028 0.00121
Au11 0.00012 0.00033 -0.00221
Au12 -0.00238 0.00009 -0.00236
Au13 0.00033 -0.00024 0.00001
Au14 -0.00031 -0.00007 -0.00009
Au15 0.00011 -0.00020 0.00078
Au16 0.00035 -0.00021 0.00059
Au17 0.00009 -0.00016 0.00054
Au18 0.00040 -0.00017 0.00063
Au19 0.00026 0.00014 -0.00005
Au20 0.00002 0.00040 0.00016
Au21 -0.00008 0.00007 -0.00085
Au22 0.00005 -0.00009 -0.00138
Au23 -0.00014 -0.00003 0.00168
Au24 0.00001 -0.00014 0.00152

Au8 moved by -0.00750 0.01299 0.00009
Rb1 0.00028 -0.00138 0.00082
Rb2 0.00019 0.00061 -0.00086
Rb3 0.00087 -0.00046 0.00125
Rb4 0.00073 0.00108 0.00114
Rb5 -0.00018 -0.00056 0.00103
Rb6 -0.00054 0.00056 -0.00163
Rb7 0.00031 -0.00008 -0.00025
Rb8 -0.00060 -0.00002 -0.00014
Yb1 -0.00011 -0.00003 0.00427
Yb2 -0.00004 0.00017 -0.00434
Yb3 -0.00538 0.00970 0.00570
Yb4 -0.00539 0.00943 -0.00702
Yb5 0.00011 -0.00007 0.00532
Yb6 0.00015 0.00030 -0.00481
Yb7 0.00018 -0.00011 -0.00129
Yb8 -0.00009 -0.00004 0.00145
Au1 0.00036 -0.00004 0.00001
Au2 -0.00008 0.00008 -0.00025
Au3 -0.00019 0.00000 -0.00005
Au4 0.00010 0.00009 -0.00032
Au5 -0.00034 0.00030 -0.00102
Au6 0.00007 0.00033 -0.00076
Au7 -0.04640 0.07491 0.00120
Au8 0.05795 -0.09665 -0.00039
Au9 -0.00022 -0.00067 0.00064
Au10 -0.00126 0.00158 0.00122
Au11 -0.00025 -0.00031 -0.00220
Au12 -0.00129 0.00197 -0.00233
Au13 0.00032 -0.00025 0.00002
Au14 -0.00030 -0.00006 -0.00008
Au15 0.00011 -0.00019 0.00080
Au16 0.00035 -0.00022 0.00060
Au17 0.00009 -0.00015 0.00056
Au18 0.00040 -0.00017 0.00065
Au19 0.00026 0.00014 -0.00005
Au20 0.00002 0.00040 0.00016
Au21 -0.00008 0.00007 -0.00083
Au22 0.00005 -0.00009 -0.00136
Au23 -0.00014 -0.00003 0.00167
Au24 0.00001 -0.00014 0.00151

Au8 moved by 0.00750 -0.01299 -0.00009
Rb1 0.00028 -0.00138 0.00080
Rb2 0.00019 0.00061 -0.00087
Rb3 0.00083 -0.00039 0.00125
Rb4 0.00069 0.00115 0.00115
Rb5 -0.00018 -0.00056 0.00103
Rb6 -0.00054 0.00056 -0.00164
Rb7 0.00031 -0.00008 -0.00024
Rb8 -0.00060 -0.00002 -0.00013
Yb1 -0.00011 -0.00003 0.00427
Yb2 -0.00004 0.00017 -0.00435
Yb3 0.00545 -0.00909 0.00555
Yb4 0.00547 -0.00935 -0.00717
Yb5 0.00011 -0.00007 0.00532
Yb6 0.00015 0.00030 -0.00481
Yb7 0.00018 -0.00011 -0.00129
Yb8 -0.00009 -0.00004 0.00146
Au1 0.00036 -0.00004 0.00002
Au2 -0.00009 0.00008 -0.00025
Au3 -0.00019 0.00000 -0.00005
Au4 0.00010 0.00009 -0.00033
Au5 -0.00034 0.00030 -0.00101
Au6 0.00007 0.00034 -0.00075
Au7 0.04180 -0.07796 0.00009
Au8 -0.05476 0.09867 0.00107
Au9 -0.00092 0.00054 0.00064
Au10 0.00090 -0.00216 0.00119
Au11 -0.00100 0.00099 -0.00219
Au12 0.00090 -0.00183 -0.00235
Au13 0.00032 -0.00023 0.00003
Au14 -0.00029 -0.00008 -0.00008
Au15 0.00011 -0.00020 0.00080
Au16 0.00034 -0.00021 0.00061
Au17 0.00010 -0.00016 0.00055
Au18 0.00040 -0.00016 0.00064
Au19 0.00026 0.00014 -0.00006
Au20 0.00002 0.00040 0.00015
Au21 -0.00008 0.00007 -0.00084
Au22 0.00005 -0.00009 -0.00137
Au23 -0.00014 -0.00003 0.00166
Au24 0.00001 -0.00014 0.00151

Au8 moved by -0.00003 -0.00011 0.01500
Rb1 0.00028 -0.00138 0.00082
Rb2 0.00019 0.00061 -0.00089
Rb3 0.00085 -0.00042 0.00122
Rb4 0.00071 0.00111 0.00116
Rb5 -0.00018 -0.00056 0.00109
Rb6 -0.00054 0.00056 -0.00151
Rb7 0.00031 -0.00008 -0.00025
Rb8 -0.00060 -0.00002 -0.00011
Yb1 -0.00011 -0.00003 0.00427
Yb2 -0.00004 0.00017 -0.00434
Yb3 -0.00013 0.00015 0.01627
Yb4 -0.00015 -0.00012 0.00379
Yb5 0.00011 -0.00007 0.00531
Yb6 0.00015 0.00030 -0.00481
Yb7 0.00018 -0.00011 -0.00129
Yb8 -0.00009 -0.00004 0.00146
Au1 0.00036 -0.00004 0.00004
Au2 -0.00009 0.00008 -0.00022
Au3 -0.00019 0.00000 -0.00004
Au4 0.00010 0.00009 -0.00031
Au5 -0.00034 0.00030 -0.00101
Au6 0.00007 0.00033 -0.00076
Au7 -0.00012 -0.00003 -0.01303
Au8 -0.00020 -0.00001 -0.02827
Au9 -0.00058 -0.00010 0.00391
Au10 -0.00019 -0.00034 0.00858
Au11 -0.00063 0.00031 0.00051
Au12 -0.00020 0.00002 0.00495
Au13 0.00032 -0.00024 0.00000
Au14 -0.00030 -0.00007 -0.00010
Au15 0.00011 -0.00020 0.00077
Au16 0.00034 -0.00021 0.00058
Au17 0.00009 -0.00016 0.00054
Au18 0.00040 -0.00017 0.00062
Au19 0.00026 0.00014 -0.00006
Au20 0.00002 0.00040 0.00016
Au21 -0.00008 0.00007 -0.00085
Au22 0.00005 -0.00009 -0.00139
Au23 -0.00014 -0.00003 0.00168
Au24 0.00001 -0.00014 0.00152

Au8 moved by 0.00003 0.00011 -0.01500
Rb1 0.00028 -0.00138 0.00078
Rb2 0.00019 0.00061 -0.00086
Rb3 0.00085 -0.00042 0.00131
Rb4 0.00071 0.00111 0.00112
Rb5 -0.00018 -0.00056 0.00095
Rb6 -0.00054 0.00056 -0.00175
Rb7 0.00031 -0.00008 -0.00026
Rb8 -0.00060 -0.00002 -0.00012
Yb1 -0.00011 -0.00003 0.00427
Yb2 -0.00004 0.00017 -0.00435
Yb3 -0.00011 0.00028 -0.00541
Yb4 -0.00008 0.00001 -0.01761
Yb5 0.00011 -0.00007 0.00533
Yb6 0.00015 0.00030 -0.00480
Yb7 0.00018 -0.00011 -0.00129
Yb8 -0.00009 -0.00004 0.00145
Au1 0.00036 -0.00004 0.00005
Au2 -0.00009 0.00008 -0.00023
Au3 -0.00019 0.00000 -0.00004
Au4 0.00010 0.00009 -0.00031
Au5 -0.00034 0.00030 -0.00099
Au6 0.00007 0.00033 -0.00073
Au7 0.00002 -0.00042 0.01432
Au8 -0.00049 -0.00021 0.02890
Au9 -0.00057 -0.00004 -0.00206
Au10 -0.00017 -0.00023 -0.00613
Au11 -0.00063 0.00036 -0.00547
Au12 -0.00017 0.00013 -0.00968
Au13 0.00032 -0.00024 0.00002
Au14 -0.00030 -0.00007 -0.00009
Au15 0.00011 -0.00020 0.00081
Au16 0.00034 -0.00021 0.00062
Au17 0.00009 -0.00016 0.00054
Au18 0.00040 -0.00017 0.00063
Au19 0.00026 0.00014 -0.00005
Au20 0.00002 0.00040 0.00016
Au21 -0.00008 0.00007 -0.00084
Au22 0.00005 -0.00009 -0.00137
Au23 -0.00014 -0.00003 0.00167
Au24 0.00001 -0.00014 0.00152

Au9 moved by 0.01500 0.00000 0.00002
Rb1 0.00028 -0.00138 0.00079
Rb2 0.00019 0.00061 -0.00088
Rb3 0.00086 -0.00042 0.00128
Rb4 0.00593 0.00103 0.00127
Rb5 -0.00018 -0.00056 0.00101
Rb6 -0.00054 0.00056 -0.00161
Rb7 0.00031 -0.00008 -0.00027
Rb8 -0.00060 -0.00002 -0.00011
Yb1 -0.00011 -0.00003 0.00427
Yb2 -0.00004 0.00017 -0.00435
Yb3 0.02142 -0.00015 0.00489
Yb4 -0.00002 -0.00005 -0.00676
Yb5 0.00011 -0.00007 0.00532
Yb6 0.00015 0.00030 -0.00481
Yb7 0.00018 -0.00011 -0.00129
Yb8 -0.00009 -0.00004 0.00145
Au1 0.00035 -0.00004 0.00005
Au2 -0.00008 0.00008 -0.00022
Au3 -0.00019 0.00000 -0.00004
Au4 0.00010 0.00009 -0.00031
Au5 -0.00034 0.00030 -0.00100
Au6 0.00007 0.00033 -0.00074
Au7 0.00211 -0.00022 0.00064
Au8 -0.00105 -0.00012 0.00031
Au9 -0.10907 -0.00214 0.00076
Au10 0.08024 0.00225 0.00136
Au11 -0.00097 0.00034 -0.00221
Au12 -0.00011 0.00007 -0.00234
Au13 0.00032 -0.00024 0.00001
Au14 -0.00029 -0.00007 -0.00010
Au15 0.00011 -0.00020 0.00078
Au16 0.00034 -0.00021 0.00058
Au17 0.00009 -0.00016 0.00054
Au18 0.00040 -0.00017 0.00062
Au19 0.00025 0.00014 -0.00005
Au20 0.00002 0.00040 0.00016
Au21 -0.00008 0.00007 -0.00086
Au22 0.00005 -0.00009 -0.00139
Au23 -0.00014 -0.00003 0.00169
Au24 0.00001 -0.00014 0.00153

Au9 moved by -0.01500 0.00000 -0.00002
Rb1 0.00028 -0.00138 0.00081
Rb2 0.00019 0.00061 -0.00087
Rb3 0.00084 -0.00042 0.00126
Rb4 -0.00451 0.00106 0.00122
Rb5 -0.00018 -0.00056 0.00103
Rb6 -0.00054 0.00056 -0.00164
Rb7 0.00031 -0.00008 -0.00025
Rb8 -0.00060 -0.00002 -0.00013
Yb1 -0.00011 -0.00003 0.00427
Yb2 -0.00004 0.00017 -0.00435
Yb3 -0.02166 -0.00015 0.00483
Yb4 -0.00022 -0.00005 -0.00676
Yb5 0.00011 -0.00007 0.00532
Yb6 0.00015 0.00030 -0.00481
Yb7 0.00018 -0.00011 -0.00129
Yb8 -0.00009 -0.00004 0.00146
Au1 0.00036 -0.00004 0.00003
Au2 -0.00009 0.00008 -0.00024
Au3 -0.00019 0.00000 -0.00005
Au4 0.00010 0.00009 -0.00032
Au5 -0.00034 0.00030 -0.00101
Au6 0.00007 0.00033 -0.00075
Au7 -0.00221 -0.00022 0.00064
Au8 0.00036 -0.00012 0.00032
Au9 0.10791 -0.00217 0.00105
Au10 -0.08059 0.00224 0.00115
Au11 -0.00030 0.00034 -0.00219
Au12 -0.00026 0.00008 -0.00233
Au13 0.00032 -0.00024 0.00002
Au14 -0.00030 -0.00007 -0.00009
Au15 0.00011 -0.00020 0.00080
Au16 0.00034 -0.00021 0.00060
Au17 0.00009 -0.00016 0.00056
Au18 0.00040 -0.00017 0.00064
Au19 0.00026 0.00014 -0.00005
Au20 0.00002 0.00040 0.00016
Au21 -0.00008 0.00007 -0.00084
Au22 0.00005 -0.00009 -0.00137
Au23 -0.00014 -0.00003 0.00168
Au24 0.00001 -0.00014 0.00152

Au9 moved by -0.00750 0.01299 0.00009
Rb1 0.00028 -0.00138 0.00081
Rb2 0.00019 0.00061 -0.00087
Rb3 0.00084 -0.00041 0.00125
Rb4 -0.00186 0.00569 0.00129
Rb5 -0.00018 -0.00056 0.00102
Rb6 -0.00054 0.00056 -0.00164
Rb7 0.00031 -0.00008 -0.00026
Rb8 -0.00060 -0.00002 -0.00012
Yb1 -0.00011 -0.00003 0.00427
Yb2 -0.00004 0.00017 -0.00435
Yb3 -0.01057 0.01905 0.00501
Yb4 -0.00017 0.00003 -0.00676
Yb5 0.00011 -0.00007 0.00532
Yb6 0.00015 0.00030 -0.00481
Yb7 0.00018 -0.00011 -0.00129
Yb8 -0.00009 -0.00004 0.00145
Au1 0.00036 -0.00004 0.00003
Au2 -0.00009 0.00008 -0.00024
Au3 -0.00019 0.00000 -0.00004
Au4 0.00010 0.00009 -0.00032
Au5 -0.00034 0.00030 -0.00101
Au6 0.00007 0.00033 -0.00075
Au7 -0.00113 0.00165 0.00066
Au8 0.00001 -0.00071 0.00032
Au9 0.05546 -0.09300 0.00024
Au10 -0.04255 0.06810 0.00173
Au11 -0.00047 0.00005 -0.00219
Au12 -0.00022 0.00014 -0.00232
Au13 0.00032 -0.00025 0.00001
Au14 -0.00030 -0.00006 -0.00010
Au15 0.00011 -0.00020 0.00080
Au16 0.00034 -0.00021 0.00060
Au17 0.00009 -0.00016 0.00055
Au18 0.00040 -0.00017 0.00063
Au19 0.00026 0.00014 -0.00006
Au20 0.00002 0.00040 0.00015
Au21 -0.00008 0.00007 -0.00085
Au22 0.00005 -0.00009 -0.00138
Au23 -0.00014 -0.00003 0.00167
Au24 0.00001 -0.00014 0.00152

Au9 moved by 0.00750 -0.01299 -0.00009
Rb1 0.00028 -0.00138 0.00081
Rb2 0.00019 0.00061 -0.00086
Rb3 0.00085 -0.00043 0.00126
Rb4 0.00339 -0.00340 0.00123
Rb5 -0.00018 -0.00056 0.00103
Rb6 -0.00054 0.00056 -0.00163
Rb7 0.00031 -0.00008 -0.00025
Rb8 -0.00060 -0.00002 -0.00014
Yb1 -0.00011 -0.00003 0.00427
Yb2 -0.00004 0.00017 -0.00435
Yb3 0.01097 -0.01824 0.00472
Yb4 -0.00007 -0.00014 -0.00676
Yb5 0.00011 -0.00007 0.00532
Yb6 0.00015 0.00030 -0.00481
Yb7 0.00018 -0.00011 -0.00129
Yb8 -0.00009 -0.00004 0.00145
Au1 0.00036 -0.00004 0.00003
Au2 -0.00008 0.00008 -0.00024
Au3 -0.00019 0.00000 -0.00004
Au4 0.00010 0.00009 -0.00032
Au5 -0.00034 0.00030 -0.00102
Au6 0.00007 0.00033 -0.00076
Au7 0.00103 -0.00210 0.00062
Au8 -0.00069 0.00050 0.00032
Au9 -0.05300 0.09495 0.00161
Au10 0.03782 -0.07119 0.00070
Au11 -0.00080 0.00062 -0.00219
Au12 -0.00015 0.00001 -0.00233
Au13 0.00032 -0.00024 0.00002
Au14 -0.00030 -0.00007 -0.00009
Au15 0.00011 -0.00020 0.00080
Au16 0.00034 -0.00021 0.00060
Au17 0.00009 -0.00016 0.00056
Au18 0.00040 -0.00017 0.00065
Au19 0.00025 0.00014 -0.00004
Au20 0.00002 0.00040 0.00017
Au21 -0.00008 0.00007 -0.00083
Au22 0.00005 -0.00009 -0.00136
Au23 -0.00014 -0.00003 0.00167
Au24 0.00001 -0.00014 0.00152

Au9 moved by -0.00003 -0.00011 0.01500
Rb1 0.00028 -0.00138 0.00080
Rb2 0.00019 0.00061 -0.00091
Rb3 0.00085 -0.00042 0.00116
Rb4 0.00072 0.00106 0.01037
Rb5 -0.00018 -0.00056 0.00113
Rb6 -0.00054 0.00056 -0.00161
Rb7 0.00031 -0.00008 -0.00026
Rb8 -0.00060 -0.00002 -0.00010
Yb1 -0.00011 -0.00003 0.00427
Yb2 -0.00004 0.00017 -0.00433
Yb3 -0.00016 0.00014 0.01873
Yb4 -0.00012 -0.00006 -0.00675
Yb5 0.00011 -0.00007 0.00532
Yb6 0.00015 0.00030 -0.00481
Yb7 0.00018 -0.00011 -0.00128
Yb8 -0.00009 -0.00004 0.00145
Au1 0.00036 -0.00004 0.00001
Au2 -0.00009 0.00008 -0.00025
Au3 -0.00019 0.00000 -0.00005
Au4 0.00010 0.00009 -0.00032
Au5 -0.00034 0.00030 -0.00101
Au6 0.00007 0.00033 -0.00075
Au7 -0.00006 -0.00028 0.00799
Au8 -0.00035 -0.00013 0.00301
Au9 -0.00046 -0.00001 -0.02220
Au10 -0.00025 -0.00013 -0.00828
Au11 -0.00063 0.00035 -0.00395
Au12 -0.00019 0.00006 -0.00094
Au13 0.00032 -0.00024 0.00002
Au14 -0.00030 -0.00007 -0.00009
Au15 0.00011 -0.00020 0.00079
Au16 0.00034 -0.00021 0.00060
Au17 0.00009 -0.00016 0.00054
Au18 0.00040 -0.00017 0.00062
Au19 0.00026 0.00014 -0.00006
Au20 0.00002 0.00040 0.00015
Au21 -0.00008 0.00007 -0.00086
Au22 0.00005 -0.00009 -0.00139
Au23 -0.00014 -0.00003 0.00167
Au24 0.00001 -0.00014 0.00152

Au9 moved by 0.00003 0.00011 -0.01500
Rb1 0.00028 -0.00138 0.00079
Rb2 0.00019 0.00061 -0.00085
Rb3 0.00085 -0.00043 0.00137
Rb4 0.00070 0.00117 -0.00788
Rb5 -0.00018 -0.00056 0.00089
Rb6 -0.00054 0.00056 -0.00161
Rb7 0.00031 -0.00008 -0.00026
Rb8 -0.00060 -0.00002 -0.00011
Yb1 -0.00011 -0.00003 0.00427
Yb2 -0.00004 0.00017 -0.00436
Yb3 -0.00008 0.00030 -0.00831
Yb4 -0.00012 -0.00006 -0.00676
Yb5 0.00011 -0.00007 0.00531
Yb6 0.00015 0.00030 -0.00481
Yb7 0.00018 -0.00011 -0.00129
Yb8 -0.00009 -0.00004 0.00145
Au1 0.00036 -0.00004 0.00005
Au2 -0.00009 0.00008 -0.00021
Au3 -0.00019 0.00000 -0.00004
Au4 0.00010 0.00009 -0.00032
Au5 -0.00034 0.00030 -0.00099
Au6 0.00007 0.00033 -0.00073
Au7 -0.00004 -0.00016 -0.00675
Au8 -0.00034 -0.00008 -0.00297
Au9 -0.00069 -0.00013 0.02386
Au10 -0.00011 -0.00044 0.01077
Au11 -0.00064 0.00032 -0.00039
Au12 -0.00018 0.00009 -0.00372
Au13 0.00032 -0.00024 0.00002
Au14 -0.00030 -0.00007 -0.00009
Au15 0.00011 -0.00020 0.00078
Au16 0.00034 -0.00021 0.00058
Au17 0.00009 -0.00016 0.00055
Au18 0.00040 -0.00017 0.00064
Au19 0.00026 0.00014 -0.00005
Au20 0.00002 0.00040 0.00016
Au21 -0.00008 0.00007 -0.00086
Au22 0.00005 -0.00009 -0.00139
Au23 -0.00014 -0.00003 0.00170
Au24 0.00001 -0.00014 0.00154

Au10 moved by 0.01500 0.00000 0.00002
Rb1 0.00028 -0.00138 0.00081
Rb2 0.00019 0.00061 -0.00087
Rb3 0.00086 -0.00042 0.00128
Rb4 0.00592 0.00119 0.00127
Rb5 -0.00019 -0.00056 0.00102
Rb6 -0.00054 0.00056 -0.00161
Rb7 0.00031 -0.00008 -0.00026
Rb8 -0.00060 -0.00002 -0.00013
Yb1 -0.00011 -0.00003 0.00427
Yb2 -0.00004 0.00017 -0.00435
Yb3 0.02155 0.00058 0.00490
Yb4 -0.00002 -0.00006 -0.00676
Yb5 0.00011 -0.00007 0.00532
Yb6 0.00015 0.00030 -0.00481
Yb7 0.00018 -0.00011 -0.00129
Yb8 -0.00009 -0.00004 0.00145
Au1 0.00036 -0.00004 0.00003
Au2 -0.00009 0.00008 -0.00023
Au3 -0.00019 0.00000 -0.00004
Au4 0.00010 0.00009 -0.00031
Au5 -0.00034 0.00030 -0.00101
Au6 0.00007 0.00033 -0.00075
Au7 -0.00076 -0.00021 0.00065
Au8 0.00182 -0.00011 0.00031
Au9 0.07984 -0.00259 0.00076
Au10 -0.10876 0.00180 0.00133
Au11 -0.00056 0.00034 -0.00220
Au12 -0.00052 0.00008 -0.00235
Au13 0.00032 -0.00024 0.00001
Au14 -0.00030 -0.00007 -0.00010
Au15 0.00011 -0.00020 0.00078
Au16 0.00034 -0.00021 0.00059
Au17 0.00009 -0.00016 0.00055
Au18 0.00040 -0.00017 0.00064
Au19 0.00026 0.00014 -0.00004
Au20 0.00002 0.00040 0.00017
Au21 -0.00008 0.00007 -0.00083
Au22 0.00005 -0.00009 -0.00136
Au23 -0.00014 -0.00003 0.00168
Au24 0.00001 -0.00014 0.00152

Au10 moved by -0.01500 0.00000 -0.00002
Rb1 0.00028 -0.00138 0.00080
Rb2 0.00019 0.00061 -0.00087
Rb3 0.00084 -0.00042 0.00125
Rb4 -0.00450 0.00116 0.00122
Rb5 -0.00017 -0.00056 0.00103
Rb6 -0.00054 0.00056 -0.00165
Rb7 0.00031 -0.00008 -0.00024
Rb8 -0.00060 -0.00002 -0.00012
Yb1 -0.00011 -0.00003 0.00427
Yb2 -0.00004 0.00017 -0.00435
Yb3 -0.02179 0.00061 0.00482
Yb4 -0.00022 -0.00006 -0.00676
Yb5 0.00011 -0.00007 0.00532
Yb6 0.00015 0.00030 -0.00481
Yb7 0.00018 -0.00011 -0.00129
Yb8 -0.00009 -0.00004 0.00146
Au1 0.00036 -0.00004 0.00002
Au2 -0.00008 0.00008 -0.00024
Au3 -0.00019 0.00000 -0.00006
Au4 0.00010 0.00009 -0.00033
Au5 -0.00034 0.00030 -0.00101
Au6 0.00007 0.00033 -0.00075
Au7 0.00066 -0.00021 0.00065
Au8 -0.00251 -0.00011 0.00031
Au9 -0.08099 -0.00260 0.00057
Au10 0.10841 0.00180 0.00166
Au11 -0.00070 0.00034 -0.00218
Au12 0.00015 0.00007 -0.00233
Au13 0.00032 -0.00024 0.00003
Au14 -0.00029 -0.00007 -0.00008
Au15 0.00011 -0.00020 0.00081
Au16 0.00034 -0.00021 0.00061
Au17 0.00009 -0.00016 0.00054
Au18 0.00040 -0.00017 0.00063
Au19 0.00025 0.00014 -0.00006
Au20 0.00002 0.00040 0.00015
Au21 -0.00008 0.00007 -0.00085
Au22 0.00005 -0.00009 -0.00138
Au23 -0.00014 -0.00003 0.00166
Au24 0.00001 -0.00014 0.00151

Au10 moved by -0.00750 0.01299 0.00009
Rb1 0.00028 -0.00138 0.00080
Rb2 0.00019 0.00061 -0.00087
Rb3 0.00084 -0.00041 0.00125
Rb4 -0.00194 0.00557 0.00128
Rb5 -0.00017 -0.00057 0.00102
Rb6 -0.00054 0.00056 -0.00163
Rb7 0.00031 -0.00008 -0.00026
Rb8 -0.00060 -0.00002 -0.00011
Yb1 -0.00011 -0.00003 0.00427
Yb2 -0.00004 0.00017 -0.00435
Yb3 -0.01129 0.01882 0.00499
Yb4 -0.00017 0.00003 -0.00676
Yb5 0.00011 -0.00007 0.00532
Yb6 0.00015 0.00030 -0.00481
Yb7 0.00018 -0.00011 -0.00129
Yb8 -0.00009 -0.00004 0.00146
Au1 0.00036 -0.00004 0.00003
Au2 -0.00008 0.00008 -0.00023
Au3 -0.00019 0.00000 -0.00005
Au4 0.00010 0.00009 -0.00032
Au5 -0.00034 0.00030 -0.00101
Au6 0.00007 0.00033 -0.00075
Au7 0.00030 -0.00084 0.00065
Au8 -0.00142 0.00177 0.00032
Au9 -0.03857 0.07084 0.00120
Au10 0.05228 -0.09536 0.00078
Au11 -0.00067 0.00040 -0.00218
Au12 -0.00002 -0.00022 -0.00233
Au13 0.00032 -0.00024 0.00002
Au14 -0.00030 -0.00007 -0.00008
Au15 0.00011 -0.00020 0.00079
Au16 0.00034 -0.00021 0.00060
Au17 0.00009 -0.00016 0.00054
Au18 0.00040 -0.00017 0.00063
Au19 0.00025 0.00015 -0.00005
Au20 0.00002 0.00040 0.00016
Au21 -0.00008 0.00007 -0.00086
Au22 0.00005 -0.00009 -0.00139
Au23 -0.00014 -0.00003 0.00168
Au24 0.00001 -0.00014 0.00152

Au10 moved by 0.00750 -0.01299 -0.00009
Rb1 0.00028 -0.00138 0.00081
Rb2 0.00019 0.00061 -0.00087
Rb3 0.00085 -0.00043 0.00126
Rb4 0.00324 -0.00341 0.00121
Rb5 -0.00018 -0.00055 0.00102
Rb6 -0.00054 0.00056 -0.00163
Rb7 0.00031 -0.00008 -0.00025
Rb8 -0.00060 -0.00002 -0.00013
Yb1 -0.00011 -0.00003 0.00427
Yb2 -0.00004 0.00017 -0.00435
Yb3 0.01040 -0.01875 0.00472
Yb4 -0.00007 -0.00014 -0.00676
Yb5 0.00011 -0.00007 0.00532
Yb6 0.00015 0.00030 -0.00481
Yb7 0.00018 -0.00011 -0.00129
Yb8 -0.00009 -0.00004 0.00145
Au1 0.00036 -0.00004 0.00003
Au2 -0.00009 0.00008 -0.00024
Au3 -0.00019 0.00000 -0.00004
Au4 0.00010 0.00009 -0.00032
Au5 -0.00034 0.00030 -0.00101
Au6 0.00007 0.00034 -0.00075
Au7 -0.00041 0.00039 0.00065
Au8 0.00074 -0.00198 0.00029
Au9 0.04179 -0.06845 0.00019
Au10 -0.05624 0.09270 0.00215
Au11 -0.00060 0.00027 -0.00219
Au12 -0.00035 0.00037 -0.00234
Au13 0.00032 -0.00025 0.00002
Au14 -0.00030 -0.00007 -0.00009
Au15 0.00011 -0.00020 0.00079
Au16 0.00034 -0.00021 0.00060
Au17 0.00009 -0.00016 0.00055
Au18 0.00040 -0.00017 0.00064
Au19 0.00026 0.00014 -0.00005
Au20 0.00002 0.00040 0.00016
Au21 -0.00008 0.00007 -0.00083
Au22 0.00005 -0.00009 -0.00136
Au23 -0.00014 -0.00003 0.00167
Au24 0.00001 -0.00014 0.00151

Au10 moved by -0.00003 -0.00011 0.01500
Rb1 0.00028 -0.00138 0.00082
Rb2 0.00019 0.00061 -0.00089
Rb3 0.00085 -0.00042 0.00114
Rb4 0.00071 0.00106 0.01032
Rb5 -0.00018 -0.00056 0.00120
Rb6 -0.00054 0.00056 -0.00162
Rb7 0.00031 -0.00008 -0.00025
Rb8 -0.00060 -0.00002 -0.00013
Yb1 -0.00011 -0.00003 0.00428
Yb2 -0.00004 0.00017 -0.00434
Yb3 -0.00014 0.00014 0.01877
Yb4 -0.00012 -0.00005 -0.00677
Yb5 0.00011 -0.00007 0.00532
Yb6 0.00015 0.00030 -0.00482
Yb7 0.00018 -0.00011 -0.00128
Yb8 -0.00009 -0.00004 0.00145
Au1 0.00036 -0.00004 0.00003
Au2 -0.00009 0.00008 -0.00023
Au3 -0.00019 0.00000 -0.00007
Au4 0.00010 0.00009 -0.00035
Au5 -0.00034 0.00030 -0.00102
Au6 0.00007 0.00033 -0.00076
Au7 -0.00005 -0.00025 0.00346
Au8 -0.00035 -0.00016 0.00766
Au9 -0.00065 0.00008 -0.00886
Au10 -0.00007 -0.00022 -0.02176
Au11 -0.00064 0.00032 -0.00077
Au12 -0.00018 0.00009 -0.00408
Au13 0.00032 -0.00024 0.00001
Au14 -0.00030 -0.00007 -0.00010
Au15 0.00011 -0.00020 0.00078
Au16 0.00034 -0.00021 0.00058
Au17 0.00009 -0.00016 0.00057
Au18 0.00040 -0.00017 0.00066
Au19 0.00026 0.00014 -0.00004
Au20 0.00002 0.00040 0.00016
Au21 -0.00008 0.00007 -0.00086
Au22 0.00005 -0.00009 -0.00139
Au23 -0.00014 -0.00003 0.00170
Au24 0.00001 -0.00014 0.00154

Au10 moved by 0.00003 0.00011 -0.01500
Rb1 0.00028 -0.00138 0.00080
Rb2 0.00019 0.00061 -0.00084
Rb3 0.00085 -0.00043 0.00135
Rb4 0.00071 0.00117 -0.00779
Rb5 -0.00018 -0.00056 0.00086
Rb6 -0.00054 0.00056 -0.00162
Rb7 0.00031 -0.00008 -0.00026
Rb8 -0.00060 -0.00002 -0.00013
Yb1 -0.00011 -0.00003 0.00427
Yb2 -0.00004 0.00017 -0.00436
Yb3 -0.00010 0.00030 -0.00834
Yb4 -0.00012 -0.00006 -0.00675
Yb5 0.00011 -0.00007 0.00531
Yb6 0.00015 0.00030 -0.00480
Yb7 0.00018 -0.00011 -0.00128
Yb8 -0.00009 -0.00004 0.00145
Au1 0.00036 -0.00004 0.00005
Au2 -0.00009 0.00008 -0.00022
Au3 -0.00019 0.00000 -0.00004
Au4 0.00010 0.00009 -0.00031
Au5 -0.00034 0.00030 -0.00100
Au6 0.00007 0.00033 -0.00074
Au7 -0.00004 -0.00019 -0.00275
Au8 -0.00033 -0.00005 -0.00706
Au9 -0.00051 -0.00022 0.01021
Au10 -0.00028 -0.00035 0.02454
Au11 -0.00063 0.00035 -0.00359
Au12 -0.00019 0.00006 -0.00052
Au13 0.00032 -0.00024 0.00001
Au14 -0.00030 -0.00007 -0.00010
Au15 0.00011 -0.00020 0.00078
Au16 0.00034 -0.00021 0.00059
Au17 0.00009 -0.00016 0.00055
Au18 0.00040 -0.00017 0.00064
Au19 0.00026 0.00014 -0.00005
Au20 0.00002 0.00040 0.00016
Au21 -0.00008 0.00007 -0.00084
Au22 0.00005 -0.00009 -0.00137
Au23 -0.00014 -0.00003 0.00168
Au24 0.00001 -0.00014 0.00153

Au11 moved by 0.01500 0.00000 0.00002
Rb1 0.00028 -0.00138 0.00080
Rb2 0.00019 0.00061 -0.00087
Rb3 0.00589 -0.00050 0.00114
Rb4 0.00071 0.00111 0.00114
Rb5 -0.00018 -0.00056 0.00102
Rb6 -0.00054 0.00056 -0.00161
Rb7 0.00031 -0.00008 -0.00028
Rb8 -0.00060 -0.00002 -0.00010
Yb1 -0.00011 -0.00003 0.00427
Yb2 -0.00004 0.00017 -0.00435
Yb3 -0.00003 0.00022 0.00529
Yb4 0.02127 -0.00043 -0.00632
Yb5 0.00011 -0.00007 0.00532
Yb6 0.00015 0.00030 -0.00481
Yb7 0.00018 -0.00011 -0.00129
Yb8 -0.00009 -0.00004 0.00146
Au1 0.00036 -0.00004 0.00005
Au2 -0.00009 0.00008 -0.00022
Au3 -0.00019 0.00000 -0.00003
Au4 0.00010 0.00009 -0.00030
Au5 -0.00034 0.00030 -0.00100
Au6 0.00007 0.00033 -0.00074
Au7 0.00214 -0.00022 0.00066
Au8 -0.00110 -0.00012 0.00031
Au9 -0.00091 -0.00007 0.00064
Au10 -0.00011 -0.00029 0.00119
Au11 -0.10850 -0.00174 -0.00261
Au12 0.07999 0.00261 -0.00226
Au13 0.00032 -0.00024 0.00001
Au14 -0.00029 -0.00007 -0.00010
Au15 0.00012 -0.00020 0.00078
Au16 0.00034 -0.00021 0.00059
Au17 0.00010 -0.00016 0.00053
Au18 0.00040 -0.00017 0.00062
Au19 0.00025 0.00014 -0.00005
Au20 0.00002 0.00040 0.00016
Au21 -0.00008 0.00007 -0.00085
Au22 0.00005 -0.00009 -0.00138
Au23 -0.00014 -0.00003 0.00169
Au24 0.00001 -0.00014 0.00153

Au11 moved by -0.01500 0.00000 -0.00002
Rb1 0.00028 -0.00138 0.00080
Rb2 0.00019 0.00061 -0.00088
Rb3 -0.00419 -0.00047 0.00117
Rb4 0.00071 0.00111 0.00113
Rb5 -0.00018 -0.00056 0.00101
Rb6 -0.00054 0.00056 -0.00163
Rb7 0.00031 -0.00008 -0.00024
Rb8 -0.00060 -0.00002 -0.00010
Yb1 -0.00011 -0.00003 0.00427
Yb2 -0.00004 0.00017 -0.00435
Yb3 -0.00021 0.00022 0.00529
Yb4 -0.02150 -0.00043 -0.00637
Yb5 0.00011 -0.00007 0.00532
Yb6 0.00015 0.00030 -0.00481
Yb7 0.00018 -0.00011 -0.00129
Yb8 -0.00009 -0.00004 0.00145
Au1 0.00036 -0.00004 0.00002
Au2 -0.00009 0.00008 -0.00025
Au3 -0.00019 0.00000 -0.00005
Au4 0.00010 0.00009 -0.00032
Au5 -0.00034 0.00030 -0.00101
Au6 0.00007 0.00033 -0.00075
Au7 -0.00224 -0.00022 0.00067
Au8 0.00041 -0.00012 0.00032
Au9 -0.00024 -0.00007 0.00065
Au10 -0.00025 -0.00029 0.00120
Au11 0.10724 -0.00176 -0.00237
Au12 -0.08036 0.00259 -0.00246
Au13 0.00032 -0.00024 0.00003
Au14 -0.00030 -0.00007 -0.00008
Au15 0.00010 -0.00020 0.00080
Au16 0.00035 -0.00021 0.00060
Au17 0.00009 -0.00016 0.00054
Au18 0.00040 -0.00017 0.00062
Au19 0.00026 0.00014 -0.00006
Au20 0.00002 0.00040 0.00015
Au21 -0.00008 0.00007 -0.00086
Au22 0.00005 -0.00009 -0.00139
Au23 -0.00014 -0.00003 0.00166
Au24 0.00001 -0.00014 0.00151

Au11 moved by -0.00750 0.01299 0.00009
Rb1 0.00028 -0.00138 0.00081
Rb2 0.00019 0.00061 -0.00087
Rb3 -0.00163 0.00397 0.00120
Rb4 0.00071 0.00112 0.00114
Rb5 -0.00018 -0.00056 0.00103
Rb6 -0.00054 0.00056 -0.00163
Rb7 0.00031 -0.00008 -0.00025
Rb8 -0.00060 -0.00002 -0.00014
Yb1 -0.00011 -0.00003 0.00427
Yb2 -0.00004 0.00017 -0.00434
Yb3 -0.00017 0.00030 0.00529
Yb4 -0.01049 0.01865 -0.00620
Yb5 0.00011 -0.00007 0.00532
Yb6 0.00015 0.00030 -0.00481
Yb7 0.00018 -0.00011 -0.00129
Yb8 -0.00009 -0.00004 0.00145
Au1 0.00036 -0.00004 0.00002
Au2 -0.00009 0.00008 -0.00025
Au3 -0.00019 0.00000 -0.00005
Au4 0.00010 0.00009 -0.00032
Au5 -0.00034 0.00030 -0.00101
Au6 0.00007 0.00033 -0.00075
Au7 -0.00115 0.00168 0.00069
Au8 0.00004 -0.00075 0.00032
Au9 -0.00041 -0.00036 0.00063
Au10 -0.00021 -0.00022 0.00119
Au11 0.05509 -0.09205 -0.00316
Au12 -0.04243 0.06825 -0.00188
Au13 0.00032 -0.00024 0.00002
Au14 -0.00030 -0.00007 -0.00009
Au15 0.00011 -0.00019 0.00079
Au16 0.00035 -0.00022 0.00060
Au17 0.00009 -0.00016 0.00056
Au18 0.00040 -0.00017 0.00064
Au19 0.00026 0.00014 -0.00005
Au20 0.00002 0.00040 0.00016
Au21 -0.00008 0.00007 -0.00084
Au22 0.00005 -0.00009 -0.00137
Au23 -0.00014 -0.00003 0.00167
Au24 0.00001 -0.00014 0.00152

Au11 moved by 0.00750 -0.01299 -0.00009
Rb1 0.00028 -0.00138 0.00080
Rb2 0.00019 0.00061 -0.00088
Rb3 0.00344 -0.00475 0.00109
Rb4 0.00071 0.00111 0.00113
Rb5 -0.00018 -0.00056 0.00101
Rb6 -0.00054 0.00056 -0.00163
Rb7 0.00031 -0.00008 -0.00024
Rb8 -0.00060 -0.00002 -0.00011
Yb1 -0.00011 -0.00003 0.00427
Yb2 -0.00004 0.00017 -0.00434
Yb3 -0.00008 0.00014 0.00528
Yb4 0.01089 -0.01840 -0.00648
Yb5 0.00011 -0.00007 0.00532
Yb6 0.00015 0.00030 -0.00481
Yb7 0.00018 -0.00011 -0.00129
Yb8 -0.00009 -0.00004 0.00145
Au1 0.00036 -0.00004 0.00001
Au2 -0.00009 0.00008 -0.00025
Au3 -0.00019 0.00000 -0.00007
Au4 0.00010 0.00009 -0.00034
Au5 -0.00034 0.00030 -0.00101
Au6 0.00007 0.00033 -0.00075
Au7 0.00104 -0.00213 0.00066
Au8 -0.00071 0.00055 0.00034
Au9 -0.00074 0.00022 0.00065
Au10 -0.00014 -0.00035 0.00120
Au11 -0.05274 0.09481 -0.00176
Au12 0.03769 -0.07063 -0.00289
Au13 0.00032 -0.00024 0.00001
Au14 -0.00030 -0.00007 -0.00009
Au15 0.00011 -0.00020 0.00080
Au16 0.00034 -0.00021 0.00060
Au17 0.00009 -0.00016 0.00055
Au18 0.00040 -0.00017 0.00063
Au19 0.00026 0.00014 -0.00006
Au20 0.00002 0.00040 0.00015
Au21 -0.00008 0.00007 -0.00086
Au22 0.00005 -0.00009 -0.00139
Au23 -0.00014 -0.00003 0.00168
Au24 0.00001 -0.00014 0.00152

Au11 moved by -0.00003 -0.00011 0.01500
Rb1 0.00028 -0.00138 0.00080
Rb2 0.00019 0.00061 -0.00087
Rb3 0.00081 -0.00048 0.00994
Rb4 0.00071 0.00111 0.00104
Rb5 -0.00018 -0.00056 0.00102
Rb6 -0.00054 0.00056 -0.00128
Rb7 0.00031 -0.00008 -0.00025
Rb8 -0.00060 -0.00002 -0.00010
Yb1 -0.00011 -0.00003 0.00427
Yb2 -0.00004 0.00017 -0.00435
Yb3 -0.00012 0.00022 0.00519
Yb4 -0.00015 -0.00014 0.00671
Yb5 0.00011 -0.00007 0.00530
Yb6 0.00015 0.00030 -0.00482
Yb7 0.00018 -0.00011 -0.00128
Yb8 -0.00009 -0.00004 0.00146
Au1 0.00036 -0.00004 0.00003
Au2 -0.00009 0.00008 -0.00024
Au3 -0.00019 0.00000 -0.00005
Au4 0.00010 0.00009 -0.00032
Au5 -0.00034 0.00030 -0.00101
Au6 0.00007 0.00033 -0.00075
Au7 -0.00006 -0.00028 0.00800
Au8 -0.00035 -0.00013 0.00360
Au9 -0.00057 -0.00005 -0.00116
Au10 -0.00018 -0.00030 0.00259
Au11 -0.00049 0.00040 -0.02539
Au12 -0.00025 0.00023 -0.01139
Au13 0.00032 -0.00024 0.00000
Au14 -0.00030 -0.00007 -0.00011
Au15 0.00011 -0.00020 0.00069
Au16 0.00034 -0.00021 0.00050
Au17 0.00009 -0.00016 0.00054
Au18 0.00040 -0.00017 0.00063
Au19 0.00026 0.00014 -0.00007
Au20 0.00002 0.00040 0.00015
Au21 -0.00008 0.00007 -0.00086
Au22 0.00005 -0.00009 -0.00139
Au23 -0.00014 -0.00003 0.00167
Au24 0.00001 -0.00014 0.00152

Au11 moved by 0.00003 0.00011 -0.01500
Rb1 0.00028 -0.00138 0.00081
Rb2 0.00019 0.00061 -0.00086
Rb3 0.00089 -0.00037 -0.00767
Rb4 0.00071 0.00111 0.00126
Rb5 -0.00018 -0.00056 0.00103
Rb6 -0.00054 0.00056 -0.00200
Rb7 0.00031 -0.00008 -0.00024
Rb8 -0.00060 -0.00002 -0.00014
Yb1 -0.00011 -0.00003 0.00427
Yb2 -0.00004 0.00017 -0.00435
Yb3 -0.00012 0.00022 0.00538
Yb4 -0.00008 0.00003 -0.02010
Yb5 0.00011 -0.00007 0.00534
Yb6 0.00015 0.00030 -0.00481
Yb7 0.00018 -0.00011 -0.00128
Yb8 -0.00009 -0.00004 0.00145
Au1 0.00036 -0.00004 0.00003
Au2 -0.00009 0.00008 -0.00024
Au3 -0.00019 0.00000 -0.00005
Au4 0.00010 0.00009 -0.00033
Au5 -0.00034 0.00030 -0.00101
Au6 0.00007 0.00033 -0.00075
Au7 -0.00004 -0.00016 -0.00665
Au8 -0.00034 -0.00008 -0.00239
Au9 -0.00058 -0.00008 0.00237
Au10 -0.00017 -0.00027 -0.00022
Au11 -0.00078 0.00027 0.02067
Au12 -0.00012 -0.00007 0.00662
Au13 0.00032 -0.00024 0.00006
Au14 -0.00030 -0.00007 -0.00006
Au15 0.00011 -0.00020 0.00092
Au16 0.00034 -0.00021 0.00072
Au17 0.00009 -0.00016 0.00056
Au18 0.00040 -0.00017 0.00064
Au19 0.00026 0.00014 -0.00005
Au20 0.00002 0.00040 0.00016
Au21 -0.00008 0.00007 -0.00083
Au22 0.00005 -0.00009 -0.00136
Au23 -0.00014 -0.00003 0.00167
Au24 0.00001 -0.00014 0.00151

Au12 moved by 0.01500 0.00000 0.00002
Rb1 0.00028 -0.00138 0.00082
Rb2 0.00019 0.00061 -0.00087
Rb3 0.00586 -0.00035 0.00114
Rb4 0.00071 0.00111 0.00112
Rb5 -0.00018 -0.00056 0.00102
Rb6 -0.00054 0.00056 -0.00163
Rb7 0.00031 -0.00008 -0.00027
Rb8 -0.00060 -0.00002 -0.00011
Yb1 -0.00011 -0.00003 0.00427
Yb2 -0.00004 0.00017 -0.00435
Yb3 -0.00003 0.00022 0.00529
Yb4 0.02135 0.00030 -0.00633
Yb5 0.00011 -0.00007 0.00532
Yb6 0.00015 0.00030 -0.00481
Yb7 0.00018 -0.00011 -0.00129
Yb8 -0.00009 -0.00004 0.00145
Au1 0.00036 -0.00004 0.00002
Au2 -0.00009 0.00008 -0.00025
Au3 -0.00019 0.00000 -0.00004
Au4 0.00010 0.00009 -0.00032
Au5 -0.00034 0.00030 -0.00102
Au6 0.00007 0.00033 -0.00076
Au7 -0.00081 -0.00021 0.00066
Au8 0.00185 -0.00011 0.00034
Au9 -0.00051 -0.00007 0.00064
Au10 -0.00051 -0.00028 0.00121
Au11 0.07954 -0.00218 -0.00216
Au12 -0.10810 0.00216 -0.00270
Au13 0.00032 -0.00024 0.00002
Au14 -0.00030 -0.00007 -0.00009
Au15 0.00010 -0.00020 0.00079
Au16 0.00035 -0.00021 0.00060
Au17 0.00009 -0.00016 0.00054
Au18 0.00040 -0.00017 0.00063
Au19 0.00026 0.00014 -0.00005
Au20 0.00002 0.00040 0.00016
Au21 -0.00008 0.00007 -0.00086
Au22 0.00005 -0.00009 -0.00139
Au23 -0.00014 -0.00003 0.00168
Au24 0.00001 -0.00014 0.00153

Au12 moved by -0.01500 0.00000 -0.00002
Rb1 0.00028 -0.00138 0.00080
Rb2 0.00019 0.00061 -0.00087
Rb3 -0.00416 -0.00037 0.00116
Rb4 0.00071 0.00111 0.00112
Rb5 -0.00018 -0.00056 0.00101
Rb6 -0.00053 0.00056 -0.00163
Rb7 0.00031 -0.00008 -0.00024
Rb8 -0.00060 -0.00002 -0.00011
Yb1 -0.00011 -0.00003 0.00427
Yb2 -0.00004 0.00017 -0.00435
Yb3 -0.00021 0.00022 0.00529
Yb4 -0.02158 0.00033 -0.00635
Yb5 0.00011 -0.00007 0.00532
Yb6 0.00015 0.00030 -0.00481
Yb7 0.00018 -0.00011 -0.00129
Yb8 -0.00009 -0.00004 0.00145
Au1 0.00036 -0.00004 0.00002
Au2 -0.00009 0.00008 -0.00025
Au3 -0.00019 0.00000 -0.00005
Au4 0.00010 0.00009 -0.00033
Au5 -0.00034 0.00030 -0.00101
Au6 0.00007 0.00033 -0.00075
Au7 0.00071 -0.00021 0.00066
Au8 -0.00254 -0.00011 0.00034
Au9 -0.00065 -0.00007 0.00065
Au10 0.00016 -0.00029 0.00121
Au11 -0.08081 -0.00219 -0.00236
Au12 0.10773 0.00217 -0.00249
Au13 0.00032 -0.00024 0.00002
Au14 -0.00029 -0.00007 -0.00009
Au15 0.00012 -0.00020 0.00079
Au16 0.00034 -0.00021 0.00060
Au17 0.00009 -0.00016 0.00054
Au18 0.00040 -0.00017 0.00062
Au19 0.00025 0.00014 -0.00006
Au20 0.00002 0.00040 0.00015
Au21 -0.00008 0.00007 -0.00086
Au22 0.00005 -0.00009 -0.00139
Au23 -0.00014 -0.00003 0.00167
Au24 0.00001 -0.00014 0.00151

Au12 moved by -0.00750 0.01299 0.00009
Rb1 0.00028 -0.00138 0.00081
Rb2 0.00019 0.00061 -0.00087
Rb3 -0.00170 0.00389 0.00121
Rb4 0.00071 0.00112 0.00113
Rb5 -0.00018 -0.00056 0.00102
Rb6 -0.00054 0.00056 -0.00162
Rb7 0.00031 -0.00008 -0.00025
Rb8 -0.00060 -0.00002 -0.00013
Yb1 -0.00011 -0.00003 0.00427
Yb2 -0.00004 0.00017 -0.00434
Yb3 -0.00017 0.00030 0.00529
Yb4 -0.01118 0.01835 -0.00620
Yb5 0.00011 -0.00007 0.00532
Yb6 0.00015 0.00030 -0.00481
Yb7 0.00018 -0.00011 -0.00129
Yb8 -0.00009 -0.00004 0.00145
Au1 0.00036 -0.00004 0.00002
Au2 -0.00009 0.00008 -0.00025
Au3 -0.00019 0.00000 -0.00005
Au4 0.00010 0.00009 -0.00032
Au5 -0.00034 0.00030 -0.00101
Au6 0.00007 0.00034 -0.00076
Au7 0.00032 -0.00088 0.00065
Au8 -0.00144 0.00179 0.00035
Au9 -0.00061 -0.00001 0.00063
Au10 -0.00001 -0.00058 0.00120
Au11 -0.03851 0.07104 -0.00172
Au12 0.05193 -0.09444 -0.00333
Au13 0.00032 -0.00024 0.00002
Au14 -0.00030 -0.00007 -0.00009
Au15 0.00011 -0.00020 0.00079
Au16 0.00034 -0.00021 0.00060
Au17 0.00009 -0.00016 0.00056
Au18 0.00040 -0.00017 0.00064
Au19 0.00026 0.00014 -0.00005
Au20 0.00002 0.00040 0.00016
Au21 -0.00008 0.00007 -0.00083
Au22 0.00005 -0.00009 -0.00136
Au23 -0.00014 -0.00003 0.00167
Au24 0.00001 -0.00014 0.00151

Au12 moved by 0.00750 -0.01299 -0.00009
Rb1 0.00028 -0.00138 0.00080
Rb2 0.00019 0.00061 -0.00088
Rb3 0.00329 -0.00480 0.00111
Rb4 0.00071 0.00111 0.00113
Rb5 -0.00018 -0.00056 0.00101
Rb6 -0.00054 0.00056 -0.00162
Rb7 0.00031 -0.00008 -0.00026
Rb8 -0.00060 -0.00002 -0.00011
Yb1 -0.00011 -0.00003 0.00427
Yb2 -0.00004 0.00017 -0.00435
Yb3 -0.00007 0.00014 0.00529
Yb4 0.01030 -0.01884 -0.00649
Yb5 0.00011 -0.00007 0.00532
Yb6 0.00015 0.00030 -0.00481
Yb7 0.00018 -0.00011 -0.00129
Yb8 -0.00009 -0.00004 0.00145
Au1 0.00036 -0.00004 0.00004
Au2 -0.00009 0.00008 -0.00023
Au3 -0.00019 0.00000 -0.00005
Au4 0.00010 0.00009 -0.00032
Au5 -0.00034 0.00030 -0.00100
Au6 0.00007 0.00033 -0.00074
Au7 -0.00044 0.00043 0.00065
Au8 0.00076 -0.00200 0.00032
Au9 -0.00054 -0.00013 0.00064
Au10 -0.00034 0.00001 0.00121
Au11 0.04161 -0.06784 -0.00274
Au12 -0.05592 0.09251 -0.00192
Au13 0.00032 -0.00024 0.00002
Au14 -0.00030 -0.00007 -0.00009
Au15 0.00011 -0.00019 0.00078
Au16 0.00035 -0.00022 0.00059
Au17 0.00009 -0.00016 0.00054
Au18 0.00040 -0.00017 0.00063
Au19 0.00026 0.00014 -0.00005
Au20 0.00002 0.00040 0.00016
Au21 -0.00008 0.00007 -0.00085
Au22 0.00005 -0.00009 -0.00138
Au23 -0.00014 -0.00003 0.00168
Au24 0.00001 -0.00014 0.00152

Au12 moved by -0.00003 -0.00011 0.01500
Rb1 0.00028 -0.00138 0.00082
Rb2 0.00019 0.00061 -0.00087
Rb3 0.00081 -0.00048 0.00989
Rb4 0.00071 0.00111 0.00103
Rb5 -0.00018 -0.00056 0.00103
Rb6 -0.00054 0.00056 -0.00125
Rb7 0.00031 -0.00008 -0.00026
Rb8 -0.00060 -0.00002 -0.00010
Yb1 -0.00011 -0.00003 0.00427
Yb2 -0.00004 0.00017 -0.00435
Yb3 -0.00012 0.00022 0.00517
Yb4 -0.00017 -0.00014 0.00674
Yb5 0.00011 -0.00007 0.00530
Yb6 0.00015 0.00030 -0.00481
Yb7 0.00018 -0.00011 -0.00129
Yb8 -0.00009 -0.00004 0.00146
Au1 0.00036 -0.00004 0.00003
Au2 -0.00009 0.00008 -0.00024
Au3 -0.00019 0.00000 -0.00003
Au4 0.00010 0.00009 -0.00030
Au5 -0.00034 0.00030 -0.00101
Au6 0.00007 0.00033 -0.00075
Au7 -0.00005 -0.00025 0.00399
Au8 -0.00036 -0.00016 0.00765
Au9 -0.00058 -0.00008 0.00203
Au10 -0.00017 -0.00027 -0.00062
Au11 -0.00070 0.00049 -0.01124
Au12 -0.00002 0.00014 -0.02557
Au13 0.00032 -0.00024 -0.00001
Au14 -0.00030 -0.00007 -0.00012
Au15 0.00011 -0.00020 0.00069
Au16 0.00034 -0.00021 0.00049
Au17 0.00009 -0.00016 0.00054
Au18 0.00040 -0.00017 0.00062
Au19 0.00026 0.00014 -0.00005
Au20 0.00002 0.00040 0.00016
Au21 -0.00008 0.00007 -0.00086
Au22 0.00005 -0.00009 -0.00139
Au23 -0.00014 -0.00003 0.00168
Au24 0.00001 -0.00014 0.00153

Au12 moved by 0.00003 0.00011 -0.01500
Rb1 0.00028 -0.00138 0.00080
Rb2 0.00019 0.00061 -0.00087
Rb3 0.00088 -0.00037 -0.00763
Rb4 0.00071 0.00111 0.00125
Rb5 -0.00018 -0.00056 0.00102
Rb6 -0.00054 0.00056 -0.00202
Rb7 0.00031 -0.00008 -0.00026
Rb8 -0.00060 -0.00002 -0.00012
Yb1 -0.00011 -0.00003 0.00427
Yb2 -0.00004 0.00017 -0.00435
Yb3 -0.00012 0.00022 0.00539
Yb4 -0.00007 0.00003 -0.02013
Yb5 0.00011 -0.00007 0.00534
Yb6 0.00015 0.00030 -0.00481
Yb7 0.00018 -0.00011 -0.00128
Yb8 -0.00009 -0.00004 0.00145
Au1 0.00036 -0.00004 0.00004
Au2 -0.00009 0.00008 -0.00023
Au3 -0.00019 0.00000 -0.00003
Au4 0.00010 0.00009 -0.00030
Au5 -0.00034 0.00030 -0.00101
Au6 0.00007 0.00033 -0.00074
Au7 -0.00005 -0.00020 -0.00212
Au8 -0.00033 -0.00005 -0.00698
Au9 -0.00057 -0.00006 -0.00076
Au10 -0.00018 -0.00030 0.00295
Au11 -0.00057 0.00019 0.00676
Au12 -0.00035 0.00001 0.02055
Au13 0.00032 -0.00024 0.00004
Au14 -0.00030 -0.00007 -0.00007
Au15 0.00011 -0.00020 0.00090
Au16 0.00034 -0.00021 0.00071
Au17 0.00009 -0.00016 0.00053
Au18 0.00040 -0.00017 0.00062
Au19 0.00026 0.00014 -0.00005
Au20 0.00002 0.00040 0.00016
Au21 -0.00008 0.00007 -0.00084
Au22 0.00005 -0.00009 -0.00136
Au23 -0.00014 -0.00003 0.00167
Au24 0.00001 -0.00014 0.00151

Au13 moved by 0.01500 0.00000 0.00002
Rb1 0.00028 -0.00138 0.00081
Rb2 0.00019 0.00061 -0.00087
Rb3 0.00085 -0.00042 0.00123
Rb4 0.00071 0.00111 0.00114
Rb5 -0.00018 -0.00056 0.00103
Rb6 -0.00057 0.00056 -0.00163
Rb7 0.00031 -0.00008 -0.00025
Rb8 -0.00062 -0.00002 -0.00012
Yb1 -0.00011 -0.00003 0.00427
Yb2 -0.00004 0.00017 -0.00435
Yb3 -0.00012 0.00022 0.00529
Yb4 -0.00012 -0.00006 -0.00677
Yb5 0.01108 0.00010 0.00565
Yb6 0.00979 0.00046 -0.00511
Yb7 0.00018 -0.00011 -0.00129
Yb8 -0.00009 -0.00004 0.00145
Au1 0.00036 -0.00004 0.00003
Au2 -0.00009 0.00008 -0.00024
Au3 -0.00019 0.00000 -0.00005
Au4 0.00010 0.00009 -0.00033
Au5 -0.00034 0.00030 -0.00102
Au6 0.00007 0.00033 -0.00076
Au7 -0.00004 -0.00022 0.00066
Au8 -0.00035 -0.00011 0.00033
Au9 -0.00058 -0.00007 0.00063
Au10 -0.00017 -0.00028 0.00119
Au11 -0.00064 0.00034 -0.00218
Au12 -0.00018 0.00008 -0.00232
Au13 -0.11081 0.00203 -0.00012
Au14 0.08776 -0.00267 -0.00001
Au15 0.00219 -0.00022 0.00082
Au16 -0.00032 -0.00019 0.00062
Au17 0.00217 -0.00017 0.00055
Au18 -0.00056 -0.00015 0.00062
Au19 0.00026 0.00014 -0.00005
Au20 0.00002 0.00040 0.00016
Au21 -0.00009 0.00007 -0.00086
Au22 0.00006 -0.00009 -0.00139
Au23 -0.00015 -0.00003 0.00168
Au24 0.00002 -0.00014 0.00153

Au13 moved by -0.01500 0.00000 -0.00002
Rb1 0.00028 -0.00138 0.00079
Rb2 0.00019 0.00061 -0.00089
Rb3 0.00085 -0.00042 0.00128
Rb4 0.00071 0.00111 0.00112
Rb5 -0.00018 -0.00056 0.00101
Rb6 -0.00051 0.00056 -0.00160
Rb7 0.00031 -0.00008 -0.00026
Rb8 -0.00057 -0.00002 -0.00013
Yb1 -0.00011 -0.00003 0.00427
Yb2 -0.00004 0.00017 -0.00435
Yb3 -0.00012 0.00022 0.00529
Yb4 -0.00012 -0.00006 -0.00677
Yb5 -0.01086 0.00012 0.00565
Yb6 -0.00948 0.00046 -0.00513
Yb7 0.00018 -0.00011 -0.00129
Yb8 -0.00009 -0.00004 0.00145
Au1 0.00036 -0.00004 0.00004
Au2 -0.00009 0.00008 -0.00023
Au3 -0.00019 0.00000 -0.00004
Au4 0.00010 0.00009 -0.00031
Au5 -0.00034 0.00030 -0.00100
Au6 0.00007 0.00033 -0.00074
Au7 -0.00006 -0.00022 0.00065
Au8 -0.00034 -0.00011 0.00032
Au9 -0.00057 -0.00007 0.00064
Au10 -0.00018 -0.00029 0.00120
Au11 -0.00063 0.00034 -0.00220
Au12 -0.00019 0.00008 -0.00234
Au13 0.11145 0.00204 0.00012
Au14 -0.08835 -0.00270 -0.00024
Au15 -0.00197 -0.00022 0.00078
Au16 0.00101 -0.00019 0.00060
Au17 -0.00198 -0.00017 0.00053
Au18 0.00136 -0.00015 0.00061
Au19 0.00025 0.00014 -0.00005
Au20 0.00003 0.00040 0.00016
Au21 -0.00007 0.00007 -0.00084
Au22 0.00004 -0.00009 -0.00137
Au23 -0.00014 -0.00003 0.00167
Au24 0.00001 -0.00014 0.00152

Au13 moved by -0.00750 0.01299 0.00009
Rb1 0.00028 -0.00138 0.00080
Rb2 0.00019 0.00061 -0.00088
Rb3 0.00085 -0.00042 0.00125
Rb4 0.00071 0.00111 0.00113
Rb5 -0.00018 -0.00056 0.00102
Rb6 -0.00052 0.00053 -0.00163
Rb7 0.00031 -0.00008 -0.00024
Rb8 -0.00058 -0.00004 -0.00011
Yb1 -0.00011 -0.00003 0.00427
Yb2 -0.00004 0.00017 -0.00435
Yb3 -0.00012 0.00022 0.00529
Yb4 -0.00012 -0.00006 -0.00677
Yb5 -0.00554 0.00933 0.00573
Yb6 -0.00480 0.00856 -0.00506
Yb7 0.00018 -0.00011 -0.00129
Yb8 -0.00009 -0.00004 0.00145
Au1 0.00036 -0.00004 0.00003
Au2 -0.00009 0.00008 -0.00024
Au3 -0.00019 0.00000 -0.00005
Au4 0.00010 0.00009 -0.00033
Au5 -0.00034 0.00030 -0.00101
Au6 0.00007 0.00034 -0.00075
Au7 -0.00005 -0.00021 0.00066
Au8 -0.00034 -0.00012 0.00033
Au9 -0.00057 -0.00007 0.00064
Au10 -0.00018 -0.00028 0.00120
Au11 -0.00063 0.00033 -0.00218
Au12 -0.00019 0.00008 -0.00232
Au13 0.05388 -0.09762 -0.00074
Au14 -0.04202 0.07750 0.00047
Au15 -0.00091 0.00161 0.00082
Au16 0.00066 -0.00080 0.00061
Au17 -0.00093 0.00165 0.00055
Au18 0.00086 -0.00101 0.00061
Au19 0.00025 0.00015 -0.00006
Au20 0.00002 0.00039 0.00015
Au21 -0.00007 0.00006 -0.00086
Au22 0.00005 -0.00008 -0.00139
Au23 -0.00014 -0.00003 0.00167
Au24 0.00001 -0.00014 0.00151

Au13 moved by 0.00750 -0.01299 -0.00009
Rb1 0.00028 -0.00138 0.00079
Rb2 0.00019 0.00061 -0.00089
Rb3 0.00085 -0.00042 0.00127
Rb4 0.00071 0.00111 0.00113
Rb5 -0.00018 -0.00056 0.00101
Rb6 -0.00056 0.00059 -0.00161
Rb7 0.00031 -0.00008 -0.00025
Rb8 -0.00061 0.00000 -0.00012
Yb1 -0.00011 -0.00003 0.00427
Yb2 -0.00004 0.00017 -0.00435
Yb3 -0.00012 0.00022 0.00529
Yb4 -0.00012 -0.00006 -0.00677
Yb5 0.00544 -0.00966 0.00557
Yb6 0.00483 -0.00812 -0.00518
Yb7 0.00018 -0.00011 -0.00129
Yb8 -0.00009 -0.00004 0.00145
Au1 0.00036 -0.00004 0.00002
Au2 -0.00009 0.00008 -0.00024
Au3 -0.00019 0.00001 -0.00005
Au4 0.00010 0.00009 -0.00032
Au5 -0.00034 0.00030 -0.00100
Au6 0.00007 0.00033 -0.00074
Au7 -0.00005 -0.00023 0.00065
Au8 -0.00035 -0.00010 0.00032
Au9 -0.00058 -0.00006 0.00064
Au10 -0.00017 -0.00029 0.00119
Au11 -0.00064 0.00034 -0.00219
Au12 -0.00018 0.00007 -0.00233
Au13 -0.05718 0.09486 0.00067
Au14 0.04596 -0.07502 -0.00065
Au15 0.00117 -0.00199 0.00078
Au16 0.00000 0.00035 0.00060
Au17 0.00114 -0.00195 0.00053
Au18 -0.00009 0.00065 0.00063
Au19 0.00026 0.00014 -0.00006
Au20 0.00002 0.00040 0.00015
Au21 -0.00009 0.00008 -0.00085
Au22 0.00006 -0.00010 -0.00138
Au23 -0.00015 -0.00002 0.00167
Au24 0.00002 -0.00015 0.00152

Au13 moved by -0.00003 -0.00011 0.01500
Rb1 0.00028 -0.00138 0.00083
Rb2 0.00019 0.00061 -0.00085
Rb3 0.00085 -0.00043 0.00137
Rb4 0.00071 0.00111 0.00115
Rb5 -0.00018 -0.00056 0.00104
Rb6 -0.00054 0.00056 -0.00165
Rb7 0.00031 -0.00008 -0.00026
Rb8 -0.00060 -0.00002 -0.00016
Yb1 -0.00011 -0.00003 0.00427
Yb2 -0.00004 0.00017 -0.00435
Yb3 -0.00012 0.00022 0.00529
Yb4 -0.00012 -0.00006 -0.00679
Yb5 0.00007 -0.00014 0.01652
Yb6 0.00013 0.00022 0.00536
Yb7 0.00018 -0.00011 -0.00132
Yb8 -0.00009 -0.00004 0.00146
Au1 0.00036 -0.00004 0.00002
Au2 -0.00009 0.00008 -0.00025
Au3 -0.00019 0.00000 -0.00005
Au4 0.00010 0.00009 -0.00032
Au5 -0.00034 0.00030 -0.00102
Au6 0.00007 0.00033 -0.00076
Au7 -0.00005 -0.00022 0.00065
Au8 -0.00034 -0.00011 0.00032
Au9 -0.00058 -0.00007 0.00063
Au10 -0.00018 -0.00028 0.00119
Au11 -0.00063 0.00034 -0.00220
Au12 -0.00019 0.00008 -0.00234
Au13 0.00047 -0.00014 -0.02704
Au14 -0.00036 0.00014 -0.01504
Au15 0.00010 -0.00026 0.00920
Au16 0.00034 -0.00023 0.00282
Au17 0.00008 -0.00022 0.00906
Au18 0.00040 -0.00018 0.00180
Au19 0.00026 0.00014 0.00000
Au20 0.00002 0.00040 0.00023
Au21 -0.00008 0.00007 -0.00066
Au22 0.00005 -0.00009 -0.00131
Au23 -0.00014 -0.00003 0.00170
Au24 0.00001 -0.00014 0.00155

Au13 moved by 0.00003 0.00011 -0.01500
Rb1 0.00028 -0.00138 0.00082
Rb2 0.00019 0.00061 -0.00086
Rb3 0.00085 -0.00042 0.00113
Rb4 0.00071 0.00111 0.00115
Rb5 -0.00018 -0.00056 0.00104
Rb6 -0.00054 0.00056 -0.00162
Rb7 0.00031 -0.00008 -0.00025
Rb8 -0.00060 -0.00002 -0.00010
Yb1 -0.00011 -0.00003 0.00427
Yb2 -0.00004 0.00017 -0.00435
Yb3 -0.00012 0.00022 0.00529
Yb4 -0.00012 -0.00006 -0.00676
Yb5 0.00014 0.00000 -0.00561
Yb6 0.00017 0.00037 -0.01526
Yb7 0.00018 -0.00011 -0.00125
Yb8 -0.00009 -0.00004 0.00145
Au1 0.00036 -0.00004 0.00003
Au2 -0.00009 0.00008 -0.00023
Au3 -0.00019 0.00000 -0.00004
Au4 0.00010 0.00009 -0.00032
Au5 -0.00034 0.00030 -0.00102
Au6 0.00007 0.00033 -0.00076
Au7 -0.00005 -0.00022 0.00067
Au8 -0.00034 -0.00011 0.00034
Au9 -0.00058 -0.00007 0.00063
Au10 -0.00018 -0.00028 0.00118
Au11 -0.00063 0.00034 -0.00216
Au12 -0.00019 0.00008 -0.00230
Au13 0.00017 -0.00035 0.02707
Au14 -0.00023 -0.00028 0.01486
Au15 0.00012 -0.00013 -0.00753
Au16 0.00034 -0.00020 -0.00103
Au17 0.00010 -0.00009 -0.00803
Au18 0.00040 -0.00016 -0.00108
Au19 0.00026 0.00014 -0.00010
Au20 0.00002 0.00040 0.00009
Au21 -0.00008 0.00007 -0.00103
Au22 0.00005 -0.00009 -0.00144
Au23 -0.00014 -0.00003 0.00166
Au24 0.00001 -0.00014 0.00150

Au14 moved by 0.01500 0.00000 0.00002
Rb1 0.00028 -0.00138 0.00081
Rb2 0.00019 0.00061 -0.00087
Rb3 0.00085 -0.00042 0.00125
Rb4 0.00071 0.00111 0.00114
Rb5 -0.00018 -0.00056 0.00103
Rb6 -0.00057 0.00056 -0.00163
Rb7 0.00031 -0.00008 -0.00027
Rb8 -0.00062 -0.00002 -0.00011
Yb1 -0.00011 -0.00003 0.00427
Yb2 -0.00004 0.00017 -0.00435
Yb3 -0.00012 0.00022 0.00529
Yb4 -0.00012 -0.00006 -0.00677
Yb5 0.01110 -0.00025 0.00566
Yb6 0.00976 0.00013 -0.00512
Yb7 0.00018 -0.00011 -0.00129
Yb8 -0.00009 -0.00004 0.00145
Au1 0.00036 -0.00004 0.00004
Au2 -0.00009 0.00008 -0.00023
Au3 -0.00019 0.00000 -0.00003
Au4 0.00010 0.00009 -0.00030
Au5 -0.00034 0.00030 -0.00101
Au6 0.00007 0.00033 -0.00075
Au7 -0.00006 -0.00022 0.00065
Au8 -0.00034 -0.00011 0.00032
Au9 -0.00057 -0.00007 0.00064
Au10 -0.00018 -0.00028 0.00119
Au11 -0.00063 0.00034 -0.00219
Au12 -0.00019 0.00008 -0.00233
Au13 0.08838 0.00239 0.00014
Au14 -0.11142 -0.00235 -0.00027
Au15 -0.00057 -0.00022 0.00081
Au16 0.00242 -0.00019 0.00062
Au17 -0.00086 -0.00017 0.00052
Au18 0.00247 -0.00015 0.00061
Au19 0.00025 0.00014 -0.00005
Au20 0.00003 0.00040 0.00016
Au21 -0.00007 0.00007 -0.00085
Au22 0.00004 -0.00009 -0.00138
Au23 -0.00014 -0.00003 0.00168
Au24 0.00001 -0.00014 0.00152

Au14 moved by -0.01500 0.00000 -0.00002
Rb1 0.00028 -0.00138 0.00080
Rb2 0.00019 0.00061 -0.00088
Rb3 0.00085 -0.00042 0.00125
Rb4 0.00071 0.00111 0.00113
Rb5 -0.00018 -0.00056 0.00102
Rb6 -0.00051 0.00056 -0.00163
Rb7 0.00031 -0.00008 -0.00025
Rb8 -0.00057 -0.00002 -0.00011
Yb1 -0.00011 -0.00003 0.00427
Yb2 -0.00004 0.00017 -0.00435
Yb3 -0.00012 0.00022 0.00530
Yb4 -0.00012 -0.00006 -0.00677
Yb5 -0.01088 -0.00025 0.00563
Yb6 -0.00946 0.00015 -0.00512
Yb7 0.00018 -0.00011 -0.00129
Yb8 -0.00009 -0.00004 0.00145
Au1 0.00036 -0.00004 0.00003
Au2 -0.00009 0.00008 -0.00023
Au3 -0.00019 0.00000 -0.00005
Au4 0.00010 0.00009 -0.00032
Au5 -0.00034 0.00030 -0.00101
Au6 0.00007 0.00033 -0.00075
Au7 -0.00004 -0.00022 0.00066
Au8 -0.00035 -0.00011 0.00032
Au9 -0.00058 -0.00007 0.00064
Au10 -0.00017 -0.00028 0.00120
Au11 -0.00064 0.00034 -0.00218
Au12 -0.00018 0.00008 -0.00232
Au13 -0.08773 0.00236 -0.00008
Au14 0.11082 -0.00234 -0.00001
Au15 0.00078 -0.00022 0.00081
Au16 -0.00174 -0.00019 0.00061
Au17 0.00105 -0.00017 0.00052
Au18 -0.00167 -0.00015 0.00061
Au19 0.00026 0.00014 -0.00006
Au20 0.00002 0.00040 0.00015
Au21 -0.00009 0.00007 -0.00086
Au22 0.00006 -0.00009 -0.00139
Au23 -0.00015 -0.00003 0.00167
Au24 0.00002 -0.00014 0.00151

Au14 moved by -0.00750 0.01299 0.00009
Rb1 0.00028 -0.00138 0.00079
Rb2 0.00019 0.00061 -0.00088
Rb3 0.00085 -0.00042 0.00127
Rb4 0.00071 0.00111 0.00113
Rb5 -0.00018 -0.00056 0.00102
Rb6 -0.00052 0.00053 -0.00162
Rb7 0.00031 -0.00008 -0.00026
Rb8 -0.00058 -0.00004 -0.00012
Yb1 -0.00011 -0.00003 0.00427
Yb2 -0.00004 0.00017 -0.00435
Yb3 -0.00012 0.00022 0.00529
Yb4 -0.00012 -0.00006 -0.00677
Yb5 -0.00523 0.00955 0.00572
Yb6 -0.00452 0.00871 -0.00506
Yb7 0.00018 -0.00011 -0.00129
Yb8 -0.00009 -0.00004 0.00145
Au1 0.00036 -0.00004 0.00004
Au2 -0.00009 0.00008 -0.00023
Au3 -0.00019 0.00001 -0.00005
Au4 0.00010 0.00009 -0.00032
Au5 -0.00034 0.00030 -0.00100
Au6 0.00007 0.00033 -0.00074
Au7 -0.00005 -0.00023 0.00065
Au8 -0.00035 -0.00010 0.00032
Au9 -0.00058 -0.00006 0.00063
Au10 -0.00017 -0.00029 0.00119
Au11 -0.00064 0.00034 -0.00219
Au12 -0.00018 0.00007 -0.00233
Au13 -0.04594 0.07471 0.00055
Au14 0.05720 -0.09518 -0.00083
Au15 0.00046 -0.00077 0.00079
Au16 -0.00071 0.00158 0.00061
Au17 0.00058 -0.00098 0.00053
Au18 -0.00065 0.00162 0.00064
Au19 0.00026 0.00014 -0.00005
Au20 0.00002 0.00040 0.00016
Au21 -0.00008 0.00008 -0.00085
Au22 0.00006 -0.00010 -0.00138
Au23 -0.00015 -0.00002 0.00168
Au24 0.00002 -0.00015 0.00152

Au14 moved by 0.00750 -0.01299 -0.00009
Rb1 0.00028 -0.00138 0.00079
Rb2 0.00019 0.00061 -0.00088
Rb3 0.00085 -0.00042 0.00127
Rb4 0.00071 0.00111 0.00112
Rb5 -0.00018 -0.00056 0.00101
Rb6 -0.00055 0.00059 -0.00161
Rb7 0.00031 -0.00008 -0.00025
Rb8 -0.00061 0.00000 -0.00013
Yb1 -0.00011 -0.00003 0.00427
Yb2 -0.00004 0.00017 -0.00435
Yb3 -0.00012 0.00022 0.00529
Yb4 -0.00012 -0.00006 -0.00677
Yb5 0.00576 -0.00951 0.00557
Yb6 0.00510 -0.00795 -0.00519
Yb7 0.00018 -0.00011 -0.00129
Yb8 -0.00009 -0.00004 0.00145
Au1 0.00036 -0.00004 0.00003
Au2 -0.00009 0.00008 -0.00024
Au3 -0.00019 0.00000 -0.00005
Au4 0.00010 0.00009 -0.00032
Au5 -0.00034 0.00030 -0.00100
Au6 0.00007 0.00034 -0.00074
Au7 -0.00005 -0.00021 0.00065
Au8 -0.00034 -0.00012 0.00032
Au9 -0.00057 -0.00007 0.00064
Au10 -0.00018 -0.00028 0.00120
Au11 -0.00063 0.00033 -0.00220
Au12 -0.00019 0.00008 -0.00234
Au13 0.04204 -0.07781 -0.00056
Au14 -0.05385 0.09732 0.00059
Au15 -0.00021 0.00040 0.00080
Au16 0.00136 -0.00202 0.00059
Au17 -0.00037 0.00068 0.00054
Au18 0.00142 -0.00197 0.00061
Au19 0.00025 0.00015 -0.00005
Au20 0.00002 0.00039 0.00016
Au21 -0.00007 0.00006 -0.00084
Au22 0.00004 -0.00008 -0.00137
Au23 -0.00014 -0.00003 0.00167
Au24 0.00001 -0.00014 0.00151

Au14 moved by -0.00003 -0.00011 0.01500
Rb1 0.00028 -0.00138 0.00080
Rb2 0.00019 0.00061 -0.00088
Rb3 0.00085 -0.00043 0.00135
Rb4 0.00071 0.00111 0.00115
Rb5 -0.00018 -0.00056 0.00103
Rb6 -0.00054 0.00056 -0.00164
Rb7 0.00031 -0.00008 -0.00025
Rb8 -0.00060 -0.00002 -0.00013
Yb1 -0.00011 -0.00003 0.00427
Yb2 -0.00004 0.00017 -0.00435
Yb3 -0.00012 0.00022 0.00529
Yb4 -0.00012 -0.00006 -0.00679
Yb5 0.00009 -0.00014 0.01653
Yb6 0.00012 0.00022 0.00534
Yb7 0.00018 -0.00011 -0.00132
Yb8 -0.00009 -0.00004 0.00146
Au1 0.00036 -0.00004 0.00002
Au2 -0.00009 0.00008 -0.00024
Au3 -0.00019 0.00000 -0.00005
Au4 0.00010 0.00009 -0.00033
Au5 -0.00034 0.00030 -0.00100
Au6 0.00007 0.00033 -0.00074
Au7 -0.00005 -0.00022 0.00065
Au8 -0.00034 -0.00011 0.00033
Au9 -0.00058 -0.00007 0.00063
Au10 -0.00018 -0.00028 0.00119
Au11 -0.00063 0.00034 -0.00220
Au12 -0.00019 0.00008 -0.00234
Au13 0.00025 -0.00004 -0.01493
Au14 -0.00015 0.00004 -0.02723
Au15 0.00011 -0.00022 0.00311
Au16 0.00033 -0.00028 0.00900
Au17 0.00009 -0.00017 0.00167
Au18 0.00039 -0.00024 0.00912
Au19 0.00026 0.00014 0.00001
Au20 0.00002 0.00040 0.00020
Au21 -0.00008 0.00007 -0.00079
Au22 0.00005 -0.00009 -0.00120
Au23 -0.00014 -0.00003 0.00169
Au24 0.00001 -0.00014 0.00153

Au14 moved by 0.00003 0.00011 -0.01500
Rb1 0.00028 -0.00138 0.00080
Rb2 0.00019 0.00061 -0.00087
Rb3 0.00085 -0.00042 0.00114
Rb4 0.00071 0.00111 0.00113
Rb5 -0.00018 -0.00056 0.00101
Rb6 -0.00054 0.00056 -0.00161
Rb7 0.00031 -0.00008 -0.00025
Rb8 -0.00060 -0.00002 -0.00010
Yb1 -0.00011 -0.00003 0.00427
Yb2 -0.00004 0.00017 -0.00435
Yb3 -0.00012 0.00022 0.00529
Yb4 -0.00012 -0.00006 -0.00675
Yb5 0.00013 0.00000 -0.00562
Yb6 0.00019 0.00037 -0.01524
Yb7 0.00018 -0.00011 -0.00125
Yb8 -0.00009 -0.00004 0.00145
Au1 0.00036 -0.00004 0.00004
Au2 -0.00009 0.00008 -0.00023
Au3 -0.00019 0.00000 -0.00005
Au4 0.00010 0.00009 -0.00032
Au5 -0.00034 0.00030 -0.00100
Au6 0.00007 0.00033 -0.00074
Au7 -0.00005 -0.00022 0.00066
Au8 -0.00034 -0.00011 0.00032
Au9 -0.00058 -0.00007 0.00063
Au10 -0.00018 -0.00028 0.00119
Au11 -0.00063 0.00034 -0.00217
Au12 -0.00019 0.00008 -0.00231
Au13 0.00038 -0.00045 0.01496
Au14 -0.00045 -0.00017 0.02701
Au15 0.00011 -0.00018 -0.00094
Au16 0.00036 -0.00015 -0.00774
Au17 0.00009 -0.00014 -0.00114
Au18 0.00041 -0.00010 -0.00795
Au19 0.00026 0.00014 -0.00012
Au20 0.00002 0.00040 0.00011
Au21 -0.00008 0.00007 -0.00091
Au22 0.00005 -0.00009 -0.00156
Au23 -0.00014 -0.00003 0.00165
Au24 0.00001 -0.00014 0.00150

Au15 moved by 0.01500 0.00000 0.00002
Rb1 0.00028 -0.00138 0.00080
Rb2 0.00019 0.00061 -0.00088
Rb3 0.00084 -0.00042 0.00127
Rb4 0.00071 0.00111 0.00114
Rb5 -0.00018 -0.00056 0.00102
Rb6 0.00456 0.00050 -0.00152
Rb7 0.00031 -0.00008 -0.00025
Rb8 -0.00060 -0.00002 -0.00012
Yb1 -0.00011 -0.00003 0.00427
Yb2 -0.00004 0.00017 -0.00435
Yb3 -0.00012 0.00022 0.00529
Yb4 -0.00012 -0.00006 -0.00677
Yb5 0.02100 -0.00044 0.00490
Yb6 0.00022 0.00030 -0.00480
Yb7 0.00018 -0.00011 -0.00128
Yb8 -0.00009 -0.00004 0.00145
Au1 0.00036 -0.00004 0.00005
Au2 -0.00009 0.00008 -0.00022
Au3 -0.00019 0.00000 -0.00004
Au4 0.00010 0.00009 -0.00031
Au5 -0.00034 0.00030 -0.00101
Au6 0.00007 0.00033 -0.00075
Au7 -0.00005 -0.00022 0.00065
Au8 -0.00034 -0.00011 0.00032
Au9 -0.00058 -0.00007 0.00064
Au10 -0.00018 -0.00028 0.00120
Au11 -0.00063 0.00034 -0.00220
Au12 -0.00019 0.00008 -0.00234
Au13 0.00240 -0.00023 0.00000
Au14 -0.00097 -0.00008 -0.00011
Au15 -0.10751 -0.00229 0.00094
Au16 0.08077 0.00231 0.00077
Au17 -0.00030 -0.00016 0.00054
Au18 0.00053 -0.00017 0.00063
Au19 0.00025 0.00014 -0.00005
Au20 0.00003 0.00040 0.00016
Au21 -0.00007 0.00007 -0.00084
Au22 0.00004 -0.00009 -0.00137
Au23 -0.00014 -0.00003 0.00166
Au24 0.00001 -0.00014 0.00151

Au15 moved by -0.01500 0.00000 -0.00002
Rb1 0.00028 -0.00138 0.00082
Rb2 0.00019 0.00061 -0.00086
Rb3 0.00085 -0.00042 0.00126
Rb4 0.00071 0.00111 0.00113
Rb5 -0.00018 -0.00056 0.00102
Rb6 -0.00563 0.00048 -0.00151
Rb7 0.00031 -0.00008 -0.00026
Rb8 -0.00059 -0.00002 -0.00013
Yb1 -0.00011 -0.00003 0.00427
Yb2 -0.00004 0.00017 -0.00434
Yb3 -0.00012 0.00022 0.00529
Yb4 -0.00012 -0.00006 -0.00677
Yb5 -0.02078 -0.00041 0.00488
Yb6 0.00008 0.00030 -0.00480
Yb7 0.00018 -0.00011 -0.00129
Yb8 -0.00009 -0.00004 0.00145
Au1 0.00036 -0.00004 0.00001
Au2 -0.00009 0.00008 -0.00026
Au3 -0.00019 0.00000 -0.00005
Au4 0.00010 0.00009 -0.00032
Au5 -0.00034 0.00030 -0.00102
Au6 0.00007 0.00033 -0.00076
Au7 -0.00005 -0.00022 0.00066
Au8 -0.00035 -0.00011 0.00033
Au9 -0.00058 -0.00007 0.00064
Au10 -0.00018 -0.00028 0.00120
Au11 -0.00064 0.00034 -0.00219
Au12 -0.00018 0.00008 -0.00233
Au13 -0.00176 -0.00023 0.00000
Au14 0.00038 -0.00008 -0.00009
Au15 0.10772 -0.00230 0.00116
Au16 -0.08008 0.00231 0.00057
Au17 0.00048 -0.00016 0.00055
Au18 0.00026 -0.00017 0.00064
Au19 0.00026 0.00014 -0.00005
Au20 0.00002 0.00040 0.00016
Au21 -0.00009 0.00007 -0.00084
Au22 0.00006 -0.00009 -0.00137
Au23 -0.00014 -0.00003 0.00168
Au24 0.00002 -0.00014 0.00152

Au15 moved by -0.00750 0.01299 0.00009
Rb1 0.00028 -0.00138 0.00081
Rb2 0.00019 0.00061 -0.00087
Rb3 0.00085 -0.00043 0.00127
Rb4 0.00071 0.00111 0.00112
Rb5 -0.00018 -0.00056 0.00101
Rb6 -0.00302 0.00501 -0.00145
Rb7 0.00031 -0.00008 -0.00026
Rb8 -0.00059 -0.00002 -0.00012
Yb1 -0.00011 -0.00003 0.00427
Yb2 -0.00004 0.00017 -0.00435
Yb3 -0.00012 0.00022 0.00530
Yb4 -0.00012 -0.00006 -0.00677
Yb5 -0.01003 0.01820 0.00504
Yb6 0.00012 0.00036 -0.00480
Yb7 0.00018 -0.00011 -0.00129
Yb8 -0.00009 -0.00004 0.00146
Au1 0.00036 -0.00004 0.00002
Au2 -0.00009 0.00008 -0.00024
Au3 -0.00019 0.00000 -0.00003
Au4 0.00010 0.00009 -0.00030
Au5 -0.00034 0.00030 -0.00101
Au6 0.00007 0.00033 -0.00075
Au7 -0.00005 -0.00022 0.00065
Au8 -0.00035 -0.00010 0.00032
Au9 -0.00058 -0.00007 0.00064
Au10 -0.00018 -0.00029 0.00120
Au11 -0.00064 0.00034 -0.00220
Au12 -0.00018 0.00007 -0.00234
Au13 -0.00073 0.00155 0.00001
Au14 0.00005 -0.00065 -0.00010
Au15 0.05571 -0.09236 0.00036
Au16 -0.04204 0.06818 0.00113
Au17 0.00029 -0.00049 0.00053
Au18 0.00033 -0.00005 0.00062
Au19 0.00026 0.00014 -0.00005
Au20 0.00002 0.00040 0.00016
Au21 -0.00008 0.00008 -0.00084
Au22 0.00006 -0.00010 -0.00137
Au23 -0.00014 -0.00003 0.00167
Au24 0.00001 -0.00014 0.00152

Au15 moved by 0.00750 -0.01299 -0.00009
Rb1 0.00028 -0.00138 0.00082
Rb2 0.00019 0.00061 -0.00086
Rb3 0.00085 -0.00042 0.00126
Rb4 0.00071 0.00111 0.00113
Rb5 -0.00018 -0.00056 0.00102
Rb6 0.00205 -0.00383 -0.00157
Rb7 0.00031 -0.00008 -0.00028
Rb8 -0.00060 -0.00001 -0.00013
Yb1 -0.00011 -0.00003 0.00427
Yb2 -0.00004 0.00017 -0.00434
Yb3 -0.00012 0.00022 0.00529
Yb4 -0.00012 -0.00006 -0.00677
Yb5 0.01087 -0.01797 0.00475
Yb6 0.00018 0.00024 -0.00480
Yb7 0.00018 -0.00011 -0.00129
Yb8 -0.00009 -0.00004 0.00145
Au1 0.00036 -0.00004 0.00002
Au2 -0.00009 0.00008 -0.00025
Au3 -0.00019 0.00000 -0.00004
Au4 0.00010 0.00009 -0.00031
Au5 -0.00034 0.00030 -0.00102
Au6 0.00007 0.00034 -0.00076
Au7 -0.00005 -0.00022 0.00065
Au8 -0.00034 -0.00011 0.00032
Au9 -0.00058 -0.00007 0.00063
Au10 -0.00018 -0.00028 0.00119
Au11 -0.00063 0.00033 -0.00219
Au12 -0.00019 0.00008 -0.00233
Au13 0.00135 -0.00205 -0.00002
Au14 -0.00062 0.00052 -0.00010
Au15 -0.05186 0.09406 0.00179
Au16 0.03835 -0.07113 0.00013
Au17 -0.00010 0.00018 0.00054
Au18 0.00046 -0.00029 0.00063
Au19 0.00025 0.00015 -0.00004
Au20 0.00002 0.00039 0.00017
Au21 -0.00007 0.00006 -0.00084
Au22 0.00005 -0.00008 -0.00137
Au23 -0.00014 -0.00003 0.00169
Au24 0.00001 -0.00014 0.00153

Au15 moved by -0.00003 -0.00011 0.01500
Rb1 0.00028 -0.00138 0.00081
Rb2 0.00019 0.00061 -0.00086
Rb3 0.00085 -0.00043 0.00162
Rb4 0.00071 0.00111 0.00115
Rb5 -0.00018 -0.00056 0.00103
Rb6 -0.00057 0.00051 0.00735
Rb7 0.00031 -0.00008 -0.00025
Rb8 -0.00060 -0.00002 -0.00029
Yb1 -0.00011 -0.00003 0.00427
Yb2 -0.00004 0.00017 -0.00435
Yb3 -0.00012 0.00022 0.00529
Yb4 -0.00012 -0.00006 -0.00679
Yb5 0.00006 -0.00015 0.01862
Yb6 0.00015 0.00030 -0.00471
Yb7 0.00018 -0.00011 -0.00130
Yb8 -0.00009 -0.00004 0.00144
Au1 0.00036 -0.00004 0.00003
Au2 -0.00009 0.00008 -0.00023
Au3 -0.00019 0.00000 -0.00005
Au4 0.00010 0.00009 -0.00032
Au5 -0.00034 0.00030 -0.00102
Au6 0.00007 0.00033 -0.00075
Au7 -0.00005 -0.00022 0.00063
Au8 -0.00034 -0.00011 0.00030
Au9 -0.00058 -0.00007 0.00063
Au10 -0.00018 -0.00028 0.00120
Au11 -0.00063 0.00034 -0.00229
Au12 -0.00019 0.00008 -0.00243
Au13 0.00031 -0.00031 0.00837
Au14 -0.00030 -0.00008 0.00166
Au15 0.00026 -0.00014 -0.02142
Au16 0.00028 -0.00005 -0.00951
Au17 0.00009 -0.00015 -0.00087
Au18 0.00040 -0.00018 0.00186
Au19 0.00026 0.00014 -0.00003
Au20 0.00002 0.00040 0.00018
Au21 -0.00008 0.00007 -0.00079
Au22 0.00005 -0.00009 -0.00133
Au23 -0.00014 -0.00003 0.00168
Au24 0.00001 -0.00014 0.00152

Au15 moved by 0.00003 0.00011 -0.01500
Rb1 0.00028 -0.00138 0.00081
Rb2 0.00019 0.00061 -0.00087
Rb3 0.00085 -0.00042 0.00091
Rb4 0.00071 0.00111 0.00114
Rb5 -0.00018 -0.00056 0.00103
Rb6 -0.00051 0.00061 -0.01036
Rb7 0.00031 -0.00008 -0.00028
Rb8 -0.00060 -0.00002 0.00005
Yb1 -0.00011 -0.00003 0.00427
Yb2 -0.00004 0.00017 -0.00435
Yb3 -0.00012 0.00022 0.00529
Yb4 -0.00012 -0.00006 -0.00675
Yb5 0.00016 0.00001 -0.00814
Yb6 0.00015 0.00030 -0.00490
Yb7 0.00018 -0.00011 -0.00127
Yb8 -0.00009 -0.00004 0.00147
Au1 0.00036 -0.00004 0.00005
Au2 -0.00009 0.00008 -0.00021
Au3 -0.00019 0.00000 -0.00003
Au4 0.00010 0.00009 -0.00030
Au5 -0.00034 0.00030 -0.00101
Au6 0.00007 0.00033 -0.00075
Au7 -0.00005 -0.00022 0.00066
Au8 -0.00034 -0.00011 0.00033
Au9 -0.00058 -0.00007 0.00062
Au10 -0.00018 -0.00028 0.00118
Au11 -0.00063 0.00033 -0.00209
Au12 -0.00019 0.00007 -0.00224
Au13 0.00033 -0.00018 -0.00838
Au14 -0.00030 -0.00005 -0.00240
Au15 -0.00005 -0.00026 0.02340
Au16 0.00041 -0.00037 0.01081
Au17 0.00009 -0.00017 0.00199
Au18 0.00040 -0.00016 -0.00058
Au19 0.00026 0.00014 -0.00007
Au20 0.00002 0.00040 0.00014
Au21 -0.00008 0.00007 -0.00091
Au22 0.00005 -0.00009 -0.00142
Au23 -0.00014 -0.00003 0.00170
Au24 0.00001 -0.00014 0.00155

Au16 moved by 0.01500 0.00000 0.00002
Rb1 0.00028 -0.00138 0.00081
Rb2 0.00019 0.00061 -0.00087
Rb3 0.00085 -0.00042 0.00126
Rb4 0.00071 0.00111 0.00114
Rb5 -0.00018 -0.00056 0.00102
Rb6 0.00459 0.00061 -0.00152
Rb7 0.00031 -0.00008 -0.00026
Rb8 -0.00060 -0.00002 -0.00012
Yb1 -0.00011 -0.00003 0.00427
Yb2 -0.00004 0.00017 -0.00435
Yb3 -0.00012 0.00022 0.00529
Yb4 -0.00012 -0.00006 -0.00677
Yb5 0.02090 0.00029 0.00492
Yb6 0.00022 0.00030 -0.00480
Yb7 0.00018 -0.00011 -0.00129
Yb8 -0.00009 -0.00004 0.00146
Au1 0.00036 -0.00004 0.00004
Au2 -0.00009 0.00008 -0.00022
Au3 -0.00019 0.00000 -0.00004
Au4 0.00010 0.00009 -0.00031
Au5 -0.00034 0.00030 -0.00101
Au6 0.00007 0.00033 -0.00075
Au7 -0.00005 -0.00022 0.00065
Au8 -0.00035 -0.00011 0.00032
Au9 -0.00058 -0.00007 0.00063
Au10 -0.00017 -0.00028 0.00119
Au11 -0.00064 0.00034 -0.00219
Au12 -0.00018 0.00008 -0.00233
Au13 -0.00035 -0.00023 0.00001
Au14 0.00178 -0.00008 -0.00011
Au15 0.08054 -0.00272 0.00092
Au16 -0.10723 0.00190 0.00077
Au17 0.00023 -0.00016 0.00054
Au18 0.00001 -0.00017 0.00062
Au19 0.00026 0.00014 -0.00005
Au20 0.00002 0.00040 0.00016
Au21 -0.00009 0.00007 -0.00085
Au22 0.00006 -0.00009 -0.00138
Au23 -0.00015 -0.00003 0.00168
Au24 0.00001 -0.00014 0.00153

Au16 moved by -0.01500 0.00000 -0.00002
Rb1 0.00028 -0.00138 0.00082
Rb2 0.00019 0.00061 -0.00086
Rb3 0.00085 -0.00042 0.00125
Rb4 0.00071 0.00111 0.00114
Rb5 -0.00018 -0.00056 0.00102
Rb6 -0.00567 0.00063 -0.00151
Rb7 0.00031 -0.00008 -0.00025
Rb8 -0.00059 -0.00002 -0.00013
Yb1 -0.00011 -0.00003 0.00427
Yb2 -0.00004 0.00017 -0.00435
Yb3 -0.00012 0.00022 0.00529
Yb4 -0.00012 -0.00006 -0.00677
Yb5 -0.02069 0.00030 0.00487
Yb6 0.00008 0.00030 -0.00480
Yb7 0.00018 -0.00011 -0.00129
Yb8 -0.00009 -0.00004 0.00145
Au1 0.00036 -0.00004 0.00002
Au2 -0.00009 0.00008 -0.00025
Au3 -0.00019 0.00000 -0.00005
Au4 0.00010 0.00009 -0.00032
Au5 -0.00033 0.00030 -0.00102
Au6 0.00007 0.00033 -0.00076
Au7 -0.00005 -0.00022 0.00066
Au8 -0.00034 -0.00011 0.00033
Au9 -0.00058 -0.00007 0.00063
Au10 -0.00018 -0.00028 0.00119
Au11 -0.00063 0.00034 -0.00218
Au12 -0.00019 0.00008 -0.00232
Au13 0.00099 -0.00023 0.00002
Au14 -0.00238 -0.00008 -0.00010
Au15 -0.08032 -0.00272 0.00072
Au16 0.10792 0.00187 0.00102
Au17 -0.00004 -0.00016 0.00055
Au18 0.00079 -0.00017 0.00063
Au19 0.00025 0.00014 -0.00005
Au20 0.00003 0.00040 0.00016
Au21 -0.00007 0.00007 -0.00084
Au22 0.00004 -0.00009 -0.00137
Au23 -0.00014 -0.00003 0.00168
Au24 0.00001 -0.00014 0.00152

Au16 moved by -0.00750 0.01299 0.00009
Rb1 0.00028 -0.00138 0.00081
Rb2 0.00019 0.00061 -0.00086
Rb3 0.00085 -0.00042 0.00125
Rb4 0.00071 0.00111 0.00115
Rb5 -0.00018 -0.00056 0.00103
Rb6 -0.00317 0.00496 -0.00146
Rb7 0.00031 -0.00008 -0.00027
Rb8 -0.00059 -0.00002 -0.00013
Yb1 -0.00011 -0.00003 0.00427
Yb2 -0.00004 0.00017 -0.00434
Yb3 -0.00012 0.00022 0.00529
Yb4 -0.00012 -0.00006 -0.00677
Yb5 -0.01060 0.01777 0.00502
Yb6 0.00012 0.00036 -0.00480
Yb7 0.00018 -0.00011 -0.00129
Yb8 -0.00009 -0.00004 0.00146
Au1 0.00036 -0.00004 0.00002
Au2 -0.00009 0.00008 -0.00024
Au3 -0.00019 0.00000 -0.00004
Au4 0.00010 0.00009 -0.00031
Au5 -0.00034 0.00030 -0.00101
Au6 0.00007 0.00034 -0.00075
Au7 -0.00005 -0.00022 0.00065
Au8 -0.00034 -0.00011 0.00032
Au9 -0.00058 -0.00007 0.00062
Au10 -0.00018 -0.00028 0.00118
Au11 -0.00063 0.00033 -0.00218
Au12 -0.00019 0.00008 -0.00232
Au13 0.00064 -0.00083 0.00001
Au14 -0.00133 0.00174 -0.00009
Au15 -0.03790 0.07072 0.00136
Au16 0.05230 -0.09443 0.00016
Au17 0.00003 -0.00004 0.00055
Au18 0.00059 -0.00051 0.00063
Au19 0.00025 0.00015 -0.00005
Au20 0.00002 0.00039 0.00016
Au21 -0.00007 0.00006 -0.00084
Au22 0.00005 -0.00008 -0.00137
Au23 -0.00014 -0.00003 0.00168
Au24 0.00001 -0.00014 0.00153

Au16 moved by 0.00750 -0.01299 -0.00009
Rb1 0.00028 -0.00138 0.00083
Rb2 0.00019 0.00061 -0.00086
Rb3 0.00085 -0.00042 0.00124
Rb4 0.00071 0.00111 0.00112
Rb5 -0.00018 -0.00056 0.00102
Rb6 0.00198 -0.00391 -0.00158
Rb7 0.00031 -0.00008 -0.00025
Rb8 -0.00060 -0.00001 -0.00010
Yb1 -0.00011 -0.00003 0.00427
Yb2 -0.00004 0.00017 -0.00435
Yb3 -0.00012 0.00022 0.00529
Yb4 -0.00012 -0.00006 -0.00677
Yb5 0.01019 -0.01827 0.00475
Yb6 0.00019 0.00024 -0.00480
Yb7 0.00018 -0.00011 -0.00129
Yb8 -0.00009 -0.00004 0.00145
Au1 0.00036 -0.00004 0.00002
Au2 -0.00009 0.00008 -0.00025
Au3 -0.00019 0.00000 -0.00004
Au4 0.00010 0.00009 -0.00032
Au5 -0.00034 0.00030 -0.00102
Au6 0.00007 0.00033 -0.00076
Au7 -0.00005 -0.00022 0.00066
Au8 -0.00035 -0.00010 0.00033
Au9 -0.00058 -0.00007 0.00064
Au10 -0.00018 -0.00029 0.00120
Au11 -0.00064 0.00034 -0.00218
Au12 -0.00018 0.00007 -0.00232
Au13 -0.00002 0.00033 0.00003
Au14 0.00075 -0.00187 -0.00011
Au15 0.04249 -0.06859 0.00036
Au16 -0.05525 0.09190 0.00158
Au17 0.00016 -0.00027 0.00053
Au18 0.00020 0.00017 0.00061
Au19 0.00026 0.00014 -0.00006
Au20 0.00002 0.00040 0.00015
Au21 -0.00008 0.00008 -0.00085
Au22 0.00006 -0.00010 -0.00138
Au23 -0.00014 -0.00002 0.00166
Au24 0.00001 -0.00014 0.00151

Au16 moved by -0.00003 -0.00011 0.01500
Rb1 0.00028 -0.00138 0.00080
Rb2 0.00019 0.00061 -0.00087
Rb3 0.00085 -0.00043 0.00161
Rb4 0.00071 0.00111 0.00116
Rb5 -0.00018 -0.00056 0.00104
Rb6 -0.00057 0.00051 0.00739
Rb7 0.00031 -0.00008 -0.00026
Rb8 -0.00060 -0.00002 -0.00030
Yb1 -0.00011 -0.00003 0.00427
Yb2 -0.00004 0.00017 -0.00435
Yb3 -0.00012 0.00022 0.00529
Yb4 -0.00012 -0.00006 -0.00680
Yb5 0.00008 -0.00015 0.01861
Yb6 0.00015 0.00030 -0.00470
Yb7 0.00018 -0.00011 -0.00130
Yb8 -0.00009 -0.00004 0.00144
Au1 0.00036 -0.00004 0.00004
Au2 -0.00009 0.00008 -0.00023
Au3 -0.00019 0.00000 -0.00004
Au4 0.00010 0.00009 -0.00031
Au5 -0.00034 0.00030 -0.00100
Au6 0.00007 0.00033 -0.00075
Au7 -0.00005 -0.00022 0.00063
Au8 -0.00034 -0.00011 0.00030
Au9 -0.00058 -0.00007 0.00063
Au10 -0.00018 -0.00028 0.00119
Au11 -0.00063 0.00034 -0.00230
Au12 -0.00018 0.00008 -0.00245
Au13 0.00032 -0.00026 0.00166
Au14 -0.00031 -0.00013 0.00823
Au15 0.00005 -0.00004 -0.00931
Au16 0.00049 -0.00016 -0.02154
Au17 0.00009 -0.00017 0.00178
Au18 0.00040 -0.00016 -0.00077
Au19 0.00026 0.00014 -0.00002
Au20 0.00002 0.00040 0.00018
Au21 -0.00008 0.00007 -0.00079
Au22 0.00005 -0.00009 -0.00131
Au23 -0.00014 -0.00003 0.00168
Au24 0.00001 -0.00014 0.00153

Au16 moved by 0.00003 0.00011 -0.01500
Rb1 0.00028 -0.00138 0.00081
Rb2 0.00019 0.00061 -0.00087
Rb3 0.00085 -0.00042 0.00090
Rb4 0.00071 0.00111 0.00114
Rb5 -0.00018 -0.00056 0.00102
Rb6 -0.00050 0.00061 -0.01043
Rb7 0.00031 -0.00008 -0.00025
Rb8 -0.00060 -0.00002 0.00006
Yb1 -0.00011 -0.00003 0.00427
Yb2 -0.00004 0.00017 -0.00435
Yb3 -0.00012 0.00022 0.00529
Yb4 -0.00012 -0.00006 -0.00675
Yb5 0.00014 0.00001 -0.00812
Yb6 0.00015 0.00030 -0.00491
Yb7 0.00018 -0.00011 -0.00127
Yb8 -0.00009 -0.00004 0.00147
Au1 0.00036 -0.00004 0.00003
Au2 -0.00009 0.00008 -0.00024
Au3 -0.00019 0.00000 -0.00005
Au4 0.00010 0.00009 -0.00032
Au5 -0.00034 0.00030 -0.00102
Au6 0.00007 0.00033 -0.00076
Au7 -0.00005 -0.00022 0.00068
Au8 -0.00034 -0.00011 0.00035
Au9 -0.00058 -0.00007 0.00063
Au10 -0.00018 -0.00028 0.00119
Au11 -0.00063 0.00033 -0.00207
Au12 -0.00019 0.00007 -0.00221
Au13 0.00032 -0.00022 -0.00219
Au14 -0.00029 0.00000 -0.00849
Au15 0.00017 -0.00036 0.01103
Au16 0.00020 -0.00027 0.02313
Au17 0.00009 -0.00015 -0.00068
Au18 0.00040 -0.00018 0.00206
Au19 0.00026 0.00014 -0.00009
Au20 0.00002 0.00040 0.00013
Au21 -0.00008 0.00007 -0.00090
Au22 0.00005 -0.00009 -0.00144
Au23 -0.00014 -0.00003 0.00167
Au24 0.00001 -0.00014 0.00151

Au17 moved by 0.01500 0.00000 0.00002
Rb1 0.00028 -0.00138 0.00081
Rb2 0.00019 0.00061 -0.00087
Rb3 0.00085 -0.00042 0.00127
Rb4 0.00071 0.00111 0.00113
Rb5 -0.00018 -0.00056 0.00102
Rb6 -0.00053 0.00056 -0.00161
Rb7 0.00031 -0.00008 -0.00027
Rb8 0.00261 -0.00005 -0.00019
Yb1 -0.00011 -0.00003 0.00427
Yb2 -0.00004 0.00017 -0.00435
Yb3 -0.00012 0.00022 0.00529
Yb4 -0.00012 -0.00006 -0.00677
Yb5 0.00030 -0.00007 0.00530
Yb6 0.02294 -0.00010 -0.00433
Yb7 0.00018 -0.00011 -0.00129
Yb8 -0.00009 -0.00004 0.00145
Au1 0.00036 -0.00004 0.00003
Au2 -0.00008 0.00008 -0.00023
Au3 -0.00019 0.00000 -0.00004
Au4 0.00010 0.00009 -0.00032
Au5 -0.00034 0.00030 -0.00101
Au6 0.00007 0.00033 -0.00075
Au7 -0.00006 -0.00022 0.00065
Au8 -0.00034 -0.00011 0.00032
Au9 -0.00058 -0.00007 0.00063
Au10 -0.00018 -0.00028 0.00119
Au11 -0.00063 0.00034 -0.00219
Au12 -0.00019 0.00008 -0.00233
Au13 0.00239 -0.00024 0.00003
Au14 -0.00125 -0.00008 -0.00010
Au15 -0.00028 -0.00020 0.00078
Au16 0.00048 -0.00021 0.00059
Au17 -0.10651 -0.00224 0.00006
Au18 0.07988 0.00235 0.00071
Au19 0.00025 0.00014 -0.00004
Au20 0.00003 0.00040 0.00017
Au21 -0.00008 0.00007 -0.00085
Au22 0.00012 -0.00009 -0.00138
Au23 -0.00013 -0.00003 0.00169
Au24 0.00000 -0.00014 0.00153

Au17 moved by -0.01500 0.00000 -0.00002
Rb1 0.00028 -0.00138 0.00081
Rb2 0.00019 0.00061 -0.00087
Rb3 0.00085 -0.00042 0.00126
Rb4 0.00071 0.00111 0.00113
Rb5 -0.00018 -0.00056 0.00102
Rb6 -0.00054 0.00056 -0.00163
Rb7 0.00031 -0.00008 -0.00026
Rb8 -0.00380 -0.00006 -0.00022
Yb1 -0.00011 -0.00003 0.00427
Yb2 -0.00004 0.00017 -0.00434
Yb3 -0.00012 0.00022 0.00529
Yb4 -0.00012 -0.00006 -0.00677
Yb5 -0.00008 -0.00007 0.00531
Yb6 -0.02264 -0.00008 -0.00440
Yb7 0.00018 -0.00011 -0.00129
Yb8 -0.00009 -0.00004 0.00145
Au1 0.00036 -0.00004 0.00001
Au2 -0.00009 0.00008 -0.00025
Au3 -0.00019 0.00000 -0.00004
Au4 0.00010 0.00009 -0.00032
Au5 -0.00034 0.00030 -0.00102
Au6 0.00007 0.00033 -0.00076
Au7 -0.00004 -0.00022 0.00066
Au8 -0.00035 -0.00011 0.00033
Au9 -0.00058 -0.00007 0.00064
Au10 -0.00018 -0.00029 0.00120
Au11 -0.00064 0.00034 -0.00219
Au12 -0.00018 0.00008 -0.00233
Au13 -0.00175 -0.00024 0.00002
Au14 0.00066 -0.00008 -0.00010
Au15 0.00050 -0.00020 0.00080
Au16 0.00021 -0.00021 0.00060
Au17 0.10670 -0.00224 0.00034
Au18 -0.07909 0.00234 0.00050
Au19 0.00027 0.00014 -0.00005
Au20 0.00001 0.00040 0.00016
Au21 -0.00007 0.00007 -0.00084
Au22 -0.00002 -0.00009 -0.00137
Au23 -0.00015 -0.00003 0.00167
Au24 0.00002 -0.00014 0.00152

Au17 moved by -0.00750 0.01299 0.00009
Rb1 0.00028 -0.00138 0.00079
Rb2 0.00019 0.00061 -0.00088
Rb3 0.00085 -0.00042 0.00127
Rb4 0.00071 0.00111 0.00113
Rb5 -0.00018 -0.00056 0.00101
Rb6 -0.00054 0.00056 -0.00161
Rb7 0.00031 -0.00008 -0.00026
Rb8 -0.00216 0.00278 -0.00017
Yb1 -0.00011 -0.00003 0.00427
Yb2 -0.00004 0.00017 -0.00435
Yb3 -0.00012 0.00022 0.00529
Yb4 -0.00012 -0.00006 -0.00677
Yb5 0.00001 0.00009 0.00531
Yb6 -0.01091 0.02024 -0.00422
Yb7 0.00018 -0.00011 -0.00129
Yb8 -0.00009 -0.00004 0.00145
Au1 0.00036 -0.00004 0.00005
Au2 -0.00009 0.00008 -0.00022
Au3 -0.00019 0.00000 -0.00005
Au4 0.00010 0.00009 -0.00032
Au5 -0.00034 0.00030 -0.00100
Au6 0.00007 0.00033 -0.00074
Au7 -0.00005 -0.00023 0.00065
Au8 -0.00035 -0.00010 0.00032
Au9 -0.00058 -0.00007 0.00063
Au10 -0.00018 -0.00029 0.00119
Au11 -0.00064 0.00034 -0.00219
Au12 -0.00018 0.00007 -0.00233
Au13 -0.00072 0.00155 0.00003
Au14 0.00019 -0.00089 -0.00011
Au15 0.00030 -0.00053 0.00078
Au16 0.00028 -0.00010 0.00059
Au17 0.05517 -0.09145 -0.00044
Au18 -0.04150 0.06741 0.00107
Au19 0.00026 0.00013 -0.00005
Au20 0.00002 0.00040 0.00016
Au21 -0.00008 0.00007 -0.00087
Au22 0.00002 -0.00003 -0.00140
Au23 -0.00015 -0.00002 0.00169
Au24 0.00002 -0.00015 0.00153

Au17 moved by 0.00750 -0.01299 -0.00009
Rb1 0.00028 -0.00138 0.00083
Rb2 0.00019 0.00061 -0.00085
Rb3 0.00085 -0.00042 0.00125
Rb4 0.00071 0.00111 0.00114
Rb5 -0.00018 -0.00056 0.00103
Rb6 -0.00053 0.00055 -0.00163
Rb7 0.00031 -0.00008 -0.00026
Rb8 0.00104 -0.00278 -0.00023
Yb1 -0.00011 -0.00003 0.00427
Yb2 -0.00004 0.00017 -0.00435
Yb3 -0.00012 0.00022 0.00529
Yb4 -0.00012 -0.00006 -0.00677
Yb5 0.00020 -0.00023 0.00530
Yb6 0.01188 -0.01926 -0.00451
Yb7 0.00018 -0.00011 -0.00128
Yb8 -0.00009 -0.00004 0.00145
Au1 0.00036 -0.00004 0.00002
Au2 -0.00009 0.00008 -0.00025
Au3 -0.00019 0.00000 -0.00004
Au4 0.00010 0.00009 -0.00031
Au5 -0.00034 0.00030 -0.00102
Au6 0.00007 0.00033 -0.00076
Au7 -0.00005 -0.00022 0.00065
Au8 -0.00034 -0.00011 0.00032
Au9 -0.00058 -0.00007 0.00063
Au10 -0.00018 -0.00028 0.00119
Au11 -0.00063 0.00033 -0.00218
Au12 -0.00019 0.00008 -0.00232
Au13 0.00135 -0.00204 0.00004
Au14 -0.00077 0.00076 -0.00006
Au15 -0.00008 0.00014 0.00080
Au16 0.00041 -0.00033 0.00060
Au17 -0.05138 0.09322 0.00090
Au18 0.03794 -0.07026 0.00007
Au19 0.00025 0.00015 -0.00004
Au20 0.00002 0.00039 0.00017
Au21 -0.00008 0.00008 -0.00083
Au22 0.00008 -0.00015 -0.00136
Au23 -0.00014 -0.00004 0.00167
Au24 0.00001 -0.00013 0.00151

Au17 moved by -0.00003 -0.00011 0.01500
Rb1 0.00028 -0.00138 0.00080
Rb2 0.00019 0.00061 -0.00089
Rb3 0.00085 -0.00042 0.00128
Rb4 0.00071 0.00111 0.00113
Rb5 -0.00018 -0.00056 0.00102
Rb6 -0.00054 0.00056 -0.00174
Rb7 0.00031 -0.00008 -0.00027
Rb8 -0.00060 -0.00007 0.00591
Yb1 -0.00011 -0.00003 0.00427
Yb2 -0.00004 0.00017 -0.00435
Yb3 -0.00012 0.00022 0.00529
Yb4 -0.00012 -0.00006 -0.00675
Yb5 0.00011 -0.00007 0.00550
Yb6 0.00012 0.00021 0.00980
Yb7 0.00018 -0.00011 -0.00147
Yb8 -0.00009 -0.00004 0.00143
Au1 0.00036 -0.00004 0.00004
Au2 -0.00009 0.00008 -0.00022
Au3 -0.00019 0.00000 -0.00005
Au4 0.00010 0.00009 -0.00032
Au5 -0.00034 0.00030 -0.00100
Au6 0.00007 0.00033 -0.00074
Au7 -0.00005 -0.00022 0.00064
Au8 -0.00034 -0.00011 0.00031
Au9 -0.00058 -0.00007 0.00062
Au10 -0.00018 -0.00028 0.00118
Au11 -0.00063 0.00034 -0.00219
Au12 -0.00019 0.00008 -0.00233
Au13 0.00031 -0.00031 0.00857
Au14 -0.00030 -0.00008 0.00157
Au15 0.00011 -0.00019 -0.00066
Au16 0.00034 -0.00022 0.00181
Au17 0.00021 -0.00009 -0.02178
Au18 0.00033 -0.00002 -0.00801
Au19 0.00026 0.00014 0.00012
Au20 0.00002 0.00040 0.00020
Au21 -0.00008 0.00007 -0.00097
Au22 0.00005 -0.00009 -0.00111
Au23 -0.00014 -0.00003 0.00175
Au24 0.00001 -0.00014 0.00157

Au17 moved by 0.00003 0.00011 -0.01500
Rb1 0.00028 -0.00138 0.00079
Rb2 0.00019 0.00061 -0.00087
Rb3 0.00085 -0.00042 0.00126
Rb4 0.00071 0.00111 0.00114
Rb5 -0.00018 -0.00056 0.00102
Rb6 -0.00054 0.00056 -0.00150
Rb7 0.00031 -0.00008 -0.00025
Rb8 -0.00059 0.00003 -0.00633
Yb1 -0.00011 -0.00003 0.00427
Yb2 -0.00004 0.00017 -0.00434
Yb3 -0.00012 0.00022 0.00530
Yb4 -0.00012 -0.00006 -0.00679
Yb5 0.00011 -0.00007 0.00513
Yb6 0.00018 0.00039 -0.01932
Yb7 0.00018 -0.00011 -0.00110
Yb8 -0.00009 -0.00004 0.00148
Au1 0.00036 -0.00004 0.00003
Au2 -0.00009 0.00008 -0.00024
Au3 -0.00019 0.00000 -0.00003
Au4 0.00010 0.00009 -0.00031
Au5 -0.00034 0.00030 -0.00100
Au6 0.00007 0.00033 -0.00074
Au7 -0.00005 -0.00022 0.00065
Au8 -0.00034 -0.00011 0.00032
Au9 -0.00058 -0.00007 0.00063
Au10 -0.00018 -0.00028 0.00119
Au11 -0.00063 0.00034 -0.00219
Au12 -0.00019 0.00008 -0.00233
Au13 0.00033 -0.00018 -0.00850
Au14 -0.00030 -0.00006 -0.00123
Au15 0.00011 -0.00021 0.00219
Au16 0.00035 -0.00020 -0.00064
Au17 -0.00002 -0.00023 0.02256
Au18 0.00047 -0.00032 0.00915
Au19 0.00026 0.00014 -0.00023
Au20 0.00002 0.00040 0.00011
Au21 -0.00008 0.00007 -0.00072
Au22 0.00005 -0.00009 -0.00168
Au23 -0.00014 -0.00003 0.00161
Au24 0.00001 -0.00014 0.00148

Au18 moved by 0.01500 0.00000 0.00002
Rb1 0.00028 -0.00138 0.00081
Rb2 0.00019 0.00061 -0.00087
Rb3 0.00085 -0.00042 0.00125
Rb4 0.00071 0.00111 0.00114
Rb5 -0.00018 -0.00056 0.00103
Rb6 -0.00053 0.00056 -0.00164
Rb7 0.00031 -0.00008 -0.00025
Rb8 0.00262 0.00001 -0.00019
Yb1 -0.00011 -0.00003 0.00427
Yb2 -0.00004 0.00017 -0.00435
Yb3 -0.00012 0.00022 0.00529
Yb4 -0.00012 -0.00006 -0.00677
Yb5 0.00030 -0.00007 0.00531
Yb6 0.02295 0.00067 -0.00434
Yb7 0.00018 -0.00011 -0.00129
Yb8 -0.00009 -0.00004 0.00145
Au1 0.00036 -0.00004 0.00002
Au2 -0.00009 0.00008 -0.00024
Au3 -0.00019 0.00000 -0.00006
Au4 0.00010 0.00009 -0.00033
Au5 -0.00034 0.00030 -0.00101
Au6 0.00007 0.00033 -0.00075
Au7 -0.00004 -0.00022 0.00066
Au8 -0.00035 -0.00011 0.00033
Au9 -0.00058 -0.00007 0.00063
Au10 -0.00018 -0.00028 0.00119
Au11 -0.00064 0.00034 -0.00218
Au12 -0.00018 0.00008 -0.00232
Au13 -0.00064 -0.00023 0.00001
Au14 0.00178 -0.00007 -0.00008
Au15 0.00024 -0.00020 0.00080
Au16 -0.00004 -0.00021 0.00061
Au17 0.07958 -0.00267 0.00058
Au18 -0.10622 0.00193 0.00019
Au19 0.00026 0.00014 -0.00005
Au20 0.00001 0.00040 0.00016
Au21 -0.00001 0.00007 -0.00085
Au22 0.00005 -0.00009 -0.00138
Au23 -0.00015 -0.00003 0.00168
Au24 0.00002 -0.00014 0.00152

Au18 moved by -0.01500 0.00000 -0.00002
Rb1 0.00028 -0.00138 0.00080
Rb2 0.00019 0.00061 -0.00087
Rb3 0.00085 -0.00042 0.00125
Rb4 0.00071 0.00111 0.00114
Rb5 -0.00018 -0.00056 0.00102
Rb6 -0.00054 0.00056 -0.00164
Rb7 0.00031 -0.00008 -0.00026
Rb8 -0.00381 0.00003 -0.00020
Yb1 -0.00011 -0.00003 0.00427
Yb2 -0.00004 0.00017 -0.00435
Yb3 -0.00012 0.00022 0.00529
Yb4 -0.00012 -0.00006 -0.00677
Yb5 -0.00008 -0.00007 0.00531
Yb6 -0.02265 0.00069 -0.00438
Yb7 0.00017 -0.00011 -0.00129
Yb8 -0.00010 -0.00004 0.00145
Au1 0.00036 -0.00004 0.00003
Au2 -0.00008 0.00008 -0.00024
Au3 -0.00019 0.00000 -0.00004
Au4 0.00010 0.00009 -0.00032
Au5 -0.00034 0.00030 -0.00101
Au6 0.00007 0.00033 -0.00075
Au7 -0.00006 -0.00022 0.00065
Au8 -0.00034 -0.00011 0.00032
Au9 -0.00058 -0.00007 0.00063
Au10 -0.00018 -0.00028 0.00119
Au11 -0.00063 0.00034 -0.00218
Au12 -0.00019 0.00008 -0.00232
Au13 0.00128 -0.00023 0.00002
Au14 -0.00237 -0.00007 -0.00008
Au15 -0.00003 -0.00020 0.00080
Au16 0.00073 -0.00021 0.00061
Au17 -0.07939 -0.00267 0.00038
Au18 0.10701 0.00190 0.00044
Au19 0.00025 0.00014 -0.00006
Au20 0.00003 0.00040 0.00015
Au21 -0.00014 0.00007 -0.00086
Au22 0.00006 -0.00009 -0.00139
Au23 -0.00013 -0.00003 0.00168
Au24 0.00000 -0.00014 0.00153

Au18 moved by -0.00750 0.01299 0.00009
Rb1 0.00028 -0.00138 0.00081
Rb2 0.00019 0.00061 -0.00086
Rb3 0.00085 -0.00042 0.00125
Rb4 0.00071 0.00111 0.00114
Rb5 -0.00018 -0.00056 0.00103
Rb6 -0.00054 0.00056 -0.00163
Rb7 0.00031 -0.00008 -0.00026
Rb8 -0.00224 0.00274 -0.00019
Yb1 -0.00011 -0.00003 0.00427
Yb2 -0.00004 0.00017 -0.00435
Yb3 -0.00012 0.00022 0.00529
Yb4 -0.00012 -0.00006 -0.00677
Yb5 0.00002 0.00009 0.00531
Yb6 -0.01159 0.01985 -0.00421
Yb7 0.00018 -0.00011 -0.00129
Yb8 -0.00009 -0.00004 0.00145
Au1 0.00036 -0.00004 0.00003
Au2 -0.00009 0.00008 -0.00024
Au3 -0.00019 0.00000 -0.00005
Au4 0.00010 0.00009 -0.00033
Au5 -0.00034 0.00030 -0.00101
Au6 0.00007 0.00034 -0.00075
Au7 -0.00005 -0.00022 0.00065
Au8 -0.00034 -0.00011 0.00032
Au9 -0.00058 -0.00007 0.00063
Au10 -0.00018 -0.00028 0.00119
Au11 -0.00063 0.00033 -0.00218
Au12 -0.00019 0.00008 -0.00232
Au13 0.00079 -0.00108 0.00001
Au14 -0.00133 0.00173 -0.00006
Au15 0.00004 -0.00008 0.00079
Au16 0.00054 -0.00055 0.00060
Au17 -0.03745 0.06993 0.00103
Au18 0.05188 -0.09354 -0.00037
Au19 0.00025 0.00015 -0.00005
Au20 0.00003 0.00039 0.00016
Au21 -0.00011 0.00013 -0.00085
Au22 0.00005 -0.00010 -0.00138
Au23 -0.00014 -0.00004 0.00169
Au24 0.00001 -0.00013 0.00153

Au18 moved by 0.00750 -0.01299 -0.00009
Rb1 0.00028 -0.00138 0.00082
Rb2 0.00019 0.00061 -0.00086
Rb3 0.00085 -0.00042 0.00125
Rb4 0.00071 0.00111 0.00114
Rb5 -0.00018 -0.00056 0.00103
Rb6 -0.00054 0.00055 -0.00164
Rb7 0.00031 -0.00008 -0.00027
Rb8 0.00098 -0.00282 -0.00021
Yb1 -0.00011 -0.00003 0.00427
Yb2 -0.00004 0.00017 -0.00435
Yb3 -0.00012 0.00022 0.00529
Yb4 -0.00012 -0.00006 -0.00677
Yb5 0.00020 -0.00023 0.00531
Yb6 0.01122 -0.01965 -0.00452
Yb7 0.00018 -0.00011 -0.00129
Yb8 -0.00009 -0.00004 0.00145
Au1 0.00036 -0.00004 0.00003
Au2 -0.00009 0.00008 -0.00023
Au3 -0.00019 0.00000 -0.00003
Au4 0.00010 0.00009 -0.00031
Au5 -0.00034 0.00030 -0.00102
Au6 0.00007 0.00033 -0.00076
Au7 -0.00005 -0.00023 0.00065
Au8 -0.00035 -0.00010 0.00032
Au9 -0.00058 -0.00007 0.00063
Au10 -0.00018 -0.00028 0.00119
Au11 -0.00063 0.00034 -0.00218
Au12 -0.00018 0.00007 -0.00232
Au13 -0.00017 0.00058 0.00001
Au14 0.00074 -0.00186 -0.00010
Au15 0.00018 -0.00031 0.00080
Au16 0.00015 0.00012 0.00061
Au17 0.04199 -0.06774 0.00000
Au18 -0.05470 0.09112 0.00096
Au19 0.00026 0.00014 -0.00005
Au20 0.00002 0.00041 0.00016
Au21 -0.00005 0.00001 -0.00085
Au22 0.00005 -0.00009 -0.00137
Au23 -0.00015 -0.00002 0.00168
Au24 0.00002 -0.00015 0.00153

Au18 moved by -0.00003 -0.00011 0.01500
Rb1 0.00028 -0.00138 0.00081
Rb2 0.00019 0.00061 -0.00087
Rb3 0.00085 -0.00042 0.00128
Rb4 0.00071 0.00111 0.00114
Rb5 -0.00018 -0.00056 0.00103
Rb6 -0.00054 0.00056 -0.00174
Rb7 0.00031 -0.00008 -0.00027
Rb8 -0.00060 -0.00007 0.00588
Yb1 -0.00011 -0.00003 0.00427
Yb2 -0.00004 0.00017 -0.00435
Yb3 -0.00012 0.00022 0.00529
Yb4 -0.00012 -0.00006 -0.00676
Yb5 0.00011 -0.00007 0.00551
Yb6 0.00010 0.00021 0.00979
Yb7 0.00018 -0.00011 -0.00147
Yb8 -0.00009 -0.00004 0.00143
Au1 0.00036 -0.00004 0.00002
Au2 -0.00009 0.00008 -0.00025
Au3 -0.00019 0.00000 -0.00005
Au4 0.00010 0.00009 -0.00032
Au5 -0.00034 0.00030 -0.00102
Au6 0.00007 0.00033 -0.00076
Au7 -0.00005 -0.00022 0.00065
Au8 -0.00034 -0.00011 0.00032
Au9 -0.00058 -0.00007 0.00063
Au10 -0.00018 -0.00028 0.00119
Au11 -0.00063 0.00034 -0.00220
Au12 -0.00019 0.00008 -0.00234
Au13 0.00032 -0.00026 0.00173
Au14 -0.00031 -0.00014 0.00848
Au15 0.00011 -0.00021 0.00201
Au16 0.00035 -0.00020 -0.00085
Au17 0.00003 -0.00001 -0.00808
Au18 0.00053 -0.00010 -0.02171
Au19 0.00026 0.00014 0.00001
Au20 0.00002 0.00040 0.00034
Au21 -0.00008 0.00007 -0.00056
Au22 0.00005 -0.00009 -0.00147
Au23 -0.00014 -0.00003 0.00172
Au24 0.00001 -0.00014 0.00159

Au18 moved by 0.00003 0.00011 -0.01500
Rb1 0.00028 -0.00138 0.00080
Rb2 0.00019 0.00061 -0.00087
Rb3 0.00085 -0.00042 0.00124
Rb4 0.00071 0.00111 0.00114
Rb5 -0.00018 -0.00056 0.00102
Rb6 -0.00054 0.00056 -0.00151
Rb7 0.00031 -0.00008 -0.00023
Rb8 -0.00060 0.00003 -0.00633
Yb1 -0.00011 -0.00003 0.00428
Yb2 -0.00004 0.00017 -0.00434
Yb3 -0.00012 0.00022 0.00530
Yb4 -0.00012 -0.00006 -0.00679
Yb5 0.00011 -0.00007 0.00512
Yb6 0.00020 0.00039 -0.01931
Yb7 0.00018 -0.00011 -0.00110
Yb8 -0.00009 -0.00004 0.00148
Au1 0.00036 -0.00004 0.00002
Au2 -0.00009 0.00008 -0.00024
Au3 -0.00019 0.00000 -0.00005
Au4 0.00010 0.00009 -0.00032
Au5 -0.00034 0.00030 -0.00101
Au6 0.00007 0.00033 -0.00075
Au7 -0.00005 -0.00022 0.00066
Au8 -0.00034 -0.00011 0.00033
Au9 -0.00058 -0.00007 0.00064
Au10 -0.00018 -0.00029 0.00120
Au11 -0.00063 0.00034 -0.00218
Au12 -0.00019 0.00008 -0.00232
Au13 0.00032 -0.00023 -0.00115
Au14 -0.00029 0.00000 -0.00861
Au15 0.00011 -0.00019 -0.00043
Au16 0.00034 -0.00022 0.00201
Au17 0.00016 -0.00031 0.00906
Au18 0.00027 -0.00024 0.02267
Au19 0.00026 0.00014 -0.00011
Au20 0.00002 0.00040 -0.00002
Au21 -0.00008 0.00007 -0.00114
Au22 0.00005 -0.00009 -0.00124
Au23 -0.00014 -0.00003 0.00162
Au24 0.00001 -0.00014 0.00145

Au19 moved by 0.01500 0.00000 0.00002
Rb1 0.00028 -0.00138 0.00082
Rb2 0.00019 0.00061 -0.00086
Rb3 0.00085 -0.00042 0.00126
Rb4 0.00071 0.00111 0.00114
Rb5 -0.00018 -0.00056 0.00103
Rb6 -0.00054 0.00056 -0.00163
Rb7 0.00029 -0.00008 -0.00027
Rb8 -0.00062 -0.00002 -0.00012
Yb1 -0.00011 -0.00003 0.00427
Yb2 -0.00004 0.00017 -0.00435
Yb3 -0.00012 0.00022 0.00529
Yb4 -0.00012 -0.00006 -0.00677
Yb5 0.00011 -0.00007 0.00532
Yb6 0.00015 0.00030 -0.00481
Yb7 0.00990 0.00005 -0.00095
Yb8 0.00966 0.00012 0.00115
Au1 0.00037 -0.00004 0.00003
Au2 -0.00009 0.00008 -0.00024
Au3 -0.00020 0.00000 -0.00004
Au4 0.00010 0.00009 -0.00032
Au5 -0.00034 0.00030 -0.00102
Au6 0.00007 0.00033 -0.00076
Au7 -0.00005 -0.00022 0.00066
Au8 -0.00035 -0.00011 0.00033
Au9 -0.00058 -0.00007 0.00063
Au10 -0.00017 -0.00028 0.00119
Au11 -0.00064 0.00034 -0.00219
Au12 -0.00018 0.00008 -0.00233
Au13 0.00033 -0.00024 0.00002
Au14 -0.00030 -0.00007 -0.00009
Au15 0.00010 -0.00020 0.00080
Au16 0.00035 -0.00021 0.00060
Au17 0.00008 -0.00016 0.00055
Au18 0.00040 -0.00017 0.00064
Au19 -0.10893 0.00245 -0.00017
Au20 0.08771 -0.00221 0.00025
Au21 0.00184 0.00005 -0.00084
Au22 -0.00083 -0.00008 -0.00136
Au23 0.00177 -0.00004 0.00168
Au24 -0.00087 -0.00013 0.00151

Au19 moved by -0.01500 0.00000 -0.00002
Rb1 0.00028 -0.00138 0.00080
Rb2 0.00019 0.00061 -0.00088
Rb3 0.00085 -0.00042 0.00127
Rb4 0.00071 0.00111 0.00113
Rb5 -0.00018 -0.00056 0.00102
Rb6 -0.00054 0.00056 -0.00163
Rb7 0.00033 -0.00008 -0.00026
Rb8 -0.00058 -0.00002 -0.00010
Yb1 -0.00011 -0.00003 0.00427
Yb2 -0.00004 0.00017 -0.00435
Yb3 -0.00012 0.00022 0.00530
Yb4 -0.00012 -0.00006 -0.00677
Yb5 0.00011 -0.00007 0.00532
Yb6 0.00015 0.00030 -0.00481
Yb7 -0.00954 0.00005 -0.00097
Yb8 -0.00985 0.00014 0.00111
Au1 0.00035 -0.00004 0.00004
Au2 -0.00008 0.00008 -0.00023
Au3 -0.00018 0.00000 -0.00003
Au4 0.00009 0.00009 -0.00031
Au5 -0.00033 0.00030 -0.00101
Au6 0.00006 0.00033 -0.00075
Au7 -0.00005 -0.00022 0.00065
Au8 -0.00034 -0.00011 0.00032
Au9 -0.00057 -0.00007 0.00064
Au10 -0.00018 -0.00029 0.00120
Au11 -0.00063 0.00034 -0.00219
Au12 -0.00019 0.00008 -0.00233
Au13 0.00031 -0.00024 0.00001
Au14 -0.00029 -0.00007 -0.00009
Au15 0.00011 -0.00020 0.00080
Au16 0.00034 -0.00021 0.00060
Au17 0.00010 -0.00016 0.00053
Au18 0.00039 -0.00017 0.00062
Au19 0.10945 0.00243 0.00010
Au20 -0.08767 -0.00223 0.00003
Au21 -0.00200 0.00005 -0.00085
Au22 0.00093 -0.00008 -0.00137
Au23 -0.00206 -0.00004 0.00166
Au24 0.00090 -0.00013 0.00150

Au19 moved by -0.00750 0.01299 0.00009
Rb1 0.00028 -0.00138 0.00080
Rb2 0.00019 0.00061 -0.00087
Rb3 0.00085 -0.00042 0.00128
Rb4 0.00071 0.00111 0.00113
Rb5 -0.00018 -0.00056 0.00102
Rb6 -0.00054 0.00056 -0.00162
Rb7 0.00032 -0.00010 -0.00028
Rb8 -0.00059 -0.00004 -0.00010
Yb1 -0.00011 -0.00003 0.00427
Yb2 -0.00004 0.00017 -0.00435
Yb3 -0.00012 0.00022 0.00529
Yb4 -0.00012 -0.00006 -0.00677
Yb5 0.00011 -0.00007 0.00532
Yb6 0.00015 0.00030 -0.00481
Yb7 -0.00483 0.00823 -0.00090
Yb8 -0.00512 0.00834 0.00119
Au1 0.00035 -0.00003 0.00003
Au2 -0.00008 0.00007 -0.00023
Au3 -0.00019 -0.00001 -0.00003
Au4 0.00009 0.00010 -0.00030
Au5 -0.00033 0.00029 -0.00101
Au6 0.00007 0.00034 -0.00075
Au7 -0.00005 -0.00022 0.00065
Au8 -0.00034 -0.00011 0.00031
Au9 -0.00058 -0.00007 0.00063
Au10 -0.00018 -0.00028 0.00119
Au11 -0.00063 0.00033 -0.00220
Au12 -0.00019 0.00008 -0.00234
Au13 0.00032 -0.00024 0.00002
Au14 -0.00030 -0.00007 -0.00009
Au15 0.00011 -0.00020 0.00079
Au16 0.00034 -0.00021 0.00060
Au17 0.00010 -0.00017 0.00054
Au18 0.00039 -0.00016 0.00063
Au19 0.05284 -0.09560 -0.00075
Au20 -0.04153 0.07766 0.00073
Au21 -0.00102 0.00174 -0.00084
Au22 0.00048 -0.00086 -0.00138
Au23 -0.00109 0.00164 0.00170
Au24 0.00044 -0.00091 0.00152

Au19 moved by 0.00750 -0.01299 -0.00009
Rb1 0.00028 -0.00138 0.00081
Rb2 0.00019 0.00061 -0.00087
Rb3 0.00085 -0.00042 0.00126
Rb4 0.00071 0.00111 0.00114
Rb5 -0.00018 -0.00056 0.00102
Rb6 -0.00054 0.00056 -0.00163
Rb7 0.00030 -0.00006 -0.00025
Rb8 -0.00061 0.00000 -0.00013
Yb1 -0.00011 -0.00003 0.00427
Yb2 -0.00004 0.00017 -0.00435
Yb3 -0.00012 0.00022 0.00529
Yb4 -0.00012 -0.00006 -0.00677
Yb5 0.00011 -0.00007 0.00532
Yb6 0.00015 0.00030 -0.00481
Yb7 0.00490 -0.00862 -0.00102
Yb8 0.00465 -0.00858 0.00107
Au1 0.00036 -0.00005 0.00002
Au2 -0.00009 0.00009 -0.00024
Au3 -0.00020 0.00001 -0.00005
Au4 0.00010 0.00009 -0.00032
Au5 -0.00034 0.00030 -0.00102
Au6 0.00007 0.00033 -0.00076
Au7 -0.00005 -0.00022 0.00065
Au8 -0.00035 -0.00011 0.00032
Au9 -0.00058 -0.00007 0.00063
Au10 -0.00017 -0.00029 0.00119
Au11 -0.00063 0.00034 -0.00219
Au12 -0.00018 0.00007 -0.00233
Au13 0.00032 -0.00025 0.00002
Au14 -0.00030 -0.00006 -0.00008
Au15 0.00011 -0.00019 0.00080
Au16 0.00035 -0.00022 0.00060
Au17 0.00009 -0.00015 0.00056
Au18 0.00040 -0.00018 0.00064
Au19 -0.05631 0.09359 0.00062
Au20 0.04611 -0.07425 -0.00038
Au21 0.00089 -0.00158 -0.00084
Au22 -0.00040 0.00066 -0.00134
Au23 0.00083 -0.00168 0.00165
Au24 -0.00044 0.00062 0.00150

Au19 moved by -0.00003 -0.00011 0.01500
Rb1 0.00028 -0.00138 0.00081
Rb2 0.00019 0.00061 -0.00086
Rb3 0.00085 -0.00042 0.00126
Rb4 0.00071 0.00111 0.00115
Rb5 -0.00018 -0.00056 0.00104
Rb6 -0.00054 0.00056 -0.00164
Rb7 0.00031 -0.00008 -0.00029
Rb8 -0.00060 -0.00002 -0.00015
Yb1 -0.00011 -0.00003 0.00422
Yb2 -0.00004 0.00017 -0.00433
Yb3 -0.00012 0.00022 0.00529
Yb4 -0.00012 -0.00006 -0.00677
Yb5 0.00011 -0.00007 0.00533
Yb6 0.00015 0.00030 -0.00485
Yb7 0.00015 -0.00019 0.00952
Yb8 -0.00010 -0.00011 0.01201
Au1 0.00036 -0.00004 0.00009
Au2 -0.00009 0.00008 -0.00015
Au3 -0.00019 0.00000 0.00012
Au4 0.00010 0.00009 -0.00025
Au5 -0.00034 0.00030 -0.00099
Au6 0.00007 0.00033 -0.00072
Au7 -0.00005 -0.00022 0.00065
Au8 -0.00034 -0.00011 0.00031
Au9 -0.00058 -0.00007 0.00062
Au10 -0.00018 -0.00028 0.00118
Au11 -0.00063 0.00034 -0.00219
Au12 -0.00019 0.00008 -0.00233
Au13 0.00032 -0.00024 0.00007
Au14 -0.00030 -0.00007 -0.00001
Au15 0.00011 -0.00020 0.00082
Au16 0.00034 -0.00021 0.00063
Au17 0.00009 -0.00016 0.00073
Au18 0.00040 -0.00017 0.00069
Au19 0.00039 0.00025 -0.02643
Au20 -0.00004 0.00061 -0.01550
Au21 -0.00009 0.00000 0.00828
Au22 0.00005 -0.00010 -0.00020
Au23 -0.00016 -0.00010 0.01075
Au24 0.00001 -0.00015 0.00218

Au19 moved by 0.00003 0.00011 -0.01500
Rb1 0.00028 -0.00138 0.00081
Rb2 0.00019 0.00061 -0.00087
Rb3 0.00085 -0.00042 0.00125
Rb4 0.00071 0.00111 0.00115
Rb5 -0.00018 -0.00056 0.00103
Rb6 -0.00054 0.00056 -0.00162
Rb7 0.00031 -0.00008 -0.00026
Rb8 -0.00060 -0.00002 -0.00007
Yb1 -0.00011 -0.00003 0.00431
Yb2 -0.00004 0.00017 -0.00436
Yb3 -0.00012 0.00022 0.00530
Yb4 -0.00012 -0.00006 -0.00677
Yb5 0.00011 -0.00007 0.00531
Yb6 0.00015 0.00030 -0.00477
Yb7 0.00021 -0.00003 -0.01180
Yb8 -0.00008 0.00003 -0.00939
Au1 0.00036 -0.00004 0.00000
Au2 -0.00009 0.00008 -0.00030
Au3 -0.00019 0.00000 -0.00018
Au4 0.00010 0.00009 -0.00036
Au5 -0.00034 0.00030 -0.00103
Au6 0.00007 0.00033 -0.00078
Au7 -0.00005 -0.00022 0.00065
Au8 -0.00034 -0.00011 0.00032
Au9 -0.00058 -0.00007 0.00063
Au10 -0.00018 -0.00028 0.00118
Au11 -0.00063 0.00034 -0.00218
Au12 -0.00019 0.00008 -0.00233
Au13 0.00032 -0.00024 -0.00004
Au14 -0.00030 -0.00007 -0.00017
Au15 0.00011 -0.00020 0.00077
Au16 0.00034 -0.00021 0.00057
Au17 0.00009 -0.00016 0.00036
Au18 0.00040 -0.00017 0.00057
Au19 0.00012 0.00004 0.02633
Au20 0.00009 0.00018 0.01582
Au21 -0.00007 0.00014 -0.00989
Au22 0.00005 -0.00009 -0.00199
Au23 -0.00013 0.00004 -0.00748
Au24 0.00001 -0.00013 0.00031

Au20 moved by 0.01500 0.00000 0.00002
Rb1 0.00028 -0.00138 0.00080
Rb2 0.00019 0.00061 -0.00088
Rb3 0.00085 -0.00042 0.00128
Rb4 0.00071 0.00111 0.00113
Rb5 -0.00018 -0.00056 0.00102
Rb6 -0.00054 0.00056 -0.00162
Rb7 0.00029 -0.00008 -0.00026
Rb8 -0.00062 -0.00002 -0.00013
Yb1 -0.00011 -0.00003 0.00427
Yb2 -0.00004 0.00017 -0.00435
Yb3 -0.00012 0.00022 0.00529
Yb4 -0.00012 -0.00006 -0.00677
Yb5 0.00011 -0.00007 0.00532
Yb6 0.00015 0.00030 -0.00481
Yb7 0.00994 -0.00028 -0.00094
Yb8 0.00964 -0.00020 0.00114
Au1 0.00035 -0.00004 0.00003
Au2 -0.00008 0.00008 -0.00024
Au3 -0.00019 0.00000 -0.00005
Au4 0.00009 0.00009 -0.00032
Au5 -0.00033 0.00030 -0.00100
Au6 0.00006 0.00033 -0.00074
Au7 -0.00005 -0.00022 0.00065
Au8 -0.00034 -0.00011 0.00032
Au9 -0.00057 -0.00007 0.00064
Au10 -0.00018 -0.00029 0.00119
Au11 -0.00063 0.00034 -0.00220
Au12 -0.00019 0.00008 -0.00234
Au13 0.00031 -0.00024 0.00001
Au14 -0.00029 -0.00007 -0.00010
Au15 0.00011 -0.00020 0.00078
Au16 0.00034 -0.00021 0.00059
Au17 0.00010 -0.00016 0.00055
Au18 0.00039 -0.00017 0.00064
Au19 0.08795 0.00277 0.00007
Au20 -0.10919 -0.00190 0.00000
Au21 -0.00097 0.00006 -0.00083
Au22 0.00197 -0.00008 -0.00136
Au23 -0.00102 -0.00004 0.00165
Au24 0.00193 -0.00013 0.00151

Au20 moved by -0.01500 0.00000 -0.00002
Rb1 0.00028 -0.00138 0.00080
Rb2 0.00019 0.00061 -0.00087
Rb3 0.00085 -0.00042 0.00126
Rb4 0.00071 0.00111 0.00113
Rb5 -0.00018 -0.00056 0.00102
Rb6 -0.00054 0.00056 -0.00164
Rb7 0.00033 -0.00008 -0.00026
Rb8 -0.00058 -0.00002 -0.00010
Yb1 -0.00011 -0.00003 0.00427
Yb2 -0.00004 0.00017 -0.00435
Yb3 -0.00012 0.00022 0.00529
Yb4 -0.00012 -0.00006 -0.00677
Yb5 0.00011 -0.00007 0.00532
Yb6 0.00015 0.00030 -0.00481
Yb7 -0.00959 -0.00027 -0.00098
Yb8 -0.00982 -0.00020 0.00112
Au1 0.00036 -0.00004 0.00002
Au2 -0.00009 0.00008 -0.00024
Au3 -0.00020 0.00000 -0.00004
Au4 0.00011 0.00009 -0.00032
Au5 -0.00034 0.00030 -0.00101
Au6 0.00007 0.00033 -0.00075
Au7 -0.00005 -0.00022 0.00065
Au8 -0.00035 -0.00011 0.00032
Au9 -0.00058 -0.00007 0.00064
Au10 -0.00017 -0.00028 0.00119
Au11 -0.00064 0.00034 -0.00218
Au12 -0.00018 0.00008 -0.00233
Au13 0.00032 -0.00024 0.00002
Au14 -0.00030 -0.00007 -0.00008
Au15 0.00011 -0.00020 0.00080
Au16 0.00035 -0.00021 0.00061
Au17 0.00009 -0.00016 0.00053
Au18 0.00041 -0.00017 0.00062
Au19 -0.08743 0.00275 -0.00015
Au20 0.10923 -0.00190 0.00027
Au21 0.00081 0.00006 -0.00084
Au22 -0.00187 -0.00008 -0.00138
Au23 0.00073 -0.00004 0.00166
Au24 -0.00190 -0.00012 0.00151

Au20 moved by -0.00750 0.01299 0.00009
Rb1 0.00028 -0.00138 0.00079
Rb2 0.00019 0.00061 -0.00088
Rb3 0.00085 -0.00042 0.00128
Rb4 0.00071 0.00111 0.00115
Rb5 -0.00018 -0.00056 0.00103
Rb6 -0.00054 0.00056 -0.00163
Rb7 0.00032 -0.00010 -0.00027
Rb8 -0.00059 -0.00004 -0.00011
Yb1 -0.00011 -0.00003 0.00427
Yb2 -0.00004 0.00017 -0.00435
Yb3 -0.00012 0.00022 0.00529
Yb4 -0.00012 -0.00006 -0.00677
Yb5 0.00011 -0.00007 0.00532
Yb6 0.00015 0.00030 -0.00481
Yb7 -0.00457 0.00842 -0.00091
Yb8 -0.00481 0.00846 0.00120
Au1 0.00036 -0.00005 0.00003
Au2 -0.00009 0.00009 -0.00024
Au3 -0.00020 0.00001 -0.00004
Au4 0.00010 0.00008 -0.00031
Au5 -0.00034 0.00030 -0.00101
Au6 0.00007 0.00033 -0.00075
Au7 -0.00005 -0.00022 0.00065
Au8 -0.00035 -0.00011 0.00032
Au9 -0.00058 -0.00007 0.00063
Au10 -0.00017 -0.00029 0.00118
Au11 -0.00063 0.00034 -0.00220
Au12 -0.00018 0.00007 -0.00234
Au13 0.00032 -0.00025 0.00003
Au14 -0.00030 -0.00006 -0.00008
Au15 0.00011 -0.00019 0.00080
Au16 0.00035 -0.00022 0.00060
Au17 0.00009 -0.00015 0.00054
Au18 0.00040 -0.00018 0.00063
Au19 -0.04583 0.07479 0.00049
Au20 0.05659 -0.09303 -0.00052
Au21 0.00038 -0.00069 -0.00084
Au22 -0.00092 0.00156 -0.00136
Au23 0.00031 -0.00078 0.00166
Au24 -0.00096 0.00151 0.00153

Au20 moved by 0.00750 -0.01299 -0.00009
Rb1 0.00028 -0.00138 0.00080
Rb2 0.00019 0.00061 -0.00087
Rb3 0.00085 -0.00042 0.00126
Rb4 0.00071 0.00111 0.00115
Rb5 -0.00018 -0.00056 0.00103
Rb6 -0.00054 0.00056 -0.00163
Rb7 0.00030 -0.00006 -0.00025
Rb8 -0.00061 0.00000 -0.00013
Yb1 -0.00011 -0.00003 0.00427
Yb2 -0.00004 0.00017 -0.00435
Yb3 -0.00012 0.00022 0.00529
Yb4 -0.00012 -0.00006 -0.00677
Yb5 0.00011 -0.00007 0.00532
Yb6 0.00015 0.00030 -0.00481
Yb7 0.00520 -0.00848 -0.00101
Yb8 0.00491 -0.00838 0.00106
Au1 0.00035 -0.00003 0.00002
Au2 -0.00008 0.00007 -0.00024
Au3 -0.00019 0.00000 -0.00005
Au4 0.00009 0.00010 -0.00032
Au5 -0.00033 0.00029 -0.00101
Au6 0.00007 0.00034 -0.00075
Au7 -0.00005 -0.00022 0.00066
Au8 -0.00034 -0.00011 0.00033
Au9 -0.00058 -0.00007 0.00062
Au10 -0.00018 -0.00028 0.00118
Au11 -0.00063 0.00033 -0.00218
Au12 -0.00019 0.00008 -0.00232
Au13 0.00032 -0.00024 0.00002
Au14 -0.00029 -0.00007 -0.00009
Au15 0.00011 -0.00020 0.00079
Au16 0.00034 -0.00021 0.00060
Au17 0.00010 -0.00016 0.00056
Au18 0.00039 -0.00016 0.00064
Au19 0.04181 -0.07712 -0.00062
Au20 -0.05256 0.09612 0.00086
Au21 -0.00051 0.00085 -0.00082
Au22 0.00100 -0.00176 -0.00138
Au23 -0.00057 0.00074 0.00166
Au24 0.00095 -0.00181 0.00150

Au20 moved by -0.00003 -0.00011 0.01500
Rb1 0.00028 -0.00138 0.00080
Rb2 0.00019 0.00061 -0.00087
Rb3 0.00085 -0.00042 0.00127
Rb4 0.00071 0.00111 0.00114
Rb5 -0.00018 -0.00056 0.00103
Rb6 -0.00054 0.00056 -0.00163
Rb7 0.00031 -0.00008 -0.00029
Rb8 -0.00060 -0.00002 -0.00015
Yb1 -0.00011 -0.00003 0.00423
Yb2 -0.00004 0.00017 -0.00433
Yb3 -0.00012 0.00022 0.00529
Yb4 -0.00012 -0.00006 -0.00677
Yb5 0.00011 -0.00007 0.00533
Yb6 0.00015 0.00030 -0.00485
Yb7 0.00016 -0.00019 0.00955
Yb8 -0.00012 -0.00011 0.01197
Au1 0.00036 -0.00004 0.00010
Au2 -0.00009 0.00008 -0.00020
Au3 -0.00019 0.00000 0.00004
Au4 0.00010 0.00009 -0.00015
Au5 -0.00034 0.00030 -0.00098
Au6 0.00007 0.00033 -0.00073
Au7 -0.00005 -0.00022 0.00065
Au8 -0.00034 -0.00011 0.00032
Au9 -0.00058 -0.00007 0.00063
Au10 -0.00018 -0.00028 0.00119
Au11 -0.00063 0.00034 -0.00219
Au12 -0.00019 0.00008 -0.00234
Au13 0.00032 -0.00024 0.00008
Au14 -0.00030 -0.00007 -0.00005
Au15 0.00011 -0.00020 0.00082
Au16 0.00034 -0.00021 0.00062
Au17 0.00009 -0.00016 0.00059
Au18 0.00040 -0.00017 0.00080
Au19 0.00019 0.00036 -0.01570
Au20 0.00015 0.00050 -0.02624
Au21 -0.00008 0.00006 0.00043
Au22 0.00004 -0.00016 0.00776
Au23 -0.00014 -0.00003 0.00227
Au24 0.00000 -0.00021 0.01059

Au20 moved by 0.00003 0.00011 -0.01500
Rb1 0.00028 -0.00138 0.00081
Rb2 0.00019 0.00061 -0.00087
Rb3 0.00085 -0.00042 0.00125
Rb4 0.00071 0.00111 0.00113
Rb5 -0.00018 -0.00056 0.00102
Rb6 -0.00054 0.00056 -0.00163
Rb7 0.00031 -0.00008 -0.00023
Rb8 -0.00060 -0.00002 -0.00007
Yb1 -0.00011 -0.00003 0.00432
Yb2 -0.00004 0.00017 -0.00436
Yb3 -0.00012 0.00022 0.00530
Yb4 -0.00012 -0.00006 -0.00677
Yb5 0.00011 -0.00007 0.00531
Yb6 0.00015 0.00030 -0.00477
Yb7 0.00019 -0.00003 -0.01183
Yb8 -0.00007 0.00003 -0.00936
Au1 0.00036 -0.00004 -0.00004
Au2 -0.00009 0.00008 -0.00027
Au3 -0.00019 0.00000 -0.00010
Au4 0.00010 0.00009 -0.00046
Au5 -0.00034 0.00030 -0.00104
Au6 0.00007 0.00033 -0.00078
Au7 -0.00005 -0.00022 0.00066
Au8 -0.00034 -0.00011 0.00032
Au9 -0.00058 -0.00007 0.00064
Au10 -0.00018 -0.00029 0.00120
Au11 -0.00063 0.00034 -0.00218
Au12 -0.00019 0.00008 -0.00232
Au13 0.00032 -0.00024 -0.00005
Au14 -0.00030 -0.00007 -0.00014
Au15 0.00011 -0.00020 0.00077
Au16 0.00034 -0.00021 0.00058
Au17 0.00009 -0.00016 0.00048
Au18 0.00040 -0.00017 0.00044
Au19 0.00032 -0.00007 0.01561
Au20 -0.00011 0.00029 0.02654
Au21 -0.00008 0.00008 -0.00154
Au22 0.00006 -0.00002 -0.01042
Au23 -0.00014 -0.00002 0.00052
Au24 0.00003 -0.00007 -0.00765

Au21 moved by 0.01500 0.00000 0.00002
Rb1 0.00028 -0.00138 0.00081
Rb2 0.00019 0.00061 -0.00087
Rb3 0.00085 -0.00042 0.00126
Rb4 0.00071 0.00111 0.00112
Rb5 -0.00018 -0.00056 0.00101
Rb6 -0.00054 0.00056 -0.00163
Rb7 0.00030 -0.00008 -0.00027
Rb8 0.00270 -0.00006 0.00000
Yb1 -0.00011 -0.00003 0.00427
Yb2 -0.00004 0.00017 -0.00434
Yb3 -0.00012 0.00022 0.00529
Yb4 -0.00012 -0.00006 -0.00677
Yb5 0.00011 -0.00007 0.00532
Yb6 0.00015 0.00030 -0.00481
Yb7 0.02242 -0.00050 -0.00171
Yb8 0.00008 -0.00004 0.00147
Au1 0.00035 -0.00004 0.00003
Au2 -0.00008 0.00008 -0.00023
Au3 -0.00018 0.00000 -0.00005
Au4 0.00009 0.00009 -0.00032
Au5 -0.00033 0.00030 -0.00101
Au6 0.00006 0.00033 -0.00075
Au7 -0.00005 -0.00022 0.00066
Au8 -0.00034 -0.00011 0.00033
Au9 -0.00057 -0.00007 0.00065
Au10 -0.00018 -0.00029 0.00121
Au11 -0.00063 0.00034 -0.00218
Au12 -0.00018 0.00008 -0.00233
Au13 0.00031 -0.00024 0.00000
Au14 -0.00029 -0.00007 -0.00011
Au15 0.00012 -0.00020 0.00079
Au16 0.00033 -0.00021 0.00060
Au17 0.00009 -0.00016 0.00052
Au18 0.00046 -0.00017 0.00061
Au19 0.00217 0.00015 -0.00007
Au20 -0.00087 0.00039 0.00015
Au21 -0.10617 -0.00201 -0.00069
Au22 0.07957 0.00242 -0.00123
Au23 -0.00035 -0.00003 0.00168
Au24 -0.00001 -0.00014 0.00153

Au21 moved by -0.01500 0.00000 -0.00002
Rb1 0.00028 -0.00138 0.00080
Rb2 0.00019 0.00061 -0.00088
Rb3 0.00085 -0.00042 0.00126
Rb4 0.00071 0.00111 0.00113
Rb5 -0.00018 -0.00056 0.00101
Rb6 -0.00054 0.00056 -0.00162
Rb7 0.00031 -0.00008 -0.00025
Rb8 -0.00389 -0.00006 -0.00003
Yb1 -0.00011 -0.00003 0.00427
Yb2 -0.00004 0.00017 -0.00435
Yb3 -0.00012 0.00022 0.00529
Yb4 -0.00012 -0.00006 -0.00677
Yb5 0.00011 -0.00007 0.00532
Yb6 0.00015 0.00030 -0.00481
Yb7 -0.02206 -0.00047 -0.00175
Yb8 -0.00027 -0.00004 0.00147
Au1 0.00037 -0.00004 0.00003
Au2 -0.00009 0.00008 -0.00024
Au3 -0.00020 0.00000 -0.00005
Au4 0.00011 0.00009 -0.00032
Au5 -0.00034 0.00030 -0.00101
Au6 0.00007 0.00033 -0.00075
Au7 -0.00005 -0.00022 0.00065
Au8 -0.00035 -0.00011 0.00032
Au9 -0.00058 -0.00007 0.00064
Au10 -0.00017 -0.00029 0.00120
Au11 -0.00063 0.00034 -0.00219
Au12 -0.00019 0.00008 -0.00233
Au13 0.00033 -0.00024 0.00002
Au14 -0.00031 -0.00007 -0.00009
Au15 0.00010 -0.00020 0.00079
Au16 0.00035 -0.00021 0.00060
Au17 0.00010 -0.00016 0.00055
Au18 0.00033 -0.00017 0.00063
Au19 -0.00166 0.00015 -0.00007
Au20 0.00091 0.00039 0.00015
Au21 0.10601 -0.00203 -0.00043
Au22 -0.07947 0.00242 -0.00141
Au23 0.00006 -0.00003 0.00166
Au24 0.00004 -0.00014 0.00151

Au21 moved by -0.00750 0.01299 0.00009
Rb1 0.00028 -0.00138 0.00082
Rb2 0.00019 0.00061 -0.00086
Rb3 0.00085 -0.00042 0.00128
Rb4 0.00071 0.00111 0.00112
Rb5 -0.00018 -0.00056 0.00102
Rb6 -0.00054 0.00056 -0.00161
Rb7 0.00031 -0.00009 -0.00028
Rb8 -0.00221 0.00285 -0.00002
Yb1 -0.00011 -0.00003 0.00427
Yb2 -0.00004 0.00017 -0.00435
Yb3 -0.00012 0.00022 0.00529
Yb4 -0.00012 -0.00006 -0.00677
Yb5 0.00011 -0.00007 0.00532
Yb6 0.00015 0.00030 -0.00481
Yb7 -0.01062 0.01935 -0.00158
Yb8 -0.00018 0.00011 0.00147
Au1 0.00036 -0.00005 0.00004
Au2 -0.00009 0.00009 -0.00023
Au3 -0.00020 0.00001 -0.00003
Au4 0.00010 0.00008 -0.00030
Au5 -0.00034 0.00030 -0.00101
Au6 0.00007 0.00033 -0.00075
Au7 -0.00005 -0.00022 0.00066
Au8 -0.00035 -0.00011 0.00032
Au9 -0.00058 -0.00007 0.00064
Au10 -0.00018 -0.00029 0.00120
Au11 -0.00063 0.00033 -0.00220
Au12 -0.00019 0.00008 -0.00234
Au13 0.00033 -0.00025 0.00001
Au14 -0.00030 -0.00006 -0.00010
Au15 0.00010 -0.00019 0.00078
Au16 0.00035 -0.00022 0.00058
Au17 0.00010 -0.00016 0.00054
Au18 0.00036 -0.00011 0.00063
Au19 -0.00071 0.00180 -0.00005
Au20 0.00047 -0.00037 0.00016
Au21 0.05476 -0.09078 -0.00119
Au22 -0.04187 0.06753 -0.00083
Au23 -0.00004 -0.00020 0.00169
Au24 0.00003 -0.00016 0.00153

Au21 moved by 0.00750 -0.01299 -0.00009
Rb1 0.00028 -0.00138 0.00084
Rb2 0.00019 0.00061 -0.00085
Rb3 0.00085 -0.00042 0.00127
Rb4 0.00071 0.00111 0.00113
Rb5 -0.00018 -0.00056 0.00103
Rb6 -0.00054 0.00056 -0.00163
Rb7 0.00030 -0.00007 -0.00028
Rb8 0.00109 -0.00285 -0.00006
Yb1 -0.00011 -0.00003 0.00427
Yb2 -0.00004 0.00017 -0.00435
Yb3 -0.00012 0.00022 0.00529
Yb4 -0.00012 -0.00006 -0.00677
Yb5 0.00011 -0.00007 0.00532
Yb6 0.00015 0.00030 -0.00481
Yb7 0.01163 -0.01919 -0.00187
Yb8 -0.00001 -0.00019 0.00147
Au1 0.00035 -0.00003 0.00004
Au2 -0.00008 0.00007 -0.00022
Au3 -0.00019 -0.00001 -0.00002
Au4 0.00009 0.00010 -0.00029
Au5 -0.00033 0.00029 -0.00102
Au6 0.00007 0.00034 -0.00076
Au7 -0.00005 -0.00022 0.00065
Au8 -0.00034 -0.00011 0.00032
Au9 -0.00058 -0.00007 0.00064
Au10 -0.00018 -0.00028 0.00120
Au11 -0.00063 0.00034 -0.00219
Au12 -0.00019 0.00008 -0.00234
Au13 0.00031 -0.00023 0.00002
Au14 -0.00029 -0.00008 -0.00009
Au15 0.00011 -0.00021 0.00079
Au16 0.00034 -0.00020 0.00059
Au17 0.00009 -0.00015 0.00053
Au18 0.00043 -0.00023 0.00062
Au19 0.00121 -0.00152 -0.00007
Au20 -0.00042 0.00117 0.00017
Au21 -0.05130 0.09301 0.00017
Au22 0.03762 -0.07023 -0.00183
Au23 -0.00024 0.00015 0.00168
Au24 0.00000 -0.00012 0.00152

Au21 moved by -0.00003 -0.00011 0.01500
Rb1 0.00028 -0.00138 0.00080
Rb2 0.00019 0.00061 -0.00088
Rb3 0.00085 -0.00042 0.00126
Rb4 0.00071 0.00111 0.00113
Rb5 -0.00018 -0.00056 0.00100
Rb6 -0.00054 0.00056 -0.00165
Rb7 0.00031 -0.00008 -0.00045
Rb8 -0.00061 -0.00007 0.00622
Yb1 -0.00011 -0.00003 0.00425
Yb2 -0.00004 0.00017 -0.00436
Yb3 -0.00012 0.00022 0.00530
Yb4 -0.00012 -0.00006 -0.00677
Yb5 0.00011 -0.00007 0.00533
Yb6 0.00015 0.00030 -0.00501
Yb7 0.00013 -0.00021 0.01295
Yb8 -0.00009 -0.00004 0.00183
Au1 0.00036 -0.00004 0.00005
Au2 -0.00009 0.00008 -0.00021
Au3 -0.00019 0.00000 -0.00001
Au4 0.00010 0.00009 -0.00028
Au5 -0.00034 0.00030 -0.00101
Au6 0.00007 0.00033 -0.00075
Au7 -0.00005 -0.00022 0.00066
Au8 -0.00034 -0.00011 0.00033
Au9 -0.00058 -0.00007 0.00064
Au10 -0.00018 -0.00029 0.00120
Au11 -0.00063 0.00034 -0.00218
Au12 -0.00019 0.00008 -0.00232
Au13 0.00032 -0.00024 0.00018
Au14 -0.00030 -0.00007 -0.00004
Au15 0.00011 -0.00020 0.00083
Au16 0.00034 -0.00021 0.00063
Au17 0.00009 -0.00016 0.00042
Au18 0.00040 -0.00017 0.00093
Au19 0.00024 0.00007 0.00900
Au20 0.00002 0.00039 0.00085
Au21 0.00006 0.00014 -0.02246
Au22 -0.00001 0.00006 -0.01067
Au23 -0.00014 -0.00002 0.00028
Au24 0.00001 -0.00015 0.00288

Au21 moved by 0.00003 0.00011 -0.01500
Rb1 0.00028 -0.00138 0.00081
Rb2 0.00019 0.00061 -0.00086
Rb3 0.00085 -0.00042 0.00123
Rb4 0.00071 0.00111 0.00115
Rb5 -0.00018 -0.00056 0.00103
Rb6 -0.00054 0.00056 -0.00161
Rb7 0.00031 -0.00008 -0.00005
Rb8 -0.00058 0.00003 -0.00626
Yb1 -0.00011 -0.00003 0.00428
Yb2 -0.00004 0.00017 -0.00433
Yb3 -0.00012 0.00022 0.00529
Yb4 -0.00012 -0.00006 -0.00677
Yb5 0.00011 -0.00007 0.00530
Yb6 0.00015 0.00030 -0.00461
Yb7 0.00023 -0.00002 -0.01561
Yb8 -0.00009 -0.00004 0.00107
Au1 0.00036 -0.00004 0.00002
Au2 -0.00009 0.00008 -0.00026
Au3 -0.00019 0.00000 -0.00011
Au4 0.00010 0.00009 -0.00038
Au5 -0.00034 0.00030 -0.00100
Au6 0.00007 0.00033 -0.00073
Au7 -0.00005 -0.00022 0.00066
Au8 -0.00034 -0.00011 0.00033
Au9 -0.00058 -0.00007 0.00062
Au10 -0.00018 -0.00028 0.00118
Au11 -0.00063 0.00034 -0.00217
Au12 -0.00019 0.00008 -0.00231
Au13 0.00032 -0.00024 -0.00017
Au14 -0.00030 -0.00007 -0.00016
Au15 0.00011 -0.00020 0.00074
Au16 0.00034 -0.00021 0.00056
Au17 0.00009 -0.00016 0.00067
Au18 0.00040 -0.00017 0.00037
Au19 0.00027 0.00021 -0.00917
Au20 0.00002 0.00041 -0.00110
Au21 -0.00022 0.00000 0.02108
Au22 0.00011 -0.00025 0.00801
Au23 -0.00015 -0.00004 0.00311
Au24 0.00001 -0.00013 0.00018

Au22 moved by 0.01500 0.00000 0.00002
Rb1 0.00028 -0.00138 0.00080
Rb2 0.00019 0.00061 -0.00087
Rb3 0.00085 -0.00042 0.00128
Rb4 0.00071 0.00111 0.00112
Rb5 -0.00018 -0.00056 0.00101
Rb6 -0.00054 0.00056 -0.00162
Rb7 0.00030 -0.00008 -0.00027
Rb8 0.00271 0.00002 -0.00003
Yb1 -0.00011 -0.00003 0.00427
Yb2 -0.00004 0.00017 -0.00435
Yb3 -0.00012 0.00022 0.00529
Yb4 -0.00012 -0.00006 -0.00677
Yb5 0.00011 -0.00007 0.00532
Yb6 0.00015 0.00030 -0.00481
Yb7 0.02236 0.00026 -0.00169
Yb8 0.00008 -0.00004 0.00147
Au1 0.00037 -0.00004 0.00004
Au2 -0.00009 0.00008 -0.00023
Au3 -0.00020 0.00000 -0.00003
Au4 0.00011 0.00009 -0.00031
Au5 -0.00034 0.00030 -0.00101
Au6 0.00007 0.00033 -0.00075
Au7 -0.00005 -0.00022 0.00066
Au8 -0.00035 -0.00011 0.00032
Au9 -0.00058 -0.00007 0.00065
Au10 -0.00017 -0.00029 0.00121
Au11 -0.00063 0.00034 -0.00220
Au12 -0.00019 0.00008 -0.00234
Au13 0.00033 -0.00024 0.00000
Au14 -0.00031 -0.00007 -0.00011
Au15 0.00010 -0.00020 0.00078
Au16 0.00035 -0.00021 0.00059
Au17 0.00016 -0.00016 0.00054
Au18 0.00039 -0.00017 0.00062
Au19 -0.00062 0.00015 -0.00005
Au20 0.00194 0.00039 0.00015
Au21 0.07944 -0.00244 -0.00072
Au22 -0.10600 0.00201 -0.00117
Au23 -0.00017 -0.00003 0.00167
Au24 -0.00019 -0.00014 0.00152

Au22 moved by -0.01500 0.00000 -0.00002
Rb1 0.00028 -0.00138 0.00081
Rb2 0.00019 0.00061 -0.00087
Rb3 0.00085 -0.00042 0.00125
Rb4 0.00071 0.00111 0.00113
Rb5 -0.00018 -0.00056 0.00102
Rb6 -0.00054 0.00056 -0.00164
Rb7 0.00031 -0.00008 -0.00026
Rb8 -0.00390 0.00002 -0.00001
Yb1 -0.00011 -0.00003 0.00427
Yb2 -0.00004 0.00017 -0.00435
Yb3 -0.00012 0.00022 0.00530
Yb4 -0.00012 -0.00006 -0.00677
Yb5 0.00011 -0.00007 0.00532
Yb6 0.00015 0.00030 -0.00481
Yb7 -0.02201 0.00027 -0.00175
Yb8 -0.00027 -0.00004 0.00147
Au1 0.00035 -0.00004 0.00003
Au2 -0.00008 0.00008 -0.00024
Au3 -0.00018 0.00000 -0.00004
Au4 0.00008 0.00009 -0.00031
Au5 -0.00033 0.00030 -0.00101
Au6 0.00006 0.00033 -0.00075
Au7 -0.00005 -0.00022 0.00065
Au8 -0.00034 -0.00011 0.00032
Au9 -0.00058 -0.00007 0.00064
Au10 -0.00018 -0.00029 0.00120
Au11 -0.00063 0.00034 -0.00219
Au12 -0.00018 0.00008 -0.00233
Au13 0.00031 -0.00024 0.00001
Au14 -0.00028 -0.00007 -0.00009
Au15 0.00012 -0.00020 0.00080
Au16 0.00033 -0.00021 0.00060
Au17 0.00003 -0.00016 0.00053
Au18 0.00040 -0.00017 0.00061
Au19 0.00114 0.00015 -0.00006
Au20 -0.00190 0.00039 0.00014
Au21 -0.07960 -0.00244 -0.00093
Au22 0.10610 0.00199 -0.00091
Au23 -0.00012 -0.00003 0.00167
Au24 0.00022 -0.00014 0.00152

Au22 moved by -0.00750 0.01299 0.00009
Rb1 0.00028 -0.00138 0.00083
Rb2 0.00019 0.00061 -0.00085
Rb3 0.00085 -0.00042 0.00125
Rb4 0.00071 0.00111 0.00114
Rb5 -0.00018 -0.00056 0.00103
Rb6 -0.00054 0.00056 -0.00163
Rb7 0.00031 -0.00009 -0.00027
Rb8 -0.00228 0.00282 -0.00002
Yb1 -0.00011 -0.00003 0.00427
Yb2 -0.00004 0.00017 -0.00435
Yb3 -0.00012 0.00022 0.00529
Yb4 -0.00012 -0.00006 -0.00677
Yb5 0.00011 -0.00007 0.00532
Yb6 0.00015 0.00030 -0.00481
Yb7 -0.01124 0.01891 -0.00159
Yb8 -0.00018 0.00011 0.00147
Au1 0.00035 -0.00003 0.00004
Au2 -0.00008 0.00007 -0.00023
Au3 -0.00019 -0.00001 -0.00003
Au4 0.00009 0.00010 -0.00030
Au5 -0.00033 0.00029 -0.00102
Au6 0.00007 0.00034 -0.00076
Au7 -0.00005 -0.00022 0.00066
Au8 -0.00034 -0.00011 0.00032
Au9 -0.00058 -0.00007 0.00063
Au10 -0.00018 -0.00028 0.00118
Au11 -0.00063 0.00034 -0.00218
Au12 -0.00018 0.00007 -0.00232
Au13 0.00031 -0.00023 0.00002
Au14 -0.00029 -0.00008 -0.00009
Au15 0.00011 -0.00021 0.00079
Au16 0.00034 -0.00020 0.00060
Au17 0.00006 -0.00010 0.00055
Au18 0.00040 -0.00017 0.00063
Au19 0.00069 -0.00062 -0.00005
Au20 -0.00093 0.00206 0.00016
Au21 -0.03765 0.07020 -0.00028
Au22 0.05124 -0.09299 -0.00172
Au23 -0.00013 -0.00005 0.00168
Au24 0.00011 -0.00032 0.00152

Au22 moved by 0.00750 -0.01299 -0.00009
Rb1 0.00028 -0.00138 0.00080
Rb2 0.00019 0.00061 -0.00087
Rb3 0.00085 -0.00042 0.00126
Rb4 0.00071 0.00111 0.00113
Rb5 -0.00018 -0.00056 0.00101
Rb6 -0.00054 0.00056 -0.00162
Rb7 0.00030 -0.00007 -0.00025
Rb8 0.00102 -0.00290 -0.00005
Yb1 -0.00011 -0.00003 0.00427
Yb2 -0.00004 0.00017 -0.00435
Yb3 -0.00012 0.00022 0.00529
Yb4 -0.00012 -0.00006 -0.00677
Yb5 0.00011 -0.00007 0.00532
Yb6 0.00015 0.00030 -0.00481
Yb7 0.01094 -0.01950 -0.00186
Yb8 -0.00001 -0.00019 0.00147
Au1 0.00036 -0.00005 0.00003
Au2 -0.00009 0.00009 -0.00023
Au3 -0.00020 0.00001 -0.00006
Au4 0.00010 0.00008 -0.00033
Au5 -0.00034 0.00030 -0.00100
Au6 0.00007 0.00033 -0.00074
Au7 -0.00005 -0.00022 0.00065
Au8 -0.00035 -0.00011 0.00032
Au9 -0.00058 -0.00007 0.00063
Au10 -0.00017 -0.00029 0.00119
Au11 -0.00063 0.00033 -0.00218
Au12 -0.00019 0.00008 -0.00232
Au13 0.00032 -0.00025 0.00003
Au14 -0.00030 -0.00006 -0.00008
Au15 0.00010 -0.00019 0.00079
Au16 0.00035 -0.00022 0.00059
Au17 0.00013 -0.00022 0.00055
Au18 0.00040 -0.00017 0.00064
Au19 -0.00019 0.00090 -0.00005
Au20 0.00098 -0.00126 0.00012
Au21 0.04184 -0.06755 -0.00130
Au22 -0.05477 0.09071 -0.00041
Au23 -0.00016 -0.00001 0.00167
Au24 -0.00009 0.00003 0.00152

Au22 moved by -0.00003 -0.00011 0.01500
Rb1 0.00028 -0.00138 0.00081
Rb2 0.00019 0.00061 -0.00087
Rb3 0.00085 -0.00042 0.00127
Rb4 0.00071 0.00111 0.00114
Rb5 -0.00018 -0.00056 0.00102
Rb6 -0.00054 0.00056 -0.00168
Rb7 0.00031 -0.00008 -0.00047
Rb8 -0.00061 -0.00007 0.00624
Yb1 -0.00011 -0.00003 0.00425
Yb2 -0.00004 0.00017 -0.00436
Yb3 -0.00012 0.00022 0.00530
Yb4 -0.00012 -0.00006 -0.00677
Yb5 0.00011 -0.00007 0.00533
Yb6 0.00015 0.00030 -0.00501
Yb7 0.00014 -0.00021 0.01296
Yb8 -0.00009 -0.00004 0.00182
Au1 0.00036 -0.00004 0.00006
Au2 -0.00009 0.00008 -0.00022
Au3 -0.00019 0.00000 0.00002
Au4 0.00010 0.00009 -0.00025
Au5 -0.00034 0.00030 -0.00102
Au6 0.00007 0.00033 -0.00076
Au7 -0.00005 -0.00022 0.00065
Au8 -0.00034 -0.00011 0.00032
Au9 -0.00058 -0.00007 0.00063
Au10 -0.00018 -0.00029 0.00119
Au11 -0.00063 0.00034 -0.00218
Au12 -0.00019 0.00008 -0.00233
Au13 0.00032 -0.00024 0.00007
Au14 -0.00030 -0.00007 0.00008
Au15 0.00011 -0.00020 0.00085
Au16 0.00034 -0.00021 0.00066
Au17 0.00009 -0.00016 0.00084
Au18 0.00040 -0.00017 0.00049
Au19 0.00026 0.00014 0.00056
Au20 0.00001 0.00033 0.00921
Au21 -0.00014 0.00023 -0.01012
Au22 0.00018 -0.00002 -0.02292
Au23 -0.00014 -0.00004 0.00304
Au24 0.00001 -0.00013 0.00012

Au22 moved by 0.00003 0.00011 -0.01500
Rb1 0.00028 -0.00138 0.00082
Rb2 0.00019 0.00061 -0.00086
Rb3 0.00085 -0.00042 0.00124
Rb4 0.00071 0.00111 0.00114
Rb5 -0.00018 -0.00056 0.00103
Rb6 -0.00054 0.00056 -0.00161
Rb7 0.00031 -0.00008 -0.00005
Rb8 -0.00058 0.00003 -0.00628
Yb1 -0.00011 -0.00003 0.00429
Yb2 -0.00004 0.00017 -0.00433
Yb3 -0.00012 0.00022 0.00529
Yb4 -0.00012 -0.00006 -0.00677
Yb5 0.00011 -0.00007 0.00530
Yb6 0.00015 0.00030 -0.00461
Yb7 0.00021 -0.00002 -0.01561
Yb8 -0.00009 -0.00004 0.00108
Au1 0.00036 -0.00004 0.00001
Au2 -0.00009 0.00008 -0.00025
Au3 -0.00019 0.00000 -0.00010
Au4 0.00010 0.00009 -0.00037
Au5 -0.00034 0.00030 -0.00101
Au6 0.00007 0.00033 -0.00076
Au7 -0.00005 -0.00022 0.00066
Au8 -0.00034 -0.00011 0.00033
Au9 -0.00058 -0.00007 0.00063
Au10 -0.00018 -0.00028 0.00119
Au11 -0.00063 0.00034 -0.00218
Au12 -0.00019 0.00008 -0.00232
Au13 0.00032 -0.00024 -0.00004
Au14 -0.00030 -0.00007 -0.00026
Au15 0.00011 -0.00020 0.00076
Au16 0.00034 -0.00021 0.00055
Au17 0.00009 -0.00016 0.00027
Au18 0.00040 -0.00017 0.00074
Au19 0.00026 0.00015 -0.00122
Au20 0.00003 0.00047 -0.00896
Au21 -0.00002 -0.00008 0.00855
Au22 -0.00008 -0.00017 0.02049
Au23 -0.00014 -0.00002 0.00032
Au24 0.00001 -0.00015 0.00294

Au23 moved by 0.01500 0.00000 0.00002
Rb1 0.00028 -0.00138 0.00081
Rb2 0.00019 0.00061 -0.00086
Rb3 0.00085 -0.00042 0.00127
Rb4 0.00071 0.00111 0.00114
Rb5 -0.00018 -0.00056 0.00102
Rb6 -0.00054 0.00056 -0.00161
Rb7 0.00362 -0.00012 -0.00036
Rb8 -0.00060 -0.00002 -0.00011
Yb1 -0.00011 -0.00003 0.00427
Yb2 -0.00004 0.00017 -0.00435
Yb3 -0.00012 0.00022 0.00529
Yb4 -0.00012 -0.00006 -0.00677
Yb5 0.00011 -0.00007 0.00532
Yb6 0.00015 0.00030 -0.00481
Yb7 0.00035 -0.00011 -0.00130
Yb8 0.02209 -0.00043 0.00193
Au1 0.00034 -0.00004 0.00005
Au2 -0.00007 0.00008 -0.00022
Au3 -0.00020 0.00000 -0.00002
Au4 0.00016 0.00009 -0.00029
Au5 -0.00033 0.00030 -0.00101
Au6 0.00006 0.00033 -0.00075
Au7 -0.00005 -0.00022 0.00065
Au8 -0.00034 -0.00011 0.00032
Au9 -0.00058 -0.00007 0.00064
Au10 -0.00018 -0.00028 0.00119
Au11 -0.00063 0.00034 -0.00220
Au12 -0.00018 0.00008 -0.00234
Au13 0.00031 -0.00024 0.00001
Au14 -0.00029 -0.00007 -0.00010
Au15 0.00011 -0.00020 0.00078
Au16 0.00034 -0.00021 0.00059
Au17 0.00010 -0.00016 0.00054
Au18 0.00039 -0.00017 0.00062
Au19 0.00217 0.00015 -0.00003
Au20 -0.00086 0.00039 0.00016
Au21 -0.00028 0.00007 -0.00084
Au22 0.00003 -0.00009 -0.00137
Au23 -0.10620 -0.00210 0.00121
Au24 0.07954 0.00237 0.00160

Au23 moved by -0.01500 0.00000 -0.00002
Rb1 0.00028 -0.00138 0.00081
Rb2 0.00019 0.00061 -0.00086
Rb3 0.00085 -0.00042 0.00125
Rb4 0.00071 0.00111 0.00114
Rb5 -0.00018 -0.00056 0.00102
Rb6 -0.00054 0.00056 -0.00165
Rb7 -0.00300 -0.00012 -0.00034
Rb8 -0.00059 -0.00002 -0.00011
Yb1 -0.00012 -0.00003 0.00427
Yb2 -0.00004 0.00017 -0.00434
Yb3 -0.00012 0.00022 0.00529
Yb4 -0.00012 -0.00006 -0.00677
Yb5 0.00011 -0.00007 0.00532
Yb6 0.00015 0.00030 -0.00481
Yb7 0.00000 -0.00011 -0.00130
Yb8 -0.02228 -0.00041 0.00186
Au1 0.00037 -0.00004 0.00001
Au2 -0.00010 0.00008 -0.00026
Au3 -0.00019 0.00000 -0.00004
Au4 0.00003 0.00009 -0.00032
Au5 -0.00035 0.00030 -0.00102
Au6 0.00008 0.00033 -0.00076
Au7 -0.00005 -0.00022 0.00067
Au8 -0.00035 -0.00011 0.00033
Au9 -0.00058 -0.00007 0.00064
Au10 -0.00017 -0.00029 0.00120
Au11 -0.00063 0.00034 -0.00218
Au12 -0.00019 0.00008 -0.00232
Au13 0.00033 -0.00024 0.00002
Au14 -0.00030 -0.00007 -0.00009
Au15 0.00011 -0.00020 0.00081
Au16 0.00035 -0.00021 0.00061
Au17 0.00008 -0.00016 0.00053
Au18 0.00041 -0.00017 0.00062
Au19 -0.00166 0.00015 -0.00004
Au20 0.00090 0.00039 0.00016
Au21 0.00012 0.00007 -0.00085
Au22 0.00008 -0.00009 -0.00138
Au23 0.10591 -0.00213 0.00147
Au24 -0.07951 0.00237 0.00139

Au23 moved by -0.00750 0.01299 0.00009
Rb1 0.00028 -0.00138 0.00082
Rb2 0.00019 0.00061 -0.00086
Rb3 0.00085 -0.00042 0.00125
Rb4 0.00071 0.00111 0.00113
Rb5 -0.00018 -0.00056 0.00102
Rb6 -0.00054 0.00056 -0.00163
Rb7 -0.00131 0.00280 -0.00033
Rb8 -0.00059 -0.00002 -0.00010
Yb1 -0.00011 -0.00002 0.00427
Yb2 -0.00004 0.00017 -0.00435
Yb3 -0.00012 0.00022 0.00529
Yb4 -0.00012 -0.00006 -0.00677
Yb5 0.00011 -0.00007 0.00532
Yb6 0.00015 0.00030 -0.00481
Yb7 0.00009 0.00004 -0.00130
Yb8 -0.01086 0.01936 0.00204
Au1 0.00037 -0.00005 0.00003
Au2 -0.00009 0.00009 -0.00023
Au3 -0.00019 0.00000 -0.00004
Au4 0.00006 0.00015 -0.00031
Au5 -0.00034 0.00031 -0.00102
Au6 0.00007 0.00032 -0.00076
Au7 -0.00005 -0.00022 0.00066
Au8 -0.00035 -0.00011 0.00033
Au9 -0.00058 -0.00007 0.00064
Au10 -0.00017 -0.00029 0.00120
Au11 -0.00063 0.00034 -0.00218
Au12 -0.00019 0.00008 -0.00232
Au13 0.00032 -0.00025 0.00000
Au14 -0.00030 -0.00006 -0.00011
Au15 0.00011 -0.00020 0.00079
Au16 0.00034 -0.00021 0.00060
Au17 0.00009 -0.00015 0.00053
Au18 0.00040 -0.00018 0.00062
Au19 -0.00070 0.00180 -0.00003
Au20 0.00047 -0.00036 0.00015
Au21 0.00002 -0.00010 -0.00086
Au22 0.00006 -0.00011 -0.00139
Au23 0.05468 -0.09084 0.00070
Au24 -0.04190 0.06748 0.00197

Au23 moved by 0.00750 -0.01299 -0.00009
Rb1 0.00028 -0.00138 0.00082
Rb2 0.00019 0.00061 -0.00086
Rb3 0.00085 -0.00042 0.00126
Rb4 0.00071 0.00111 0.00114
Rb5 -0.00018 -0.00056 0.00103
Rb6 -0.00054 0.00056 -0.00163
Rb7 0.00200 -0.00292 -0.00038
Rb8 -0.00060 -0.00001 -0.00012
Yb1 -0.00011 -0.00003 0.00427
Yb2 -0.00004 0.00017 -0.00435
Yb3 -0.00012 0.00022 0.00529
Yb4 -0.00012 -0.00006 -0.00677
Yb5 0.00011 -0.00007 0.00532
Yb6 0.00015 0.00030 -0.00481
Yb7 0.00026 -0.00026 -0.00130
Yb8 0.01132 -0.01908 0.00176
Au1 0.00035 -0.00003 0.00003
Au2 -0.00008 0.00007 -0.00024
Au3 -0.00019 0.00001 -0.00003
Au4 0.00013 0.00004 -0.00031
Au5 -0.00033 0.00029 -0.00102
Au6 0.00006 0.00034 -0.00076
Au7 -0.00005 -0.00022 0.00065
Au8 -0.00034 -0.00011 0.00032
Au9 -0.00058 -0.00007 0.00063
Au10 -0.00018 -0.00028 0.00119
Au11 -0.00063 0.00034 -0.00219
Au12 -0.00018 0.00007 -0.00233
Au13 0.00032 -0.00024 0.00002
Au14 -0.00029 -0.00007 -0.00009
Au15 0.00011 -0.00020 0.00079
Au16 0.00034 -0.00021 0.00060
Au17 0.00010 -0.00017 0.00055
Au18 0.00039 -0.00016 0.00063
Au19 0.00121 -0.00152 -0.00005
Au20 -0.00041 0.00116 0.00017
Au21 -0.00018 0.00025 -0.00084
Au22 0.00004 -0.00007 -0.00137
Au23 -0.05134 0.09288 0.00204
Au24 0.03758 -0.07027 0.00096

Au23 moved by -0.00003 -0.00011 0.01500
Rb1 0.00028 -0.00138 0.00080
Rb2 0.00019 0.00061 -0.00086
Rb3 0.00085 -0.00042 0.00126
Rb4 0.00071 0.00111 0.00114
Rb5 -0.00018 -0.00056 0.00103
Rb6 -0.00054 0.00056 -0.00161
Rb7 0.00030 -0.00013 0.00590
Rb8 -0.00060 -0.00002 -0.00034
Yb1 -0.00011 -0.00002 0.00406
Yb2 -0.00004 0.00017 -0.00432
Yb3 -0.00012 0.00022 0.00529
Yb4 -0.00012 -0.00006 -0.00677
Yb5 0.00011 -0.00007 0.00531
Yb6 0.00015 0.00030 -0.00483
Yb7 0.00018 -0.00011 -0.00091
Yb8 -0.00012 -0.00013 0.01577
Au1 0.00036 -0.00004 0.00019
Au2 -0.00009 0.00008 -0.00016
Au3 -0.00019 0.00000 -0.00016
Au4 0.00010 0.00009 -0.00005
Au5 -0.00034 0.00030 -0.00097
Au6 0.00007 0.00033 -0.00070
Au7 -0.00005 -0.00022 0.00065
Au8 -0.00034 -0.00011 0.00032
Au9 -0.00058 -0.00007 0.00062
Au10 -0.00018 -0.00028 0.00118
Au11 -0.00063 0.00034 -0.00219
Au12 -0.00019 0.00008 -0.00233
Au13 0.00032 -0.00024 0.00002
Au14 -0.00030 -0.00007 -0.00008
Au15 0.00011 -0.00020 0.00078
Au16 0.00034 -0.00021 0.00059
Au17 0.00009 -0.00016 0.00063
Au18 0.00040 -0.00017 0.00069
Au19 0.00024 0.00007 0.00911
Au20 0.00002 0.00039 0.00131
Au21 -0.00008 0.00008 -0.00226
Au22 0.00005 -0.00010 -0.00002
Au23 -0.00002 0.00004 -0.02017
Au24 -0.00005 0.00001 -0.00788

Au23 moved by 0.00003 0.00011 -0.01500
Rb1 0.00028 -0.00138 0.00083
Rb2 0.00019 0.00061 -0.00087
Rb3 0.00085 -0.00042 0.00128
Rb4 0.00071 0.00111 0.00112
Rb5 -0.00018 -0.00056 0.00101
Rb6 -0.00054 0.00056 -0.00162
Rb7 0.00032 -0.00003 -0.00661
Rb8 -0.00060 -0.00002 0.00009
Yb1 -0.00011 -0.00003 0.00448
Yb2 -0.00004 0.00017 -0.00437
Yb3 -0.00012 0.00022 0.00530
Yb4 -0.00012 -0.00006 -0.00677
Yb5 0.00011 -0.00007 0.00533
Yb6 0.00015 0.00030 -0.00479
Yb7 0.00018 -0.00011 -0.00165
Yb8 -0.00007 0.00005 -0.01278
Au1 0.00036 -0.00004 -0.00013
Au2 -0.00009 0.00008 -0.00031
Au3 -0.00019 0.00000 0.00011
Au4 0.00010 0.00010 -0.00060
Au5 -0.00034 0.00030 -0.00107
Au6 0.00007 0.00033 -0.00082
Au7 -0.00005 -0.00022 0.00066
Au8 -0.00034 -0.00011 0.00033
Au9 -0.00058 -0.00007 0.00065
Au10 -0.00018 -0.00029 0.00121
Au11 -0.00063 0.00034 -0.00220
Au12 -0.00019 0.00008 -0.00235
Au13 0.00032 -0.00024 -0.00001
Au14 -0.00030 -0.00007 -0.00013
Au15 0.00011 -0.00020 0.00079
Au16 0.00034 -0.00021 0.00060
Au17 0.00009 -0.00016 0.00047
Au18 0.00040 -0.00017 0.00058
Au19 0.00027 0.00021 -0.00913
Au20 0.00002 0.00040 -0.00043
Au21 -0.00008 0.00006 0.00056
Au22 0.00005 -0.00008 -0.00273
Au23 -0.00026 -0.00009 0.02320
Au24 0.00008 -0.00029 0.01081

Au24 moved by 0.01500 0.00000 0.00002
Rb1 0.00028 -0.00138 0.00082
Rb2 0.00019 0.00061 -0.00086
Rb3 0.00085 -0.00042 0.00126
Rb4 0.00071 0.00111 0.00114
Rb5 -0.00018 -0.00056 0.00103
Rb6 -0.00054 0.00056 -0.00163
Rb7 0.00361 -0.00004 -0.00034
Rb8 -0.00060 -0.00002 -0.00013
Yb1 -0.00011 -0.00003 0.00427
Yb2 -0.00004 0.00017 -0.00435
Yb3 -0.00012 0.00022 0.00529
Yb4 -0.00012 -0.00006 -0.00677
Yb5 0.00011 -0.00007 0.00532
Yb6 0.00015 0.00030 -0.00481
Yb7 0.00035 -0.00011 -0.00130
Yb8 0.02213 0.00033 0.00192
Au1 0.00037 -0.00004 0.00002
Au2 -0.00010 0.00008 -0.00024
Au3 -0.00013 0.00000 -0.00004
Au4 0.00009 0.00009 -0.00031
Au5 -0.00035 0.00030 -0.00102
Au6 0.00008 0.00033 -0.00076
Au7 -0.00005 -0.00022 0.00066
Au8 -0.00035 -0.00011 0.00032
Au9 -0.00058 -0.00007 0.00063
Au10 -0.00017 -0.00028 0.00119
Au11 -0.00063 0.00034 -0.00219
Au12 -0.00019 0.00008 -0.00233
Au13 0.00033 -0.00024 0.00002
Au14 -0.00030 -0.00007 -0.00008
Au15 0.00011 -0.00020 0.00079
Au16 0.00035 -0.00021 0.00060
Au17 0.00008 -0.00016 0.00056
Au18 0.00041 -0.00017 0.00064
Au19 -0.00063 0.00015 -0.00005
Au20 0.00194 0.00039 0.00018
Au21 -0.00010 0.00007 -0.00083
Au22 -0.00015 -0.00009 -0.00136
Au23 0.07938 -0.00254 0.00171
Au24 -0.10607 0.00196 0.00109

Au24 moved by -0.01500 0.00000 -0.00002
Rb1 0.00028 -0.00138 0.00081
Rb2 0.00019 0.00061 -0.00086
Rb3 0.00085 -0.00042 0.00125
Rb4 0.00071 0.00111 0.00115
Rb5 -0.00018 -0.00056 0.00104
Rb6 -0.00054 0.00056 -0.00164
Rb7 -0.00300 -0.00004 -0.00037
Rb8 -0.00059 -0.00002 -0.00011
Yb1 -0.00012 -0.00003 0.00427
Yb2 -0.00004 0.00017 -0.00435
Yb3 -0.00012 0.00022 0.00529
Yb4 -0.00012 -0.00006 -0.00677
Yb5 0.00011 -0.00007 0.00532
Yb6 0.00015 0.00030 -0.00481
Yb7 0.00000 -0.00011 -0.00130
Yb8 -0.02232 0.00034 0.00188
Au1 0.00034 -0.00004 0.00004
Au2 -0.00007 0.00008 -0.00023
Au3 -0.00026 0.00000 -0.00004
Au4 0.00010 0.00009 -0.00031
Au5 -0.00033 0.00030 -0.00101
Au6 0.00006 0.00033 -0.00075
Au7 -0.00005 -0.00022 0.00065
Au8 -0.00034 -0.00011 0.00032
Au9 -0.00057 -0.00007 0.00062
Au10 -0.00018 -0.00028 0.00118
Au11 -0.00063 0.00034 -0.00218
Au12 -0.00019 0.00008 -0.00232
Au13 0.00031 -0.00024 0.00001
Au14 -0.00029 -0.00007 -0.00010
Au15 0.00011 -0.00020 0.00080
Au16 0.00034 -0.00021 0.00060
Au17 0.00010 -0.00016 0.00054
Au18 0.00039 -0.00017 0.00063
Au19 0.00114 0.00015 -0.00004
Au20 -0.00189 0.00039 0.00017
Au21 -0.00005 0.00007 -0.00086
Au22 0.00025 -0.00009 -0.00138
Au23 -0.07967 -0.00254 0.00153
Au24 0.10610 0.00194 0.00136

Au24 moved by -0.00750 0.01299 0.00009
Rb1 0.00028 -0.00138 0.00081
Rb2 0.00019 0.00061 -0.00086
Rb3 0.00085 -0.00042 0.00126
Rb4 0.00071 0.00111 0.00115
Rb5 -0.00018 -0.00056 0.00104
Rb6 -0.00054 0.00056 -0.00163
Rb7 -0.00138 0.00276 -0.00034
Rb8 -0.00059 -0.00002 -0.00012
Yb1 -0.00011 -0.00002 0.00427
Yb2 -0.00004 0.00017 -0.00435
Yb3 -0.00012 0.00022 0.00529
Yb4 -0.00012 -0.00006 -0.00677
Yb5 0.00011 -0.00007 0.00532
Yb6 0.00015 0.00030 -0.00481
Yb7 0.00009 0.00004 -0.00130
Yb8 -0.01153 0.01901 0.00204
Au1 0.00035 -0.00003 0.00004
Au2 -0.00008 0.00007 -0.00023
Au3 -0.00023 0.00006 -0.00003
Au4 0.00010 0.00009 -0.00030
Au5 -0.00033 0.00029 -0.00102
Au6 0.00006 0.00034 -0.00076
Au7 -0.00005 -0.00022 0.00065
Au8 -0.00034 -0.00011 0.00032
Au9 -0.00058 -0.00007 0.00062
Au10 -0.00018 -0.00028 0.00118
Au11 -0.00063 0.00034 -0.00219
Au12 -0.00019 0.00008 -0.00233
Au13 0.00032 -0.00024 0.00001
Au14 -0.00029 -0.00007 -0.00010
Au15 0.00011 -0.00020 0.00080
Au16 0.00034 -0.00021 0.00060
Au17 0.00010 -0.00017 0.00055
Au18 0.00039 -0.00016 0.00063
Au19 0.00069 -0.00063 -0.00005
Au20 -0.00093 0.00206 0.00019
Au21 -0.00007 0.00005 -0.00084
Au22 0.00015 -0.00027 -0.00137
Au23 -0.03771 0.07011 0.00215
Au24 0.05123 -0.09306 0.00052

Au24 moved by 0.00750 -0.01299 -0.00009
Rb1 0.00028 -0.00138 0.00080
Rb2 0.00019 0.00061 -0.00088
Rb3 0.00085 -0.00042 0.00127
Rb4 0.00071 0.00111 0.00113
Rb5 -0.00018 -0.00056 0.00101
Rb6 -0.00054 0.00056 -0.00162
Rb7 0.00192 -0.00296 -0.00036
Rb8 -0.00060 -0.00001 -0.00011
Yb1 -0.00011 -0.00003 0.00427
Yb2 -0.00004 0.00017 -0.00435
Yb3 -0.00012 0.00022 0.00529
Yb4 -0.00012 -0.00006 -0.00677
Yb5 0.00011 -0.00007 0.00532
Yb6 0.00015 0.00030 -0.00481
Yb7 0.00027 -0.00026 -0.00130
Yb8 0.01069 -0.01948 0.00175
Au1 0.00036 -0.00005 0.00004
Au2 -0.00009 0.00010 -0.00023
Au3 -0.00016 -0.00005 -0.00005
Au4 0.00009 0.00010 -0.00032
Au5 -0.00034 0.00031 -0.00100
Au6 0.00007 0.00032 -0.00074
Au7 -0.00005 -0.00022 0.00065
Au8 -0.00035 -0.00011 0.00032
Au9 -0.00058 -0.00007 0.00063
Au10 -0.00018 -0.00029 0.00119
Au11 -0.00063 0.00033 -0.00219
Au12 -0.00019 0.00008 -0.00233
Au13 0.00032 -0.00025 0.00002
Au14 -0.00030 -0.00006 -0.00009
Au15 0.00011 -0.00019 0.00079
Au16 0.00034 -0.00021 0.00059
Au17 0.00009 -0.00015 0.00055
Au18 0.00040 -0.00018 0.00063
Au19 -0.00019 0.00090 -0.00005
Au20 0.00098 -0.00126 0.00015
Au21 -0.00009 0.00009 -0.00086
Au22 -0.00005 0.00008 -0.00138
Au23 0.04177 -0.06765 0.00114
Au24 -0.05482 0.09069 0.00187

Au24 moved by -0.00003 -0.00011 0.01500
Rb1 0.00028 -0.00138 0.00079
Rb2 0.00019 0.00061 -0.00087
Rb3 0.00085 -0.00042 0.00125
Rb4 0.00071 0.00111 0.00115
Rb5 -0.00018 -0.00056 0.00103
Rb6 -0.00054 0.00056 -0.00162
Rb7 0.00030 -0.00013 0.00591
Rb8 -0.00060 -0.00002 -0.00033
Yb1 -0.00011 -0.00002 0.00406
Yb2 -0.00004 0.00017 -0.00432
Yb3 -0.00012 0.00022 0.00529
Yb4 -0.00012 -0.00006 -0.00677
Yb5 0.00011 -0.00007 0.00531
Yb6 0.00015 0.00030 -0.00483
Yb7 0.00018 -0.00011 -0.00090
Yb8 -0.00014 -0.00013 0.01577
Au1 0.00036 -0.00004 0.00010
Au2 -0.00009 0.00008 -0.00008
Au3 -0.00019 0.00000 0.00023
Au4 0.00010 0.00009 -0.00043
Au5 -0.00034 0.00030 -0.00094
Au6 0.00007 0.00033 -0.00070
Au7 -0.00005 -0.00022 0.00065
Au8 -0.00034 -0.00011 0.00032
Au9 -0.00058 -0.00007 0.00063
Au10 -0.00018 -0.00028 0.00118
Au11 -0.00063 0.00034 -0.00218
Au12 -0.00019 0.00008 -0.00233
Au13 0.00032 -0.00024 0.00004
Au14 -0.00030 -0.00007 -0.00008
Au15 0.00011 -0.00020 0.00079
Au16 0.00034 -0.00021 0.00060
Au17 0.00009 -0.00016 0.00059
Au18 0.00040 -0.00017 0.00069
Au19 0.00026 0.00013 0.00117
Au20 0.00001 0.00033 0.00931
Au21 -0.00008 0.00006 0.00051
Au22 0.00005 -0.00008 -0.00279
Au23 -0.00021 0.00013 -0.00775
Au24 0.00015 -0.00008 -0.02041

Au24 moved by 0.00003 0.00011 -0.01500
Rb1 0.00028 -0.00138 0.00081
Rb2 0.00019 0.00061 -0.00088
Rb3 0.00085 -0.00042 0.00127
Rb4 0.00071 0.00111 0.00113
Rb5 -0.00018 -0.00056 0.00101
Rb6 -0.00054 0.00056 -0.00161
Rb7 0.00032 -0.00003 -0.00659
Rb8 -0.00060 -0.00002 0.00009
Yb1 -0.00011 -0.00003 0.00448
Yb2 -0.00004 0.00017 -0.00437
Yb3 -0.00012 0.00022 0.00530
Yb4 -0.00012 -0.00006 -0.00677
Yb5 0.00011 -0.00007 0.00533
Yb6 0.00015 0.00030 -0.00479
Yb7 0.00018 -0.00011 -0.00166
Yb8 -0.00005 0.00005 -0.01278
Au1 0.00036 -0.00004 -0.00004
Au2 -0.00009 0.00008 -0.00039
Au3 -0.00019 0.00001 -0.00034
Au4 0.00010 0.00009 -0.00018
Au5 -0.00034 0.00030 -0.00107
Au6 0.00007 0.00033 -0.00080
Au7 -0.00005 -0.00022 0.00065
Au8 -0.00034 -0.00011 0.00032
Au9 -0.00058 -0.00007 0.00064
Au10 -0.00018 -0.00029 0.00120
Au11 -0.00063 0.00034 -0.00220
Au12 -0.00019 0.00008 -0.00234
Au13 0.00032 -0.00024 -0.00001
Au14 -0.00030 -0.00007 -0.00011
Au15 0.00011 -0.00020 0.00078
Au16 0.00034 -0.00021 0.00059
Au17 0.00009 -0.00016 0.00050
Au18 0.00040 -0.00017 0.00056
Au19 0.00026 0.00015 -0.00072
Au20 0.00003 0.00047 -0.00893
Au21 -0.00008 0.00008 -0.00221
Au22 0.00005 -0.00010 0.00002
Au23 -0.00008 -0.00018 0.01096
Au24 -0.00012 -0.00021 0.02309
```

### The modes' shifts

Each relaxed mode's eigenvector was applied to the two cells' dynamical matrices, which gives its frequency in each to first order and keeps the modes paired. The bulk modulus from the two cells is 0.2960/0.02400 = 12.3 GPa. For the highest mode the slope is (137.65 − 136.46)/0.2960 = 4.04 cm⁻¹ per GPa, and its Grüneisen parameter, the modulus times the slope over the frequency, is 12.3 × 4.04/137.1 = 0.36. An error bar is half the difference between the slopes from squeezing and from stretching, so it holds both the noise and the curvature.

| cm⁻¹ | Symmetry | Squeezed | Stretched | Slope (cm⁻¹ per GPa) | Grüneisen parameter | Kinetic energy and motion |
| --- | --- | --- | --- | --- | --- | --- |
| 1.46 | A | 1.57 | 1.33 | 0.80 ± 0.06 | 6.81 | Au 70%, Yb 20% |
| 1.49 | A | 1.60 | 1.38 | 0.75 ± 0.06 | 6.17 | Au 70%, Yb 20% |
| 5.06 | A | 5.18 | 4.95 | 0.79 ± 0.02 | 1.93 | Au 60%, Rb 23%, Yb 17% |
| 5.08 | A | 5.18 | 4.98 | 0.67 ± 0.07 | 1.62 | Au 60%, Rb 22%, Yb 18% |
| 5.42 | A | 5.43 | 5.09 | 1.15 ± 1.09 | 2.61 | Au 70%, Yb 20% |
| 6.07 | A | 6.31 | 5.70 | 2.05 ± 0.47 | 4.17 | Rb 81% |
| 6.16 | A | 6.44 | 5.74 | 2.39 ± 0.53 | 4.78 | Rb 82% |
| 9.80 | A | 9.94 | 9.65 | 1.00 ± 0.05 | 1.26 | Au 74%, Yb 22% |
| 9.80 | A | 9.95 | 9.65 | 1.00 ± 0.05 | 1.26 | Au 73%, Yb 22% |
| 10.32 | A | 10.46 | 10.20 | 0.86 ± 0.07 | 1.03 | Au 70%, Yb 20% |
| 10.63 | A | 10.90 | 10.32 | 1.95 ± 0.19 | 2.26 | Au 100% |
| 12.46 | A | 13.02 | 11.77 | 4.22 ± 0.57 | 4.17 | Rb 99% |
| 12.80 | A | 13.30 | 12.16 | 3.83 ± 0.56 | 3.69 | Rb 99% |
| 18.40 | A | 18.62 | 18.14 | 1.61 ± 0.17 | 1.08 | Au 69%, Yb 19% |
| 19.44 | A | 19.62 | 19.52 | 0.36 ± 0.87 | 0.23 | Au 100% |
| 21.47 | A | 22.55 | 20.24 | 7.82 ± 0.66 | 4.49 | Rb 84% |
| 21.65 | A | 21.77 | 21.53 | 0.82 ± 0.03 | 0.47 | Au 63%, Rb 22%, Yb 16% |
| 21.66 | A | 21.80 | 21.52 | 0.94 ± 0.03 | 0.54 | Au 61%, Rb 23%, Yb 15% |
| 21.81 | A | 21.94 | 21.69 | 0.84 ± 0.03 | 0.47 | Au 68%, Yb 17%, Rb 15% |
| 21.82 | A | 21.94 | 21.70 | 0.84 ± 0.02 | 0.47 | Au 68%, Yb 17%, Rb 15% |
| 23.61 | A | 23.77 | 23.43 | 1.15 ± 0.04 | 0.60 | Au 69%, Yb 19% |
| 23.61 | A | 23.78 | 23.44 | 1.14 ± 0.04 | 0.60 | Au 69%, Yb 19% |
| 26.47 | A | 26.69 | 26.24 | 1.54 ± 0.05 | 0.72 | Au 74%, Yb 21% |
| 26.47 | A | 26.70 | 26.24 | 1.53 ± 0.05 | 0.71 | Au 74%, Yb 21% |
| 26.89 | A | 27.20 | 26.51 | 2.33 ± 0.29 | 1.07 | Au 100% |
| 29.33 | A | 29.36 | 29.28 | 0.29 ± 0.07 | 0.12 | Au 100% |
| 29.96 | A | 30.05 | 29.83 | 0.75 ± 0.13 | 0.31 | Au 100% |
| 29.98 | A | 29.86 | 30.01 | -0.52 ± 0.30 | -0.22 | Au 100% |
| 31.01 | A | 31.27 | 30.74 | 1.80 ± 0.10 | 0.72 | Au 100% |
| 31.37 | A | 31.41 | 31.31 | 0.33 ± 0.11 | 0.13 | Au 100% |
| 39.19 | A | 39.58 | 38.80 | 2.63 ± 0.07 | 0.83 | Au 69%, Rb 25% |
| 40.65 | A | 41.01 | 40.30 | 2.40 ± 0.01 | 0.73 | Au 77%, Rb 17% |
| 42.25 | A | 42.58 | 41.92 | 2.20 ± 0.05 | 0.64 | Rb 54%, Au 44% |
| 42.27 | A | 42.59 | 41.94 | 2.19 ± 0.05 | 0.64 | Rb 54%, Au 44% |
| 42.58 | A | 43.40 | 41.79 | 5.43 ± 0.03 | 1.57 | Au 65%, Rb 30% |
| 43.26 | A | 43.59 | 42.94 | 2.21 ± 0.05 | 0.63 | Au 56%, Rb 41% |
| 43.27 | A | 43.60 | 42.94 | 2.23 ± 0.04 | 0.64 | Au 56%, Rb 41% |
| 43.85 | A | 44.20 | 43.49 | 2.38 ± 0.06 | 0.67 | Au 56%, Rb 41% |
| 43.87 | A | 44.22 | 43.51 | 2.37 ± 0.06 | 0.67 | Au 57%, Rb 40% |
| 43.97 | A | 45.92 | 42.06 | 13.03 ± 0.16 | 3.65 | Rb 66%, Au 31% |
| 45.12 | A | 45.06 | 45.16 | -0.35 ± 0.07 | -0.10 | Au 100% |
| 46.25 | A | 46.59 | 45.91 | 2.31 ± 0.05 | 0.62 | Au 79%, Rb 19% |
| 46.26 | A | 46.60 | 45.92 | 2.30 ± 0.05 | 0.61 | Au 79%, Rb 19% |
| 46.44 | A | 46.36 | 46.52 | -0.54 ± 0.01 | -0.14 | Au 100% |
| 46.56 | A | 46.51 | 46.60 | -0.32 ± 0.05 | -0.08 | Au 100% |
| 47.10 | A | 47.45 | 46.72 | 2.47 ± 0.11 | 0.65 | Au 90% |
| 47.74 | A | 47.69 | 47.77 | -0.27 ± 0.05 | -0.07 | Au 100% |
| 50.03 | A | 50.65 | 49.41 | 4.17 ± 0.08 | 1.03 | Rb 76% |
| 50.05 | A | 50.66 | 49.44 | 4.15 ± 0.09 | 1.02 | Rb 76% |
| 52.69 | A | 53.30 | 52.09 | 4.07 ± 0.07 | 0.95 | Rb 64%, Au 30% |
| 52.70 | A | 53.31 | 52.10 | 4.10 ± 0.07 | 0.96 | Rb 64%, Au 30% |
| 53.44 | A | 54.08 | 52.81 | 4.28 ± 0.08 | 0.99 | Rb 58%, Au 37% |
| 53.47 | A | 54.10 | 52.83 | 4.30 ± 0.08 | 0.99 | Rb 59%, Au 36% |
| 55.37 | A | 56.08 | 54.67 | 4.76 ± 0.08 | 1.06 | Rb 61%, Au 36% |
| 55.38 | A | 56.09 | 54.68 | 4.75 ± 0.08 | 1.06 | Rb 61%, Au 36% |
| 55.51 | A | 55.99 | 55.04 | 3.20 ± 0.05 | 0.71 | Au 61%, Rb 37% |
| 55.52 | A | 56.00 | 55.05 | 3.20 ± 0.05 | 0.71 | Au 61%, Rb 37% |
| 56.04 | A | 56.79 | 55.30 | 5.05 ± 0.09 | 1.11 | Rb 63%, Au 34% |
| 56.05 | A | 56.80 | 55.31 | 5.03 ± 0.09 | 1.11 | Rb 63%, Au 34% |
| 66.40 | A | 66.67 | 66.13 | 1.84 ± 0.07 | 0.34 | Au 85% |
| 67.09 | A | 67.51 | 66.66 | 2.85 ± 0.09 | 0.52 | Au 91% |
| 67.55 | A | 67.96 | 67.16 | 2.68 ± 0.01 | 0.49 | Au 92% |
| 68.50 | A | 68.96 | 68.05 | 3.09 ± 0.05 | 0.56 | Au 97% |
| 81.38 | A | 82.15 | 80.64 | 5.11 ± 0.02 | 0.77 | Rb 50%, Au 30%, Yb 20% |
| 82.04 | A | 82.96 | 81.18 | 6.00 ± 0.08 | 0.90 | Rb 54%, Au 28%, Yb 19% |
| 83.50 | A | 84.48 | 82.58 | 6.41 ± 0.06 | 0.95 | Rb 44%, Yb 29%, Au 28% |
| 84.37 | A | 85.65 | 83.16 | 8.40 ± 0.06 | 1.23 | Rb 71%, Au 22% |
| 85.95 | A | 86.55 | 85.35 | 4.05 ± 0.10 | 0.58 | Yb 55%, Au 25%, Rb 20% |
| 88.50 | A | 89.18 | 87.82 | 4.59 ± 0.07 | 0.64 | Yb 49%, Rb 31%, Au 19% |
| 89.37 | A | 90.09 | 88.67 | 4.79 ± 0.02 | 0.66 | Yb 52%, Rb 30%, Au 18% |
| 89.73 | A | 90.05 | 89.41 | 2.19 ± 0.05 | 0.30 | Yb 75%, Au 24% |
| 89.75 | A | 90.07 | 89.44 | 2.14 ± 0.04 | 0.29 | Yb 75%, Au 24% |
| 89.82 | A | 90.22 | 89.43 | 2.68 ± 0.06 | 0.37 | Yb 76%, Au 24% |
| 89.84 | A | 90.23 | 89.45 | 2.64 ± 0.06 | 0.36 | Yb 76%, Au 24% |
| 90.07 | A | 90.45 | 89.69 | 2.57 ± 0.06 | 0.35 | Yb 76%, Au 24% |
| 90.09 | A | 90.46 | 89.71 | 2.53 ± 0.06 | 0.35 | Yb 76%, Au 24% |
| 90.23 | A | 90.64 | 89.82 | 2.76 ± 0.06 | 0.38 | Yb 76%, Au 23% |
| 90.25 | A | 90.65 | 89.85 | 2.72 ± 0.06 | 0.37 | Yb 76%, Au 23% |
| 91.13 | A | 91.88 | 90.41 | 4.98 ± 0.01 | 0.67 | Yb 52%, Rb 35% |
| 94.03 | A | 94.49 | 93.57 | 3.13 ± 0.07 | 0.41 | Yb 76%, Au 24% |
| 94.05 | A | 94.51 | 93.59 | 3.09 ± 0.07 | 0.41 | Yb 76%, Au 24% |
| 94.30 | A | 94.74 | 93.87 | 2.94 ± 0.06 | 0.38 | Yb 75%, Au 24% |
| 94.32 | A | 94.75 | 93.90 | 2.89 ± 0.06 | 0.38 | Yb 75%, Au 24% |
| 94.43 | A | 94.77 | 94.09 | 2.32 ± 0.04 | 0.30 | Yb 74%, Au 25% |
| 94.45 | A | 94.78 | 94.12 | 2.25 ± 0.04 | 0.29 | Yb 75%, Au 25% |
| 94.51 | A | 95.51 | 93.56 | 6.59 ± 0.02 | 0.86 | Rb 61%, Yb 26% |
| 94.54 | A | 94.97 | 94.09 | 2.98 ± 0.10 | 0.39 | Yb 72%, Au 24% |
| 94.56 | A | 94.96 | 94.15 | 2.73 ± 0.06 | 0.36 | Yb 75%, Au 24% |
| 96.50 | A | 97.55 | 95.45 | 7.11 ± 0.13 | 0.91 | Rb 70%, Yb 22% |
| 104.33 | A | 104.77 | 103.88 | 2.99 ± 0.07 | 0.35 | Yb 90% |
| 106.27 | A | 106.69 | 105.86 | 2.80 ± 0.05 | 0.32 | Yb 88% |
| 106.61 | A | 107.06 | 106.18 | 2.97 ± 0.04 | 0.34 | Yb 86% |
| 107.16 | A | 107.45 | 106.89 | 1.87 ± 0.01 | 0.22 | Yb 92% |
| 130.98 | A | 131.64 | 130.31 | 4.50 ± 0.10 | 0.42 | Au 100% |
| 130.99 | A | 131.66 | 130.32 | 4.51 ± 0.10 | 0.42 | Au 100% |
| 131.26 | A | 131.93 | 130.60 | 4.46 ± 0.10 | 0.42 | Au 100% |
| 131.28 | A | 131.94 | 130.62 | 4.47 ± 0.10 | 0.42 | Au 100% |
| 131.30 | A | 131.96 | 130.64 | 4.44 ± 0.10 | 0.42 | Au 100% |
| 131.31 | A | 131.97 | 130.65 | 4.44 ± 0.10 | 0.42 | Au 100% |
| 131.33 | A | 131.99 | 130.67 | 4.47 ± 0.10 | 0.42 | Au 100% |
| 131.35 | A | 132.01 | 130.68 | 4.47 ± 0.10 | 0.42 | Au 100% |
| 131.92 | A | 132.53 | 131.32 | 4.08 ± 0.08 | 0.38 | Au 100% |
| 131.93 | A | 132.53 | 131.34 | 4.04 ± 0.08 | 0.38 | Au 100% |
| 131.96 | A | 132.59 | 131.33 | 4.26 ± 0.08 | 0.40 | Au 100% |
| 131.97 | A | 132.60 | 131.34 | 4.27 ± 0.08 | 0.40 | Au 100% |
| 132.28 | A | 132.95 | 131.61 | 4.54 ± 0.08 | 0.42 | Au 100% |
| 132.29 | A | 132.97 | 131.63 | 4.54 ± 0.08 | 0.42 | Au 100% |
| 132.33 | A | 132.99 | 131.67 | 4.49 ± 0.07 | 0.42 | Au 100% |
| 132.34 | A | 133.00 | 131.68 | 4.45 ± 0.07 | 0.41 | Au 100% |
| 135.75 | A | 136.45 | 135.04 | 4.75 ± 0.10 | 0.43 | Au 100% |
| 135.77 | A | 136.47 | 135.06 | 4.75 ± 0.10 | 0.43 | Au 100% |
| 136.50 | A | 137.18 | 135.83 | 4.56 ± 0.10 | 0.41 | Au 100% |
| 136.52 | A | 137.19 | 135.86 | 4.50 ± 0.09 | 0.41 | Au 100% |
| 136.55 | A | 137.20 | 135.90 | 4.40 ± 0.10 | 0.40 | Au 100% |
| 136.57 | A | 137.22 | 135.92 | 4.38 ± 0.10 | 0.40 | Au 100% |
| 137.03 | A | 137.63 | 136.44 | 4.03 ± 0.08 | 0.36 | Au 100% |
| 137.05 | A | 137.65 | 136.46 | 4.04 ± 0.08 | 0.36 | Au 100% |

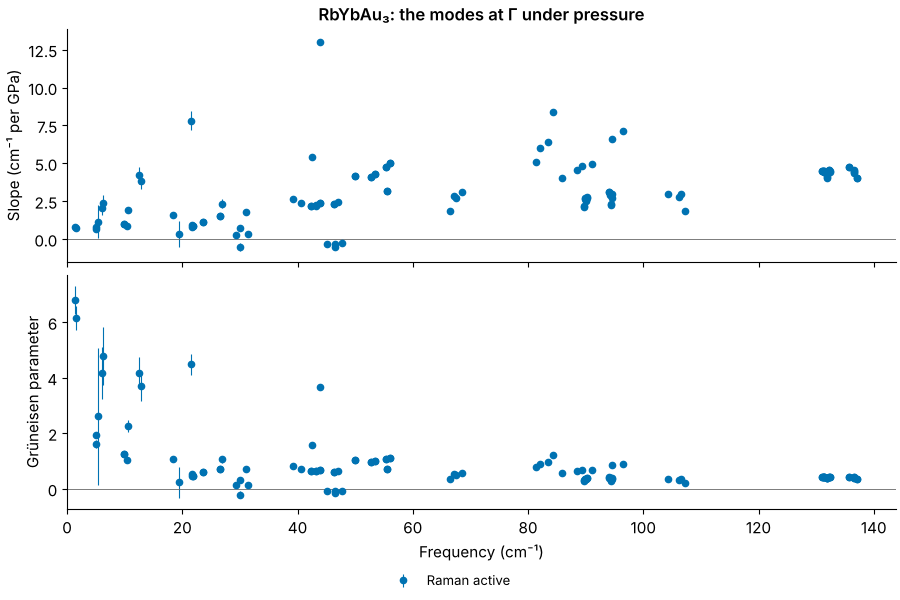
The slope with pressure (top) and the Grüneisen parameter (bottom) of each mode at Γ of polymorph S27 of RbYbAu3. An error bar is half the difference between the slopes from squeezing and from stretching.

The error bars are numerical, and rounded up. They leave out the functional's own error, which is usually the larger, and all effects of temperature.

```
Our DFT code, r²SCAN+rVV10, the stress and forces of a strained cell: 40 atoms (P1 at rest), 10×10×1 k-points, 500 eV, 52 s (median of 12 runs) on one NVIDIA GB200 GPU
Our DFT code, r²SCAN+rVV10, the forces in the squeezed cell: 40 atoms (P1 at rest), 9×9×1 k-points, 500 eV, 38 s (median of 241 runs) on one NVIDIA GB200 GPU
Our DFT code, r²SCAN+rVV10, the forces in the stretched cell: 40 atoms (P1 at rest), 9×9×1 k-points, 500 eV, 39 s (median of 241 runs) on one NVIDIA GB200 GPU
```

